# Simulated properties of Rb3SrCaCdCl9, polymorph F3

The nominal charges in Rb3SrCaCdCl9 are Rb +1, Sr +2, Ca +2, Cd +2 and Cl -1. A structure search gave the polymorphs and their orderings their names. “The learned potential” is the interatomic potential of that search. Our DFT code, like VASP, is a plane-wave DFT code. These logs supplement a report on the compound, whose other calculations supply the inputs that aren't derived here.

F3-23, an ordering of polymorph F3, as relaxed in r²SCAN+rVV10 with no U, in fractional coordinates:
P1; a 7.557, b 12.850, c 19.859, α 71.5, β 79.1, γ 90.0
Rb 0.560 0.616 0.272
Rb 0.826 0.871 0.734
Rb 0.398 0.793 0.588
Rb 0.261 0.541 0.085
Rb 0.842 0.448 0.917
Rb 0.587 0.214 0.418
Rb 0.169 0.125 0.265
Rb 0.443 0.382 0.730
Rb 0.012 0.305 0.587
Rb 0.653 0.046 0.082
Rb 0.244 0.959 0.916
Rb 0.993 0.701 0.418
Sr 0.685 0.338 0.168
Sr 0.333 0.656 0.834
Sr 0.146 0.836 0.167
Sr 0.834 0.163 0.834
Ca 0.576 0.914 0.341
Ca 0.997 0.003 0.502
Ca 0.750 0.749 0.999
Ca 0.419 0.086 0.664
Cd 0.082 0.415 0.342
Cd 0.501 0.502 0.502
Cd 0.251 0.249 0.001
Cd 0.918 0.587 0.661
Cl 0.857 0.396 0.763
Cl 0.073 0.660 0.746
Cl 0.606 0.648 0.715
Cl 0.500 0.323 0.057
Cl 0.681 0.569 0.118
Cl 0.011 0.348 0.067
Cl 0.909 0.330 0.269
Cl 0.387 0.349 0.280
Cl 0.143 0.602 0.237
Cl 0.255 0.491 0.423
Cl 0.020 0.225 0.445
Cl 0.768 0.480 0.400
Cl 0.751 0.512 0.578
Cl 0.232 0.526 0.604
Cl 0.978 0.781 0.562
Cl 0.298 0.423 0.885
Cl 0.064 0.670 0.951
Cl 0.583 0.650 0.925
Cl 0.381 0.889 0.769
Cl 0.692 0.150 0.715
Cl 0.187 0.166 0.753
Cl 0.927 0.856 0.064
Cl 0.203 0.071 0.114
Cl 0.436 0.822 0.056
Cl 0.321 0.850 0.280
Cl 0.820 0.821 0.267
Cl 0.623 0.106 0.231
Cl 0.844 0.981 0.394
Cl 0.528 0.714 0.446
Cl 0.330 0.998 0.424
Cl 0.150 0.026 0.610
Cl 0.660 0.007 0.577
Cl 0.460 0.291 0.563
Cl 0.823 0.931 0.881
Cl 0.495 0.159 0.928
Cl 0.990 0.175 0.952
Rb has 7 or 8 Cl at 3.24–3.84 Å (uncounted ones from 3.92); Sr has 6 Cl at 2.81–2.90 Å; Ca has 6 Cl at 2.66–2.73 Å; Cd has 6 Cl at 2.58–2.69 Å.
By those neighbours, the Rb polyhedra share corners, edges and faces with one another and form a three-dimensional network; no two Sr share an anion; the Ca polyhedra share corners with one another and form isolated groups and chains; the Cd polyhedra share corners with one another and form isolated groups and chains. All the bonds between cations and anions together form a three-dimensional network.

F3-145, an ordering of polymorph F3, as relaxed in r²SCAN+rVV10 with no U, in fractional coordinates:
P1; a 7.564, b 12.881, c 19.850, α 108.8, β 101.0, γ 90.1
Rb 0.432 0.376 0.255
Rb 0.179 0.136 0.750
Rb 0.605 0.211 0.597
Rb 0.733 0.449 0.070
Rb 0.160 0.532 0.921
Rb 0.398 0.798 0.412
Rb 0.822 0.878 0.260
Rb 0.569 0.624 0.749
Rb 0.993 0.705 0.589
Rb 0.339 0.961 0.078
Rb 0.762 0.044 0.921
Rb 0.008 0.285 0.414
Sr 0.499 0.494 0.498
Sr 0.315 0.664 0.169
Sr 0.853 0.170 0.169
Sr 0.585 0.920 0.669
Ca 0.999 0.000 0.499
Ca 0.167 0.833 0.837
Ca 0.746 0.747 0.998
Ca 0.086 0.417 0.673
Cd 0.915 0.586 0.337
Cd 0.420 0.082 0.337
Cd 0.670 0.336 0.837
Cd 0.251 0.246 0.994
Cl 0.156 0.612 0.780
Cl 0.912 0.338 0.756
Cl 0.407 0.352 0.730
Cl 0.494 0.681 0.058
Cl 0.312 0.431 0.102
Cl 0.991 0.652 0.069
Cl 0.080 0.677 0.266
Cl 0.605 0.650 0.281
Cl 0.851 0.402 0.225
Cl 0.761 0.494 0.412
Cl 0.976 0.776 0.445
Cl 0.222 0.512 0.384
Cl 0.247 0.499 0.589
Cl 0.771 0.486 0.617
Cl 0.017 0.223 0.562
Cl 0.698 0.547 0.891
Cl 0.937 0.314 0.939
Cl 0.423 0.327 0.917
Cl 0.626 0.125 0.781
Cl 0.308 0.847 0.724
Cl 0.835 0.832 0.758
Cl 0.079 0.163 0.069
Cl 0.793 0.938 0.110
Cl 0.556 0.181 0.057
Cl 0.666 0.152 0.278
Cl 0.182 0.174 0.266
Cl 0.372 0.898 0.229
Cl 0.155 0.015 0.389
Cl 0.464 0.263 0.446
Cl 0.668 0.002 0.415
Cl 0.865 0.990 0.613
Cl 0.332 0.003 0.578
Cl 0.552 0.724 0.552
Cl 0.190 0.057 0.890
Cl 0.501 0.833 0.916
Cl 0.014 0.818 0.946
Rb has 7 or 8 Cl at 3.24–3.86 Å; Sr has 6 Cl at 2.80–2.88 Å; Ca has 6 Cl at 2.66–2.74 Å; Cd has 6 Cl at 2.57–2.69 Å.
By those neighbours, the Rb polyhedra share corners and edges with one another and form a three-dimensional network; the Sr polyhedra share corners with one another and form isolated groups; the Ca polyhedra share corners with one another and form chains; the Cd polyhedra share corners with one another and form isolated groups and chains. All the bonds between cations and anions together form a three-dimensional network.

F3-820, an ordering of polymorph F3, as relaxed in r²SCAN+rVV10 with no U, in fractional coordinates:
P1; a 7.543, b 12.993, c 19.747, α 109.0, β 100.7, γ 90.2
Rb 0.584 0.109 0.753
Rb 0.821 0.381 0.244
Rb 0.401 0.624 0.405
Rb 0.251 0.376 0.921
Rb 0.831 0.620 0.081
Rb 0.580 0.378 0.584
Rb 0.170 0.630 0.754
Rb 0.443 0.884 0.255
Rb 0.014 0.095 0.401
Rb 0.671 0.896 0.915
Rb 0.242 0.122 0.073
Rb 0.999 0.871 0.594
Sr 0.080 0.242 0.662
Sr 0.998 0.501 0.501
Sr 0.254 0.756 0.005
Sr 0.416 0.246 0.328
Ca 0.502 0.986 0.499
Ca 0.681 0.501 0.831
Ca 0.918 0.747 0.328
Ca 0.750 0.255 0.000
Cd 0.586 0.749 0.671
Cd 0.331 0.501 0.165
Cd 0.154 0.000 0.832
Cd 0.837 0.002 0.164
Cl 0.858 0.845 0.225
Cl 0.088 0.582 0.246
Cl 0.601 0.620 0.269
Cl 0.499 0.614 0.935
Cl 0.685 0.338 0.889
Cl 0.993 0.583 0.925
Cl 0.891 0.418 0.734
Cl 0.393 0.388 0.730
Cl 0.148 0.153 0.777
Cl 0.250 0.065 0.578
Cl 0.992 0.310 0.539
Cl 0.752 0.108 0.612
Cl 0.748 0.906 0.415
Cl 0.243 0.864 0.385
Cl 0.989 0.671 0.440
Cl 0.297 0.663 0.117
Cl 0.062 0.384 0.060
Cl 0.566 0.414 0.080
Cl 0.373 0.341 0.215
Cl 0.707 0.129 0.273
Cl 0.167 0.070 0.235
Cl 0.945 0.102 0.922
Cl 0.206 0.854 0.895
Cl 0.443 0.119 0.931
Cl 0.343 0.881 0.734
Cl 0.844 0.904 0.746
Cl 0.629 0.672 0.779
Cl 0.839 0.627 0.619
Cl 0.540 0.824 0.561
Cl 0.337 0.592 0.596
Cl 0.135 0.372 0.379
Cl 0.645 0.429 0.420
Cl 0.459 0.150 0.441
Cl 0.815 0.160 0.104
Cl 0.508 0.930 0.094
Cl 0.960 0.875 0.054
Rb has 7 or 8 Cl at 3.20–3.92 Å (uncounted ones from 3.88); Sr has 6 Cl at 2.81–2.86 Å; Ca has 6 Cl at 2.68–2.75 Å; Cd has 6 Cl at 2.56–2.72 Å.
By those neighbours, the Rb polyhedra share corners, edges and faces with one another and form a three-dimensional network; the Sr polyhedra share corners with one another and form isolated groups and chains; the Ca polyhedra share corners with one another and form isolated groups and chains; the Cd polyhedra share corners with one another and form isolated groups and chains. All the bonds between cations and anions together form a three-dimensional network.

F3-1, one ordering of polymorph F3, as relaxed in r²SCAN+rVV10 with no U, in fractional coordinates:
Cc; a 38.931, b 7.561, c 12.847, α 90.0, β 108.7, γ 90.0
Rb 4a 0.869 0.301 0.621
Rb 4a 0.632 0.810 0.874
Rb 4a 0.703 0.312 0.798
Rb 4a 0.962 0.690 0.545
Rb 4a 0.541 0.698 0.455
Rb 4a 0.790 0.207 0.209
Sr 4a 0.917 0.230 0.334
Sr 4a 0.583 0.251 0.661
Ca 4a 0.830 0.749 0.415
Ca 4a 0.748 0.247 0.505
Cd 4a 0.501 0.249 0.249
Cd 4a 0.668 0.751 0.586
Cl 4a 0.617 0.759 0.393
Cl 4a 0.625 0.561 0.660
Cl 4a 0.642 0.040 0.645
Cl 4a 0.973 0.468 0.320
Cl 4a 0.945 0.258 0.568
Cl 4a 0.966 0.950 0.347
Cl 4a 0.865 0.963 0.319
Cl 4a 0.861 0.468 0.346
Cl 4a 0.887 0.737 0.603
Cl 4a 0.789 0.533 0.499
Cl 4a 0.775 0.760 0.224
Cl 4a 0.802 0.038 0.487
Cl 4a 0.710 0.946 0.508
Cl 4a 0.694 0.462 0.525
Cl 4a 0.717 0.743 0.783
Cl 4a 0.557 0.257 0.429
Cl 4a 0.525 0.466 0.678
Cl 4a 0.539 0.950 0.661
Rb has 7 or 8 Cl at 3.26–3.88 Å (uncounted ones from 3.92); Sr has 6 Cl at 2.82–2.88 Å; Ca has 6 Cl at 2.67–2.73 Å; Cd has 6 Cl at 2.59–2.66 Å.
By those neighbours, the Rb polyhedra share corners, edges and faces with one another and form a three-dimensional network; no two Sr share an anion; the Ca polyhedra share corners with one another and form sheets; no two Cd share an anion. All the bonds between cations and anions together form a three-dimensional network.

A calculation below may use another cell or other axes, or relax the structure again.

## Charges and bonding of Rb3SrCaCdCl9 in polymorph F3

Values are weighted means over 3 orderings of this polymorph, ordering F3-23 (P1) (41%), ordering F3-145 (P1) (33%) and ordering F3-820 (P1) (20%), which together stand for 94% of its weight at 300 K. Each one's share includes the orderings that it stands for, which have no DFT of their own.

Bader's analysis divides space at the surfaces across which the electron density has no gradient, so that each nucleus has a basin. The basins were found in the density of all electrons, rebuilt from the projector-augmented waves, with the weights of Yu and Trinkle in critic2. The smooth valence density was then added up in them, since a grid can't resolve the cusps at the nuclei.

### Ordering F3-23 (P1)

The cell has 60 atoms, and these vectors in Å, which fix the axes x, y and z and all fractional coordinates: a₁ = (7.5570, -0.0026, 0.0030); a₂ = (-0.0005, 12.8496, -0.0295); a₃ = (3.7803, 6.3411, 18.4390). The density is that of r²SCAN+rVV10 in VASP at 600 eV, on a 3×2×1 mesh of k-points, and is tabulated on a grid of 108×192×288 points.

```
       N       E                     dE             d eps       ncg     rms          rms(c)
DAV:   1    -0.742029036784E+03   -0.74203E+03   -0.18401E-04  2948   0.467E-02    0.224E-01
DAV:   2    -0.742029037740E+03   -0.95677E-06   -0.14621E-05  1832   0.188E-02    0.215E-01
DAV:   3    -0.742029034991E+03    0.27496E-05   -0.20525E-05  1880   0.216E-02    0.219E-02
DAV:   4    -0.742029035336E+03   -0.34568E-06   -0.93076E-06  1640   0.177E-02    0.130E-02
DAV:   5    -0.742029035539E+03   -0.20210E-06   -0.48210E-06  1536   0.105E-02
   1 F= -.74202904E+03 E0= -.74202904E+03  d E =-.325826E-27
```

This is critic2's table, with the atoms in order of atomic number. Volumes are in bohr³, each of 0.14818 Å³. The last column has the valence electrons in each basin, and the columns cp, ncp and mult, which label the sites, aren't used. Nor are Pop and Lap, the sums of the whole density and its Laplacian, which the cusps spoil.

```
* Integrated atomic properties
# Integrable properties 1 to 4
# Id   cp   ncp   Name  Z   mult     Volume            Pop             Lap          electrons
  1    1    1      Cl   17  --   2.33628694E+02  1.86476306E+01 -7.49739767E+00  7.76051307E+00
  2    2    2      Cl   17  --   2.33440884E+02  1.72898229E+01  1.20455528E-01  7.76204207E+00
  3    3    3      Cl   17  --   2.27995483E+02  1.74800674E+01 -2.51681248E-01  7.76591589E+00
  4    4    4      Cl   17  --   2.38866986E+02  1.83457815E+01 -1.71938413E-01  7.77579599E+00
  5    5    5      Cl   17  --   2.48364658E+02  1.74360606E+01 -8.91283312E-01  7.82215380E+00
  6    6    6      Cl   17  --   2.33646255E+02  1.73769999E+01  3.07705063E-01  7.76117660E+00
  7    7    7      Cl   17  --   2.31266344E+02  1.74525571E+01  3.10938036E-01  7.75716353E+00
  8    8    8      Cl   17  --   2.34152616E+02  1.89679168E+01 -2.10235898E+00  7.77550335E+00
  9    9    9      Cl   17  --   2.37749458E+02  1.78600738E+01  3.55128275E+00  7.75859851E+00
  10   10   10     Cl   17  --   2.14689709E+02  1.78439114E+01  3.41365180E-01  7.71097372E+00
  11   11   11     Cl   17  --   2.27101530E+02  1.74482853E+01  5.37059205E-01  7.75628241E+00
  12   12   12     Cl   17  --   2.17092089E+02  1.96893923E+01 -7.46776655E-01  7.71593865E+00
  13   13   13     Cl   17  --   2.11477252E+02  1.71755537E+01  1.98044756E-01  7.70848259E+00
  14   14   14     Cl   17  --   2.16066149E+02  1.81620207E+01 -8.43589545E-01  7.71468856E+00
  15   15   15     Cl   17  --   2.26024350E+02  1.78305013E+01  1.84504558E+00  7.75997696E+00
  16   16   16     Cl   17  --   2.36762268E+02  1.78586565E+01  3.31838907E+00  7.75974683E+00
  17   17   17     Cl   17  --   2.44628969E+02  1.73575912E+01  7.86297731E-01  7.82416490E+00
  18   18   18     Cl   17  --   2.47689210E+02  1.76261144E+01 -1.41582362E+00  7.82308255E+00
  19   19   19     Cl   17  --   2.45838657E+02  1.73858059E+01  1.84017368E+00  7.82351564E+00
  20   20   20     Cl   17  --   2.38355839E+02  1.81049757E+01 -5.83590421E-01  7.82137084E+00
  21   21   21     Cl   17  --   2.40644171E+02  1.76674711E+01 -2.15054807E-01  7.82111185E+00
  22   22   22     Cl   17  --   2.40055336E+02  1.76286264E+01 -5.90919183E-01  7.81837088E+00
  23   23   23     Cl   17  --   2.37478744E+02  1.74543349E+01 -7.20382060E-01  7.76046254E+00
  24   24   24     Cl   17  --   2.51710694E+02  2.02639725E+01  2.12099472E+00  7.82958723E+00
  25   25   25     Cl   17  --   2.44808622E+02  1.86887076E+01 -4.59274446E-01  7.82699567E+00
  26   26   26     Cl   17  --   2.40871059E+02  1.74072782E+01 -4.53656944E-01  7.81902192E+00
  27   27   27     Cl   17  --   2.46731783E+02  1.74318829E+01  7.91088410E-01  7.82296532E+00
  28   28   28     Cl   17  --   2.38316383E+02  1.75065216E+01 -5.78373700E-02  7.82015688E+00
  29   29   29     Cl   17  --   2.26299754E+02  1.74634166E+01  5.72529977E-01  7.74877963E+00
  30   30   30     Cl   17  --   2.37010961E+02  1.74974381E+01 -1.88037709E-01  7.82185752E+00
  31   31   31     Cl   17  --   2.37474898E+02  1.77558547E+01 -1.91430167E-01  7.82057269E+00
  32   32   32     Cl   17  --   2.33403291E+02  1.73945320E+01  3.35627878E-01  7.82019625E+00
  33   33   33     Cl   17  --   2.24267306E+02  1.75521599E+01 -5.99821776E-01  7.75260430E+00
  34   34   34     Cl   17  --   2.47058572E+02  1.76772251E+01  5.10674354E-01  7.82041409E+00
  35   35   35     Cl   17  --   2.38443855E+02  1.72695824E+01  2.27997109E-01  7.76496299E+00
  36   36   36     Cl   17  --   2.29290209E+02  1.77935793E+01  5.52106014E-01  7.76775813E+00
  37   37   37     Ca   20  --   8.71624366E+01  1.82903310E+01  2.95938907E-01  8.41615351E+00
  38   38   38     Ca   20  --   8.75485581E+01  1.78799611E+01  4.46885419E-02  8.41451322E+00
  39   39   39     Ca   20  --   8.72728425E+01  1.84367193E+01 -1.61070098E-03  8.41457049E+00
  40   40   40     Ca   20  --   8.72273171E+01  1.81167559E+01 -3.68773697E-01  8.41607539E+00
  41   41   41     Rb   37  --   1.97220679E+02  3.47779708E+01  1.79111605E-01  8.12647315E+00
  42   42   42     Rb   37  --   1.94559169E+02  3.45506014E+01 -1.54799252E+00  8.12851391E+00
  43   43   43     Rb   37  --   1.93477907E+02  3.45233056E+01 -7.49916947E-02  8.12492505E+00
  44   44   44     Rb   37  --   2.00570051E+02  3.48519031E+01 -8.94948960E-01  8.12461246E+00
  45   45   45     Rb   37  --   1.97390304E+02  4.93353389E+01  2.35382177E+00  8.12520132E+00
  46   46   46     Rb   37  --   1.95720758E+02  3.45668389E+01  7.69106890E-01  8.12168113E+00
  47   47   47     Rb   37  --   1.99558222E+02  3.49200896E+01 -2.52776889E+00  8.12563757E+00
  48   48   48     Rb   37  --   1.92795021E+02  3.45708069E+01 -9.57997586E-01  8.12826024E+00
  49   49   49     Rb   37  --   1.92446185E+02  3.47328046E+01  3.49945481E+00  8.12548470E+00
  50   50   50     Rb   37  --   1.99299062E+02  3.45770236E+01 -3.20985586E-01  8.12623579E+00
  51   51   51     Rb   37  --   1.96493491E+02  3.60938268E+01 -2.38595744E+00  8.12575953E+00
  52   52   52     Rb   37  --   1.94556629E+02  3.45745689E+01 -8.58211600E-01  8.12183865E+00
  53   53   53     Sr   38  --   1.25438560E+02  3.78696202E+01  1.56240201E+00  8.38890224E+00
  54   54   54     Sr   38  --   1.23840792E+02  4.21417382E+01  2.30585559E-02  8.39062326E+00
  55   55   55     Sr   38  --   1.25612006E+02  3.49768909E+01 -2.10022511E-01  8.38663553E+00
  56   56   56     Sr   38  --   1.24289089E+02  3.49277076E+01  8.05067625E-01  8.39086105E+00
  57   57   57     Cd   48  --   1.07873079E+02  4.50347595E+01 -1.66180751E-01  1.07708322E+01
  58   58   58     Cd   48  --   1.08219955E+02  4.49773462E+01  4.62290687E-01  1.07743419E+01
  59   59   59     Cd   48  --   1.07159757E+02  5.09737354E+01 -2.10803728E-01  1.07668455E+01
  60   60   60     Cd   48  --   1.07045118E+02  4.48591159E+01  2.44383562E-01  1.07721174E+01
------------------------------------------------------------------------------------------------
  Sum                            1.20914800E+04  1.48235206E+03  2.12677376E-11  4.88000000E+02
```

critic2 took 22.1 s, reading the grids included, with 16 threads (AMD EPYC).

The basins hold 488.000 of the cell's 488 valence electrons, and fill 1791.77 of its 1791.77 Å³. An atom's charge is the valence count that the calculation gives it, less the electrons N in its basin. Its radius is that of a sphere of the basin's volume.

| Site | Atoms | Fractional position | Valence | N | Charge (e) | Volume (Å³) | Radius (Å) |
| --- | --- | --- | --- | --- | --- | --- | --- |
| Rb1 | 1 | 0.831 0.384 0.728 | 9 | 8.127 | +0.873 | 29.23 | 1.91 |
| Rb2 | 1 | 0.560 0.129 0.266 | 9 | 8.129 | +0.871 | 28.83 | 1.90 |
| Rb3 | 1 | 0.986 0.207 0.412 | 9 | 8.125 | +0.875 | 28.67 | 1.90 |
| Rb4 | 1 | 0.346 0.459 0.915 | 9 | 8.125 | +0.875 | 29.72 | 1.92 |
| Rb5 | 1 | 0.759 0.552 0.083 | 9 | 8.125 | +0.875 | 29.25 | 1.91 |
| Rb6 | 1 | 0.005 0.786 0.582 | 9 | 8.122 | +0.878 | 29.00 | 1.91 |
| Rb7 | 1 | 0.434 0.875 0.735 | 9 | 8.126 | +0.874 | 29.57 | 1.92 |
| Rb8 | 1 | 0.173 0.618 0.270 | 9 | 8.128 | +0.872 | 28.57 | 1.90 |
| Rb9 | 1 | 0.599 0.695 0.413 | 9 | 8.126 | +0.874 | 28.52 | 1.90 |
| Rb10 | 1 | 0.735 0.954 0.918 | 9 | 8.126 | +0.874 | 29.53 | 1.92 |
| Rb11 | 1 | 0.160 0.041 0.084 | 9 | 8.126 | +0.874 | 29.12 | 1.91 |
| Rb12 | 1 | 0.411 0.299 0.582 | 9 | 8.122 | +0.878 | 28.83 | 1.90 |
| Sr1 | 1 | 0.853 0.662 0.832 | 10 | 8.389 | +1.611 | 18.59 | 1.64 |
| Sr2 | 1 | 0.168 0.344 0.166 | 10 | 8.391 | +1.609 | 18.35 | 1.64 |
| Sr3 | 1 | 0.313 0.164 0.833 | 10 | 8.387 | +1.613 | 18.61 | 1.64 |
| Sr4 | 1 | 0.668 0.837 0.166 | 10 | 8.391 | +1.609 | 18.42 | 1.64 |
| Ca1 | 1 | 0.917 0.086 0.659 | 10 | 8.416 | +1.584 | 12.92 | 1.46 |
| Ca2 | 1 | 0.498 0.997 0.498 | 10 | 8.415 | +1.585 | 12.97 | 1.46 |
| Ca3 | 1 | 0.749 0.251 0.001 | 10 | 8.415 | +1.585 | 12.93 | 1.46 |
| Ca4 | 1 | 0.083 0.914 0.336 | 10 | 8.416 | +1.584 | 12.93 | 1.46 |
| Cd1 | 1 | 0.424 0.585 0.658 | 12 | 10.771 | +1.229 | 15.99 | 1.56 |
| Cd2 | 1 | 0.002 0.498 0.498 | 12 | 10.774 | +1.226 | 16.04 | 1.56 |
| Cd3 | 1 | 0.251 0.751 0.999 | 12 | 10.767 | +1.233 | 15.88 | 1.56 |
| Cd4 | 1 | 0.579 0.413 0.339 | 12 | 10.772 | +1.228 | 15.86 | 1.56 |
| Cl1 | 1 | 0.620 0.604 0.237 | 7 | 7.761 | -0.761 | 34.62 | 2.02 |
| Cl2 | 1 | 0.819 0.340 0.254 | 7 | 7.762 | -0.762 | 34.59 | 2.02 |
| Cl3 | 1 | 0.320 0.352 0.285 | 7 | 7.766 | -0.766 | 33.79 | 2.01 |
| Cl4 | 1 | 0.556 0.677 0.943 | 7 | 7.776 | -0.776 | 35.40 | 2.04 |
| Cl5 | 1 | 0.800 0.430 0.882 | 7 | 7.822 | -0.822 | 36.80 | 2.06 |
| Cl6 | 1 | 0.078 0.652 0.933 | 7 | 7.761 | -0.761 | 34.62 | 2.02 |
| Cl7 | 1 | 0.178 0.670 0.731 | 7 | 7.757 | -0.757 | 34.27 | 2.02 |
| Cl8 | 1 | 0.667 0.651 0.720 | 7 | 7.776 | -0.776 | 34.70 | 2.02 |
| Cl9 | 1 | 0.379 0.398 0.763 | 7 | 7.759 | -0.759 | 35.23 | 2.03 |
| Cl10 | 1 | 0.678 0.509 0.577 | 7 | 7.711 | -0.711 | 31.81 | 1.97 |
| Cl11 | 1 | 0.466 0.775 0.555 | 7 | 7.756 | -0.756 | 33.65 | 2.00 |
| Cl12 | 1 | 0.167 0.520 0.600 | 7 | 7.716 | -0.716 | 32.17 | 1.97 |
| Cl13 | 1 | 0.329 0.488 0.422 | 7 | 7.708 | -0.708 | 31.34 | 1.96 |
| Cl14 | 1 | 0.836 0.474 0.396 | 7 | 7.715 | -0.715 | 32.02 | 1.97 |
| Cl15 | 1 | 0.540 0.219 0.438 | 7 | 7.760 | -0.760 | 33.49 | 2.00 |
| Cl16 | 1 | 0.182 0.577 0.115 | 7 | 7.760 | -0.760 | 35.08 | 2.03 |
| Cl17 | 1 | 0.015 0.330 0.049 | 7 | 7.824 | -0.824 | 36.25 | 2.05 |
| Cl18 | 1 | 0.508 0.350 0.075 | 7 | 7.823 | -0.823 | 36.70 | 2.06 |
| Cl19 | 1 | 0.151 0.111 0.231 | 7 | 7.824 | -0.824 | 36.43 | 2.06 |
| Cl20 | 1 | 0.407 0.850 0.285 | 7 | 7.821 | -0.821 | 35.32 | 2.04 |
| Cl21 | 1 | 0.941 0.834 0.247 | 7 | 7.821 | -0.821 | 35.66 | 2.04 |
| Cl22 | 1 | 0.991 0.144 0.936 | 7 | 7.818 | -0.818 | 35.57 | 2.04 |
| Cl23 | 1 | 0.317 0.929 0.886 | 7 | 7.761 | -0.761 | 35.19 | 2.03 |
| Cl24 | 1 | 0.492 0.178 0.944 | 7 | 7.830 | -0.830 | 37.30 | 2.07 |
| Cl25 | 1 | 0.602 0.150 0.720 | 7 | 7.827 | -0.827 | 36.28 | 2.05 |
| Cl26 | 1 | 0.086 0.179 0.733 | 7 | 7.819 | -0.819 | 35.69 | 2.04 |
| Cl27 | 1 | 0.854 0.894 0.769 | 7 | 7.823 | -0.823 | 36.56 | 2.06 |
| Cl28 | 1 | 0.238 0.019 0.606 | 7 | 7.820 | -0.820 | 35.31 | 2.04 |
| Cl29 | 1 | 0.974 0.286 0.554 | 7 | 7.749 | -0.749 | 33.53 | 2.00 |
| Cl30 | 1 | 0.754 0.002 0.576 | 7 | 7.822 | -0.822 | 35.12 | 2.03 |
| Cl31 | 1 | 0.759 0.974 0.390 | 7 | 7.821 | -0.821 | 35.19 | 2.03 |
| Cl32 | 1 | 0.237 0.993 0.423 | 7 | 7.820 | -0.820 | 34.59 | 2.02 |
| Cl33 | 1 | 0.023 0.709 0.437 | 7 | 7.753 | -0.753 | 33.23 | 1.99 |
| Cl34 | 1 | 0.703 0.069 0.119 | 7 | 7.820 | -0.820 | 36.61 | 2.06 |
| Cl35 | 1 | 0.422 0.841 0.072 | 7 | 7.765 | -0.765 | 35.33 | 2.04 |
| Cl36 | 1 | 0.942 0.825 0.048 | 7 | 7.768 | -0.768 | 33.98 | 2.01 |

For an error bar the charges were found again in r²SCAN with lighter settings: 500 eV, a 2×1×1 mesh, a grid of 90×160×240 points and no rVV10.

```
* Integrated atomic properties
# Integrable properties 1 to 4
# Id   cp   ncp   Name  Z   mult     Volume            Pop             Lap          electrons
  1    1    1      Cl   17  --   2.33568121E+02  1.75514597E+01  1.43931218E+00  7.76120656E+00
  2    2    2      Cl   17  --   2.33350492E+02  1.73843202E+01 -3.21570062E-01  7.76270300E+00
  3    3    3      Cl   17  --   2.27865231E+02  1.71818944E+01  7.41754049E+00  7.76637960E+00
  4    4    4      Cl   17  --   2.38733745E+02  1.73667566E+01  4.18709481E-01  7.77658472E+00
  5    5    5      Cl   17  --   2.48223965E+02  1.76596088E+01 -4.88718168E-01  7.82255651E+00
  6    6    6      Cl   17  --   2.33527653E+02  1.83981072E+01 -4.69390486E-01  7.76175096E+00
  7    7    7      Cl   17  --   2.31146284E+02  1.76601200E+01 -3.43756865E-01  7.75773012E+00
  8    8    8      Cl   17  --   2.34057024E+02  1.87160698E+01 -2.04528885E-01  7.77636910E+00
  9    9    9      Cl   17  --   2.37682142E+02  1.80691936E+01  4.95015702E-01  7.75923522E+00
  10   10   10     Cl   17  --   2.14618921E+02  1.72209004E+01 -2.45555814E-01  7.71194257E+00
  11   11   11     Cl   17  --   2.27043406E+02  2.23683995E+01 -5.52180419E-01  7.75670204E+00
  12   12   12     Cl   17  --   2.17015260E+02  1.86127729E+01  3.90928475E-01  7.71688383E+00
  13   13   13     Cl   17  --   2.11407039E+02  1.71009630E+01  2.66311641E-01  7.70940668E+00
  14   14   14     Cl   17  --   2.15999873E+02  1.88398936E+01 -2.91683712E-01  7.71561319E+00
  15   15   15     Cl   17  --   2.25941782E+02  1.76680696E+01 -1.55773408E+00  7.76044744E+00
  16   16   16     Cl   17  --   2.36679001E+02  1.71837912E+01  6.05647889E-01  7.76021251E+00
  17   17   17     Cl   17  --   2.44482301E+02  1.77774578E+01  8.12520556E+00  7.82459278E+00
  18   18   18     Cl   17  --   2.47569820E+02  1.84608945E+01  8.53814018E-01  7.82358034E+00
  19   19   19     Cl   17  --   2.45744139E+02  1.72879424E+01  3.20761990E+00  7.82409058E+00
  20   20   20     Cl   17  --   2.38201745E+02  1.71568760E+01  2.31568160E-01  7.82172544E+00
  21   21   21     Cl   17  --   2.40542202E+02  1.72141466E+01 -3.17012340E-01  7.82165767E+00
  22   22   22     Cl   17  --   2.39886746E+02  1.75595939E+01 -1.46718427E-01  7.81872510E+00
  23   23   23     Cl   17  --   2.37371059E+02  1.69312115E+01  1.14600775E-01  7.76102565E+00
  24   24   24     Cl   17  --   2.51566592E+02  1.74153683E+01  3.81972636E-01  7.83017471E+00
  25   25   25     Cl   17  --   2.44666670E+02  1.84168599E+01 -1.62606427E+00  7.82755331E+00
  26   26   26     Cl   17  --   2.40735772E+02  1.76833202E+01 -3.37955077E-02  7.81946781E+00
  27   27   27     Cl   17  --   2.46622567E+02  1.76000997E+01  1.60706830E+00  7.82350070E+00
  28   28   28     Cl   17  --   2.38159377E+02  1.72061147E+01  6.89055367E-01  7.82028138E+00
  29   29   29     Cl   17  --   2.26233518E+02  1.75658620E+01  3.11281668E+00  7.74891975E+00
  30   30   30     Cl   17  --   2.36851721E+02  1.74634292E+01 -1.01485492E-01  7.82198584E+00
  31   31   31     Cl   17  --   2.37310946E+02  1.76616976E+01 -7.35103053E-02  7.82066219E+00
  32   32   32     Cl   17  --   2.33252391E+02  1.72924079E+01  1.98629421E-01  7.82033924E+00
  33   33   33     Cl   17  --   2.24176258E+02  1.77217339E+01  1.05188180E+00  7.75268469E+00
  34   34   34     Cl   17  --   2.46943920E+02  1.75227129E+01 -1.00723929E+00  7.82094916E+00
  35   35   35     Cl   17  --   2.38355527E+02  1.76674735E+01 -8.12742681E-01  7.76566166E+00
  36   36   36     Cl   17  --   2.29167560E+02  1.73941402E+01 -5.66346043E-01  7.76829845E+00
  37   37   37     Ca   20  --   8.73985197E+01  1.78041728E+01  3.96552902E-01  8.41718661E+00
  38   38   38     Ca   20  --   8.77777604E+01  1.76617562E+01  2.50074502E-01  8.41554070E+00
  39   39   39     Ca   20  --   8.75105262E+01  1.75524443E+01 -8.83407359E-02  8.41566720E+00
  40   40   40     Ca   20  --   8.74609578E+01  1.73953057E+01  2.48171422E-02  8.41712574E+00
  41   41   41     Rb   37  --   1.97479138E+02  3.48724851E+01  1.56170742E-01  8.12489455E+00
  42   42   42     Rb   37  --   1.94726344E+02  3.45043851E+01  2.08477376E+00  8.12681935E+00
  43   43   43     Rb   37  --   1.93673043E+02  3.54782913E+01 -2.47590600E+00  8.12343345E+00
  44   44   44     Rb   37  --   2.00827326E+02  3.49719774E+01 -2.14064374E+00  8.12307523E+00
  45   45   45     Rb   37  --   1.97618602E+02  3.55725767E+01  7.97062980E-01  8.12368484E+00
  46   46   46     Rb   37  --   1.95915611E+02  3.44566141E+01 -1.23525624E+00  8.12018656E+00
  47   47   47     Rb   37  --   1.99809006E+02  3.72002381E+01  2.52253889E+00  8.12402825E+00
  48   48   48     Rb   37  --   1.92966901E+02  3.45248239E+01  2.77569832E-01  8.12661902E+00
  49   49   49     Rb   37  --   1.92605544E+02  3.77683878E+01 -2.14388302E+00  8.12387091E+00
  50   50   50     Rb   37  --   1.99564297E+02  3.47008347E+01 -8.41007903E-01  8.12468093E+00
  51   51   51     Rb   37  --   1.96731508E+02  3.44672033E+01 -2.46025091E+00  8.12430369E+00
  52   52   52     Rb   37  --   1.94729494E+02  3.48179146E+01  3.38828328E-01  8.12032469E+00
  53   53   53     Sr   38  --   1.25544161E+02  3.53546938E+01 -2.04883837E-01  8.38777337E+00
  54   54   54     Sr   38  --   1.23978063E+02  4.76060565E+01 -1.65013442E+01  8.38975644E+00
  55   55   55     Sr   38  --   1.25699228E+02  3.76330398E+01 -1.49839438E-01  8.38557297E+00
  56   56   56     Sr   38  --   1.24417615E+02  3.62721386E+01  8.16639232E-01  8.38984503E+00
  57   57   57     Cd   48  --   1.07888140E+02  4.58008059E+01 -1.07336906E+00  1.07707380E+01
  58   58   58     Cd   48  --   1.08204788E+02  4.46567454E+01 -1.64221406E-01  1.07737707E+01
  59   59   59     Cd   48  --   1.07191536E+02  4.51473973E+01  1.86980592E-01  1.07673193E+01
  60   60   60     Cd   48  --   1.07061148E+02  4.55711895E+01  1.79271919E-01  1.07721774E+01
------------------------------------------------------------------------------------------------
  Sum                            1.20914800E+04  1.47177314E+03 -7.68349273E-12  4.87999995E+02
```

critic2 took 10.3 s, reading the grids included, with 16 threads (AMD EPYC).

Then they were found with those settings in the hybrid HSE06.

```
       N       E                     dE             d eps       ncg     rms          rms(c)
DAV:   1    -0.322936556662E+03   -0.32294E+03   -0.60108E+00  1312   0.931E+00    0.199E+01
DAV:   2    -0.323002443754E+03   -0.65887E-01   -0.45231E-01  1704   0.242E+00    0.175E+01
DAV:   3    -0.323002655129E+03   -0.21138E-03   -0.50708E-02  1504   0.570E-01    0.147E+01
DAV:   4    -0.323001487983E+03    0.11671E-02   -0.13885E-02   984   0.273E-01    0.112E+01
DAV:   5    -0.323001026248E+03    0.46174E-03   -0.45982E-03   688   0.217E-01    0.856E+00
DAV:   6    -0.323000850549E+03    0.17570E-03   -0.22831E-03   656   0.242E-01    0.645E+00
DAV:   7    -0.323000815707E+03    0.34842E-04   -0.17737E-03   600   0.211E-01    0.486E+00
DAV:   8    -0.323000887827E+03   -0.72120E-04   -0.13856E-03   584   0.219E-01    0.365E+00
DAV:   9    -0.323000987207E+03   -0.99379E-04   -0.11280E-03   584   0.178E-01    0.274E+00
DAV:  10    -0.323001080409E+03   -0.93203E-04   -0.83155E-04   560   0.171E-01    0.206E+00
DAV:  11    -0.323001152358E+03   -0.71949E-04   -0.58881E-04   560   0.133E-01    0.155E+00
DAV:  12    -0.323001202932E+03   -0.50574E-04   -0.40632E-04   560   0.121E-01    0.116E+00
DAV:  13    -0.323001236246E+03   -0.33314E-04   -0.26885E-04   560   0.933E-02    0.866E-01
DAV:  14    -0.323001257455E+03   -0.21209E-04   -0.18314E-04   560   0.821E-02
   1 F= -.32300126E+03 E0= -.32300126E+03  d E =-.130456E-14
```

```
* Integrated atomic properties
# Integrable properties 1 to 4
# Id   cp   ncp   Name  Z   mult     Volume            Pop             Lap          electrons
  1    1    1      Cl   17  --   2.33501958E+02  1.75525512E+01  1.53843062E+00  7.76236599E+00
  2    2    2      Cl   17  --   2.33277588E+02  1.73855058E+01 -2.50441094E-01  7.76390525E+00
  3    3    3      Cl   17  --   2.27744106E+02  1.71825586E+01  7.02713362E+00  7.76708019E+00
  4    4    4      Cl   17  --   2.38664382E+02  1.73684414E+01  4.25440270E-01  7.77827894E+00
  5    5    5      Cl   17  --   2.48143278E+02  1.76614907E+01 -4.10490384E-01  7.82461359E+00
  6    6    6      Cl   17  --   2.33373234E+02  1.83987545E+01 -5.68784657E-01  7.76238590E+00
  7    7    7      Cl   17  --   2.31010984E+02  1.76610013E+01 -2.93173953E-01  7.75861083E+00
  8    8    8      Cl   17  --   2.33950669E+02  1.87173375E+01 -2.26223351E-01  7.77770173E+00
  9    9    9      Cl   17  --   2.37605744E+02  1.80704357E+01  2.47895241E-01  7.76051749E+00
  10   10   10     Cl   17  --   2.14621858E+02  1.72227947E+01 -2.15709988E-01  7.71384731E+00
  11   11   11     Cl   17  --   2.27024156E+02  2.23709903E+01 -6.77242434E-01  7.75940812E+00
  12   12   12     Cl   17  --   2.17002291E+02  1.86146866E+01  5.36139000E-01  7.71882744E+00
  13   13   13     Cl   17  --   2.11400373E+02  1.71026222E+01  1.52989836E-01  7.71108549E+00
  14   14   14     Cl   17  --   2.15988276E+02  1.88417337E+01 -2.98724098E-01  7.71749925E+00
  15   15   15     Cl   17  --   2.25909006E+02  1.76705462E+01 -1.41799101E+00  7.76296091E+00
  16   16   16     Cl   17  --   2.36646588E+02  1.71848457E+01  6.44532206E-01  7.76132186E+00
  17   17   17     Cl   17  --   2.44347849E+02  1.77795061E+01  7.67829063E+00  7.82675512E+00
  18   18   18     Cl   17  --   2.47488148E+02  1.84629792E+01  8.95075393E-01  7.82584706E+00
  19   19   19     Cl   17  --   2.45645226E+02  1.72900555E+01  3.08732510E+00  7.82634491E+00
  20   20   20     Cl   17  --   2.38098498E+02  1.71589584E+01  2.65952909E-01  7.82396283E+00
  21   21   21     Cl   17  --   2.40471829E+02  1.72161802E+01 -3.11527135E-01  7.82385948E+00
  22   22   22     Cl   17  --   2.39726725E+02  1.75613943E+01 -1.44697028E-01  7.82063454E+00
  23   23   23     Cl   17  --   2.37307708E+02  1.69323132E+01  2.51530486E-02  7.76212778E+00
  24   24   24     Cl   17  --   2.51428576E+02  1.74173801E+01  2.70701243E-01  7.83231295E+00
  25   25   25     Cl   17  --   2.44550252E+02  1.84190924E+01 -1.54695601E+00  7.82993218E+00
  26   26   26     Cl   17  --   2.40580841E+02  1.76852492E+01 -7.00421049E-02  7.82153773E+00
  27   27   27     Cl   17  --   2.46531754E+02  1.76020795E+01  1.50883337E+00  7.82564417E+00
  28   28   28     Cl   17  --   2.38079273E+02  1.72096190E+01  6.67404145E-01  7.82395785E+00
  29   29   29     Cl   17  --   2.26206676E+02  1.75683250E+01  3.01490633E+00  7.75136135E+00
  30   30   30     Cl   17  --   2.36763832E+02  1.74666250E+01 -7.59111178E-02  7.82535393E+00
  31   31   31     Cl   17  --   2.37235235E+02  1.76650761E+01 -9.23299603E-03  7.82422056E+00
  32   32   32     Cl   17  --   2.33164415E+02  1.72955853E+01  1.97710340E-01  7.82368134E+00
  33   33   33     Cl   17  --   2.24143332E+02  1.77240573E+01  1.02106806E+00  7.75502561E+00
  34   34   34     Cl   17  --   2.46876759E+02  1.75249512E+01 -9.40541363E-01  7.82331359E+00
  35   35   35     Cl   17  --   2.38258345E+02  1.76685435E+01 -7.87740361E-01  7.76671970E+00
  36   36   36     Cl   17  --   2.29058796E+02  1.73952539E+01 -5.63704614E-01  7.76939305E+00
  37   37   37     Ca   20  --   8.72749637E+01  1.77939103E+01  3.66549008E-01  8.40705518E+00
  38   38   38     Ca   20  --   8.76513316E+01  1.76513569E+01  2.33382743E-01  8.40510804E+00
  39   39   39     Ca   20  --   8.73847409E+01  1.75424739E+01 -9.56657257E-02  8.40583099E+00
  40   40   40     Ca   20  --   8.73380321E+01  1.73850372E+01  1.35111620E-02  8.40695392E+00
  41   41   41     Rb   37  --   1.97971064E+02  3.48725047E+01  8.64243613E-02  8.12479993E+00
  42   42   42     Rb   37  --   1.95092823E+02  3.45043679E+01  1.87886790E+00  8.12663318E+00
  43   43   43     Rb   37  --   1.94053647E+02  3.54780698E+01 -2.21096924E+00  8.12316016E+00
  44   44   44     Rb   37  --   2.01340664E+02  3.49718751E+01 -1.89646930E+00  8.12288496E+00
  45   45   45     Rb   37  --   1.98070154E+02  3.55723134E+01  7.16111102E-01  8.12334529E+00
  46   46   46     Rb   37  --   1.96316536E+02  3.44564288E+01 -1.11044548E+00  8.11987655E+00
  47   47   47     Rb   37  --   2.00302061E+02  3.72001535E+01  2.61705092E+00  8.12389758E+00
  48   48   48     Rb   37  --   1.93345712E+02  3.45247130E+01  2.77728874E-01  8.12636003E+00
  49   49   49     Rb   37  --   1.92968360E+02  3.77681189E+01 -2.38394321E+00  8.12355411E+00
  50   50   50     Rb   37  --   2.00063652E+02  3.47008388E+01 -8.11531158E-01  8.12455008E+00
  51   51   51     Rb   37  --   1.97162339E+02  3.44671895E+01 -2.40663645E+00  8.12409545E+00
  52   52   52     Rb   37  --   1.95113677E+02  3.48175958E+01  2.53415731E-01  8.11994333E+00
  53   53   53     Sr   38  --   1.25486241E+02  3.53525432E+01 -2.09447470E-01  8.38531132E+00
  54   54   54     Sr   38  --   1.23931639E+02  4.76039879E+01 -1.56877063E+01  8.38739507E+00
  55   55   55     Sr   38  --   1.25638499E+02  3.76309908E+01 -9.98062241E-03  8.38327202E+00
  56   56   56     Sr   38  --   1.24371885E+02  3.62700260E+01  7.88719523E-01  8.38745075E+00
  57   57   57     Cd   48  --   1.07485173E+02  4.57962753E+01 -1.03110073E+00  1.07661027E+01
  58   58   58     Cd   48  --   1.07791602E+02  4.46516023E+01 -1.76372704E-01  1.07684891E+01
  59   59   59     Cd   48  --   1.06808628E+02  4.51435615E+01  2.12562218E-01  1.07635072E+01
  60   60   60     Cd   48  --   1.06688042E+02  4.55671643E+01  1.90097209E-01  1.07680226E+01
------------------------------------------------------------------------------------------------
  Sum                            1.20914800E+04  1.47177262E+03 -1.35046141E-11  4.87999995E+02
```

The error bar is the root of the sum of the squares of the two changes in each element's mean. It covers the settings and the choice between these two functionals, and not the choice of how to divide space.

| Element | First run (e) | Lighter settings (e) | HSE06 (e) | ± |
| --- | --- | --- | --- | --- |
| Rb | +0.875 | +0.876 | +0.876 | 0.002 |
| Sr | +1.611 | +1.612 | +1.614 | 0.003 |
| Ca | +1.585 | +1.584 | +1.594 | 0.010 |
| Cd | +1.229 | +1.229 | +1.233 | 0.004 |
| Cl | -0.783 | -0.784 | -0.786 | 0.002 |

Hirshfeld's rule divides space otherwise. It shares the density at each point among the atoms in proportion to their free, neutral densities, and usually gives smaller charges. Here it was applied to the smooth valence density of the first run.

```
* Integrated atomic properties
# Integrable properties 1 to 4
# Id   cp   ncp   Name  Z   mult     Volume            Pop             Lap          electrons
  1    1    1      Cl   17  --   1.64830903E+02  1.80891554E+01 -1.25029527E+00  7.20380952E+00
  2    2    2      Cl   17  --   1.64820948E+02  1.67303078E+01 -1.24063464E+00  7.20435237E+00
  3    3    3      Cl   17  --   1.62647807E+02  1.69195182E+01 -1.23855564E+00  7.20731454E+00
  4    4    4      Cl   17  --   1.66797329E+02  1.77811095E+01 -1.27250806E+00  7.21324306E+00
  5    5    5      Cl   17  --   1.66250464E+02  1.68051152E+01 -1.45451533E+00  7.19699419E+00
  6    6    6      Cl   17  --   1.64370503E+02  1.68259865E+01 -1.20755392E+00  7.21179870E+00
  7    7    7      Cl   17  --   1.64224312E+02  1.69027720E+01 -1.21259245E+00  7.20898725E+00
  8    8    8      Cl   17  --   1.64822997E+02  1.84024767E+01 -1.27785309E+00  7.21218074E+00
  9    9    9      Cl   17  --   1.66567274E+02  1.73048148E+01 -1.23419106E+00  7.20499314E+00
  10   10   10     Cl   17  --   1.62591918E+02  1.73516494E+01 -1.03676950E+00  7.21787084E+00
  11   11   11     Cl   17  --   1.62567024E+02  1.68837757E+01 -1.22778818E+00  7.19421616E+00
  12   12   12     Cl   17  --   1.63307049E+02  1.91967413E+01 -1.05019514E+00  7.22246207E+00
  13   13   13     Cl   17  --   1.61307217E+02  1.66867256E+01 -1.01781115E+00  7.21873575E+00
  14   14   14     Cl   17  --   1.62533014E+02  1.76676832E+01 -1.03937895E+00  7.21951619E+00
  15   15   15     Cl   17  --   1.62026961E+02  1.72624962E+01 -1.24472335E+00  7.19451449E+00
  16   16   16     Cl   17  --   1.66462367E+02  1.73069489E+01 -1.22198123E+00  7.20971977E+00
  17   17   17     Cl   17  --   1.64754027E+02  1.67214824E+01 -1.46366455E+00  7.19386151E+00
  18   18   18     Cl   17  --   1.65728874E+02  1.69901187E+01 -1.47002215E+00  7.19291362E+00
  19   19   19     Cl   17  --   1.64529556E+02  1.67466454E+01 -1.47350745E+00  7.19025735E+00
  20   20   20     Cl   17  --   1.62684899E+02  1.74692768E+01 -1.47831576E+00  7.19165203E+00
  21   21   21     Cl   17  --   1.63666610E+02  1.70321603E+01 -1.46854565E+00  7.19178272E+00
  22   22   22     Cl   17  --   1.62719463E+02  1.70055993E+01 -1.43657987E+00  7.20125153E+00
  23   23   23     Cl   17  --   1.66819641E+02  1.69026827E+01 -1.22043746E+00  7.21049593E+00
  24   24   24     Cl   17  --   1.66145344E+02  1.96208434E+01 -1.52455774E+00  7.19221604E+00
  25   25   25     Cl   17  --   1.64501405E+02  1.80477843E+01 -1.49946111E+00  7.19195045E+00
  26   26   26     Cl   17  --   1.63059912E+02  1.67814625E+01 -1.43592458E+00  7.19919192E+00
  27   27   27     Cl   17  --   1.65278532E+02  1.67962356E+01 -1.46510918E+00  7.19319695E+00
  28   28   28     Cl   17  --   1.62633549E+02  1.68602352E+01 -1.47145186E+00  7.18041812E+00
  29   29   29     Cl   17  --   1.62173828E+02  1.68988127E+01 -1.22192602E+00  7.18637277E+00
  30   30   30     Cl   17  --   1.61940379E+02  1.68465081E+01 -1.48110302E+00  7.17755658E+00
  31   31   31     Cl   17  --   1.62041335E+02  1.71064899E+01 -1.48552914E+00  7.17779322E+00
  32   32   32     Cl   17  --   1.60776866E+02  1.67463928E+01 -1.47372007E+00  7.17871949E+00
  33   33   33     Cl   17  --   1.61281784E+02  1.69847342E+01 -1.23462172E+00  7.18752225E+00
  34   34   34     Cl   17  --   1.65282962E+02  1.70447172E+01 -1.46460888E+00  7.19372359E+00
  35   35   35     Cl   17  --   1.65943296E+02  1.67086850E+01 -1.23447377E+00  7.20582775E+00
  36   36   36     Cl   17  --   1.63930165E+02  1.72367683E+01 -1.24062572E+00  7.21294693E+00
  37   37   37     Ca   20  --   2.31416949E+02  1.96425643E+01  2.95579389E+00  9.75299302E+00
  38   38   38     Ca   20  --   2.29435067E+02  1.92334528E+01  2.97005345E+00  9.75269013E+00
  39   39   39     Ca   20  --   2.35002546E+02  1.97867534E+01  2.95141185E+00  9.74940748E+00
  40   40   40     Ca   20  --   2.29154923E+02  1.94677239E+01  2.95469142E+00  9.75165615E+00
  41   41   41     Rb   37  --   2.89710069E+02  3.54079093E+01  1.62600933E+00  8.74915870E+00
  42   42   42     Rb   37  --   2.82552055E+02  3.51563285E+01  1.51986067E+00  8.72850635E+00
  43   43   43     Rb   37  --   2.81845079E+02  3.51552573E+01  1.62643765E+00  8.75018885E+00
  44   44   44     Rb   37  --   2.91903728E+02  3.54545082E+01  1.51591041E+00  8.72124803E+00
  45   45   45     Rb   37  --   2.89212839E+02  4.99553011E+01  1.58012398E+00  8.73833310E+00
  46   46   46     Rb   37  --   2.84990997E+02  3.51997486E+01  1.63788470E+00  8.74787970E+00
  47   47   47     Rb   37  --   2.90101768E+02  3.55268463E+01  1.53269348E+00  8.72650896E+00
  48   48   48     Rb   37  --   2.84512187E+02  3.52107734E+01  1.65599272E+00  8.76059139E+00
  49   49   49     Rb   37  --   2.81821933E+02  3.53822571E+01  1.69924595E+00  8.76728601E+00
  50   50   50     Rb   37  --   2.90154060E+02  3.51859153E+01  1.53911887E+00  8.72876541E+00
  51   51   51     Rb   37  --   2.85459899E+02  3.66958339E+01  1.50631659E+00  8.72206350E+00
  52   52   52     Rb   37  --   2.85005309E+02  3.52235001E+01  1.70114508E+00  8.76321362E+00
  53   53   53     Sr   38  --   2.93832086E+02  3.91781622E+01  3.05113460E+00  9.68732291E+00
  54   54   54     Sr   38  --   2.88719491E+02  4.34558649E+01  3.05644316E+00  9.69453738E+00
  55   55   55     Sr   38  --   2.94870505E+02  3.62772483E+01  3.04260200E+00  9.67698986E+00
  56   56   56     Sr   38  --   2.87567274E+02  3.62381748E+01  3.06151826E+00  9.69115529E+00
  57   57   57     Cd   48  --   1.65963656E+02  4.57863560E+01  1.07928848E+00  1.15365844E+01
  58   58   58     Cd   48  --   1.65318938E+02  4.57227618E+01  1.06402207E+00  1.15341012E+01
  59   59   59     Cd   48  --   1.66594703E+02  5.17322210E+01  1.07966303E+00  1.15392472E+01
  60   60   60     Cd   48  --   1.64313454E+02  4.56116892E+01  1.06417103E+00  1.15392114E+01
------------------------------------------------------------------------------------------------
  Sum                            1.20914800E+04  1.48235206E+03 -1.72302683E-09  4.88000000E+02
```

critic2 took 35.5 s, reading the grids included, with 16 threads (AMD EPYC).

| Element | Valence | Mean N | Hirshfeld charge (e) | Bader charge (e) |
| --- | --- | --- | --- | --- |
| Rb | 9 | 8.742 | +0.258 | +0.875 |
| Sr | 10 | 9.688 | +0.312 | +1.611 |
| Ca | 10 | 9.752 | +0.248 | +1.585 |
| Cd | 12 | 11.537 | +0.463 | +1.229 |
| Cl | 7 | 7.200 | -0.200 | -0.783 |

The nominal charges are oxidation states that were assumed with the composition, and not calculated, so they need not be this structure's. Against them the mean Bader charges are Rb +0.87 for +1 (87%), Sr +1.61 for +2 (81%), Ca +1.58 for +2 (79%), Cd +1.23 for +2 (61%) and Cl -0.78 for -1 (78%).

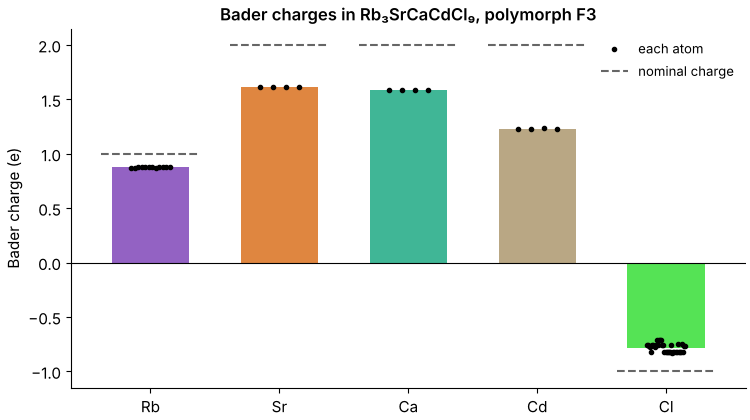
Ordering F3-23 (P1). The Bader charge of each atom (dots) and each element's mean (bars), with the assumed nominal charges (dashed).

Neighbours are pairs with no third atom in the sphere that they span, and within 1.2 times either atom's nearest distance, with each distance scaled by the two covalent radii. A contact with under a fifth of the density of the densest one between the same elements is left out, as is one whose line dips twice. Along each pair's straight line the density of all electrons was interpolated, and its least value found. That lies close to the bond critical point of an unbent bond. It is low where closed shells touch, and higher where electrons are shared. Its place divides the distance into two radii.

| Pair | Distance (Å) | In the cell | Least density (e/Å³) | First radius (Å) | Second radius (Å) |
| --- | --- | --- | --- | --- | --- |
| Cd2–Cl29 | 2.582 | 1 | 0.328 | 1.24 | 1.34 |
| Cd2–Cl33 | 2.595 | 1 | 0.319 | 1.25 | 1.35 |
| Cd1–Cl7 | 2.598 | 1 | 0.317 | 1.25 | 1.35 |
| Cd3–Cl6 | 2.608 | 1 | 0.311 | 1.25 | 1.36 |
| Cd1–Cl9 | 2.610 | 1 | 0.310 | 1.25 | 1.36 |
| Cd4–Cl1 | 2.611 | 1 | 0.308 | 1.25 | 1.36 |
| Cd1–Cl11 | 2.613 | 1 | 0.307 | 1.25 | 1.36 |
| Cd3–Cl16 | 2.617 | 1 | 0.305 | 1.26 | 1.36 |
| Cd4–Cl2 | 2.620 | 1 | 0.304 | 1.26 | 1.36 |
| Cd3–Cl23 | 2.621 | 1 | 0.303 | 1.26 | 1.36 |
| Cd4–Cl15 | 2.622 | 1 | 0.301 | 1.26 | 1.36 |
| Cd3–Cl35 | 2.623 | 1 | 0.301 | 1.26 | 1.36 |
| Cd4–Cl3 | 2.623 | 1 | 0.301 | 1.26 | 1.36 |
| Cd3–Cl36 | 2.647 | 1 | 0.285 | 1.27 | 1.38 |
| Cd4–Cl14 | 2.655 | 1 | 0.279 | 1.27 | 1.38 |
| Cd4–Cl13 | 2.658 | 1 | 0.278 | 1.28 | 1.38 |
| Cd1–Cl10 | 2.659 | 1 | 0.278 | 1.28 | 1.38 |
| Cd2–Cl13 | 2.659 | 1 | 0.277 | 1.28 | 1.38 |
| Cd1–Cl8 | 2.661 | 1 | 0.278 | 1.28 | 1.38 |
| Cd2–Cl12 | 2.662 | 1 | 0.277 | 1.28 | 1.38 |
| Cd2–Cl10 | 2.674 | 1 | 0.268 | 1.28 | 1.39 |
| Cd3–Cl4 | 2.676 | 1 | 0.269 | 1.28 | 1.39 |
| Cd2–Cl14 | 2.683 | 1 | 0.264 | 1.29 | 1.40 |
| Cd1–Cl12 | 2.685 | 1 | 0.261 | 1.29 | 1.40 |
| Ca1–Cl26 | 2.659 | 1 | 0.223 | 1.22 | 1.44 |
| Ca3–Cl22 | 2.675 | 1 | 0.215 | 1.23 | 1.44 |
| Ca4–Cl21 | 2.681 | 1 | 0.212 | 1.23 | 1.45 |
| Ca4–Cl20 | 2.687 | 1 | 0.209 | 1.24 | 1.45 |
| Ca1–Cl27 | 2.695 | 1 | 0.205 | 1.24 | 1.46 |
| Ca3–Cl18 | 2.695 | 1 | 0.205 | 1.24 | 1.46 |
| Ca2–Cl28 | 2.696 | 1 | 0.205 | 1.24 | 1.46 |
| Ca3–Cl34 | 2.696 | 1 | 0.205 | 1.24 | 1.46 |
| Ca4–Cl19 | 2.699 | 1 | 0.203 | 1.24 | 1.46 |
| Ca1–Cl30 | 2.702 | 1 | 0.202 | 1.24 | 1.46 |
| Ca3–Cl5 | 2.703 | 1 | 0.201 | 1.24 | 1.46 |
| Ca4–Cl32 | 2.703 | 1 | 0.201 | 1.24 | 1.46 |
| Ca2–Cl11 | 2.704 | 1 | 0.198 | 1.24 | 1.46 |
| Ca2–Cl32 | 2.705 | 1 | 0.200 | 1.24 | 1.46 |
| Ca4–Cl31 | 2.706 | 1 | 0.199 | 1.24 | 1.46 |
| Ca3–Cl17 | 2.707 | 1 | 0.199 | 1.25 | 1.46 |
| Ca2–Cl30 | 2.708 | 1 | 0.199 | 1.25 | 1.46 |
| Ca1–Cl25 | 2.709 | 1 | 0.199 | 1.25 | 1.46 |
| Ca2–Cl31 | 2.709 | 1 | 0.199 | 1.25 | 1.46 |
| Ca1–Cl28 | 2.711 | 1 | 0.196 | 1.25 | 1.46 |
| Ca2–Cl15 | 2.717 | 1 | 0.192 | 1.25 | 1.47 |
| Ca1–Cl29 | 2.721 | 1 | 0.189 | 1.25 | 1.47 |
| Ca3–Cl24 | 2.729 | 1 | 0.190 | 1.26 | 1.47 |
| Ca4–Cl33 | 2.734 | 1 | 0.183 | 1.26 | 1.48 |
| Sr3–Cl26 | 2.812 | 1 | 0.205 | 1.35 | 1.46 |
| Sr3–Cl22 | 2.818 | 1 | 0.203 | 1.35 | 1.47 |
| Sr1–Cl5 | 2.829 | 1 | 0.199 | 1.36 | 1.47 |
| Sr2–Cl17 | 2.831 | 1 | 0.197 | 1.36 | 1.47 |
| Sr4–Cl34 | 2.831 | 1 | 0.198 | 1.36 | 1.47 |
| Sr2–Cl18 | 2.832 | 1 | 0.197 | 1.36 | 1.47 |
| Sr1–Cl6 | 2.835 | 1 | 0.194 | 1.36 | 1.47 |
| Sr2–Cl16 | 2.835 | 1 | 0.196 | 1.36 | 1.47 |
| Sr1–Cl27 | 2.836 | 1 | 0.195 | 1.36 | 1.47 |
| Sr1–Cl7 | 2.837 | 1 | 0.192 | 1.36 | 1.48 |
| Sr4–Cl21 | 2.837 | 1 | 0.194 | 1.36 | 1.48 |
| Sr4–Cl20 | 2.841 | 1 | 0.193 | 1.36 | 1.48 |
| Sr2–Cl19 | 2.848 | 1 | 0.189 | 1.37 | 1.48 |
| Sr4–Cl36 | 2.851 | 1 | 0.189 | 1.37 | 1.48 |
| Sr4–Cl35 | 2.854 | 1 | 0.186 | 1.37 | 1.48 |
| Sr3–Cl24 | 2.859 | 1 | 0.185 | 1.37 | 1.49 |
| Sr4–Cl1 | 2.859 | 1 | 0.183 | 1.37 | 1.49 |
| Sr2–Cl2 | 2.860 | 1 | 0.183 | 1.37 | 1.49 |
| Sr2–Cl3 | 2.861 | 1 | 0.183 | 1.37 | 1.49 |
| Sr3–Cl23 | 2.865 | 1 | 0.182 | 1.38 | 1.49 |
| Sr3–Cl25 | 2.867 | 1 | 0.182 | 1.38 | 1.49 |
| Sr3–Cl9 | 2.880 | 1 | 0.175 | 1.38 | 1.50 |
| Sr1–Cl4 | 2.881 | 1 | 0.176 | 1.38 | 1.50 |
| Sr1–Cl8 | 2.901 | 1 | 0.168 | 1.39 | 1.51 |
| Rb2–Cl34 | 3.241 | 1 | 0.085 | 1.59 | 1.65 |
| Rb8–Cl21 | 3.242 | 1 | 0.085 | 1.59 | 1.65 |
| Rb1–Cl5 | 3.248 | 1 | 0.084 | 1.59 | 1.66 |
| Rb1–Cl26 | 3.250 | 1 | 0.084 | 1.59 | 1.66 |
| Rb2–Cl31 | 3.259 | 1 | 0.082 | 1.60 | 1.66 |
| Rb10–Cl22 | 3.259 | 1 | 0.082 | 1.60 | 1.66 |
| Rb7–Cl28 | 3.261 | 1 | 0.082 | 1.60 | 1.66 |
| Rb10–Cl27 | 3.262 | 1 | 0.082 | 1.60 | 1.66 |
| Rb7–Cl23 | 3.263 | 1 | 0.082 | 1.60 | 1.66 |
| Rb8–Cl16 | 3.267 | 1 | 0.081 | 1.60 | 1.67 |
| Rb1–Cl12 | 3.269 | 1 | 0.081 | 1.60 | 1.67 |
| Rb4–Cl6 | 3.269 | 1 | 0.081 | 1.60 | 1.67 |
| Rb2–Cl2 | 3.272 | 1 | 0.080 | 1.60 | 1.67 |
| Rb9–Cl11 | 3.273 | 1 | 0.080 | 1.60 | 1.67 |
| Rb10–Cl36 | 3.273 | 1 | 0.080 | 1.60 | 1.67 |
| Rb5–Cl18 | 3.274 | 1 | 0.080 | 1.60 | 1.67 |
| Rb9–Cl20 | 3.274 | 1 | 0.080 | 1.60 | 1.67 |
| Rb3–Cl29 | 3.277 | 1 | 0.079 | 1.61 | 1.67 |
| Rb4–Cl17 | 3.277 | 1 | 0.079 | 1.61 | 1.67 |
| Rb8–Cl14 | 3.279 | 1 | 0.079 | 1.61 | 1.67 |
| Rb11–Cl35 | 3.283 | 1 | 0.078 | 1.61 | 1.67 |
| Rb3–Cl3 | 3.284 | 1 | 0.078 | 1.61 | 1.67 |
| Rb7–Cl7 | 3.287 | 1 | 0.078 | 1.61 | 1.68 |
| Rb9–Cl13 | 3.291 | 1 | 0.077 | 1.61 | 1.68 |
| Rb11–Cl19 | 3.301 | 1 | 0.075 | 1.62 | 1.68 |
| Rb6–Cl33 | 3.302 | 1 | 0.075 | 1.62 | 1.68 |
| Rb3–Cl32 | 3.308 | 1 | 0.074 | 1.62 | 1.69 |
| Rb12–Cl15 | 3.310 | 1 | 0.074 | 1.62 | 1.69 |
| Rb4–Cl9 | 3.315 | 1 | 0.074 | 1.62 | 1.69 |
| Rb5–Cl1 | 3.317 | 1 | 0.074 | 1.63 | 1.69 |
| Rb11–Cl22 | 3.319 | 1 | 0.073 | 1.63 | 1.69 |
| Rb2–Cl19 | 3.322 | 1 | 0.074 | 1.63 | 1.69 |
| Rb3–Cl15 | 3.322 | 1 | 0.073 | 1.63 | 1.69 |
| Rb8–Cl1 | 3.331 | 1 | 0.072 | 1.63 | 1.70 |
| Rb12–Cl10 | 3.337 | 1 | 0.070 | 1.64 | 1.70 |
| Rb9–Cl33 | 3.340 | 1 | 0.070 | 1.64 | 1.70 |
| Rb6–Cl30 | 3.345 | 1 | 0.069 | 1.64 | 1.71 |
| Rb5–Cl6 | 3.348 | 1 | 0.069 | 1.64 | 1.71 |
| Rb1–Cl10 | 3.352 | 1 | 0.069 | 1.64 | 1.71 |
| Rb11–Cl24 | 3.359 | 1 | 0.067 | 1.65 | 1.71 |
| Rb6–Cl8 | 3.365 | 1 | 0.067 | 1.65 | 1.72 |
| Rb1–Cl9 | 3.371 | 1 | 0.067 | 1.65 | 1.72 |
| Rb10–Cl23 | 3.373 | 1 | 0.067 | 1.65 | 1.72 |
| Rb5–Cl4 | 3.376 | 1 | 0.065 | 1.65 | 1.72 |
| Rb6–Cl7 | 3.379 | 1 | 0.065 | 1.66 | 1.72 |
| Rb12–Cl25 | 3.379 | 1 | 0.065 | 1.66 | 1.72 |
| Rb10–Cl35 | 3.387 | 1 | 0.064 | 1.66 | 1.73 |
| Rb8–Cl13 | 3.391 | 1 | 0.064 | 1.66 | 1.73 |
| Rb7–Cl27 | 3.393 | 1 | 0.064 | 1.66 | 1.73 |
| Rb4–Cl5 | 3.409 | 1 | 0.062 | 1.67 | 1.74 |
| Rb5–Cl16 | 3.416 | 1 | 0.061 | 1.67 | 1.74 |
| Rb12–Cl26 | 3.420 | 1 | 0.060 | 1.68 | 1.74 |
| Rb9–Cl14 | 3.429 | 1 | 0.059 | 1.68 | 1.75 |
| Rb11–Cl34 | 3.432 | 1 | 0.059 | 1.68 | 1.75 |
| Rb6–Cl11 | 3.433 | 1 | 0.058 | 1.68 | 1.75 |
| Rb7–Cl8 | 3.435 | 1 | 0.058 | 1.68 | 1.75 |
| Rb12–Cl29 | 3.461 | 1 | 0.055 | 1.70 | 1.77 |
| Rb4–Cl4 | 3.468 | 1 | 0.055 | 1.66 | 1.80 |
| Rb12–Cl12 | 3.468 | 1 | 0.054 | 1.66 | 1.80 |
| Rb2–Cl3 | 3.480 | 1 | 0.053 | 1.67 | 1.81 |
| Rb4–Cl18 | 3.487 | 1 | 0.052 | 1.67 | 1.81 |
| Rb12–Cl13 | 3.491 | 1 | 0.051 | 1.71 | 1.78 |
| Rb7–Cl30 | 3.496 | 1 | 0.052 | 1.68 | 1.82 |
| Rb2–Cl32 | 3.513 | 1 | 0.050 | 1.69 | 1.83 |
| Rb3–Cl2 | 3.525 | 1 | 0.049 | 1.69 | 1.83 |
| Rb8–Cl3 | 3.530 | 1 | 0.048 | 1.73 | 1.80 |
| Rb9–Cl10 | 3.533 | 1 | 0.047 | 1.73 | 1.80 |
| Rb10–Cl24 | 3.537 | 1 | 0.048 | 1.70 | 1.84 |
| Rb1–Cl25 | 3.538 | 1 | 0.048 | 1.70 | 1.84 |
| Rb3–Cl14 | 3.556 | 1 | 0.045 | 1.71 | 1.85 |
| Rb11–Cl36 | 3.556 | 1 | 0.046 | 1.71 | 1.85 |
| Rb6–Cl12 | 3.562 | 1 | 0.045 | 1.71 | 1.85 |
| Rb6–Cl32 | 3.564 | 1 | 0.045 | 1.71 | 1.85 |
| Rb11–Cl21 | 3.574 | 1 | 0.044 | 1.72 | 1.86 |
| Rb5–Cl36 | 3.576 | 1 | 0.044 | 1.72 | 1.86 |
| Rb8–Cl20 | 3.591 | 1 | 0.043 | 1.72 | 1.87 |
| Rb5–Cl17 | 3.606 | 1 | 0.042 | 1.73 | 1.88 |
| Rb1–Cl8 | 3.612 | 1 | 0.041 | 1.73 | 1.88 |
| Rb3–Cl30 | 3.615 | 1 | 0.041 | 1.74 | 1.88 |
| Rb3–Cl31 | 3.619 | 1 | 0.041 | 1.74 | 1.88 |
| Rb2–Cl20 | 3.641 | 1 | 0.038 | 1.75 | 1.89 |
| Rb9–Cl31 | 3.648 | 1 | 0.038 | 1.75 | 1.90 |
| Rb10–Cl4 | 3.654 | 1 | 0.038 | 1.75 | 1.90 |
| Rb7–Cl25 | 3.661 | 1 | 0.037 | 1.76 | 1.90 |
| Rb6–Cl28 | 3.673 | 1 | 0.036 | 1.76 | 1.91 |
| Rb4–Cl24 | 3.675 | 1 | 0.037 | 1.76 | 1.91 |
| Rb12–Cl28 | 3.683 | 1 | 0.035 | 1.77 | 1.92 |
| Rb9–Cl21 | 3.710 | 1 | 0.034 | 1.78 | 1.93 |
| Rb5–Cl2 | 3.722 | 1 | 0.033 | 1.79 | 1.94 |
| Rb11–Cl17 | 3.763 | 1 | 0.031 | 1.81 | 1.96 |
| Rb8–Cl33 | 3.837 | 1 | 0.026 | 1.84 | 2.00 |
| Rb1–Cd1 | 4.183 | 1 | 0.024 | 1.97 | 2.22 |
| Rb8–Cd4 | 4.188 | 1 | 0.025 | 1.97 | 2.22 |
| Rb10–Cd3 | 4.223 | 1 | 0.024 | 1.98 | 2.24 |
| Rb3–Cd4 | 4.225 | 1 | 0.024 | 1.99 | 2.24 |
| Rb9–Cd2 | 4.225 | 1 | 0.024 | 1.99 | 2.24 |
| Rb8–Cd2 | 4.237 | 1 | 0.024 | 1.99 | 2.25 |
| Rb12–Cd2 | 4.250 | 1 | 0.023 | 1.96 | 2.29 |
| Rb2–Ca4 | 4.264 | 1 | 0.021 | 2.05 | 2.22 |
| Rb7–Ca1 | 4.275 | 1 | 0.020 | 2.05 | 2.22 |
| Rb4–Ca3 | 4.292 | 1 | 0.020 | 2.06 | 2.23 |
| Rb6–Ca2 | 4.332 | 1 | 0.019 | 2.04 | 2.30 |
| Rb11–Sr4 | 4.282 | 1 | 0.017 | 2.10 | 2.18 |
| Rb5–Sr2 | 4.305 | 1 | 0.017 | 2.11 | 2.20 |
| Rb4–Sr1 | 4.368 | 1 | 0.017 | 2.10 | 2.27 |
| Rb10–Sr3 | 4.417 | 1 | 0.017 | 2.12 | 2.30 |

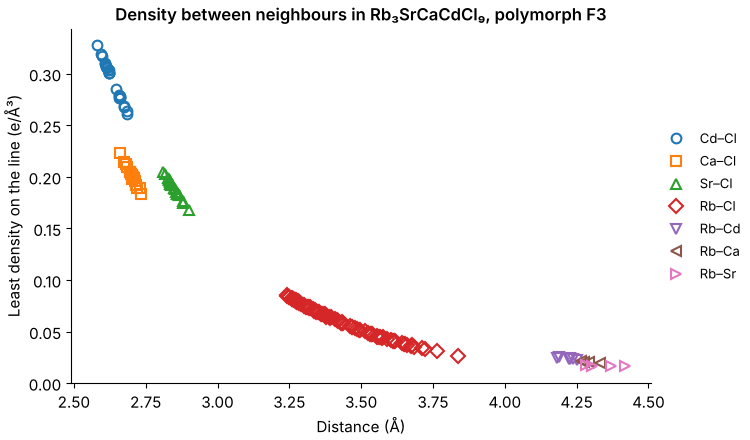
Ordering F3-23 (P1). The least electron density on the straight line between each pair of neighbours, against their distance.

This is the density in e/Å³ along the densest contact of each pair of elements, against the share of the way from the first atom to the second.

| Share | Cd–Cl, 2.58 Å | Ca–Cl, 2.66 Å | Sr–Cl, 2.81 Å | Rb–Cl, 3.24 Å | Rb–Cd, 4.19 Å | Rb–Ca, 4.26 Å | Rb–Sr, 4.28 Å |
| --- | --- | --- | --- | --- | --- | --- | --- |
| 0.15 | 19.6 | 6.13 | 9.58 | 5.4 | 2.6 | 2.5 | 2.47 |
| 0.20 | 10.9 | 4.19 | 3.7 | 2.41 | 1.22 | 1.15 | 1.13 |
| 0.25 | 4.77 | 2.31 | 2.18 | 1.35 | 0.497 | 0.457 | 0.447 |
| 0.30 | 2.02 | 1.13 | 1.2 | 0.69 | 0.188 | 0.17 | 0.165 |
| 0.35 | 0.917 | 0.544 | 0.626 | 0.334 | 0.0735 | 0.0654 | 0.0626 |
| 0.40 | 0.493 | 0.297 | 0.337 | 0.166 | 0.0353 | 0.0314 | 0.0286 |
| 0.45 | 0.348 | 0.225 | 0.222 | 0.0979 | 0.0255 | 0.0223 | 0.0189 |
| 0.50 | 0.335 | 0.247 | 0.209 | 0.0862 | 0.0265 | 0.0218 | 0.0175 |
| 0.55 | 0.41 | 0.338 | 0.27 | 0.116 | 0.0333 | 0.0243 | 0.0198 |
| 0.60 | 0.572 | 0.506 | 0.405 | 0.192 | 0.047 | 0.0285 | 0.0267 |
| 0.65 | 0.835 | 0.775 | 0.639 | 0.342 | 0.0763 | 0.0379 | 0.049 |
| 0.70 | 1.22 | 1.17 | 1 | 0.617 | 0.152 | 0.0732 | 0.127 |
| 0.75 | 1.67 | 1.65 | 1.5 | 1.07 | 0.396 | 0.22 | 0.384 |
| 0.80 | 2.14 | 2.12 | 2 | 1.67 | 1.33 | 0.788 | 1.12 |
| 0.85 | 4.58 | 4.09 | 3.34 | 2.36 | 5.31 | 2.58 | 2.74 |

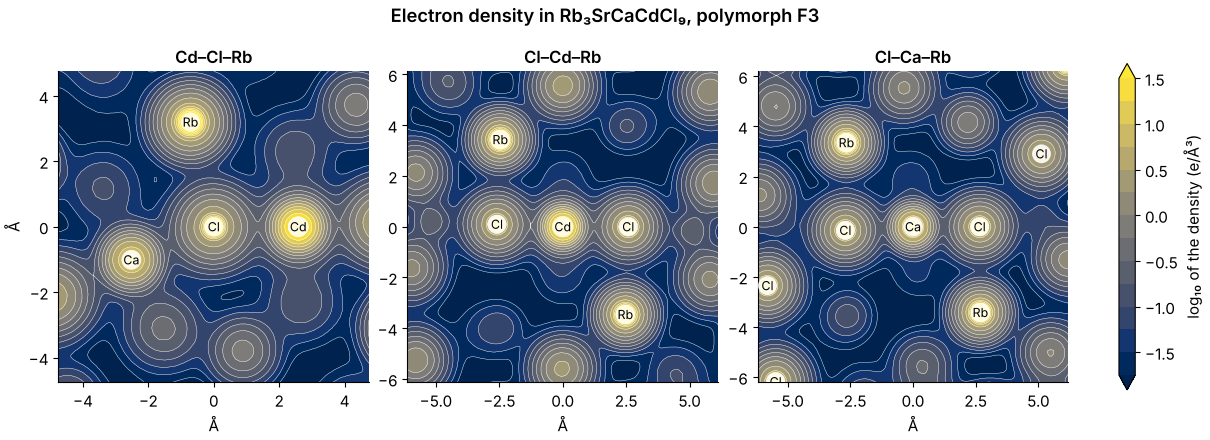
Ordering F3-23 (P1). The density of all electrons in planes through Cd–Cl–Rb, Cl–Cd–Rb and Cl–Ca–Rb, with contours a quarter of a decade apart. Atoms within 0.35 Å of a plane are labelled.

The electron localisation function, ELF, is near 1 where electrons pair, 0.5 in a uniform gas, and near 0 between closed shells. It was found from the smooth valence orbitals on a grid of 48×80×120 points, so it is only qualitative near a nucleus, and means nothing inside the cores. These are its values along the same lines.

| Share | Cd–Cl | Ca–Cl | Sr–Cl | Rb–Cl | Rb–Cd | Rb–Ca | Rb–Sr |
| --- | --- | --- | --- | --- | --- | --- | --- |
| 0.25 | 0.12 | 0.86 | 0.89 | 0.89 | 0.82 | 0.81 | 0.81 |
| 0.30 | 0.21 | 0.77 | 0.85 | 0.84 | 0.57 | 0.55 | 0.57 |
| 0.35 | 0.23 | 0.44 | 0.66 | 0.66 | 0.14 | 0.13 | 0.15 |
| 0.40 | 0.17 | 0.14 | 0.28 | 0.27 | 0.02 | 0.02 | 0.02 |
| 0.45 | 0.13 | 0.08 | 0.09 | 0.05 | 0.01 | 0.01 | 0.01 |
| 0.50 | 0.23 | 0.23 | 0.12 | 0.04 | 0.01 | 0.01 | 0.01 |
| 0.55 | 0.50 | 0.58 | 0.39 | 0.20 | 0.03 | 0.01 | 0.01 |
| 0.60 | 0.74 | 0.80 | 0.71 | 0.59 | 0.04 | 0.01 | 0.01 |
| 0.65 | 0.83 | 0.86 | 0.84 | 0.80 | 0.07 | 0.01 | 0.03 |
| 0.70 | 0.86 | 0.88 | 0.87 | 0.86 | 0.11 | 0.03 | 0.20 |
| 0.75 | 0.84 | 0.86 | 0.87 | 0.89 | 0.20 | 0.27 | 0.66 |

| Pair | Mean ELF where the density is least |
| --- | --- |
| Cd–Cl | 0.15 |
| Ca–Cl | 0.08 |
| Sr–Cl | 0.08 |
| Rb–Cl | 0.03 |
| Rb–Cd | 0.01 |
| Rb–Ca | 0.01 |
| Rb–Sr | 0.01 |

Its maxima above 0.6 that lie over 0.45 Å from every nucleus mark bonding pairs, lone pairs, or the closed outer shell of an anion or a cation. One this close to a heavy atom can lie inside its core. In a void with almost no density the function is unreliable. Those over 0.5 Å beyond the nearest atom's covalent radius aren't listed. This is the highest beside each site.

| Nearest site | ELF | Fractional position | Distance (Å) | Next nearest | Its distance (Å) |
| --- | --- | --- | --- | --- | --- |
| Rb4 | 0.90 | 0.333 0.475 0.950 | 0.77 | Cl6 | 2.96 |
| Rb10 | 0.90 | 0.708 0.975 0.950 | 0.76 | Cl22 | 2.95 |
| Rb1 | 0.90 | 0.854 0.375 0.692 | 0.76 | Cl12 | 2.93 |
| Rb11 | 0.90 | 0.188 0.025 0.050 | 0.76 | Cl35 | 2.93 |
| Rb7 | 0.90 | 0.438 0.862 0.700 | 0.75 | Cl28 | 2.92 |
| Rb2 | 0.90 | 0.542 0.175 0.233 | 0.76 | Cl34 | 3.06 |
| Rb12 | 0.90 | 0.396 0.312 0.617 | 0.75 | Cl26 | 3.03 |
| Rb5 | 0.90 | 0.750 0.538 0.050 | 0.75 | Cl18 | 2.88 |
| Rb6 | 0.90 | 0.000 0.800 0.617 | 0.76 | Cl7 | 2.92 |
| Rb8 | 0.90 | 0.083 0.612 0.258 | 0.77 | Cl16 | 2.98 |
| Rb3 | 0.90 | 0.083 0.212 0.417 | 0.77 | Cl3 | 2.91 |
| Rb9 | 0.90 | 0.625 0.688 0.375 | 0.78 | Cl20 | 3.00 |
| Cl13 | 0.90 | 0.375 0.538 0.425 | 0.74 | Rb9 | 2.56 |
| Cl14 | 0.90 | 0.896 0.512 0.358 | 0.79 | Rb8 | 2.53 |
| Cl10 | 0.90 | 0.625 0.450 0.583 | 0.82 | Rb12 | 2.54 |
| Cl12 | 0.90 | 0.083 0.500 0.633 | 0.79 | Rb1 | 2.50 |
| Cl29 | 0.89 | 0.979 0.275 0.517 | 0.79 | Rb3 | 2.50 |
| Cl16 | 0.89 | 0.167 0.600 0.150 | 0.82 | Rb8 | 2.48 |
| Cl23 | 0.89 | 0.333 0.912 0.850 | 0.80 | Rb7 | 2.47 |
| Sr3 | 0.89 | 0.271 0.212 0.833 | 0.70 | Cl9 | 2.40 |
| Cl36 | 0.89 | 0.896 0.850 0.017 | 0.76 | Rb10 | 2.52 |
| Cl11 | 0.89 | 0.500 0.762 0.517 | 0.81 | Rb9 | 2.47 |
| Cl3 | 0.89 | 0.250 0.312 0.317 | 0.78 | Rb3 | 2.51 |
| Cl2 | 0.89 | 0.771 0.288 0.250 | 0.80 | Rb2 | 2.49 |
| Cl6 | 0.89 | 0.146 0.612 0.925 | 0.75 | Rb4 | 2.52 |
| Cl35 | 0.89 | 0.354 0.888 0.075 | 0.79 | Rb11 | 2.49 |
| Cl7 | 0.89 | 0.229 0.725 0.733 | 0.82 | Rb7 | 2.48 |
| Sr1 | 0.89 | 0.917 0.700 0.833 | 0.69 | Cl6 | 2.43 |
| Cl33 | 0.89 | 0.062 0.725 0.467 | 0.78 | Rb6 | 2.61 |
| Cl9 | 0.89 | 0.354 0.412 0.800 | 0.80 | Rb4 | 2.53 |
| Cl15 | 0.89 | 0.521 0.238 0.475 | 0.83 | Rb12 | 2.49 |
| Cl4 | 0.89 | 0.604 0.650 0.975 | 0.77 | Rb5 | 2.61 |
| Sr4 | 0.89 | 0.688 0.788 0.158 | 0.70 | Cl1 | 2.37 |
| Cl8 | 0.89 | 0.729 0.688 0.683 | 0.78 | Rb6 | 2.60 |
| Sr2 | 0.89 | 0.188 0.388 0.133 | 0.70 | Cl16 | 2.35 |
| Cl1 | 0.89 | 0.646 0.588 0.200 | 0.82 | Rb5 | 2.50 |
| Cl30 | 0.89 | 0.812 0.950 0.575 | 0.80 | Rb6 | 2.54 |
| Cl32 | 0.89 | 0.167 0.038 0.433 | 0.82 | Rb3 | 2.53 |
| Cl28 | 0.89 | 0.271 0.988 0.642 | 0.79 | Rb7 | 2.49 |
| Cl34 | 0.89 | 0.667 0.075 0.158 | 0.80 | Rb2 | 2.45 |
| Cl21 | 0.89 | 0.000 0.788 0.242 | 0.77 | Rb8 | 2.50 |
| Cl20 | 0.89 | 0.458 0.825 0.317 | 0.78 | Rb9 | 2.52 |
| Cl17 | 0.89 | 0.083 0.375 0.017 | 0.81 | Rb4 | 2.50 |
| Cl31 | 0.89 | 0.708 0.000 0.358 | 0.79 | Rb2 | 2.49 |
| Cl5 | 0.89 | 0.771 0.412 0.850 | 0.80 | Rb1 | 2.52 |
| Cl24 | 0.89 | 0.417 0.138 0.975 | 0.79 | Rb11 | 2.58 |
| Cl22 | 0.89 | 0.938 0.100 0.925 | 0.80 | Rb10 | 2.48 |
| Cl18 | 0.89 | 0.562 0.400 0.075 | 0.77 | Rb5 | 2.51 |
| Cl26 | 0.89 | 0.021 0.225 0.742 | 0.81 | Rb1 | 2.47 |
| Cl25 | 0.89 | 0.562 0.200 0.692 | 0.80 | Rb12 | 2.62 |
| Cl27 | 0.89 | 0.833 0.900 0.808 | 0.80 | Rb10 | 2.47 |
| Cl19 | 0.89 | 0.167 0.100 0.192 | 0.82 | Rb11 | 2.50 |
| Ca1 | 0.87 | 0.938 0.125 0.633 | 0.59 | Cl29 | 2.15 |
| Ca4 | 0.87 | 0.042 0.875 0.358 | 0.60 | Cl33 | 2.19 |
| Ca3 | 0.87 | 0.708 0.212 0.000 | 0.59 | Cl24 | 2.26 |
| Ca2 | 0.87 | 0.458 0.962 0.525 | 0.59 | Cl11 | 2.30 |

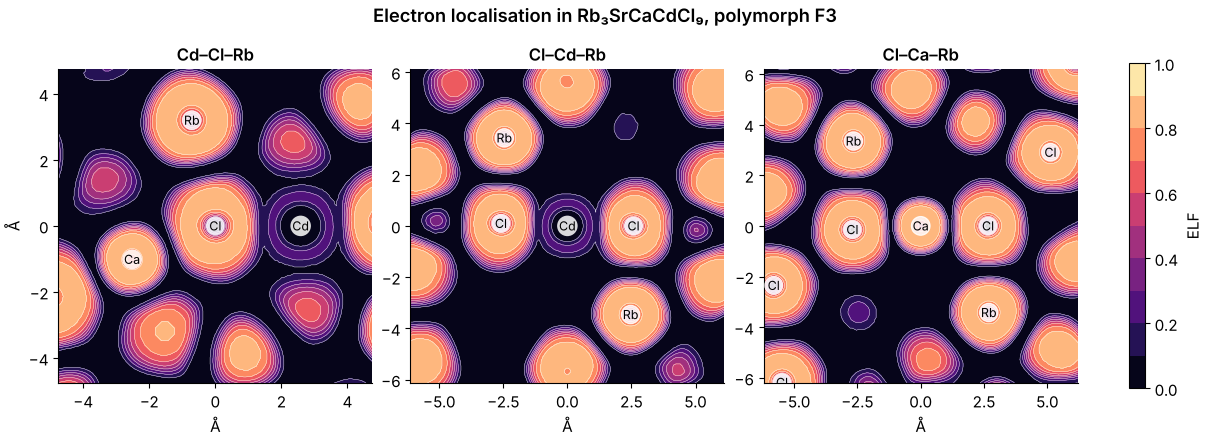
Ordering F3-23 (P1). The electron localisation function of the valence electrons in planes through Cd–Cl–Rb, Cl–Cd–Rb and Cl–Ca–Rb. Atoms within 0.35 Å of a plane are labelled, and values inside their cores mean nothing. Any specks or ragged edges where the density is low are numerical noise.

VASP averages an electron's electrostatic energy in the smooth density over a small sphere round each nucleus. Between atoms of one element, a lower energy tends to bind the core electrons more tightly. It isn't a core level, which also feels exchange and correlation, and the true shape of the atom's own shells inside its sphere. So calculated core levels can split by more or less. These are VASP's values in eV, with the atoms in order of atomic number.

```
 average (electrostatic) potential at core
       1-151.3421       2-151.3217       3-151.3204       4-151.2615       5-151.1669
       6-151.2167       7-151.2728       8-151.3059       9-151.3340      10-151.4406
      11-151.3171      12-151.3590      13-151.4043      14-151.3945      15-151.3578
      16-151.2079      17-151.1351      18-151.1760      19-151.2353      20-151.1826
      21-151.1904      22-151.0771      23-151.2281      24-151.2122      25-151.2199
      26-151.1219      27-151.2372      28-151.2321      29-151.3938      30-151.3002
      31-151.2747      32-151.2774      33-151.4301      34-151.1266      35-151.2835
      36-151.1916      37-101.4966      38-101.6007      39-101.3681      40-101.5263
      41 -58.5811      42 -58.5976      43 -58.6012      44 -58.6856      45 -58.6244
      46 -58.6274      47 -58.6584      48 -58.5514      49 -58.5456      50 -58.6092
      51 -58.5897      52 -58.5794      53 -63.2885      54 -63.2098      55 -63.2375
      56 -63.2199      57 -75.0851      58 -75.1955      59 -74.9180      60 -75.0869
```

| Site | Energy at the core (eV) | Below the element's mean (eV) | Madelung potential of the Bader charges (V) | Of the nominal charges (V) |
| --- | --- | --- | --- | --- |
| Rb1 | -58.581 | -0.02 | -6.60 | -7.72 |
| Rb2 | -58.598 | -0.01 | -6.53 | -7.76 |
| Rb3 | -58.601 | 0.00 | -6.62 | -7.77 |
| Rb4 | -58.686 | +0.08 | -6.44 | -7.63 |
| Rb5 | -58.624 | +0.02 | -6.56 | -7.73 |
| Rb6 | -58.627 | +0.02 | -6.65 | -7.78 |
| Rb7 | -58.658 | +0.05 | -6.48 | -7.69 |
| Rb8 | -58.551 | -0.05 | -6.64 | -7.77 |
| Rb9 | -58.546 | -0.06 | -6.74 | -7.83 |
| Rb10 | -58.609 | 0.00 | -6.55 | -7.76 |
| Rb11 | -58.590 | -0.01 | -6.59 | -7.85 |
| Rb12 | -58.579 | -0.02 | -6.75 | -7.82 |
| Sr1 | -63.288 | +0.05 | -12.03 | -15.19 |
| Sr2 | -63.210 | -0.03 | -12.11 | -15.26 |
| Sr3 | -63.237 | 0.00 | -12.19 | -15.32 |
| Sr4 | -63.220 | -0.02 | -12.12 | -15.29 |
| Ca1 | -101.497 | 0.00 | -12.98 | -16.44 |
| Ca2 | -101.601 | +0.10 | -12.85 | -16.30 |
| Ca3 | -101.368 | -0.13 | -13.12 | -16.55 |
| Ca4 | -101.526 | +0.03 | -12.92 | -16.36 |
| Cd1 | -75.085 | +0.01 | -11.41 | -16.88 |
| Cd2 | -75.195 | +0.12 | -11.21 | -16.72 |
| Cd3 | -74.918 | -0.15 | -11.70 | -17.16 |
| Cd4 | -75.087 | +0.02 | -11.37 | -16.85 |
| Cl1 | -151.342 | +0.08 | +6.48 | +8.82 |
| Cl2 | -151.322 | +0.06 | +6.47 | +8.76 |
| Cl3 | -151.320 | +0.06 | +6.51 | +8.82 |
| Cl4 | -151.262 | 0.00 | +6.49 | +8.66 |
| Cl5 | -151.167 | -0.10 | +7.25 | +8.66 |
| Cl6 | -151.217 | -0.05 | +6.33 | +8.60 |
| Cl7 | -151.273 | +0.01 | +6.36 | +8.67 |
| Cl8 | -151.306 | +0.04 | +6.55 | +8.76 |
| Cl9 | -151.334 | +0.07 | +6.42 | +8.75 |
| Cl10 | -151.441 | +0.18 | +5.77 | +8.98 |
| Cl11 | -151.317 | +0.05 | +6.37 | +8.79 |
| Cl12 | -151.359 | +0.09 | +5.68 | +8.79 |
| Cl13 | -151.404 | +0.14 | +5.71 | +8.93 |
| Cl14 | -151.394 | +0.13 | +5.75 | +8.89 |
| Cl15 | -151.358 | +0.09 | +6.49 | +8.90 |
| Cl16 | -151.208 | -0.06 | +6.28 | +8.59 |
| Cl17 | -151.135 | -0.13 | +7.15 | +8.52 |
| Cl18 | -151.176 | -0.09 | +7.22 | +8.65 |
| Cl19 | -151.235 | -0.03 | +7.33 | +8.72 |
| Cl20 | -151.183 | -0.08 | +7.21 | +8.63 |
| Cl21 | -151.190 | -0.07 | +7.21 | +8.64 |
| Cl22 | -151.077 | -0.19 | +7.10 | +8.50 |
| Cl23 | -151.228 | -0.04 | +6.31 | +8.58 |
| Cl24 | -151.212 | -0.05 | +7.29 | +8.64 |
| Cl25 | -151.220 | -0.05 | +7.28 | +8.65 |
| Cl26 | -151.122 | -0.14 | +7.14 | +8.57 |
| Cl27 | -151.237 | -0.03 | +7.33 | +8.73 |
| Cl28 | -151.232 | -0.03 | +7.22 | +8.67 |
| Cl29 | -151.394 | +0.13 | +6.37 | +8.87 |
| Cl30 | -151.300 | +0.03 | +7.34 | +8.82 |
| Cl31 | -151.275 | +0.01 | +7.30 | +8.77 |
| Cl32 | -151.277 | +0.01 | +7.31 | +8.79 |
| Cl33 | -151.430 | +0.16 | +6.48 | +8.96 |
| Cl34 | -151.127 | -0.14 | +7.15 | +8.53 |
| Cl35 | -151.284 | +0.02 | +6.41 | +8.67 |
| Cl36 | -151.192 | -0.07 | +6.31 | +8.51 |

The Madelung potentials are Ewald sums over point charges at the other nuclei. A higher one binds electrons more tightly, but it leaves out the atom's own charge and the shapes of its neighbours, so it need not follow small shifts. Their energy, E = ½ Σ qV, is -3.96 eV per atom with the Bader charges and -6.63 with the nominal ones.

### Ordering F3-145 (P1)

The cell has 60 atoms, and these vectors in Å, which fix the axes x, y and z and all fractional coordinates: a₁ = (7.5639, 0.0008, 0.0013); a₂ = (0.0201, 12.8807, 0.0093); a₃ = (3.7844, 6.3829, 18.4136). The density is that of r²SCAN+rVV10 in VASP at 600 eV, on a 3×2×1 mesh of k-points, and is tabulated on a grid of 120×192×288 points.

```
       N       E                     dE             d eps       ncg     rms          rms(c)
DAV:   1    -0.742131816795E+03   -0.74213E+03   -0.16911E+01  2632   0.104E+01    0.166E+01
DAV:   2    -0.742052126015E+03    0.79691E-01   -0.25877E+00  3912   0.471E+00    0.214E+01
DAV:   3    -0.742031894447E+03    0.20232E-01   -0.27267E-01  4616   0.151E+00    0.141E+01
DAV:   4    -0.741947549988E+03    0.84344E-01   -0.47752E-01  3016   0.185E+00    0.455E+00
DAV:   5    -0.741970131359E+03   -0.22581E-01   -0.26866E-01  3744   0.108E+00    0.790E+00
DAV:   6    -0.741967092173E+03    0.30392E-02   -0.30011E-02  4496   0.493E-01    0.764E+00
DAV:   7    -0.741966915000E+03    0.17717E-03   -0.26993E-02  3600   0.339E-01    0.219E+00
DAV:   8    -0.741965045422E+03    0.18696E-02   -0.55672E-03  3664   0.231E-01    0.222E+00
DAV:   9    -0.741964651578E+03    0.39384E-03   -0.38203E-03  3848   0.117E-01    0.202E+00
DAV:  10    -0.741964677121E+03   -0.25543E-04   -0.78004E-04  3464   0.674E-02    0.198E+00
DAV:  11    -0.741964597760E+03    0.79361E-04   -0.10113E-04  2792   0.371E-02    0.178E+00
DAV:  12    -0.741964528689E+03    0.69071E-04   -0.52060E-05  2192   0.310E-02    0.134E+00
DAV:  13    -0.741964400814E+03    0.12787E-03   -0.25051E-04  3232   0.639E-02    0.289E-01
DAV:  14    -0.741964411186E+03   -0.10372E-04   -0.40460E-04  2944   0.341E-02    0.218E-01
DAV:  15    -0.741964402880E+03    0.83061E-05   -0.22096E-05  1872   0.204E-02
   1 F= -.74196440E+03 E0= -.74196440E+03  d E =-.703672E-11
```

This is critic2's table, with the atoms in order of atomic number. Volumes are in bohr³, each of 0.14818 Å³. The last column has the valence electrons in each basin, and the columns cp, ncp and mult, which label the sites, aren't used. Nor are Pop and Lap, the sums of the whole density and its Laplacian, which the cusps spoil.

```
* Integrated atomic properties
# Integrable properties 1 to 4
# Id   cp   ncp   Name  Z   mult     Volume            Pop             Lap          electrons
  1    1    1      Cl   17  --   2.36593155E+02  1.76672564E+01 -2.07567259E-02  7.81786706E+00
  2    2    2      Cl   17  --   2.24980811E+02  1.77178063E+01 -3.17177369E-01  7.76690355E+00
  3    3    3      Cl   17  --   2.28208772E+02  1.74066644E+01 -7.50199464E-01  7.77153204E+00
  4    4    4      Cl   17  --   2.47231185E+02  1.78941366E+01  6.85267634E-01  7.82745811E+00
  5    5    5      Cl   17  --   2.34875328E+02  1.75178794E+01  2.81607402E+00  7.75753917E+00
  6    6    6      Cl   17  --   2.37964556E+02  1.78072020E+01 -2.93192610E-01  7.81838682E+00
  7    7    7      Cl   17  --   2.28669766E+02  1.74991337E+01  6.20763880E-02  7.75375296E+00
  8    8    8      Cl   17  --   2.39238027E+02  1.85654666E+01 -2.90607101E-01  7.77498841E+00
  9    9    9      Cl   17  --   2.37219305E+02  1.74968643E+01  4.66819563E-01  7.76663480E+00
  10   10   10     Cl   17  --   2.33479328E+02  1.76541753E+01  4.88118048E-01  7.75786389E+00
  11   11   11     Cl   17  --   2.32976618E+02  1.92968154E+01  2.85819537E-01  7.76446906E+00
  12   12   12     Cl   17  --   2.36421215E+02  1.73516191E+01  6.46489338E-01  7.76925735E+00
  13   13   13     Cl   17  --   2.44418711E+02  1.76821863E+01 -4.74638755E-01  7.82375211E+00
  14   14   14     Cl   17  --   2.41620212E+02  1.75349495E+01 -5.17471628E-02  7.82533528E+00
  15   15   15     Cl   17  --   2.39268186E+02  1.77425931E+01  1.51850157E+00  7.82083577E+00
  16   16   16     Cl   17  --   2.27092290E+02  1.75529214E+01  8.60061399E-01  7.74647759E+00
  17   17   17     Cl   17  --   2.17933193E+02  1.74387436E+01 -1.83088908E-01  7.71839933E+00
  18   18   18     Cl   17  --   2.16322361E+02  1.85326280E+01  6.66589390E-02  7.71146614E+00
  19   19   19     Cl   17  --   2.28855208E+02  1.77972201E+01 -4.67808168E-02  7.75026905E+00
  20   20   20     Cl   17  --   2.44735796E+02  1.77829769E+01  2.13453713E+00  7.82422597E+00
  21   21   21     Cl   17  --   2.43559272E+02  1.75075491E+01  5.96459891E-02  7.82394976E+00
  22   22   22     Cl   17  --   2.30120417E+02  1.76140919E+01 -5.33024050E-01  7.75867638E+00
  23   23   23     Cl   17  --   2.47195607E+02  1.76905560E+01 -1.10488772E+00  7.82313500E+00
  24   24   24     Cl   17  --   2.35707796E+02  1.75362169E+01 -2.95065394E-01  7.77780080E+00
  25   25   25     Cl   17  --   2.37288338E+02  1.76985114E+01  7.59970629E-03  7.77753265E+00
  26   26   26     Cl   17  --   2.32441763E+02  1.74246249E+01  1.51673857E+00  7.76212481E+00
  27   27   27     Cl   17  --   2.36177681E+02  1.77610524E+01 -8.95422912E-01  7.75771609E+00
  28   28   28     Cl   17  --   2.25137984E+02  2.00134080E+01 -9.59375943E-01  7.77010808E+00
  29   29   29     Cl   17  --   2.33215995E+02  1.73947377E+01 -8.70707527E-01  7.75481069E+00
  30   30   30     Cl   17  --   2.31551467E+02  1.73973537E+01 -6.22142538E-01  7.76466663E+00
  31   31   31     Cl   17  --   2.40604836E+02  1.75851118E+01  3.77524004E-01  7.82304172E+00
  32   32   32     Cl   17  --   2.41990610E+02  1.73163665E+01  1.42493088E-01  7.82239426E+00
  33   33   33     Cl   17  --   2.45962120E+02  2.11517987E+01  2.00106877E+00  7.82021696E+00
  34   34   34     Cl   17  --   2.29082283E+02  1.76680059E+01 -5.32852382E-01  7.75464528E+00
  35   35   35     Cl   17  --   2.40559008E+02  1.95870077E+01 -1.83572990E+00  7.82319163E+00
  36   36   36     Cl   17  --   2.40139893E+02  1.76692306E+01  3.79507746E-01  7.82202279E+00
  37   37   37     Ca   20  --   8.83441633E+01  1.82091722E+01  5.81502486E-01  8.41042307E+00
  38   38   38     Ca   20  --   8.75106827E+01  1.91033303E+01  4.68511523E-02  8.41258003E+00
  39   39   39     Ca   20  --   8.74630943E+01  1.80813189E+01  2.64895460E-01  8.41413879E+00
  40   40   40     Ca   20  --   8.79658377E+01  1.79869098E+01  6.02069167E-02  8.41282253E+00
  41   41   41     Rb   37  --   2.00263337E+02  3.52200453E+01 -1.22822990E-01  8.12394179E+00
  42   42   42     Rb   37  --   1.94925574E+02  3.52875914E+01 -1.41943689E+00  8.12554391E+00
  43   43   43     Rb   37  --   1.93991700E+02  3.54312109E+01  9.95639495E-01  8.12706152E+00
  44   44   44     Rb   37  --   1.98290147E+02  3.54165770E+01  7.07565241E-01  8.12454069E+00
  45   45   45     Rb   37  --   1.93716792E+02  3.65249654E+01 -3.23037390E+00  8.12450881E+00
  46   46   46     Rb   37  --   1.92668434E+02  3.46868349E+01 -1.68977682E+00  8.12711614E+00
  47   47   47     Rb   37  --   1.99058752E+02  3.45985228E+01  1.46055982E-01  8.12493839E+00
  48   48   48     Rb   37  --   1.94957290E+02  3.48901248E+01 -1.04573869E+00  8.12619276E+00
  49   49   49     Rb   37  --   1.98040518E+02  3.45254991E+01  5.20144155E-01  8.12560336E+00
  50   50   50     Rb   37  --   2.01674671E+02  3.46168975E+01 -8.42132349E-01  8.12202535E+00
  51   51   51     Rb   37  --   1.95152303E+02  3.47996533E+01  2.39256682E-01  8.12398028E+00
  52   52   52     Rb   37  --   1.96688491E+02  3.47445163E+01  4.83182609E-01  8.12497327E+00
  53   53   53     Sr   38  --   1.22816635E+02  3.50832978E+01 -2.63208378E-02  8.39414555E+00
  54   54   54     Sr   38  --   1.24610482E+02  3.47860399E+01 -4.51195651E-01  8.39030169E+00
  55   55   55     Sr   38  --   1.24871519E+02  3.53250152E+01  2.71128864E-02  8.39095805E+00
  56   56   56     Sr   38  --   1.21999680E+02  3.52995507E+01  3.71666807E-01  8.39558591E+00
  57   57   57     Cd   48  --   1.06950150E+02  4.50869938E+01 -5.10222892E-02  1.07669714E+01
  58   58   58     Cd   48  --   1.06888415E+02  4.62167639E+01 -1.82150343E-01  1.07671707E+01
  59   59   59     Cd   48  --   1.07694402E+02  4.53212830E+01  4.42572890E-01  1.07706020E+01
  60   60   60     Cd   48  --   1.07734588E+02  4.59591427E+01 -2.63286161E-01  1.07704253E+01
------------------------------------------------------------------------------------------------
  Sum                            1.21031167E+04  1.46215612E+03 -5.98410210E-14  4.87999999E+02
```

critic2 took 22.6 s, reading the grids included, with 16 threads (AMD EPYC).

The basins hold 488.000 of the cell's 488 valence electrons, and fill 1793.50 of its 1793.50 Å³. An atom's charge is the valence count that the calculation gives it, less the electrons N in its basin. Its radius is that of a sphere of the basin's volume.

| Site | Atoms | Fractional position | Valence | N | Charge (e) | Volume (Å³) | Radius (Å) |
| --- | --- | --- | --- | --- | --- | --- | --- |
| Rb1 | 1 | 0.823 0.376 0.745 | 9 | 8.124 | +0.876 | 29.68 | 1.92 |
| Rb2 | 1 | 0.571 0.136 0.250 | 9 | 8.126 | +0.874 | 28.89 | 1.90 |
| Rb3 | 1 | 0.992 0.211 0.403 | 9 | 8.127 | +0.873 | 28.75 | 1.90 |
| Rb4 | 1 | 0.337 0.449 0.930 | 9 | 8.124 | +0.876 | 29.38 | 1.91 |
| Rb5 | 1 | 0.761 0.532 0.079 | 9 | 8.124 | +0.876 | 28.71 | 1.90 |
| Rb6 | 1 | 0.014 0.798 0.588 | 9 | 8.127 | +0.873 | 28.55 | 1.90 |
| Rb7 | 1 | 0.438 0.878 0.740 | 9 | 8.125 | +0.875 | 29.50 | 1.92 |
| Rb8 | 1 | 0.180 0.624 0.251 | 9 | 8.126 | +0.874 | 28.89 | 1.90 |
| Rb9 | 1 | 0.596 0.705 0.411 | 9 | 8.126 | +0.874 | 29.35 | 1.91 |
| Rb10 | 1 | 0.739 0.961 0.922 | 9 | 8.122 | +0.878 | 29.89 | 1.93 |
| Rb11 | 1 | 0.159 0.044 0.079 | 9 | 8.124 | +0.876 | 28.92 | 1.90 |
| Rb12 | 1 | 0.407 0.285 0.586 | 9 | 8.125 | +0.875 | 29.15 | 1.91 |
| Sr1 | 1 | 0.999 0.494 0.502 | 10 | 8.394 | +1.606 | 18.20 | 1.63 |
| Sr2 | 1 | 0.854 0.664 0.831 | 10 | 8.390 | +1.610 | 18.47 | 1.64 |
| Sr3 | 1 | 0.316 0.170 0.831 | 10 | 8.391 | +1.609 | 18.50 | 1.64 |
| Sr4 | 1 | 0.084 0.920 0.331 | 10 | 8.396 | +1.604 | 18.08 | 1.63 |
| Ca1 | 1 | 0.499 0.000 0.501 | 10 | 8.410 | +1.590 | 13.09 | 1.46 |
| Ca2 | 1 | 0.669 0.833 0.163 | 10 | 8.413 | +1.587 | 12.97 | 1.46 |
| Ca3 | 1 | 0.251 0.747 0.002 | 10 | 8.414 | +1.586 | 12.96 | 1.46 |
| Ca4 | 1 | 0.587 0.417 0.327 | 10 | 8.413 | +1.587 | 13.04 | 1.46 |
| Cd1 | 1 | 0.422 0.586 0.663 | 12 | 10.767 | +1.233 | 15.85 | 1.56 |
| Cd2 | 1 | 0.918 0.082 0.663 | 12 | 10.767 | +1.233 | 15.84 | 1.56 |
| Cd3 | 1 | 0.167 0.336 0.163 | 12 | 10.771 | +1.229 | 15.96 | 1.56 |
| Cd4 | 1 | 0.743 0.246 0.006 | 12 | 10.770 | +1.230 | 15.96 | 1.56 |
| Cl1 | 1 | 0.625 0.612 0.220 | 7 | 7.818 | -0.818 | 35.06 | 2.03 |
| Cl2 | 1 | 0.844 0.338 0.244 | 7 | 7.767 | -0.767 | 33.34 | 2.00 |
| Cl3 | 1 | 0.323 0.352 0.270 | 7 | 7.771 | -0.771 | 33.82 | 2.01 |
| Cl4 | 1 | 0.564 0.681 0.942 | 7 | 7.827 | -0.827 | 36.64 | 2.06 |
| Cl5 | 1 | 0.790 0.431 0.898 | 7 | 7.758 | -0.758 | 34.80 | 2.03 |
| Cl6 | 1 | 0.078 0.652 0.931 | 7 | 7.818 | -0.818 | 35.26 | 2.03 |
| Cl7 | 1 | 0.186 0.677 0.734 | 7 | 7.754 | -0.754 | 33.89 | 2.01 |
| Cl8 | 1 | 0.675 0.650 0.719 | 7 | 7.775 | -0.775 | 35.45 | 2.04 |
| Cl9 | 1 | 0.373 0.402 0.775 | 7 | 7.767 | -0.767 | 35.15 | 2.03 |
| Cl10 | 1 | 0.651 0.494 0.588 | 7 | 7.758 | -0.758 | 34.60 | 2.02 |
| Cl11 | 1 | 0.468 0.776 0.555 | 7 | 7.764 | -0.764 | 34.52 | 2.02 |
| Cl12 | 1 | 0.162 0.512 0.616 | 7 | 7.769 | -0.769 | 35.03 | 2.03 |
| Cl13 | 1 | 0.341 0.499 0.411 | 7 | 7.824 | -0.824 | 36.22 | 2.05 |
| Cl14 | 1 | 0.847 0.486 0.383 | 7 | 7.825 | -0.825 | 35.80 | 2.04 |
| Cl15 | 1 | 0.545 0.223 0.438 | 7 | 7.821 | -0.821 | 35.46 | 2.04 |
| Cl16 | 1 | 0.193 0.547 0.109 | 7 | 7.747 | -0.747 | 33.65 | 2.00 |
| Cl17 | 1 | 0.002 0.314 0.061 | 7 | 7.718 | -0.718 | 32.29 | 1.98 |
| Cl18 | 1 | 0.493 0.327 0.083 | 7 | 7.712 | -0.712 | 32.06 | 1.97 |
| Cl19 | 1 | 0.155 0.125 0.219 | 7 | 7.750 | -0.750 | 33.91 | 2.01 |
| Cl20 | 1 | 0.416 0.847 0.276 | 7 | 7.824 | -0.824 | 36.27 | 2.05 |
| Cl21 | 1 | 0.923 0.832 0.242 | 7 | 7.824 | -0.824 | 36.09 | 2.05 |
| Cl22 | 1 | 0.990 0.163 0.931 | 7 | 7.759 | -0.759 | 34.10 | 2.01 |
| Cl23 | 1 | 0.316 0.938 0.890 | 7 | 7.823 | -0.823 | 36.63 | 2.06 |
| Cl24 | 1 | 0.501 0.181 0.943 | 7 | 7.778 | -0.778 | 34.93 | 2.03 |
| Cl25 | 1 | 0.613 0.152 0.722 | 7 | 7.777 | -0.777 | 35.16 | 2.03 |
| Cl26 | 1 | 0.084 0.174 0.734 | 7 | 7.762 | -0.762 | 34.44 | 2.02 |
| Cl27 | 1 | 0.857 0.898 0.771 | 7 | 7.758 | -0.758 | 35.00 | 2.03 |
| Cl28 | 1 | 0.234 0.015 0.611 | 7 | 7.770 | -0.770 | 33.36 | 2.00 |
| Cl29 | 1 | 0.982 0.263 0.554 | 7 | 7.755 | -0.755 | 34.56 | 2.02 |
| Cl30 | 1 | 0.748 0.002 0.585 | 7 | 7.765 | -0.765 | 34.31 | 2.02 |
| Cl31 | 1 | 0.748 0.990 0.387 | 7 | 7.823 | -0.823 | 35.65 | 2.04 |
| Cl32 | 1 | 0.246 0.003 0.422 | 7 | 7.822 | -0.822 | 35.86 | 2.05 |
| Cl33 | 1 | 0.000 0.724 0.448 | 7 | 7.820 | -0.820 | 36.45 | 2.06 |
| Cl34 | 1 | 0.701 0.057 0.110 | 7 | 7.755 | -0.755 | 33.95 | 2.01 |
| Cl35 | 1 | 0.415 0.834 0.084 | 7 | 7.823 | -0.823 | 35.65 | 2.04 |
| Cl36 | 1 | 0.932 0.818 0.054 | 7 | 7.822 | -0.822 | 35.59 | 2.04 |

For an error bar the charges were found again in r²SCAN with lighter settings: 500 eV, a 2×1×1 mesh, a grid of 90×160×240 points and no rVV10.

```
* Integrated atomic properties
# Integrable properties 1 to 4
# Id   cp   ncp   Name  Z   mult     Volume            Pop             Lap          electrons
  1    1    1      Cl   17  --   2.36718571E+02  1.78552586E+01 -1.87776655E+00  7.81827071E+00
  2    2    2      Cl   17  --   2.24511260E+02  1.77349729E+01 -1.07198594E+00  7.76633820E+00
  3    3    3      Cl   17  --   2.27967585E+02  1.89204890E+01 -2.11231904E+00  7.77173589E+00
  4    4    4      Cl   17  --   2.46731602E+02  1.98592175E+01  5.18051665E-01  7.82700358E+00
  5    5    5      Cl   17  --   2.35165263E+02  1.78145524E+01  1.73286220E+01  7.75894742E+00
  6    6    6      Cl   17  --   2.37746164E+02  1.74089135E+01 -1.42364513E+00  7.81851443E+00
  7    7    7      Cl   17  --   2.28293342E+02  1.71853734E+01  5.42574742E-01  7.75382420E+00
  8    8    8      Cl   17  --   2.38885265E+02  1.77085025E+01 -3.92246332E+00  7.77491835E+00
  9    9    9      Cl   17  --   2.37450359E+02  1.71313571E+01 -5.85011778E+00  7.76810663E+00
  10   10   10     Cl   17  --   2.33146071E+02  1.75928541E+01  1.00517963E+00  7.75795307E+00
  11   11   11     Cl   17  --   2.33192405E+02  1.75621977E+01 -2.97108975E-01  7.76572796E+00
  12   12   12     Cl   17  --   2.36106427E+02  1.71918495E+01  1.15450320E+00  7.76926349E+00
  13   13   13     Cl   17  --   2.43985474E+02  1.74476002E+01  3.60898073E-01  7.82357379E+00
  14   14   14     Cl   17  --   2.41324795E+02  1.78410915E+01  6.24230294E-01  7.82531431E+00
  15   15   15     Cl   17  --   2.39413107E+02  1.83089007E+01 -2.15783280E+00  7.82147884E+00
  16   16   16     Cl   17  --   2.27414628E+02  1.70062664E+01  3.83767721E+00  7.74752608E+00
  17   17   17     Cl   17  --   2.17739944E+02  1.77471408E+01 -9.35977295E-01  7.71917551E+00
  18   18   18     Cl   17  --   2.15904112E+02  1.71642402E+01  4.06561042E-01  7.71152775E+00
  19   19   19     Cl   17  --   2.29157865E+02  1.76979360E+01  2.20630379E+00  7.75166666E+00
  20   20   20     Cl   17  --   2.44341914E+02  1.70990969E+01  4.32924131E-01  7.82405808E+00
  21   21   21     Cl   17  --   2.43255251E+02  2.05929165E+01 -4.11829032E+00  7.82394056E+00
  22   22   22     Cl   17  --   2.29713976E+02  1.76359280E+01 -6.66856197E-01  7.75875121E+00
  23   23   23     Cl   17  --   2.47349016E+02  1.73965068E+01 -8.45385577E-02  7.82396371E+00
  24   24   24     Cl   17  --   2.35419537E+02  1.80229550E+01  4.24160733E-01  7.77800483E+00
  25   25   25     Cl   17  --   2.36838560E+02  1.74288817E+01  5.81284454E+00  7.77733056E+00
  26   26   26     Cl   17  --   2.32300985E+02  1.73482773E+01  5.95470822E-01  7.76276537E+00
  27   27   27     Cl   17  --   2.36450073E+02  1.80634647E+01 -9.07581417E-01  7.75913493E+00
  28   28   28     Cl   17  --   2.24731525E+02  1.78206831E+01  1.12204749E-01  7.76963186E+00
  29   29   29     Cl   17  --   2.33465576E+02  1.76808160E+01 -6.67794210E-01  7.75597303E+00
  30   30   30     Cl   17  --   2.31280222E+02  1.71798286E+01  6.06798798E-01  7.76465185E+00
  31   31   31     Cl   17  --   2.40206219E+02  1.73825140E+01 -1.02714675E+00  7.82279469E+00
  32   32   32     Cl   17  --   2.41648980E+02  1.73368108E+01 -8.93376531E-01  7.82231858E+00
  33   33   33     Cl   17  --   2.46077114E+02  1.75439927E+01  1.58584046E+00  7.82108018E+00
  34   34   34     Cl   17  --   2.29306097E+02  1.79430363E+01 -5.01629372E-01  7.75568991E+00
  35   35   35     Cl   17  --   2.40269027E+02  1.72474870E+01 -4.03996426E-01  7.82282908E+00
  36   36   36     Cl   17  --   2.39720961E+02  2.19829578E+01  2.42656385E+00  7.82143938E+00
  37   37   37     Ca   20  --   8.86346447E+01  1.86779143E+01  2.16698244E-01  8.41172779E+00
  38   38   38     Ca   20  --   8.77685511E+01  1.77586324E+01  1.49997156E+00  8.41397922E+00
  39   39   39     Ca   20  --   8.77406506E+01  1.72976031E+01  1.49640418E-01  8.41554589E+00
  40   40   40     Ca   20  --   8.82468885E+01  1.76190688E+01 -2.79605895E-02  8.41424470E+00
  41   41   41     Rb   37  --   2.00501082E+02  5.86864479E+01 -1.38770786E+01  8.12246760E+00
  42   42   42     Rb   37  --   1.95250653E+02  3.46292991E+01  1.33091467E+00  8.12416928E+00
  43   43   43     Rb   37  --   1.94228716E+02  3.50040672E+01  1.39360027E+00  8.12550381E+00
  44   44   44     Rb   37  --   1.98547544E+02  3.50109506E+01 -9.71681401E-01  8.12305253E+00
  45   45   45     Rb   37  --   1.93969517E+02  3.46237045E+01  3.09965297E+00  8.12304092E+00
  46   46   46     Rb   37  --   1.92879691E+02  3.47725604E+01 -1.30347998E+00  8.12559436E+00
  47   47   47     Rb   37  --   1.99367484E+02  3.44426221E+01 -1.05227231E+00  8.12338181E+00
  48   48   48     Rb   37  --   1.95219492E+02  3.60586531E+01 -1.42180651E+00  8.12471137E+00
  49   49   49     Rb   37  --   1.98462801E+02  3.44512979E+01  1.29220176E+00  8.12417468E+00
  50   50   50     Rb   37  --   2.01959649E+02  3.45584271E+01  6.84996396E-01  8.12038075E+00
  51   51   51     Rb   37  --   1.95377969E+02  3.56640377E+01 -1.39526398E+00  8.12253088E+00
  52   52   52     Rb   37  --   1.96976839E+02  3.44245238E+01  9.79839765E-01  8.12350766E+00
  53   53   53     Sr   38  --   1.23050582E+02  3.49853371E+01 -8.71153036E-01  8.39385716E+00
  54   54   54     Sr   38  --   1.24863537E+02  3.49065315E+01 -1.31390613E+00  8.38964243E+00
  55   55   55     Sr   38  --   1.25102910E+02  3.46975953E+01  1.48034461E-02  8.39023887E+00
  56   56   56     Sr   38  --   1.22216942E+02  3.46695617E+01  4.94905735E-01  8.39525292E+00
  57   57   57     Cd   48  --   1.07086755E+02  5.12434348E+01 -9.47694137E-01  1.07680993E+01
  58   58   58     Cd   48  --   1.06931333E+02  4.53039187E+01  1.96139211E-02  1.07679992E+01
  59   59   59     Cd   48  --   1.07677004E+02  4.87199317E+01  2.08561029E+00  1.07706929E+01
  60   60   60     Cd   48  --   1.07826243E+02  4.50331425E+01 -1.14113584E+00  1.07709732E+01
------------------------------------------------------------------------------------------------
  Sum                            1.21031167E+04  1.48612413E+03 -5.38635803E-12  4.87999994E+02
```

critic2 took 14.9 s, reading the grids included, with 16 threads (AMD EPYC).

Then they were found with those settings in the hybrid HSE06.

```
       N       E                     dE             d eps       ncg     rms          rms(c)
DAV:   1    -0.322908177322E+03   -0.32291E+03   -0.59322E+00  1376   0.904E+00    0.199E+01
DAV:   2    -0.322973473322E+03   -0.65296E-01   -0.45406E-01  1736   0.237E+00    0.178E+01
DAV:   3    -0.322973713335E+03   -0.24001E-03   -0.51799E-02  1592   0.559E-01    0.149E+01
DAV:   4    -0.322972562729E+03    0.11506E-02   -0.13297E-02  1048   0.269E-01    0.113E+01
DAV:   5    -0.322972111333E+03    0.45140E-03   -0.45252E-03   768   0.214E-01    0.862E+00
DAV:   6    -0.322971945097E+03    0.16624E-03   -0.21734E-03   712   0.226E-01    0.649E+00
DAV:   7    -0.322971907130E+03    0.37967E-04   -0.16009E-03   648   0.204E-01    0.488E+00
DAV:   8    -0.322971975016E+03   -0.67886E-04   -0.13199E-03   624   0.206E-01    0.367E+00
DAV:   9    -0.322972069857E+03   -0.94841E-04   -0.10584E-03   624   0.172E-01    0.276E+00
DAV:  10    -0.322972158656E+03   -0.88799E-04   -0.78393E-04   624   0.160E-01    0.207E+00
DAV:  11    -0.322972227460E+03   -0.68804E-04   -0.55203E-04   624   0.129E-01    0.156E+00
DAV:  12    -0.322972276347E+03   -0.48887E-04   -0.38206E-04   624   0.113E-01    0.117E+00
DAV:  13    -0.322972308928E+03   -0.32581E-04   -0.25294E-04   624   0.899E-02    0.873E-01
DAV:  14    -0.322972329992E+03   -0.21064E-04   -0.17296E-04   624   0.774E-02
   1 F= -.32297233E+03 E0= -.32297233E+03  d E =-.142546E-29
```

```
* Integrated atomic properties
# Integrable properties 1 to 4
# Id   cp   ncp   Name  Z   mult     Volume            Pop             Lap          electrons
  1    1    1      Cl   17  --   2.36658693E+02  1.78587117E+01 -1.80554953E+00  7.82186370E+00
  2    2    2      Cl   17  --   2.24467635E+02  1.77374579E+01 -1.01514598E+00  7.76890647E+00
  3    3    3      Cl   17  --   2.27912175E+02  1.89230527E+01 -2.01343445E+00  7.77437595E+00
  4    4    4      Cl   17  --   2.46634137E+02  1.98614778E+01  5.64834771E-01  7.82944418E+00
  5    5    5      Cl   17  --   2.35101936E+02  1.78157215E+01  1.73141846E+01  7.76016633E+00
  6    6    6      Cl   17  --   2.37578983E+02  1.74107151E+01 -1.43649795E+00  7.82045249E+00
  7    7    7      Cl   17  --   2.28143717E+02  1.71858520E+01  4.28038757E-01  7.75430198E+00
  8    8    8      Cl   17  --   2.38787371E+02  1.77097675E+01 -3.91628756E+00  7.77624535E+00
  9    9    9      Cl   17  --   2.37379716E+02  1.71324423E+01 -5.72019967E+00  7.76924425E+00
  10   10   10     Cl   17  --   2.33069260E+02  1.75937341E+01  1.10677558E+00  7.75888097E+00
  11   11   11     Cl   17  --   2.33171264E+02  1.75649566E+01 -3.49406414E-01  7.76851358E+00
  12   12   12     Cl   17  --   2.36008847E+02  1.71929506E+01  1.38416346E+00  7.77042273E+00
  13   13   13     Cl   17  --   2.43885770E+02  1.74497704E+01  4.61844380E-01  7.82591286E+00
  14   14   14     Cl   17  --   2.41196879E+02  1.78430539E+01  6.19923873E-01  7.82742276E+00
  15   15   15     Cl   17  --   2.39352852E+02  1.83122433E+01 -2.05912212E+00  7.82500331E+00
  16   16   16     Cl   17  --   2.27373898E+02  1.70085680E+01  3.78480915E+00  7.74981737E+00
  17   17   17     Cl   17  --   2.17729619E+02  1.77490634E+01 -7.97139653E-01  7.72112938E+00
  18   18   18     Cl   17  --   2.15905711E+02  1.71661153E+01  3.87642990E-01  7.71341542E+00
  19   19   19     Cl   17  --   2.29073592E+02  1.76985301E+01  2.03113163E+00  7.75234342E+00
  20   20   20     Cl   17  --   2.44227589E+02  1.71011765E+01  4.66465646E-01  7.82630451E+00
  21   21   21     Cl   17  --   2.43128839E+02  2.05948854E+01 -4.00740801E+00  7.82611081E+00
  22   22   22     Cl   17  --   2.29574253E+02  1.76367719E+01 -6.36818109E-01  7.75959686E+00
  23   23   23     Cl   17  --   2.47265049E+02  1.73985809E+01 -1.23556388E-01  7.82620894E+00
  24   24   24     Cl   17  --   2.35320421E+02  1.80243012E+01  4.09809071E-01  7.77941336E+00
  25   25   25     Cl   17  --   2.36763609E+02  1.74304567E+01  5.69627171E+00  7.77896343E+00
  26   26   26     Cl   17  --   2.32152736E+02  1.73489297E+01  4.32015094E-01  7.76345536E+00
  27   27   27     Cl   17  --   2.36379179E+02  1.80644344E+01 -1.05521505E+00  7.76016026E+00
  28   28   28     Cl   17  --   2.24677956E+02  1.78231523E+01  1.06742252E-01  7.77214376E+00
  29   29   29     Cl   17  --   2.33378893E+02  1.76816328E+01 -6.28648029E-01  7.75683266E+00
  30   30   30     Cl   17  --   2.31236608E+02  1.71822395E+01  6.09939149E-01  7.76710180E+00
  31   31   31     Cl   17  --   2.40101735E+02  1.73845505E+01 -1.08970063E+00  7.82498466E+00
  32   32   32     Cl   17  --   2.41547296E+02  1.73389300E+01 -8.32985884E-01  7.82458358E+00
  33   33   33     Cl   17  --   2.45965945E+02  1.75443905E+01  1.58629771E+00  7.82169675E+00
  34   34   34     Cl   17  --   2.29277488E+02  1.79454468E+01 -5.01116580E-01  7.75815733E+00
  35   35   35     Cl   17  --   2.40179292E+02  1.72506767E+01 -3.48409089E-01  7.82618733E+00
  36   36   36     Cl   17  --   2.39640021E+02  2.19863539E+01  2.34688403E+00  7.82505026E+00
  37   37   37     Ca   20  --   8.85072746E+01  1.86677616E+01  1.97255973E-01  8.40145409E+00
  38   38   38     Ca   20  --   8.76434547E+01  1.77484582E+01  1.48614683E+00  8.40382434E+00
  39   39   39     Ca   20  --   8.76156440E+01  1.72874238E+01  1.31557152E-01  8.40539449E+00
  40   40   40     Ca   20  --   8.81218587E+01  1.76088190E+01 -5.22087045E-02  8.40397423E+00
  41   41   41     Rb   37  --   2.01027937E+02  5.86867524E+01 -1.38589627E+01  8.12220398E+00
  42   42   42     Rb   37  --   1.95660511E+02  3.46291488E+01  1.16799366E+00  8.12393304E+00
  43   43   43     Rb   37  --   1.94604449E+02  3.50039768E+01  1.20441097E+00  8.12529072E+00
  44   44   44     Rb   37  --   1.99053130E+02  3.50108869E+01 -7.97197060E-01  8.12291756E+00
  45   45   45     Rb   37  --   1.94340305E+02  3.46235245E+01  3.11036740E+00  8.12274494E+00
  46   46   46     Rb   37  --   1.93240824E+02  3.47724578E+01 -1.09754360E+00  8.12533936E+00
  47   47   47     Rb   37  --   1.99857963E+02  3.44426190E+01 -8.74390989E-01  8.12322414E+00
  48   48   48     Rb   37  --   1.95615234E+02  3.60585728E+01 -1.43351718E+00  8.12455020E+00
  49   49   49     Rb   37  --   1.98918452E+02  3.44513304E+01  7.39625135E-01  8.12405344E+00
  50   50   50     Rb   37  --   2.02458189E+02  3.45583193E+01  6.53064439E-01  8.12019274E+00
  51   51   51     Rb   37  --   1.95777645E+02  3.56638047E+01 -1.20577208E+00  8.12222505E+00
  52   52   52     Rb   37  --   1.97408982E+02  3.44243988E+01  1.01332715E+00  8.12319756E+00
  53   53   53     Sr   38  --   1.23004063E+02  3.49832585E+01 -8.49000711E-01  8.39150561E+00
  54   54   54     Sr   38  --   1.24807176E+02  3.49044797E+01 -1.25911540E+00  8.38731476E+00
  55   55   55     Sr   38  --   1.25048927E+02  3.46954503E+01  1.78413062E-02  8.38777128E+00
  56   56   56     Sr   38  --   1.22182301E+02  3.46676410E+01  4.10040725E-01  8.39313393E+00
  57   57   57     Cd   48  --   1.06710681E+02  5.12398925E+01 -9.62743690E-01  1.07644246E+01
  58   58   58     Cd   48  --   1.06556684E+02  4.53001256E+01  2.92464910E-02  1.07641159E+01
  59   59   59     Cd   48  --   1.07280801E+02  4.87154319E+01  1.94417148E+00  1.07659952E+01
  60   60   60     Cd   48  --   1.07425302E+02  4.50286995E+01 -1.11572937E+00  1.07663986E+01
------------------------------------------------------------------------------------------------
  Sum                            1.21031167E+04  1.48612433E+03  2.74757994E-12  4.87999994E+02
```

The error bar is the root of the sum of the squares of the two changes in each element's mean. It covers the settings and the choice between these two functionals, and not the choice of how to divide space.

| Element | First run (e) | Lighter settings (e) | HSE06 (e) | ± |
| --- | --- | --- | --- | --- |
| Rb | +0.875 | +0.876 | +0.877 | 0.001 |
| Sr | +1.607 | +1.608 | +1.610 | 0.002 |
| Ca | +1.588 | +1.586 | +1.596 | 0.010 |
| Cd | +1.231 | +1.231 | +1.235 | 0.004 |
| Cl | -0.783 | -0.784 | -0.786 | 0.002 |

Hirshfeld's rule divides space otherwise. It shares the density at each point among the atoms in proportion to their free, neutral densities, and usually gives smaller charges. Here it was applied to the smooth valence density of the first run.

```
* Integrated atomic properties
# Integrable properties 1 to 4
# Id   cp   ncp   Name  Z   mult     Volume            Pop             Lap          electrons
  1    1    1      Cl   17  --   1.61946625E+02  1.70268616E+01 -1.46031294E+00  7.18405039E+00
  2    2    2      Cl   17  --   1.62069911E+02  1.71472343E+01 -1.25721688E+00  7.19912003E+00
  3    3    3      Cl   17  --   1.62445848E+02  1.68320892E+01 -1.26231622E+00  7.19979983E+00
  4    4    4      Cl   17  --   1.65273777E+02  1.72520013E+01 -1.48809546E+00  7.19113874E+00
  5    5    5      Cl   17  --   1.65686681E+02  1.69636213E+01 -1.22767072E+00  7.20500357E+00
  6    6    6      Cl   17  --   1.62178763E+02  1.71837254E+01 -1.43759615E+00  7.20088607E+00
  7    7    7      Cl   17  --   1.62832984E+02  1.69533128E+01 -1.19574664E+00  7.20946298E+00
  8    8    8      Cl   17  --   1.66302144E+02  1.79989754E+01 -1.26806584E+00  7.21054291E+00
  9    9    9      Cl   17  --   1.66895244E+02  1.69448117E+01 -1.22751986E+00  7.21648661E+00
  10   10   10     Cl   17  --   1.65098890E+02  1.70955253E+01 -1.23618206E+00  7.20089219E+00
  11   11   11     Cl   17  --   1.65166244E+02  1.87322353E+01 -1.26157356E+00  7.20243139E+00
  12   12   12     Cl   17  --   1.66255846E+02  1.67913212E+01 -1.23671071E+00  7.21083662E+00
  13   13   13     Cl   17  --   1.64580816E+02  1.70425935E+01 -1.48196791E+00  7.19005923E+00
  14   14   14     Cl   17  --   1.63545202E+02  1.68950338E+01 -1.47686317E+00  7.19134845E+00
  15   15   15     Cl   17  --   1.63028402E+02  1.71000020E+01 -1.47018888E+00  7.18470884E+00
  16   16   16     Cl   17  --   1.62202548E+02  1.69879984E+01 -1.22503551E+00  7.18364762E+00
  17   17   17     Cl   17  --   1.63669291E+02  1.69460375E+01 -1.03073493E+00  7.22497620E+00
  18   18   18     Cl   17  --   1.63079191E+02  1.80402636E+01 -1.04070492E+00  7.21827100E+00
  19   19   19     Cl   17  --   1.62549042E+02  1.72405522E+01 -1.22479376E+00  7.19519415E+00
  20   20   20     Cl   17  --   1.64464243E+02  1.71428806E+01 -1.48179519E+00  7.19000215E+00
  21   21   21     Cl   17  --   1.64202623E+02  1.68674821E+01 -1.47653305E+00  7.18978367E+00
  22   22   22     Cl   17  --   1.63587533E+02  1.70636369E+01 -1.21440477E+00  7.20989991E+00
  23   23   23     Cl   17  --   1.65928557E+02  1.70563822E+01 -1.46857620E+00  7.19476532E+00
  24   24   24     Cl   17  --   1.65407082E+02  1.69688548E+01 -1.26449277E+00  7.21262181E+00
  25   25   25     Cl   17  --   1.66276731E+02  1.71322491E+01 -1.26880444E+00  7.21343516E+00
  26   26   26     Cl   17  --   1.64230813E+02  1.68725813E+01 -1.21224628E+00  7.21177107E+00
  27   27   27     Cl   17  --   1.66148505E+02  1.72049156E+01 -1.23339841E+00  7.20321036E+00
  28   28   28     Cl   17  --   1.62207471E+02  1.94446793E+01 -1.27782307E+00  7.20420366E+00
  29   29   29     Cl   17  --   1.64281231E+02  1.68398752E+01 -1.21922723E+00  7.20155782E+00
  30   30   30     Cl   17  --   1.63964175E+02  1.68247754E+01 -1.24758183E+00  7.19460165E+00
  31   31   31     Cl   17  --   1.63365152E+02  1.69475277E+01 -1.47363037E+00  7.19139510E+00
  32   32   32     Cl   17  --   1.64021156E+02  1.66798790E+01 -1.46354545E+00  7.19183887E+00
  33   33   33     Cl   17  --   1.64489340E+02  2.05270003E+01 -1.51496794E+00  7.20072361E+00
  34   34   34     Cl   17  --   1.63531282E+02  1.71056235E+01 -1.22607681E+00  7.19458540E+00
  35   35   35     Cl   17  --   1.63168207E+02  1.89361185E+01 -1.51028167E+00  7.17883909E+00
  36   36   36     Cl   17  --   1.63248441E+02  1.70224655E+01 -1.47527498E+00  7.18172612E+00
  37   37   37     Ca   20  --   2.34108059E+02  1.95626115E+01  2.98911393E+00  9.74877335E+00
  38   38   38     Ca   20  --   2.32346012E+02  2.04552354E+01  2.96387424E+00  9.74931817E+00
  39   39   39     Ca   20  --   2.33223283E+02  1.94321091E+01  2.96927999E+00  9.74971364E+00
  40   40   40     Ca   20  --   2.31428187E+02  1.93392613E+01  2.96401271E+00  9.74997338E+00
  41   41   41     Rb   37  --   2.94039816E+02  3.58440097E+01  1.59715876E+00  8.74071038E+00
  42   42   42     Rb   37  --   2.84620053E+02  3.59161032E+01  1.61582280E+00  8.74722305E+00
  43   43   43     Rb   37  --   2.82722246E+02  3.60469784E+01  1.55799281E+00  8.73680048E+00
  44   44   44     Rb   37  --   2.91621611E+02  3.60515018E+01  1.64133779E+00  8.75200524E+00
  45   45   45     Rb   37  --   2.83024652E+02  3.71625495E+01  1.65054680E+00  8.75511467E+00
  46   46   46     Rb   37  --   2.84105048E+02  3.53204129E+01  1.63680325E+00  8.75364828E+00
  47   47   47     Rb   37  --   2.91047945E+02  3.52210333E+01  1.59932594E+00  8.74059978E+00
  48   48   48     Rb   37  --   2.82347194E+02  3.54957888E+01  1.52356790E+00  8.72640788E+00
  49   49   49     Rb   37  --   2.87398803E+02  3.51231574E+01  1.49961156E+00  8.71768484E+00
  50   50   50     Rb   37  --   2.92792904E+02  3.52222203E+01  1.53345925E+00  8.72147732E+00
  51   51   51     Rb   37  --   2.85745897E+02  3.54307443E+01  1.62658222E+00  8.74825581E+00
  52   52   52     Rb   37  --   2.87715381E+02  3.53685547E+01  1.59618351E+00  8.74219046E+00
  53   53   53     Sr   38  --   2.86433195E+02  3.64006250E+01  3.08111558E+00  9.70110162E+00
  54   54   54     Sr   38  --   2.92986779E+02  3.60960485E+01  3.06167648E+00  9.69003985E+00
  55   55   55     Sr   38  --   2.92532502E+02  3.66402537E+01  3.06309263E+00  9.69591953E+00
  56   56   56     Sr   38  --   2.82779336E+02  3.66118958E+01  3.06342809E+00  9.69770773E+00
  57   57   57     Cd   48  --   1.66096817E+02  4.58467745E+01  1.08956003E+00  1.15407928E+01
  58   58   58     Cd   48  --   1.65430417E+02  4.69738588E+01  1.07691886E+00  1.15384740E+01
  59   59   59     Cd   48  --   1.65202340E+02  4.60709093E+01  1.06360010E+00  1.15345239E+01
  60   60   60     Cd   48  --   1.66038276E+02  4.67123584E+01  1.07389139E+00  1.15377255E+01
------------------------------------------------------------------------------------------------
  Sum                            1.21031167E+04  1.46215612E+03 -6.63995525E-11  4.87999999E+02
```

critic2 took 35.2 s, reading the grids included, with 16 threads (AMD EPYC).

| Element | Valence | Mean N | Hirshfeld charge (e) | Bader charge (e) |
| --- | --- | --- | --- | --- |
| Rb | 9 | 8.740 | +0.260 | +0.875 |
| Sr | 10 | 9.696 | +0.304 | +1.607 |
| Ca | 10 | 9.749 | +0.251 | +1.588 |
| Cd | 12 | 11.538 | +0.462 | +1.231 |
| Cl | 7 | 7.200 | -0.200 | -0.783 |

The nominal charges are oxidation states that were assumed with the composition, and not calculated, so they need not be this structure's. Against them the mean Bader charges are Rb +0.87 for +1 (87%), Sr +1.61 for +2 (80%), Ca +1.59 for +2 (79%), Cd +1.23 for +2 (62%) and Cl -0.78 for -1 (78%).

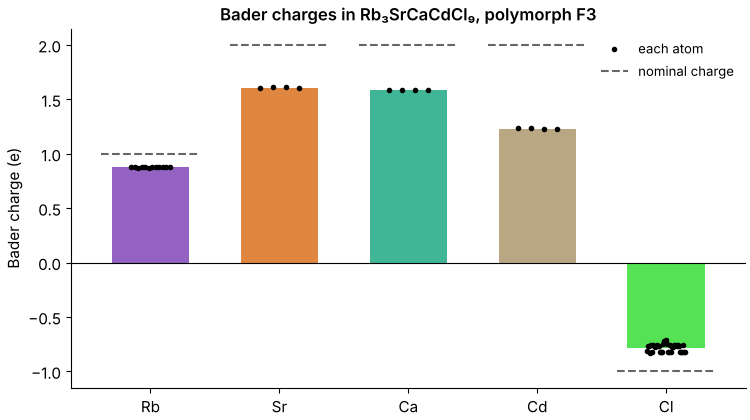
Ordering F3-145 (P1). The Bader charge of each atom (dots) and each element's mean (bars), with the assumed nominal charges (dashed).

Neighbours are pairs with no third atom in the sphere that they span, and within 1.2 times either atom's nearest distance, with each distance scaled by the two covalent radii. A contact with under a fifth of the density of the densest one between the same elements is left out, as is one whose line dips twice. Along each pair's straight line the density of all electrons was interpolated, and its least value found. That lies close to the bond critical point of an unbent bond. It is low where closed shells touch, and higher where electrons are shared. Its place divides the distance into two radii.

| Pair | Distance (Å) | In the cell | Least density (e/Å³) | First radius (Å) | Second radius (Å) |
| --- | --- | --- | --- | --- | --- |
| Cd3–Cl19 | 2.571 | 1 | 0.336 | 1.23 | 1.34 |
| Cd3–Cl16 | 2.573 | 1 | 0.334 | 1.24 | 1.34 |
| Cd1–Cl7 | 2.583 | 1 | 0.328 | 1.24 | 1.34 |
| Cd2–Cl29 | 2.591 | 1 | 0.322 | 1.24 | 1.35 |
| Cd1–Cl10 | 2.599 | 1 | 0.317 | 1.25 | 1.35 |
| Cd4–Cl22 | 2.602 | 1 | 0.314 | 1.25 | 1.35 |
| Cd2–Cl27 | 2.603 | 1 | 0.314 | 1.25 | 1.35 |
| Cd4–Cl34 | 2.605 | 1 | 0.313 | 1.25 | 1.35 |
| Cd2–Cl26 | 2.608 | 1 | 0.311 | 1.25 | 1.36 |
| Cd4–Cl5 | 2.609 | 1 | 0.310 | 1.25 | 1.36 |
| Cd2–Cl30 | 2.634 | 1 | 0.294 | 1.26 | 1.37 |
| Cd1–Cl12 | 2.636 | 1 | 0.292 | 1.27 | 1.37 |
| Cd4–Cl18 | 2.640 | 1 | 0.290 | 1.27 | 1.37 |
| Cd1–Cl9 | 2.644 | 1 | 0.287 | 1.27 | 1.37 |
| Cd1–Cl11 | 2.651 | 1 | 0.283 | 1.27 | 1.38 |
| Cd3–Cl2 | 2.653 | 1 | 0.281 | 1.27 | 1.38 |
| Cd1–Cl8 | 2.655 | 1 | 0.281 | 1.27 | 1.38 |
| Cd3–Cl17 | 2.664 | 1 | 0.276 | 1.28 | 1.39 |
| Cd2–Cl28 | 2.669 | 1 | 0.272 | 1.28 | 1.39 |
| Cd4–Cl24 | 2.670 | 1 | 0.272 | 1.28 | 1.39 |
| Cd3–Cl3 | 2.671 | 1 | 0.272 | 1.28 | 1.39 |
| Cd2–Cl25 | 2.675 | 1 | 0.269 | 1.28 | 1.39 |
| Cd3–Cl18 | 2.693 | 1 | 0.257 | 1.29 | 1.40 |
| Cd4–Cl17 | 2.695 | 1 | 0.257 | 1.29 | 1.40 |
| Ca3–Cl6 | 2.663 | 1 | 0.221 | 1.22 | 1.44 |
| Ca1–Cl32 | 2.694 | 1 | 0.206 | 1.24 | 1.45 |
| Ca2–Cl21 | 2.697 | 1 | 0.204 | 1.24 | 1.46 |
| Ca3–Cl23 | 2.699 | 1 | 0.203 | 1.24 | 1.46 |
| Ca4–Cl1 | 2.699 | 1 | 0.203 | 1.24 | 1.46 |
| Ca3–Cl35 | 2.700 | 1 | 0.203 | 1.24 | 1.46 |
| Ca1–Cl31 | 2.701 | 1 | 0.203 | 1.24 | 1.46 |
| Ca4–Cl13 | 2.701 | 1 | 0.203 | 1.24 | 1.46 |
| Ca2–Cl1 | 2.702 | 1 | 0.201 | 1.24 | 1.46 |
| Ca2–Cl36 | 2.703 | 1 | 0.202 | 1.24 | 1.46 |
| Ca2–Cl20 | 2.703 | 1 | 0.202 | 1.24 | 1.46 |
| Ca4–Cl14 | 2.704 | 1 | 0.201 | 1.24 | 1.46 |
| Ca2–Cl35 | 2.711 | 1 | 0.197 | 1.25 | 1.46 |
| Ca3–Cl4 | 2.713 | 1 | 0.197 | 1.25 | 1.47 |
| Ca4–Cl15 | 2.713 | 1 | 0.196 | 1.25 | 1.47 |
| Ca3–Cl36 | 2.714 | 1 | 0.196 | 1.25 | 1.47 |
| Ca1–Cl15 | 2.723 | 1 | 0.192 | 1.25 | 1.47 |
| Ca2–Cl34 | 2.723 | 1 | 0.189 | 1.25 | 1.47 |
| Ca1–Cl28 | 2.724 | 1 | 0.192 | 1.25 | 1.47 |
| Ca4–Cl2 | 2.724 | 1 | 0.191 | 1.25 | 1.47 |
| Ca1–Cl30 | 2.731 | 1 | 0.187 | 1.26 | 1.47 |
| Ca3–Cl16 | 2.731 | 1 | 0.185 | 1.26 | 1.47 |
| Ca1–Cl11 | 2.732 | 1 | 0.188 | 1.26 | 1.48 |
| Ca4–Cl3 | 2.736 | 1 | 0.185 | 1.26 | 1.48 |
| Sr1–Cl33 | 2.799 | 1 | 0.211 | 1.34 | 1.46 |
| Sr4–Cl33 | 2.800 | 1 | 0.210 | 1.34 | 1.46 |
| Sr2–Cl6 | 2.805 | 1 | 0.208 | 1.35 | 1.46 |
| Sr1–Cl29 | 2.817 | 1 | 0.202 | 1.35 | 1.46 |
| Sr2–Cl7 | 2.823 | 1 | 0.199 | 1.36 | 1.47 |
| Sr4–Cl19 | 2.827 | 1 | 0.195 | 1.36 | 1.47 |
| Sr3–Cl26 | 2.828 | 1 | 0.197 | 1.36 | 1.47 |
| Sr4–Cl32 | 2.830 | 1 | 0.197 | 1.36 | 1.47 |
| Sr4–Cl21 | 2.834 | 1 | 0.196 | 1.36 | 1.47 |
| Sr3–Cl22 | 2.835 | 1 | 0.193 | 1.36 | 1.47 |
| Sr4–Cl31 | 2.836 | 1 | 0.195 | 1.36 | 1.47 |
| Sr4–Cl20 | 2.836 | 1 | 0.194 | 1.36 | 1.47 |
| Sr3–Cl9 | 2.838 | 1 | 0.194 | 1.36 | 1.48 |
| Sr3–Cl23 | 2.839 | 1 | 0.194 | 1.36 | 1.48 |
| Sr1–Cl12 | 2.840 | 1 | 0.193 | 1.36 | 1.48 |
| Sr1–Cl13 | 2.844 | 1 | 0.191 | 1.37 | 1.48 |
| Sr1–Cl10 | 2.852 | 1 | 0.187 | 1.37 | 1.48 |
| Sr2–Cl4 | 2.852 | 1 | 0.188 | 1.37 | 1.48 |
| Sr1–Cl14 | 2.854 | 1 | 0.188 | 1.37 | 1.48 |
| Sr2–Cl5 | 2.854 | 1 | 0.185 | 1.37 | 1.48 |
| Sr2–Cl8 | 2.861 | 1 | 0.184 | 1.37 | 1.49 |
| Sr2–Cl27 | 2.864 | 1 | 0.182 | 1.37 | 1.49 |
| Sr3–Cl25 | 2.877 | 1 | 0.177 | 1.38 | 1.50 |
| Sr3–Cl24 | 2.883 | 1 | 0.175 | 1.38 | 1.50 |
| Rb6–Cl33 | 3.235 | 1 | 0.085 | 1.59 | 1.65 |
| Rb3–Cl29 | 3.249 | 1 | 0.084 | 1.59 | 1.66 |
| Rb2–Cl34 | 3.250 | 1 | 0.084 | 1.59 | 1.66 |
| Rb8–Cl16 | 3.252 | 1 | 0.083 | 1.59 | 1.66 |
| Rb3–Cl32 | 3.259 | 1 | 0.082 | 1.60 | 1.66 |
| Rb7–Cl7 | 3.260 | 1 | 0.082 | 1.60 | 1.66 |
| Rb9–Cl20 | 3.260 | 1 | 0.082 | 1.60 | 1.66 |
| Rb9–Cl11 | 3.261 | 1 | 0.082 | 1.60 | 1.66 |
| Rb4–Cl6 | 3.262 | 1 | 0.082 | 1.60 | 1.66 |
| Rb5–Cl1 | 3.263 | 1 | 0.081 | 1.60 | 1.66 |
| Rb7–Cl28 | 3.264 | 1 | 0.082 | 1.60 | 1.66 |
| Rb11–Cl19 | 3.268 | 1 | 0.080 | 1.60 | 1.67 |
| Rb12–Cl15 | 3.274 | 1 | 0.080 | 1.60 | 1.67 |
| Rb4–Cl9 | 3.276 | 1 | 0.080 | 1.61 | 1.67 |
| Rb9–Cl13 | 3.276 | 1 | 0.079 | 1.61 | 1.67 |
| Rb2–Cl31 | 3.280 | 1 | 0.079 | 1.61 | 1.67 |
| Rb4–Cl17 | 3.280 | 1 | 0.079 | 1.61 | 1.67 |
| Rb10–Cl36 | 3.280 | 1 | 0.079 | 1.61 | 1.67 |
| Rb7–Cl23 | 3.284 | 1 | 0.078 | 1.61 | 1.67 |
| Rb8–Cl21 | 3.284 | 1 | 0.078 | 1.61 | 1.67 |
| Rb2–Cl2 | 3.285 | 1 | 0.078 | 1.61 | 1.68 |
| Rb8–Cl14 | 3.290 | 1 | 0.077 | 1.61 | 1.68 |
| Rb12–Cl10 | 3.290 | 1 | 0.077 | 1.61 | 1.68 |
| Rb1–Cl26 | 3.295 | 1 | 0.077 | 1.61 | 1.68 |
| Rb6–Cl30 | 3.297 | 1 | 0.076 | 1.62 | 1.68 |
| Rb1–Cl12 | 3.298 | 1 | 0.076 | 1.62 | 1.68 |
| Rb5–Cl18 | 3.298 | 1 | 0.076 | 1.62 | 1.68 |
| Rb1–Cl5 | 3.300 | 1 | 0.076 | 1.62 | 1.68 |
| Rb10–Cl22 | 3.301 | 1 | 0.076 | 1.62 | 1.68 |
| Rb9–Cl33 | 3.307 | 1 | 0.076 | 1.62 | 1.69 |
| Rb10–Cl27 | 3.307 | 1 | 0.075 | 1.62 | 1.69 |
| Rb3–Cl3 | 3.308 | 1 | 0.075 | 1.62 | 1.69 |
| Rb8–Cl1 | 3.318 | 1 | 0.074 | 1.63 | 1.69 |
| Rb11–Cl35 | 3.319 | 1 | 0.072 | 1.63 | 1.69 |
| Rb6–Cl7 | 3.324 | 1 | 0.073 | 1.63 | 1.70 |
| Rb11–Cl22 | 3.331 | 1 | 0.072 | 1.63 | 1.70 |
| Rb3–Cl15 | 3.332 | 1 | 0.072 | 1.63 | 1.70 |
| Rb2–Cl19 | 3.335 | 1 | 0.071 | 1.63 | 1.70 |
| Rb5–Cl6 | 3.349 | 1 | 0.069 | 1.64 | 1.71 |
| Rb6–Cl8 | 3.350 | 1 | 0.069 | 1.64 | 1.71 |
| Rb12–Cl26 | 3.355 | 1 | 0.068 | 1.64 | 1.71 |
| Rb12–Cl25 | 3.357 | 1 | 0.068 | 1.64 | 1.71 |
| Rb7–Cl27 | 3.366 | 1 | 0.068 | 1.65 | 1.72 |
| Rb11–Cl24 | 3.370 | 1 | 0.066 | 1.65 | 1.72 |
| Rb1–Cl9 | 3.375 | 1 | 0.067 | 1.65 | 1.72 |
| Rb4–Cl18 | 3.380 | 1 | 0.065 | 1.66 | 1.72 |
| Rb4–Cl5 | 3.385 | 1 | 0.065 | 1.66 | 1.73 |
| Rb5–Cl4 | 3.388 | 1 | 0.063 | 1.66 | 1.73 |
| Rb6–Cl11 | 3.403 | 1 | 0.062 | 1.67 | 1.74 |
| Rb10–Cl23 | 3.404 | 1 | 0.063 | 1.67 | 1.74 |
| Rb7–Cl30 | 3.414 | 1 | 0.061 | 1.67 | 1.74 |
| Rb12–Cl29 | 3.419 | 1 | 0.060 | 1.68 | 1.74 |
| Rb11–Cl34 | 3.420 | 1 | 0.060 | 1.68 | 1.74 |
| Rb5–Cl17 | 3.426 | 1 | 0.059 | 1.68 | 1.75 |
| Rb2–Cl3 | 3.434 | 1 | 0.058 | 1.68 | 1.75 |
| Rb5–Cl16 | 3.451 | 1 | 0.056 | 1.69 | 1.76 |
| Rb3–Cl2 | 3.453 | 1 | 0.056 | 1.69 | 1.76 |
| Rb6–Cl28 | 3.458 | 1 | 0.056 | 1.69 | 1.76 |
| Rb10–Cl24 | 3.458 | 1 | 0.056 | 1.66 | 1.80 |
| Rb1–Cl25 | 3.496 | 1 | 0.052 | 1.68 | 1.82 |
| Rb1–Cl10 | 3.496 | 1 | 0.051 | 1.68 | 1.82 |
| Rb8–Cl13 | 3.521 | 1 | 0.049 | 1.69 | 1.83 |
| Rb7–Cl8 | 3.531 | 1 | 0.048 | 1.69 | 1.84 |
| Rb3–Cl31 | 3.532 | 1 | 0.048 | 1.70 | 1.84 |
| Rb9–Cl14 | 3.534 | 1 | 0.048 | 1.70 | 1.84 |
| Rb4–Cl4 | 3.541 | 1 | 0.047 | 1.70 | 1.84 |
| Rb10–Cl35 | 3.556 | 1 | 0.046 | 1.71 | 1.85 |
| Rb12–Cl28 | 3.563 | 1 | 0.045 | 1.71 | 1.85 |
| Rb2–Cl18 | 3.585 | 1 | 0.043 | 1.72 | 1.86 |
| Rb5–Cl2 | 3.586 | 1 | 0.043 | 1.72 | 1.86 |
| Rb8–Cl3 | 3.590 | 1 | 0.043 | 1.72 | 1.87 |
| Rb11–Cl36 | 3.596 | 1 | 0.042 | 1.73 | 1.87 |
| Rb11–Cl17 | 3.600 | 1 | 0.042 | 1.73 | 1.87 |
| Rb12–Cl12 | 3.602 | 1 | 0.042 | 1.73 | 1.87 |
| Rb8–Cl20 | 3.607 | 1 | 0.042 | 1.73 | 1.88 |
| Rb1–Cl8 | 3.609 | 1 | 0.041 | 1.73 | 1.88 |
| Rb4–Cl24 | 3.613 | 1 | 0.041 | 1.73 | 1.88 |
| Rb3–Cl14 | 3.621 | 1 | 0.041 | 1.74 | 1.88 |
| Rb6–Cl32 | 3.621 | 1 | 0.040 | 1.74 | 1.88 |
| Rb11–Cl21 | 3.644 | 1 | 0.039 | 1.75 | 1.89 |
| Rb9–Cl21 | 3.655 | 1 | 0.038 | 1.75 | 1.90 |
| Rb7–Cl25 | 3.656 | 1 | 0.037 | 1.75 | 1.90 |
| Rb8–Cl35 | 3.673 | 1 | 0.036 | 1.76 | 1.91 |
| Rb2–Cl32 | 3.703 | 1 | 0.035 | 1.78 | 1.93 |
| Rb9–Cl31 | 3.704 | 1 | 0.034 | 1.78 | 1.93 |
| Rb10–Cl4 | 3.715 | 1 | 0.034 | 1.78 | 1.93 |
| Rb2–Cl20 | 3.744 | 1 | 0.032 | 1.80 | 1.95 |
| Rb6–Cl12 | 3.747 | 1 | 0.031 | 1.80 | 1.95 |
| Rb5–Cl36 | 3.757 | 1 | 0.031 | 1.80 | 1.95 |
| Rb9–Cl10 | 3.785 | 1 | 0.029 | 1.82 | 1.97 |
| Rb12–Cl13 | 3.785 | 1 | 0.029 | 1.82 | 1.97 |
| Rb3–Cl30 | 3.857 | 1 | 0.025 | 1.85 | 2.01 |
| Rb7–Cd2 | 4.210 | 1 | 0.024 | 1.98 | 2.23 |
| Rb4–Cd4 | 4.213 | 1 | 0.024 | 1.98 | 2.23 |
| Rb5–Cd3 | 4.220 | 1 | 0.022 | 1.98 | 2.24 |
| Rb1–Cd1 | 4.270 | 1 | 0.022 | 1.96 | 2.31 |
| Rb3–Ca4 | 4.224 | 1 | 0.021 | 2.07 | 2.15 |
| Rb6–Ca1 | 4.242 | 1 | 0.020 | 2.04 | 2.21 |
| Rb8–Ca4 | 4.244 | 1 | 0.021 | 2.04 | 2.21 |
| Rb11–Ca2 | 4.318 | 1 | 0.019 | 2.07 | 2.25 |
| Rb10–Ca3 | 4.325 | 1 | 0.019 | 2.03 | 2.29 |
| Rb12–Sr1 | 4.313 | 1 | 0.017 | 2.11 | 2.20 |
| Rb2–Sr4 | 4.335 | 1 | 0.017 | 2.12 | 2.21 |
| Rb1–Sr3 | 4.390 | 1 | 0.017 | 2.11 | 2.28 |

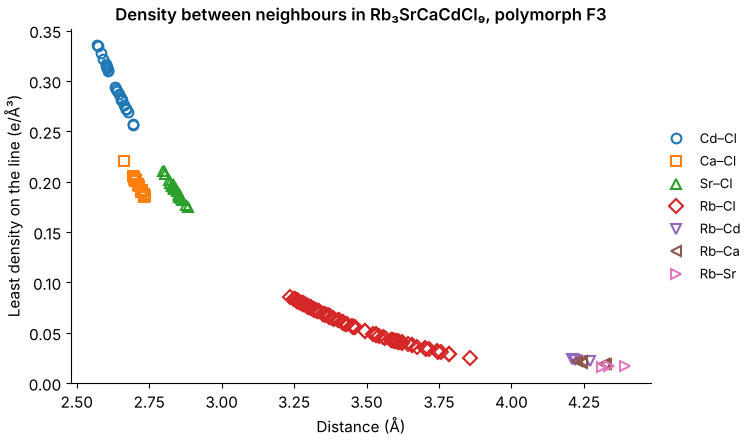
Ordering F3-145 (P1). The least electron density on the straight line between each pair of neighbours, against their distance.

This is the density in e/Å³ along the densest contact of each pair of elements, against the share of the way from the first atom to the second.

| Share | Cd–Cl, 2.57 Å | Ca–Cl, 2.66 Å | Sr–Cl, 2.80 Å | Rb–Cl, 3.24 Å | Rb–Cd, 4.21 Å | Rb–Ca, 4.22 Å | Rb–Sr, 4.39 Å |
| --- | --- | --- | --- | --- | --- | --- | --- |
| 0.15 | 19.7 | 6.12 | 9.78 | 5.45 | 2.56 | 2.55 | 2.34 |
| 0.20 | 11 | 4.18 | 3.74 | 2.42 | 1.19 | 1.19 | 1.04 |
| 0.25 | 4.86 | 2.3 | 2.22 | 1.35 | 0.482 | 0.478 | 0.396 |
| 0.30 | 2.06 | 1.12 | 1.23 | 0.695 | 0.181 | 0.179 | 0.143 |
| 0.35 | 0.938 | 0.54 | 0.643 | 0.337 | 0.0702 | 0.0695 | 0.0537 |
| 0.40 | 0.505 | 0.295 | 0.348 | 0.168 | 0.0335 | 0.0329 | 0.0256 |
| 0.45 | 0.356 | 0.223 | 0.229 | 0.0987 | 0.0242 | 0.0227 | 0.0181 |
| 0.50 | 0.342 | 0.245 | 0.216 | 0.0864 | 0.0252 | 0.0216 | 0.0175 |
| 0.55 | 0.42 | 0.336 | 0.277 | 0.116 | 0.0319 | 0.0238 | 0.0197 |
| 0.60 | 0.584 | 0.503 | 0.414 | 0.192 | 0.0452 | 0.0279 | 0.0254 |
| 0.65 | 0.851 | 0.771 | 0.651 | 0.342 | 0.0736 | 0.0381 | 0.0437 |
| 0.70 | 1.24 | 1.16 | 1.02 | 0.618 | 0.147 | 0.0764 | 0.11 |
| 0.75 | 1.69 | 1.64 | 1.51 | 1.07 | 0.383 | 0.233 | 0.336 |
| 0.80 | 2.17 | 2.12 | 2.01 | 1.67 | 1.29 | 0.827 | 1.02 |
| 0.85 | 4.67 | 4.07 | 3.39 | 2.37 | 5.18 | 2.66 | 2.58 |

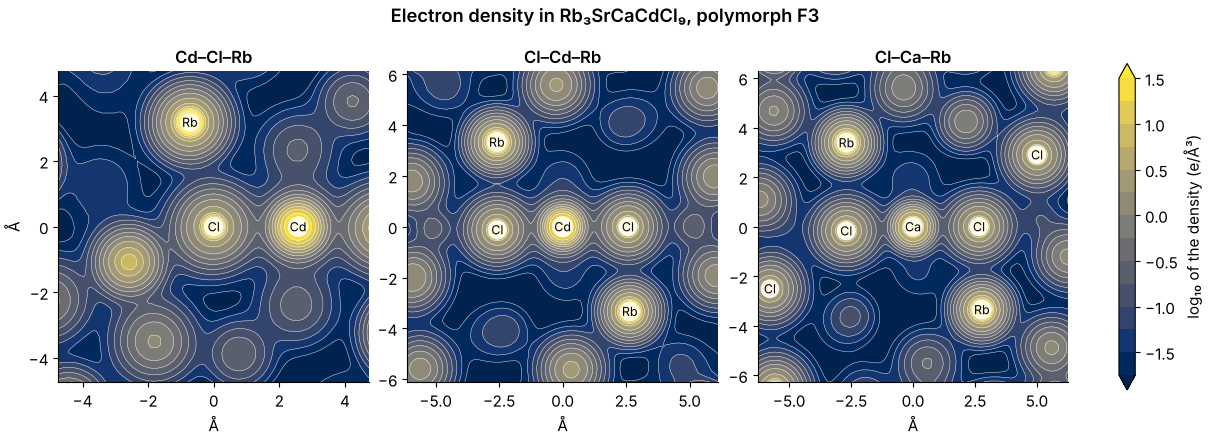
Ordering F3-145 (P1). The density of all electrons in planes through Cd–Cl–Rb, Cl–Cd–Rb and Cl–Ca–Rb, with contours a quarter of a decade apart. Atoms within 0.35 Å of a plane are labelled.

The electron localisation function, ELF, is near 1 where electrons pair, 0.5 in a uniform gas, and near 0 between closed shells. It was found from the smooth valence orbitals on a grid of 48×80×120 points, so it is only qualitative near a nucleus, and means nothing inside the cores. These are its values along the same lines.

| Share | Cd–Cl | Ca–Cl | Sr–Cl | Rb–Cl | Rb–Cd | Rb–Ca | Rb–Sr |
| --- | --- | --- | --- | --- | --- | --- | --- |
| 0.25 | 0.12 | 0.86 | 0.89 | 0.89 | 0.82 | 0.82 | 0.79 |
| 0.30 | 0.21 | 0.76 | 0.85 | 0.84 | 0.57 | 0.57 | 0.51 |
| 0.35 | 0.23 | 0.43 | 0.67 | 0.66 | 0.14 | 0.14 | 0.10 |
| 0.40 | 0.17 | 0.13 | 0.28 | 0.27 | 0.02 | 0.02 | 0.02 |
| 0.45 | 0.13 | 0.07 | 0.10 | 0.05 | 0.01 | 0.01 | 0.01 |
| 0.50 | 0.23 | 0.22 | 0.12 | 0.04 | 0.01 | 0.01 | 0.01 |
| 0.55 | 0.50 | 0.57 | 0.40 | 0.20 | 0.02 | 0.01 | 0.01 |
| 0.60 | 0.75 | 0.80 | 0.71 | 0.57 | 0.04 | 0.01 | 0.01 |
| 0.65 | 0.84 | 0.86 | 0.84 | 0.80 | 0.07 | 0.01 | 0.02 |
| 0.70 | 0.86 | 0.88 | 0.87 | 0.86 | 0.11 | 0.04 | 0.16 |
| 0.75 | 0.85 | 0.86 | 0.87 | 0.89 | 0.20 | 0.30 | 0.62 |

| Pair | Mean ELF where the density is least |
| --- | --- |
| Cd–Cl | 0.15 |
| Ca–Cl | 0.08 |
| Sr–Cl | 0.08 |
| Rb–Cl | 0.03 |
| Rb–Cd | 0.01 |
| Rb–Ca | 0.01 |
| Rb–Sr | 0.01 |

Its maxima above 0.6 that lie over 0.45 Å from every nucleus mark bonding pairs, lone pairs, or the closed outer shell of an anion or a cation. One this close to a heavy atom can lie inside its core. In a void with almost no density the function is unreliable. Those over 0.5 Å beyond the nearest atom's covalent radius aren't listed. This is the highest beside each site.

| Nearest site | ELF | Fractional position | Distance (Å) | Next nearest | Its distance (Å) |
| --- | --- | --- | --- | --- | --- |
| Rb4 | 0.90 | 0.312 0.462 0.967 | 0.79 | Cl17 | 2.95 |
| Rb10 | 0.90 | 0.729 0.975 0.958 | 0.80 | Cl36 | 2.94 |
| Rb1 | 0.90 | 0.833 0.362 0.708 | 0.80 | Cl10 | 3.02 |
| Rb5 | 0.90 | 0.771 0.525 0.042 | 0.77 | Cl6 | 2.95 |
| Rb7 | 0.90 | 0.458 0.875 0.700 | 0.80 | Cl28 | 2.88 |
| Rb12 | 0.90 | 0.396 0.288 0.625 | 0.78 | Cl26 | 2.90 |
| Rb2 | 0.90 | 0.542 0.175 0.217 | 0.77 | Cl18 | 2.83 |
| Rb3 | 0.90 | 0.000 0.200 0.367 | 0.78 | Cl2 | 2.96 |
| Rb6 | 0.90 | 0.021 0.825 0.617 | 0.77 | Cl28 | 2.89 |
| Rb11 | 0.90 | 0.188 0.038 0.042 | 0.76 | Cl22 | 2.93 |
| Rb9 | 0.90 | 0.625 0.675 0.383 | 0.77 | Cl14 | 2.96 |
| Rb8 | 0.90 | 0.083 0.625 0.242 | 0.78 | Cl21 | 2.92 |
| Cl18 | 0.90 | 0.542 0.388 0.075 | 0.81 | Rb5 | 2.53 |
| Cl17 | 0.90 | 0.062 0.350 0.025 | 0.77 | Rb4 | 2.54 |
| Cl10 | 0.89 | 0.604 0.438 0.592 | 0.79 | Rb12 | 2.51 |
| Cl16 | 0.89 | 0.208 0.562 0.142 | 0.76 | Rb8 | 2.51 |
| Cl34 | 0.89 | 0.646 0.075 0.142 | 0.79 | Rb2 | 2.49 |
| Cl28 | 0.89 | 0.250 0.975 0.650 | 0.81 | Rb7 | 2.52 |
| Cl2 | 0.89 | 0.792 0.288 0.242 | 0.78 | Rb2 | 2.51 |
| Cl29 | 0.89 | 0.000 0.250 0.517 | 0.79 | Rb3 | 2.47 |
| Cl9 | 0.89 | 0.354 0.425 0.808 | 0.79 | Rb4 | 2.51 |
| Cl26 | 0.89 | 0.021 0.225 0.733 | 0.80 | Rb1 | 2.49 |
| Cl7 | 0.89 | 0.250 0.725 0.733 | 0.78 | Rb7 | 2.48 |
| Cl3 | 0.89 | 0.250 0.312 0.300 | 0.77 | Rb3 | 2.54 |
| Cl12 | 0.89 | 0.083 0.488 0.650 | 0.79 | Rb1 | 2.52 |
| Cl11 | 0.89 | 0.500 0.750 0.525 | 0.78 | Rb9 | 2.49 |
| Cl30 | 0.89 | 0.812 0.950 0.583 | 0.83 | Rb6 | 2.47 |
| Cl19 | 0.89 | 0.146 0.112 0.183 | 0.79 | Rb11 | 2.49 |
| Sr2 | 0.89 | 0.896 0.625 0.817 | 0.70 | Cl7 | 2.42 |
| Cl27 | 0.89 | 0.833 0.912 0.808 | 0.81 | Rb10 | 2.50 |
| Cl22 | 0.89 | 0.938 0.112 0.925 | 0.82 | Rb10 | 2.49 |
| Cl8 | 0.89 | 0.750 0.675 0.683 | 0.80 | Rb6 | 2.59 |
| Sr3 | 0.89 | 0.271 0.212 0.842 | 0.71 | Cl9 | 2.42 |
| Cl5 | 0.89 | 0.771 0.412 0.867 | 0.78 | Rb1 | 2.56 |
| Cl24 | 0.89 | 0.438 0.138 0.975 | 0.78 | Rb11 | 2.62 |
| Sr1 | 0.89 | 0.062 0.538 0.492 | 0.69 | Cl33 | 2.35 |
| Sr4 | 0.89 | 0.146 0.888 0.350 | 0.71 | Cl20 | 2.44 |
| Cl25 | 0.89 | 0.583 0.200 0.692 | 0.78 | Rb12 | 2.64 |
| Cl36 | 0.89 | 0.896 0.838 0.017 | 0.80 | Rb10 | 2.53 |
| Cl35 | 0.89 | 0.375 0.888 0.083 | 0.76 | Rb11 | 2.58 |
| Cl14 | 0.89 | 0.917 0.525 0.350 | 0.78 | Rb8 | 2.52 |
| Cl20 | 0.89 | 0.458 0.812 0.308 | 0.78 | Rb9 | 2.48 |
| Cl31 | 0.89 | 0.708 0.012 0.350 | 0.81 | Rb2 | 2.51 |
| Cl1 | 0.89 | 0.667 0.600 0.183 | 0.79 | Rb5 | 2.48 |
| Cl21 | 0.89 | 0.958 0.775 0.242 | 0.78 | Rb8 | 2.55 |
| Cl6 | 0.89 | 0.125 0.600 0.925 | 0.79 | Rb4 | 2.50 |
| Cl32 | 0.89 | 0.208 0.062 0.417 | 0.80 | Rb3 | 2.50 |
| Cl23 | 0.89 | 0.333 0.912 0.858 | 0.80 | Rb7 | 2.51 |
| Cl13 | 0.89 | 0.396 0.550 0.417 | 0.82 | Rb9 | 2.47 |
| Cl15 | 0.89 | 0.500 0.250 0.467 | 0.79 | Rb12 | 2.52 |
| Cl4 | 0.89 | 0.604 0.638 0.975 | 0.82 | Rb5 | 2.58 |
| Cl33 | 0.89 | 0.000 0.738 0.483 | 0.77 | Rb6 | 2.46 |
| Ca3 | 0.87 | 0.229 0.750 0.975 | 0.59 | Cl6 | 2.19 |
| Ca1 | 0.87 | 0.500 0.050 0.492 | 0.60 | Cl15 | 2.13 |
| Ca2 | 0.87 | 0.708 0.875 0.142 | 0.60 | Cl34 | 2.23 |
| Ca4 | 0.87 | 0.521 0.412 0.317 | 0.59 | Cl3 | 2.17 |

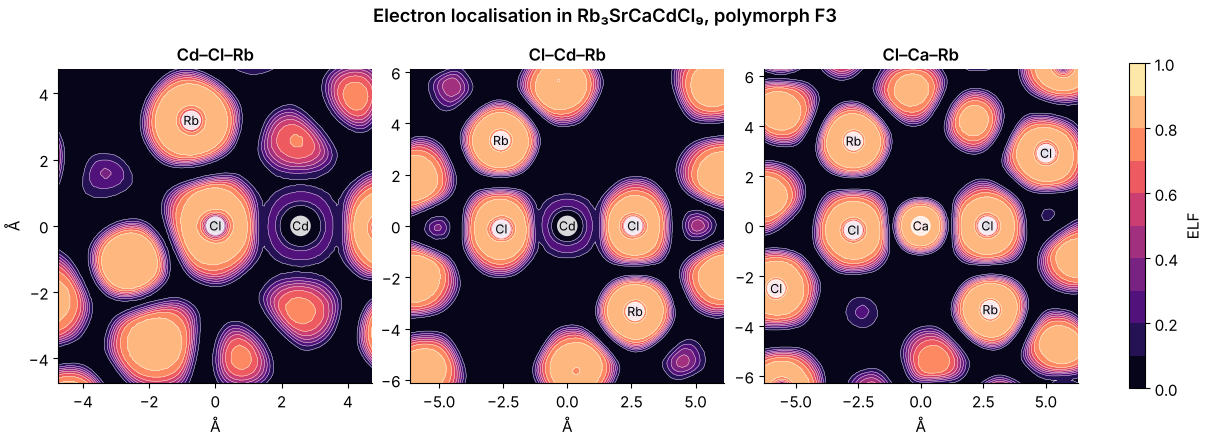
Ordering F3-145 (P1). The electron localisation function of the valence electrons in planes through Cd–Cl–Rb, Cl–Cd–Rb and Cl–Ca–Rb. Atoms within 0.35 Å of a plane are labelled, and values inside their cores mean nothing. Any specks or ragged edges where the density is low are numerical noise.

VASP averages an electron's electrostatic energy in the smooth density over a small sphere round each nucleus. Between atoms of one element, a lower energy tends to bind the core electrons more tightly. It isn't a core level, which also feels exchange and correlation, and the true shape of the atom's own shells inside its sphere. So calculated core levels can split by more or less. These are VASP's values in eV, with the atoms in order of atomic number.

```
 average (electrostatic) potential at core
       1-151.1944       2-151.3274       3-151.3170       4-151.2362       5-151.3332
       6-151.1223       7-151.2366       8-151.3014       9-151.2210      10-151.3438
      11-151.2085      12-151.2288      13-151.2448      14-151.2259      15-151.2045
      16-151.3999      17-151.3175      18-151.4070      19-151.4321      20-151.2256
      21-151.2191      22-151.2751      23-151.2225      24-151.3103      25-151.2962
      26-151.2561      27-151.3565      28-151.2536      29-151.3152      30-151.3280
      31-151.1963      32-151.1794      33-151.2269      34-151.3165      35-151.2680
      36-151.2079      37-101.5889      38-101.5257      39-101.5102      40-101.5901
      41 -58.6947      42 -58.6058      43 -58.5910      44 -58.6045      45 -58.5416
      46 -58.5091      47 -58.6337      48 -58.6114      49 -58.6537      50 -58.7297
      51 -58.5990      52 -58.6245      53 -63.1786      54 -63.2662      55 -63.2933
      56 -63.1365      57 -74.9394      58 -75.0046      59 -75.1242      60 -75.0657
```

| Site | Energy at the core (eV) | Below the element's mean (eV) | Madelung potential of the Bader charges (V) | Of the nominal charges (V) |
| --- | --- | --- | --- | --- |
| Rb1 | -58.695 | +0.08 | -6.49 | -7.61 |
| Rb2 | -58.606 | -0.01 | -6.61 | -7.75 |
| Rb3 | -58.591 | -0.03 | -6.58 | -7.78 |
| Rb4 | -58.605 | -0.01 | -6.63 | -7.73 |
| Rb5 | -58.542 | -0.07 | -6.73 | -7.85 |
| Rb6 | -58.509 | -0.11 | -6.73 | -7.89 |
| Rb7 | -58.634 | +0.02 | -6.55 | -7.70 |
| Rb8 | -58.611 | -0.01 | -6.56 | -7.80 |
| Rb9 | -58.654 | +0.04 | -6.51 | -7.75 |
| Rb10 | -58.730 | +0.11 | -6.46 | -7.64 |
| Rb11 | -58.599 | -0.02 | -6.65 | -7.80 |
| Rb12 | -58.624 | +0.01 | -6.57 | -7.72 |
| Sr1 | -63.179 | -0.04 | -12.10 | -15.29 |
| Sr2 | -63.266 | +0.05 | -12.09 | -15.30 |
| Sr3 | -63.293 | +0.07 | -11.99 | -15.18 |
| Sr4 | -63.136 | -0.08 | -12.18 | -15.34 |
| Ca1 | -101.589 | +0.04 | -12.89 | -16.32 |
| Ca2 | -101.526 | -0.03 | -12.99 | -16.42 |
| Ca3 | -101.510 | -0.04 | -13.00 | -16.45 |
| Ca4 | -101.590 | +0.04 | -12.84 | -16.24 |
| Cd1 | -74.939 | -0.09 | -11.70 | -17.15 |
| Cd2 | -75.005 | -0.03 | -11.60 | -17.03 |
| Cd3 | -75.124 | +0.09 | -11.38 | -16.85 |
| Cd4 | -75.066 | +0.03 | -11.45 | -16.93 |
| Cl1 | -151.194 | -0.08 | +7.23 | +8.73 |
| Cl2 | -151.327 | +0.06 | +6.52 | +8.86 |
| Cl3 | -151.317 | +0.05 | +6.54 | +8.79 |
| Cl4 | -151.236 | -0.03 | +7.28 | +8.64 |
| Cl5 | -151.333 | +0.06 | +6.41 | +8.75 |
| Cl6 | -151.122 | -0.15 | +7.13 | +8.55 |
| Cl7 | -151.237 | -0.03 | +6.28 | +8.64 |
| Cl8 | -151.301 | +0.03 | +6.52 | +8.73 |
| Cl9 | -151.221 | -0.05 | +6.40 | +8.65 |
| Cl10 | -151.344 | +0.07 | +6.42 | +8.78 |
| Cl11 | -151.208 | -0.06 | +6.32 | +8.60 |
| Cl12 | -151.229 | -0.04 | +6.36 | +8.61 |
| Cl13 | -151.245 | -0.03 | +7.31 | +8.71 |
| Cl14 | -151.226 | -0.05 | +7.29 | +8.67 |
| Cl15 | -151.204 | -0.07 | +7.26 | +8.73 |
| Cl16 | -151.400 | +0.13 | +6.36 | +8.85 |
| Cl17 | -151.317 | +0.05 | +5.66 | +8.73 |
| Cl18 | -151.407 | +0.14 | +5.73 | +8.91 |
| Cl19 | -151.432 | +0.16 | +6.49 | +8.97 |
| Cl20 | -151.226 | -0.05 | +7.27 | +8.65 |
| Cl21 | -151.219 | -0.05 | +7.26 | +8.64 |
| Cl22 | -151.275 | 0.00 | +6.37 | +8.66 |
| Cl23 | -151.222 | -0.05 | +7.28 | +8.68 |
| Cl24 | -151.310 | +0.04 | +6.56 | +8.75 |
| Cl25 | -151.296 | +0.03 | +6.55 | +8.74 |
| Cl26 | -151.256 | -0.01 | +6.37 | +8.67 |
| Cl27 | -151.357 | +0.09 | +6.44 | +8.77 |
| Cl28 | -151.254 | -0.02 | +6.44 | +8.71 |
| Cl29 | -151.315 | +0.04 | +6.40 | +8.77 |
| Cl30 | -151.328 | +0.06 | +6.45 | +8.80 |
| Cl31 | -151.196 | -0.07 | +7.23 | +8.62 |
| Cl32 | -151.179 | -0.09 | +7.19 | +8.61 |
| Cl33 | -151.227 | -0.04 | +7.31 | +8.73 |
| Cl34 | -151.316 | +0.05 | +6.35 | +8.78 |
| Cl35 | -151.268 | 0.00 | +7.30 | +8.76 |
| Cl36 | -151.208 | -0.06 | +7.20 | +8.64 |

The Madelung potentials are Ewald sums over point charges at the other nuclei. A higher one binds electrons more tightly, but it leaves out the atom's own charge and the shapes of its neighbours, so it need not follow small shifts. Their energy, E = ½ Σ qV, is -3.96 eV per atom with the Bader charges and -6.63 with the nominal ones.

### Ordering F3-820 (P1)

The cell has 60 atoms, and these vectors in Å, which fix the axes x, y and z and all fractional coordinates: a₁ = (7.5433, -0.0173, 0.0158); a₂ = (-0.0256, 12.9928, 0.0357); a₃ = (3.7921, 6.4975, 18.3302). The density is that of r²SCAN+rVV10 in VASP at 600 eV, on a 3×2×1 mesh of k-points, and is tabulated on a grid of 108×192×288 points.

```
       N       E                     dE             d eps       ncg     rms          rms(c)
DAV:   1    -0.741893507056E+03   -0.74189E+03   -0.17302E-04  2920   0.443E-02    0.180E-01
DAV:   2    -0.741893508007E+03   -0.95111E-06   -0.13567E-05  1824   0.180E-02    0.176E-01
DAV:   3    -0.741893506434E+03    0.15726E-05   -0.11734E-05  1672   0.166E-02    0.565E-02
DAV:   4    -0.741893506818E+03   -0.38372E-06   -0.86144E-06  1632   0.149E-02    0.134E-02
DAV:   5    -0.741893506697E+03    0.12085E-06   -0.47111E-06  1584   0.122E-02
   1 F= -.74189351E+03 E0= -.74189351E+03  d E =-.214107E-31
```

This is critic2's table, with the atoms in order of atomic number. Volumes are in bohr³, each of 0.14818 Å³. The last column has the valence electrons in each basin, and the columns cp, ncp and mult, which label the sites, aren't used. Nor are Pop and Lap, the sums of the whole density and its Laplacian, which the cusps spoil.

```
* Integrated atomic properties
# Integrable properties 1 to 4
# Id   cp   ncp   Name  Z   mult     Volume            Pop             Lap          electrons
  1    1    1      Cl   17  --   2.29482456E+02  1.77049483E+01  1.28512373E+00  7.77333979E+00
  2    2    2      Cl   17  --   2.24643606E+02  1.76953220E+01  6.34368797E-01  7.76495147E+00
  3    3    3      Cl   17  --   2.30475814E+02  1.74296144E+01 -3.43311168E-01  7.77222553E+00
  4    4    4      Cl   17  --   2.48956328E+02  1.76200531E+01 -4.17221272E-02  7.82660932E+00
  5    5    5      Cl   17  --   2.40036667E+02  1.88271048E+01 -1.33006738E-01  7.82150466E+00
  6    6    6      Cl   17  --   2.39142601E+02  1.75278419E+01 -7.70481299E-02  7.82089182E+00
  7    7    7      Cl   17  --   2.41237450E+02  1.75686236E+01 -6.73485941E-02  7.82002333E+00
  8    8    8      Cl   17  --   2.55452281E+02  1.74161091E+01 -9.21763516E-01  7.83005897E+00
  9    9    9      Cl   17  --   2.31483322E+02  1.96409128E+01 -4.67466395E+00  7.74655503E+00
  10   10   10     Cl   17  --   2.46764186E+02  1.73037683E+01 -7.21530643E-01  7.82177481E+00
  11   11   11     Cl   17  --   2.53226876E+02  1.85097627E+01 -8.86615606E-01  7.82286944E+00
  12   12   12     Cl   17  --   2.44389875E+02  1.76624321E+01 -1.88303693E-01  7.82279052E+00
  13   13   13     Cl   17  --   2.39177446E+02  1.76290334E+01 -2.82012726E-02  7.82141252E+00
  14   14   14     Cl   17  --   2.31123949E+02  1.77799373E+01  2.48415335E-01  7.82256020E+00
  15   15   15     Cl   17  --   2.41562062E+02  1.80806241E+01 -3.24521173E-01  7.81884081E+00
  16   16   16     Cl   17  --   2.32790538E+02  1.73774910E+01 -8.51667501E-02  7.75069886E+00
  17   17   17     Cl   17  --   2.27290815E+02  1.74808996E+01  1.34307789E+00  7.76984738E+00
  18   18   18     Cl   17  --   2.29055143E+02  1.75954887E+01 -3.17117187E-01  7.77144300E+00
  19   19   19     Cl   17  --   2.30205852E+02  2.07946064E+01  9.66467593E-01  7.75041007E+00
  20   20   20     Cl   17  --   2.32555516E+02  1.78255254E+01  2.98692786E-01  7.75944229E+00
  21   21   21     Cl   17  --   2.30390278E+02  1.72425804E+01 -1.63171382E-01  7.76124074E+00
  22   22   22     Cl   17  --   2.20080257E+02  1.72389430E+01 -5.46515866E-01  7.76407930E+00
  23   23   23     Cl   17  --   2.30669659E+02  1.72946475E+01 -7.47935873E-01  7.75061974E+00
  24   24   24     Cl   17  --   2.27470378E+02  1.78118226E+01  1.41172482E+00  7.78242132E+00
  25   25   25     Cl   17  --   2.20213789E+02  1.74867630E+01  3.80655621E-01  7.72523577E+00
  26   26   26     Cl   17  --   2.14294872E+02  1.75327699E+01  3.96142574E+00  7.71209743E+00
  27   27   27     Cl   17  --   2.26896940E+02  1.72978811E+01 -2.01382349E+00  7.75709305E+00
  28   28   28     Cl   17  --   2.28361320E+02  1.75461059E+01  1.75455787E+00  7.76324856E+00
  29   29   29     Cl   17  --   2.34105410E+02  1.73024483E+01 -6.01670869E-01  7.75751701E+00
  30   30   30     Cl   17  --   2.40433185E+02  1.79186249E+01 -1.37615416E+00  7.76423486E+00
  31   31   31     Cl   17  --   2.49230882E+02  1.74921090E+01 -1.43443880E-01  7.82433857E+00
  32   32   32     Cl   17  --   2.45623130E+02  1.78127023E+01 -1.33362734E+00  7.82330656E+00
  33   33   33     Cl   17  --   2.49075746E+02  1.96719337E+01  1.29613492E+00  7.82642964E+00
  34   34   34     Cl   17  --   2.31917823E+02  1.75476856E+01  3.52406524E-01  7.76994276E+00
  35   35   35     Cl   17  --   2.34570963E+02  1.74210546E+01 -7.27090476E-01  7.76304443E+00
  36   36   36     Cl   17  --   2.31991991E+02  1.73264483E+01  3.21174547E-01  7.75633690E+00
  37   37   37     Ca   20  --   8.78831485E+01  1.82010992E+01  9.47343936E-01  8.41080818E+00
  38   38   38     Ca   20  --   8.76098770E+01  1.81902241E+01 -1.15930275E-01  8.41289309E+00
  39   39   39     Ca   20  --   8.81204361E+01  1.77495435E+01  5.30498878E-02  8.41428532E+00
  40   40   40     Ca   20  --   8.86153825E+01  2.41794503E+01 -2.00940944E+00  8.41401766E+00
  41   41   41     Rb   37  --   1.99317041E+02  3.52217324E+01  3.13530606E+00  8.12144727E+00
  42   42   42     Rb   37  --   1.95476892E+02  3.45778202E+01 -1.01305873E+00  8.12612024E+00
  43   43   43     Rb   37  --   1.95324393E+02  3.46229866E+01 -1.55255061E+00  8.12724343E+00
  44   44   44     Rb   37  --   2.00938673E+02  3.45923357E+01  2.19193129E+00  8.11991931E+00
  45   45   45     Rb   37  --   1.97972676E+02  3.47602533E+01 -1.29878572E+00  8.12147944E+00
  46   46   46     Rb   37  --   2.01036909E+02  3.47177270E+01  3.01219868E+00  8.12315357E+00
  47   47   47     Rb   37  --   1.98842841E+02  3.77256219E+01 -3.88565007E-01  8.12191240E+00
  48   48   48     Rb   37  --   1.92484348E+02  3.45452047E+01 -6.93869265E-01  8.12834138E+00
  49   49   49     Rb   37  --   1.93780724E+02  3.53913098E+01 -1.89191681E+00  8.12917285E+00
  50   50   50     Rb   37  --   1.99010801E+02  3.45343447E+01 -3.49444213E+00  8.12172873E+00
  51   51   51     Rb   37  --   1.96307656E+02  3.48018116E+01 -3.91873668E-02  8.12258940E+00
  52   52   52     Rb   37  --   1.96026384E+02  3.64648396E+01  2.96732968E+00  8.12359896E+00
  53   53   53     Sr   38  --   1.23462069E+02  3.52886270E+01  1.10377271E-01  8.39344010E+00
  54   54   54     Sr   38  --   1.23382806E+02  3.60678581E+01  4.06248007E-01  8.39382478E+00
  55   55   55     Sr   38  --   1.23333960E+02  3.50615544E+01 -2.62057047E-02  8.39521784E+00
  56   56   56     Sr   38  --   1.23558574E+02  3.48301752E+01  5.52125536E-02  8.39335745E+00
  57   57   57     Cd   48  --   1.07959203E+02  5.88600533E+01  1.45219859E+00  1.07692157E+01
  58   58   58     Cd   48  --   1.07173786E+02  4.52384913E+01  1.54298018E-01  1.07668609E+01
  59   59   59     Cd   48  --   1.07870296E+02  4.53593222E+01  3.00065591E-01  1.07722218E+01
  60   60   60     Cd   48  --   1.06394103E+02  4.54602507E+01 -5.21108043E-02  1.07677136E+01
------------------------------------------------------------------------------------------------
  Sum                            1.21062624E+04  1.47785726E+03 -1.70959358E-11  4.88000000E+02
```

critic2 took 13.5 s, reading the grids included, with 16 threads (AMD EPYC).

The basins hold 487.999 of the cell's 488 valence electrons, and fill 1793.96 of its 1793.96 Å³. An atom's charge is the valence count that the calculation gives it, less the electrons N in its basin. Its radius is that of a sphere of the basin's volume.

| Site | Atoms | Fractional position | Valence | N | Charge (e) | Volume (Å³) | Radius (Å) |
| --- | --- | --- | --- | --- | --- | --- | --- |
| Rb1 | 1 | 0.831 0.356 0.753 | 9 | 8.121 | +0.879 | 29.54 | 1.92 |
| Rb2 | 1 | 0.577 0.137 0.244 | 9 | 8.126 | +0.874 | 28.97 | 1.91 |
| Rb3 | 1 | 0.996 0.219 0.405 | 9 | 8.127 | +0.873 | 28.94 | 1.90 |
| Rb4 | 1 | 0.330 0.455 0.921 | 9 | 8.120 | +0.880 | 29.78 | 1.92 |
| Rb5 | 1 | 0.750 0.539 0.081 | 9 | 8.121 | +0.879 | 29.34 | 1.91 |
| Rb6 | 1 | 0.997 0.795 0.584 | 9 | 8.123 | +0.877 | 29.79 | 1.92 |
| Rb7 | 1 | 0.416 0.876 0.754 | 9 | 8.122 | +0.878 | 29.47 | 1.92 |
| Rb8 | 1 | 0.188 0.628 0.255 | 9 | 8.128 | +0.872 | 28.52 | 1.90 |
| Rb9 | 1 | 0.613 0.694 0.401 | 9 | 8.129 | +0.871 | 28.72 | 1.90 |
| Rb10 | 1 | 0.756 0.981 0.915 | 9 | 8.122 | +0.878 | 29.49 | 1.92 |
| Rb11 | 1 | 0.169 0.049 0.073 | 9 | 8.123 | +0.877 | 29.09 | 1.91 |
| Rb12 | 1 | 0.405 0.277 0.594 | 9 | 8.124 | +0.876 | 29.05 | 1.91 |
| Sr1 | 1 | 0.418 0.580 0.662 | 10 | 8.393 | +1.607 | 18.30 | 1.63 |
| Sr2 | 1 | 0.497 0.000 0.501 | 10 | 8.394 | +1.606 | 18.28 | 1.63 |
| Sr3 | 1 | 0.249 0.751 0.005 | 10 | 8.395 | +1.605 | 18.28 | 1.63 |
| Sr4 | 1 | 0.088 0.917 0.328 | 10 | 8.393 | +1.607 | 18.31 | 1.64 |
| Ca1 | 1 | 0.002 0.486 0.499 | 10 | 8.411 | +1.589 | 13.02 | 1.46 |
| Ca2 | 1 | 0.850 0.670 0.831 | 10 | 8.413 | +1.587 | 12.98 | 1.46 |
| Ca3 | 1 | 0.590 0.419 0.328 | 10 | 8.414 | +1.586 | 13.06 | 1.46 |
| Ca4 | 1 | 0.750 0.255 0.000 | 10 | 8.414 | +1.586 | 13.13 | 1.46 |
| Cd1 | 1 | 0.915 0.078 0.671 | 12 | 10.769 | +1.231 | 16.00 | 1.56 |
| Cd2 | 1 | 0.166 0.335 0.165 | 12 | 10.767 | +1.233 | 15.88 | 1.56 |
| Cd3 | 1 | 0.322 0.168 0.832 | 12 | 10.772 | +1.228 | 15.98 | 1.56 |
| Cd4 | 1 | 0.673 0.838 0.164 | 12 | 10.768 | +1.232 | 15.77 | 1.56 |
| Cl1 | 1 | 0.633 0.620 0.225 | 7 | 7.773 | -0.773 | 34.01 | 2.01 |
| Cl2 | 1 | 0.842 0.336 0.246 | 7 | 7.765 | -0.765 | 33.29 | 2.00 |
| Cl3 | 1 | 0.332 0.351 0.269 | 7 | 7.772 | -0.772 | 34.15 | 2.01 |
| Cl4 | 1 | 0.564 0.679 0.935 | 7 | 7.827 | -0.827 | 36.89 | 2.07 |
| Cl5 | 1 | 0.796 0.449 0.889 | 7 | 7.822 | -0.822 | 35.57 | 2.04 |
| Cl6 | 1 | 0.067 0.657 0.925 | 7 | 7.821 | -0.821 | 35.44 | 2.04 |
| Cl7 | 1 | 0.157 0.684 0.734 | 7 | 7.820 | -0.820 | 35.75 | 2.04 |
| Cl8 | 1 | 0.663 0.659 0.730 | 7 | 7.830 | -0.830 | 37.85 | 2.08 |
| Cl9 | 1 | 0.371 0.376 0.777 | 7 | 7.747 | -0.747 | 34.30 | 2.02 |
| Cl10 | 1 | 0.671 0.486 0.578 | 7 | 7.822 | -0.822 | 36.57 | 2.06 |
| Cl11 | 1 | 0.453 0.771 0.539 | 7 | 7.823 | -0.823 | 37.52 | 2.08 |
| Cl12 | 1 | 0.139 0.496 0.612 | 7 | 7.823 | -0.823 | 36.21 | 2.05 |
| Cl13 | 1 | 0.333 0.491 0.415 | 7 | 7.821 | -0.821 | 35.44 | 2.04 |
| Cl14 | 1 | 0.858 0.480 0.385 | 7 | 7.823 | -0.823 | 34.25 | 2.01 |
| Cl15 | 1 | 0.549 0.230 0.440 | 7 | 7.819 | -0.819 | 35.80 | 2.04 |
| Cl16 | 1 | 0.180 0.545 0.117 | 7 | 7.751 | -0.751 | 34.50 | 2.02 |
| Cl17 | 1 | 0.002 0.324 0.060 | 7 | 7.770 | -0.770 | 33.68 | 2.00 |
| Cl18 | 1 | 0.486 0.334 0.080 | 7 | 7.771 | -0.771 | 33.94 | 2.01 |
| Cl19 | 1 | 0.158 0.125 0.215 | 7 | 7.750 | -0.750 | 34.11 | 2.01 |
| Cl20 | 1 | 0.434 0.856 0.273 | 7 | 7.759 | -0.759 | 34.46 | 2.02 |
| Cl21 | 1 | 0.932 0.836 0.235 | 7 | 7.761 | -0.761 | 34.14 | 2.01 |
| Cl22 | 1 | 0.022 0.180 0.922 | 7 | 7.764 | -0.764 | 32.61 | 1.98 |
| Cl23 | 1 | 0.311 0.960 0.895 | 7 | 7.751 | -0.751 | 34.18 | 2.01 |
| Cl24 | 1 | 0.513 0.188 0.931 | 7 | 7.782 | -0.782 | 33.71 | 2.00 |
| Cl25 | 1 | 0.609 0.146 0.734 | 7 | 7.725 | -0.725 | 32.63 | 1.98 |
| Cl26 | 1 | 0.098 0.157 0.746 | 7 | 7.712 | -0.712 | 31.76 | 1.96 |
| Cl27 | 1 | 0.849 0.892 0.779 | 7 | 7.757 | -0.757 | 33.62 | 2.00 |
| Cl28 | 1 | 0.220 0.008 0.619 | 7 | 7.763 | -0.763 | 33.84 | 2.01 |
| Cl29 | 1 | 0.979 0.263 0.561 | 7 | 7.758 | -0.758 | 34.69 | 2.02 |
| Cl30 | 1 | 0.741 0.996 0.596 | 7 | 7.764 | -0.764 | 35.63 | 2.04 |
| Cl31 | 1 | 0.756 0.993 0.379 | 7 | 7.824 | -0.824 | 36.93 | 2.07 |
| Cl32 | 1 | 0.225 0.009 0.420 | 7 | 7.823 | -0.823 | 36.40 | 2.06 |
| Cl33 | 1 | 0.018 0.709 0.441 | 7 | 7.826 | -0.826 | 36.91 | 2.07 |
| Cl34 | 1 | 0.710 0.055 0.104 | 7 | 7.770 | -0.770 | 34.37 | 2.02 |
| Cl35 | 1 | 0.414 0.836 0.094 | 7 | 7.763 | -0.763 | 34.76 | 2.02 |
| Cl36 | 1 | 0.905 0.821 0.054 | 7 | 7.756 | -0.756 | 34.38 | 2.02 |

For an error bar the charges were found again in r²SCAN with lighter settings: 500 eV, a 2×1×1 mesh, a grid of 90×160×240 points and no rVV10.

```
* Integrated atomic properties
# Integrable properties 1 to 4
# Id   cp   ncp   Name  Z   mult     Volume            Pop             Lap          electrons
  1    1    1      Cl   17  --   2.29394441E+02  1.98536613E+01 -1.42854650E+00  7.77387394E+00
  2    2    2      Cl   17  --   2.24502174E+02  1.84836720E+01 -1.20004027E+00  7.76525585E+00
  3    3    3      Cl   17  --   2.30353490E+02  1.76692864E+01 -3.11062871E-01  7.77264942E+00
  4    4    4      Cl   17  --   2.48853620E+02  1.76104311E+01 -9.26019106E-02  7.82723587E+00
  5    5    5      Cl   17  --   2.39936034E+02  1.71808295E+01  9.52686003E-01  7.82181743E+00
  6    6    6      Cl   17  --   2.38996597E+02  1.94606553E+01 -1.63955050E+00  7.82137984E+00
  7    7    7      Cl   17  --   2.41088905E+02  1.75320312E+01  1.45461020E+00  7.82043580E+00
  8    8    8      Cl   17  --   2.55354885E+02  1.73324886E+01 -1.00078381E+00  7.83079145E+00
  9    9    9      Cl   17  --   2.31437337E+02  1.72244096E+01  1.14068106E+00  7.74687268E+00
  10   10   10     Cl   17  --   2.46605428E+02  1.74111563E+01  3.58981120E-01  7.82222213E+00
  11   11   11     Cl   17  --   2.53072393E+02  1.71935228E+01 -1.24353847E+00  7.82356023E+00
  12   12   12     Cl   17  --   2.44278413E+02  1.71924500E+01  2.10693661E+00  7.82330183E+00
  13   13   13     Cl   17  --   2.39042322E+02  1.73468872E+01  2.43404464E-02  7.82170236E+00
  14   14   14     Cl   17  --   2.30992277E+02  1.75163677E+01  2.16101703E+00  7.82281360E+00
  15   15   15     Cl   17  --   2.41439040E+02  1.73506026E+01 -8.95864781E-01  7.81927696E+00
  16   16   16     Cl   17  --   2.32725895E+02  1.77440394E+01  7.00490550E-01  7.75108470E+00
  17   17   17     Cl   17  --   2.27171656E+02  1.73593774E+01  3.69351131E-01  7.77031486E+00
  18   18   18     Cl   17  --   2.28909689E+02  1.73441887E+01  2.40694226E-01  7.77186931E+00
  19   19   19     Cl   17  --   2.30139387E+02  1.81397204E+01  2.25812179E+00  7.75091977E+00
  20   20   20     Cl   17  --   2.32458828E+02  1.77643421E+01 -1.95675567E-01  7.75991065E+00
  21   21   21     Cl   17  --   2.30287020E+02  1.79402152E+01 -1.60659311E+00  7.76169270E+00
  22   22   22     Cl   17  --   2.19992947E+02  1.79510389E+01  2.79934721E-01  7.76458802E+00
  23   23   23     Cl   17  --   2.30618856E+02  1.73666627E+01 -4.68803094E-01  7.75100662E+00
  24   24   24     Cl   17  --   2.27357143E+02  1.76026837E+01 -5.97116046E-01  7.78313124E+00
  25   25   25     Cl   17  --   2.20138714E+02  1.72892360E+01  1.26100563E-01  7.72640613E+00
  26   26   26     Cl   17  --   2.14230242E+02  1.87598134E+01  9.22667558E-01  7.71296529E+00
  27   27   27     Cl   17  --   2.26819082E+02  1.74082128E+01 -4.32464036E-01  7.75734931E+00
  28   28   28     Cl   17  --   2.28234772E+02  1.71815940E+01  4.34104466E-02  7.76368855E+00
  29   29   29     Cl   17  --   2.34023790E+02  1.81227551E+01  3.80809336E+00  7.75775486E+00
  30   30   30     Cl   17  --   2.40359140E+02  1.72358792E+01 -2.41419994E-01  7.76493522E+00
  31   31   31     Cl   17  --   2.49104938E+02  2.04128939E+01 -8.35274708E-01  7.82510905E+00
  32   32   32     Cl   17  --   2.45544639E+02  1.73235399E+01  2.50717600E-01  7.82418424E+00
  33   33   33     Cl   17  --   2.48978076E+02  1.71265368E+01 -5.29402975E-01  7.82709060E+00
  34   34   34     Cl   17  --   2.31859873E+02  2.07778117E+01  4.61314164E+00  7.77042868E+00
  35   35   35     Cl   17  --   2.34462887E+02  1.71696264E+01 -8.32929810E-01  7.76353731E+00
  36   36   36     Cl   17  --   2.31897998E+02  1.71560351E+01  5.56048075E-01  7.75680848E+00
  37   37   37     Ca   20  --   8.81104101E+01  1.92831247E+01 -2.96489582E+00  8.41168582E+00
  38   38   38     Ca   20  --   8.78379003E+01  1.73662861E+01  1.10960577E+00  8.41383935E+00
  39   39   39     Ca   20  --   8.83565865E+01  1.98234888E+01 -2.14352826E-01  8.41517395E+00
  40   40   40     Ca   20  --   8.88458211E+01  1.78347720E+01 -2.36916071E-01  8.41481760E+00
  41   41   41     Rb   37  --   1.99463188E+02  3.52161319E+01 -5.35351101E-01  8.11963921E+00
  42   42   42     Rb   37  --   1.95679977E+02  3.48609148E+01 -7.42458463E-01  8.12454085E+00
  43   43   43     Rb   37  --   1.95511985E+02  3.50274794E+01 -3.72569851E+00  8.12562069E+00
  44   44   44     Rb   37  --   2.01142499E+02  3.69992742E+01 -2.15690084E+00  8.11829633E+00
  45   45   45     Rb   37  --   1.98185995E+02  3.44263927E+01  5.84572880E-01  8.11998306E+00
  46   46   46     Rb   37  --   2.01315285E+02  3.59005473E+01 -8.12058768E-01  8.12164680E+00
  47   47   47     Rb   37  --   1.99018309E+02  3.45902974E+01  1.66227509E-01  8.12026629E+00
  48   48   48     Rb   37  --   1.92652316E+02  3.46947511E+01  9.47491650E-01  8.12675629E+00
  49   49   49     Rb   37  --   1.93942935E+02  3.53418981E+01 -3.46617633E-01  8.12747513E+00
  50   50   50     Rb   37  --   1.99107345E+02  3.49309159E+01 -3.09138645E+00  8.11974691E+00
  51   51   51     Rb   37  --   1.96479033E+02  3.45979462E+01 -7.86645467E-01  8.12095014E+00
  52   52   52     Rb   37  --   1.96185143E+02  3.44238987E+01  8.84499231E-01  8.12197813E+00
  53   53   53     Sr   38  --   1.23599342E+02  3.47892080E+01 -1.82382838E-01  8.39263997E+00
  54   54   54     Sr   38  --   1.23520754E+02  3.70579528E+01  2.72843778E+00  8.39298823E+00
  55   55   55     Sr   38  --   1.23468861E+02  3.48452184E+01  2.26314384E-01  8.39430923E+00
  56   56   56     Sr   38  --   1.23700023E+02  3.62833093E+01  5.96643514E-02  8.39251652E+00
  57   57   57     Cd   48  --   1.07979217E+02  4.45116751E+01 -2.52559941E-01  1.07694280E+01
  58   58   58     Cd   48  --   1.07189973E+02  4.51347749E+01  3.93154409E-01  1.07671071E+01
  59   59   59     Cd   48  --   1.07883026E+02  4.60566586E+01 -1.44078501E+00  1.07722486E+01
  60   60   60     Cd   48  --   1.06423531E+02  4.43846408E+01  1.57268608E+00  1.07683787E+01
------------------------------------------------------------------------------------------------
  Sum                            1.21062624E+04  1.45991621E+03 -7.10542736E-13  4.87999998E+02
```

critic2 took 14.7 s, reading the grids included, with 16 threads (AMD EPYC).

Then they were found with those settings in the hybrid HSE06.

```
       N       E                     dE             d eps       ncg     rms          rms(c)
DAV:   1    -0.322827320865E+03   -0.32283E+03   -0.58915E+00  1392   0.906E+00    0.189E+01
DAV:   2    -0.322894231606E+03   -0.66911E-01   -0.48053E-01  1744   0.246E+00    0.176E+01
DAV:   3    -0.322895619732E+03   -0.13881E-02   -0.59396E-02  1552   0.598E-01    0.150E+01
DAV:   4    -0.322894900307E+03    0.71943E-03   -0.17797E-02  1064   0.275E-01    0.115E+01
DAV:   5    -0.322894635148E+03    0.26516E-03   -0.63160E-03   752   0.232E-01    0.889E+00
DAV:   6    -0.322894479304E+03    0.15584E-03   -0.27758E-03   712   0.236E-01    0.672E+00
DAV:   7    -0.322894421312E+03    0.57992E-04   -0.19348E-03   680   0.211E-01    0.509E+00
DAV:   8    -0.322894463992E+03   -0.42680E-04   -0.13673E-03   624   0.206E-01    0.382E+00
DAV:   9    -0.322894544285E+03   -0.80293E-04   -0.10990E-03   624   0.171E-01    0.287E+00
DAV:  10    -0.322894624862E+03   -0.80577E-04   -0.81884E-04   624   0.161E-01    0.216E+00
DAV:  11    -0.322894689266E+03   -0.64404E-04   -0.57673E-04   624   0.129E-01    0.162E+00
DAV:  12    -0.322894735763E+03   -0.46497E-04   -0.40124E-04   624   0.114E-01    0.121E+00
DAV:  13    -0.322894766900E+03   -0.31137E-04   -0.26486E-04   624   0.906E-02    0.904E-01
DAV:  14    -0.322894787149E+03   -0.20249E-04   -0.18175E-04   624   0.783E-02
   1 F= -.32289479E+03 E0= -.32289479E+03  d E =-.104321E-17
```

```
* Integrated atomic properties
# Integrable properties 1 to 4
# Id   cp   ncp   Name  Z   mult     Volume            Pop             Lap          electrons
  1    1    1      Cl   17  --   2.29372529E+02  1.98563213E+01 -1.23163721E+00  7.77662633E+00
  2    2    2      Cl   17  --   2.24448375E+02  1.84861706E+01 -1.25008278E+00  7.76778065E+00
  3    3    3      Cl   17  --   2.30295787E+02  1.76719802E+01 -4.06188261E-01  7.77536401E+00
  4    4    4      Cl   17  --   2.48760264E+02  1.76128100E+01 -5.64715539E-02  7.82975552E+00
  5    5    5      Cl   17  --   2.39867973E+02  1.71843092E+01  9.24938788E-01  7.82535949E+00
  6    6    6      Cl   17  --   2.38837752E+02  1.94625367E+01 -1.62336858E+00  7.82339038E+00
  7    7    7      Cl   17  --   2.40938622E+02  1.75339527E+01  1.47572464E+00  7.82246895E+00
  8    8    8      Cl   17  --   2.55236980E+02  1.73347019E+01 -1.00503714E+00  7.83314699E+00
  9    9    9      Cl   17  --   2.31342713E+02  1.72250700E+01  1.00596598E+00  7.74758316E+00
  10   10   10     Cl   17  --   2.46509447E+02  1.74134320E+01  3.81021628E-01  7.82461547E+00
  11   11   11     Cl   17  --   2.52986417E+02  1.71942098E+01 -1.17397734E+00  7.82441235E+00
  12   12   12     Cl   17  --   2.44159438E+02  1.71945022E+01  2.04402199E+00  7.82546777E+00
  13   13   13     Cl   17  --   2.38971104E+02  1.73503677E+01  1.36852881E-02  7.82523259E+00
  14   14   14     Cl   17  --   2.30887800E+02  1.75191825E+01  2.10984551E+00  7.82569263E+00
  15   15   15     Cl   17  --   2.41353315E+02  1.73527356E+01 -9.53804613E-01  7.82150292E+00
  16   16   16     Cl   17  --   2.32669193E+02  1.77448595E+01  6.87800747E-01  7.75202428E+00
  17   17   17     Cl   17  --   2.27110878E+02  1.73620090E+01  4.11318844E-01  7.77292949E+00
  18   18   18     Cl   17  --   2.28856935E+02  1.73469353E+01  2.40651408E-01  7.77463916E+00
  19   19   19     Cl   17  --   2.30064510E+02  1.81403112E+01  2.20001252E+00  7.75159921E+00
  20   20   20     Cl   17  --   2.32381265E+02  1.77652129E+01 -2.22516785E-01  7.76081760E+00
  21   21   21     Cl   17  --   2.30196057E+02  1.79409976E+01 -1.52280100E+00  7.76254963E+00
  22   22   22     Cl   17  --   2.19901506E+02  1.79534633E+01  2.41613601E-01  7.76702325E+00
  23   23   23     Cl   17  --   2.30536878E+02  1.73673312E+01 -4.46504167E-01  7.75179857E+00
  24   24   24     Cl   17  --   2.27317969E+02  1.76055098E+01 -5.09948655E-01  7.78602409E+00
  25   25   25     Cl   17  --   2.20167067E+02  1.72917401E+01  1.66948044E-01  7.72901019E+00
  26   26   26     Cl   17  --   2.14173835E+02  1.87611886E+01  8.74386060E-01  7.71443010E+00
  27   27   27     Cl   17  --   2.26778044E+02  1.74105366E+01 -4.21097456E-01  7.75968233E+00
  28   28   28     Cl   17  --   2.28136221E+02  1.71825369E+01  7.48190677E-03  7.76466593E+00
  29   29   29     Cl   17  --   2.34011780E+02  1.81255788E+01  3.76768589E+00  7.76057065E+00
  30   30   30     Cl   17  --   2.40263276E+02  1.72369658E+01 -2.46142780E-01  7.76607899E+00
  31   31   31     Cl   17  --   2.48981722E+02  2.04137003E+01 -8.11459505E-01  7.82607294E+00
  32   32   32     Cl   17  --   2.45395627E+02  1.73240016E+01  2.28739930E-01  7.82476586E+00
  33   33   33     Cl   17  --   2.48871448E+02  1.71285536E+01 -6.15067576E-01  7.82923396E+00
  34   34   34     Cl   17  --   2.31845212E+02  2.07805783E+01  4.61061572E+00  7.77327757E+00
  35   35   35     Cl   17  --   2.34351719E+02  1.71704172E+01 -8.19775490E-01  7.76442838E+00
  36   36   36     Cl   17  --   2.31799914E+02  1.71568770E+01  5.26420057E-01  7.75772449E+00
  37   37   37     Ca   20  --   8.79862422E+01  1.92730389E+01 -2.81654409E+00  8.40172566E+00
  38   38   38     Ca   20  --   8.77078395E+01  1.73560504E+01  1.06668790E+00  8.40382690E+00
  39   39   39     Ca   20  --   8.82313667E+01  1.98131476E+01 -1.95660071E-01  8.40493522E+00
  40   40   40     Ca   20  --   8.87159928E+01  1.78241588E+01 -2.32142822E-01  8.40436992E+00
  41   41   41     Rb   37  --   1.99930577E+02  3.52159627E+01 -4.70765523E-01  8.11943534E+00
  42   42   42     Rb   37  --   1.96088964E+02  3.48607627E+01 -5.65470453E-01  8.12431405E+00
  43   43   43     Rb   37  --   1.95919588E+02  3.50274496E+01 -3.65764829E+00  8.12550608E+00
  44   44   44     Rb   37  --   2.01617447E+02  3.69990804E+01 -2.12228044E+00  8.11808700E+00
  45   45   45     Rb   37  --   1.98622278E+02  3.44261878E+01  6.94923624E-01  8.11962849E+00
  46   46   46     Rb   37  --   2.01828936E+02  3.59004067E+01 -7.60561200E-01  8.12144968E+00
  47   47   47     Rb   37  --   1.99465713E+02  3.45900726E+01  8.99226843E-02  8.11996232E+00
  48   48   48     Rb   37  --   1.93020653E+02  3.46945899E+01  9.22694899E-01  8.12650025E+00
  49   49   49     Rb   37  --   1.94276957E+02  3.53417614E+01 -5.53243328E-01  8.12724133E+00
  50   50   50     Rb   37  --   1.99565727E+02  3.49306407E+01 -3.15071111E+00  8.11947986E+00
  51   51   51     Rb   37  --   1.96897766E+02  3.45977053E+01 -7.62006966E-01  8.12061430E+00
  52   52   52     Rb   37  --   1.96582417E+02  3.44237991E+01  9.00745223E-01  8.12171614E+00
  53   53   53     Sr   38  --   1.23545463E+02  3.47873836E+01 -1.94068500E-01  8.39058337E+00
  54   54   54     Sr   38  --   1.23473406E+02  3.70560877E+01  2.69145071E+00  8.39084066E+00
  55   55   55     Sr   38  --   1.23424449E+02  3.48431735E+01  2.09642391E-01  8.39198985E+00
  56   56   56     Sr   38  --   1.23660262E+02  3.62813496E+01  1.03573572E-02  8.39024383E+00
  57   57   57     Cd   48  --   1.07568642E+02  4.45070699E+01 -2.32141712E-01  1.07645527E+01
  58   58   58     Cd   48  --   1.06809346E+02  4.51308492E+01  3.56182810E-01  1.07629829E+01
  59   59   59     Cd   48  --   1.07477798E+02  4.60523108E+01 -1.43716551E+00  1.07674717E+01
  60   60   60     Cd   48  --   1.06064982E+02  4.43812337E+01  1.60480475E+00  1.07647944E+01
------------------------------------------------------------------------------------------------
  Sum                            1.21062624E+04  1.45991586E+03 -1.38999923E-11  4.87999998E+02
```

The error bar is the root of the sum of the squares of the two changes in each element's mean. It covers the settings and the choice between these two functionals, and not the choice of how to divide space.

| Element | First run (e) | Lighter settings (e) | HSE06 (e) | ± |
| --- | --- | --- | --- | --- |
| Rb | +0.876 | +0.878 | +0.878 | 0.002 |
| Sr | +1.606 | +1.607 | +1.609 | 0.002 |
| Ca | +1.587 | +1.586 | +1.596 | 0.010 |
| Cd | +1.231 | +1.231 | +1.235 | 0.004 |
| Cl | -0.784 | -0.784 | -0.786 | 0.002 |

Hirshfeld's rule divides space otherwise. It shares the density at each point among the atoms in proportion to their free, neutral densities, and usually gives smaller charges. Here it was applied to the smooth valence density of the first run.

```
* Integrated atomic properties
# Integrable properties 1 to 4
# Id   cp   ncp   Name  Z   mult     Volume            Pop             Lap          electrons
  1    1    1      Cl   17  --   1.63436397E+02  1.71338152E+01 -1.25884590E+00  7.20509974E+00
  2    2    2      Cl   17  --   1.62001790E+02  1.71270225E+01 -1.25259409E+00  7.19937119E+00
  3    3    3      Cl   17  --   1.63432922E+02  1.68543754E+01 -1.26380479E+00  7.19974883E+00
  4    4    4      Cl   17  --   1.66254515E+02  1.69787657E+01 -1.48436571E+00  7.19111794E+00
  5    5    5      Cl   17  --   1.63315813E+02  1.81853310E+01 -1.47723264E+00  7.18620091E+00
  6    6    6      Cl   17  --   1.62883130E+02  1.68993007E+01 -1.44597693E+00  7.19828428E+00
  7    7    7      Cl   17  --   1.63263075E+02  1.69422416E+01 -1.44463316E+00  7.19954590E+00
  8    8    8      Cl   17  --   1.67488337E+02  1.67722286E+01 -1.48264821E+00  7.19192250E+00
  9    9    9      Cl   17  --   1.63772833E+02  1.90846604E+01 -1.24368402E+00  7.19165217E+00
  10   10   10     Cl   17  --   1.65726290E+02  1.66696184E+01 -1.45891393E+00  7.19349091E+00
  11   11   11     Cl   17  --   1.66871829E+02  1.78850873E+01 -1.47618729E+00  7.20333526E+00
  12   12   12     Cl   17  --   1.64952220E+02  1.70299919E+01 -1.45858547E+00  7.19622662E+00
  13   13   13     Cl   17  --   1.62706180E+02  1.69807412E+01 -1.48310715E+00  7.17964044E+00
  14   14   14     Cl   17  --   1.59596443E+02  1.71330840E+01 -1.47985046E+00  7.18233444E+00
  15   15   15     Cl   17  --   1.63494325E+02  1.74486643E+01 -1.46724517E+00  7.19285380E+00
  16   16   16     Cl   17  --   1.64119100E+02  1.68221086E+01 -1.21391969E+00  7.19675268E+00
  17   17   17     Cl   17  --   1.62710288E+02  1.69098029E+01 -1.24651431E+00  7.20142806E+00
  18   18   18     Cl   17  --   1.63453999E+02  1.70222619E+01 -1.26316665E+00  7.20107358E+00
  19   19   19     Cl   17  --   1.63563548E+02  2.02410225E+01 -1.25463161E+00  7.19828416E+00
  20   20   20     Cl   17  --   1.64153585E+02  1.72650750E+01 -1.24410935E+00  7.20073711E+00
  21   21   21     Cl   17  --   1.63959914E+02  1.66821915E+01 -1.23247988E+00  7.20260704E+00
  22   22   22     Cl   17  --   1.60300600E+02  1.66753743E+01 -1.22412276E+00  7.20319546E+00
  23   23   23     Cl   17  --   1.63713382E+02  1.67351154E+01 -1.22218205E+00  7.19253020E+00
  24   24   24     Cl   17  --   1.62248799E+02  1.72325904E+01 -1.28566279E+00  7.20629967E+00
  25   25   25     Cl   17  --   1.64608764E+02  1.69877985E+01 -1.06348422E+00  7.22584515E+00
  26   26   26     Cl   17  --   1.62027981E+02  1.70431548E+01 -1.00980241E+00  7.22131740E+00
  27   27   27     Cl   17  --   1.62760156E+02  1.67396857E+01 -1.20930283E+00  7.20124019E+00
  28   28   28     Cl   17  --   1.63678673E+02  1.69910898E+01 -1.22725210E+00  7.21007950E+00
  29   29   29     Cl   17  --   1.65660397E+02  1.67387523E+01 -1.22577488E+00  7.19611333E+00
  30   30   30     Cl   17  --   1.66774307E+02  1.73564882E+01 -1.24323335E+00  7.20378514E+00
  31   31   31     Cl   17  --   1.66880853E+02  1.68678623E+01 -1.46079410E+00  7.20520779E+00
  32   32   32     Cl   17  --   1.65513431E+02  1.71886529E+01 -1.46575763E+00  7.20445451E+00
  33   33   33     Cl   17  --   1.66081859E+02  1.90327831E+01 -1.50980042E+00  7.19302828E+00
  34   34   34     Cl   17  --   1.64615802E+02  1.69799443E+01 -1.24081107E+00  7.20489165E+00
  35   35   35     Cl   17  --   1.65186653E+02  1.68617237E+01 -1.22954502E+00  7.20539551E+00
  36   36   36     Cl   17  --   1.64977541E+02  1.67729471E+01 -1.21764134E+00  7.20438699E+00
  37   37   37     Ca   20  --   2.34089233E+02  1.95509127E+01  2.96174909E+00  9.74555502E+00
  38   38   38     Ca   20  --   2.36508457E+02  1.95414598E+01  2.95550935E+00  9.74898053E+00
  39   39   39     Ca   20  --   2.30733003E+02  1.91031250E+01  2.97613968E+00  9.75257771E+00
  40   40   40     Ca   20  --   2.32285289E+02  2.55380095E+01  2.94363363E+00  9.75737718E+00
  41   41   41     Rb   37  --   2.90351331E+02  3.58496756E+01  1.62522990E+00  8.74250838E+00
  42   42   42     Rb   37  --   2.86194140E+02  3.52048277E+01  1.61365072E+00  8.74631840E+00
  43   43   43     Rb   37  --   2.85241332E+02  3.52362492E+01  1.55073533E+00  8.73448801E+00
  44   44   44     Rb   37  --   2.90573163E+02  3.52044991E+01  1.56819544E+00  8.72614125E+00
  45   45   45     Rb   37  --   2.88421997E+02  3.53851509E+01  1.60497070E+00  8.73983782E+00
  46   46   46     Rb   37  --   2.91493337E+02  3.53109138E+01  1.48064782E+00  8.71063389E+00
  47   47   47     Rb   37  --   2.89862876E+02  3.83509611E+01  1.60567038E+00  8.74045726E+00
  48   48   48     Rb   37  --   2.80928521E+02  3.51709211E+01  1.59565150E+00  8.74747431E+00
  49   49   49     Rb   37  --   2.82351231E+02  3.59962513E+01  1.51983920E+00  8.72833299E+00
  50   50   50     Rb   37  --   2.90508882E+02  3.51724544E+01  1.65982180E+00  8.75249388E+00
  51   51   51     Rb   37  --   2.87959467E+02  3.54402505E+01  1.66275335E+00  8.75378617E+00
  52   52   52     Rb   37  --   2.87572296E+02  3.70974887E+01  1.63170905E+00  8.74924035E+00
  53   53   53     Sr   38  --   2.90488372E+02  3.65966403E+01  3.04442528E+00  9.69132904E+00
  54   54   54     Sr   38  --   2.88157566E+02  3.73796317E+01  3.05259719E+00  9.69536437E+00
  55   55   55     Sr   38  --   2.87982406E+02  3.63802723E+01  3.07319350E+00  9.70349160E+00
  56   56   56     Sr   38  --   2.86765757E+02  3.61448090E+01  3.08791639E+00  9.69768356E+00
  57   57   57     Cd   48  --   1.66578920E+02  5.96123321E+01  1.05404030E+00  1.15354409E+01
  58   58   58     Cd   48  --   1.65083809E+02  4.59922185E+01  1.07414002E+00  1.15349394E+01
  59   59   59     Cd   48  --   1.65150818E+02  4.61076296E+01  1.05359383E+00  1.15350537E+01
  60   60   60     Cd   48  --   1.64794450E+02  4.62192184E+01  1.07184996E+00  1.15410159E+01
------------------------------------------------------------------------------------------------
  Sum                            1.21062624E+04  1.47785726E+03  3.53084229E-11  4.88000000E+02
```

critic2 took 22.1 s, reading the grids included, with 16 threads (AMD EPYC).

| Element | Valence | Mean N | Hirshfeld charge (e) | Bader charge (e) |
| --- | --- | --- | --- | --- |
| Rb | 9 | 8.739 | +0.261 | +0.876 |
| Sr | 10 | 9.697 | +0.303 | +1.606 |
| Ca | 10 | 9.751 | +0.249 | +1.587 |
| Cd | 12 | 11.537 | +0.463 | +1.231 |
| Cl | 7 | 7.200 | -0.200 | -0.784 |

The nominal charges are oxidation states that were assumed with the composition, and not calculated, so they need not be this structure's. Against them the mean Bader charges are Rb +0.88 for +1 (88%), Sr +1.61 for +2 (80%), Ca +1.59 for +2 (79%), Cd +1.23 for +2 (62%) and Cl -0.78 for -1 (78%).

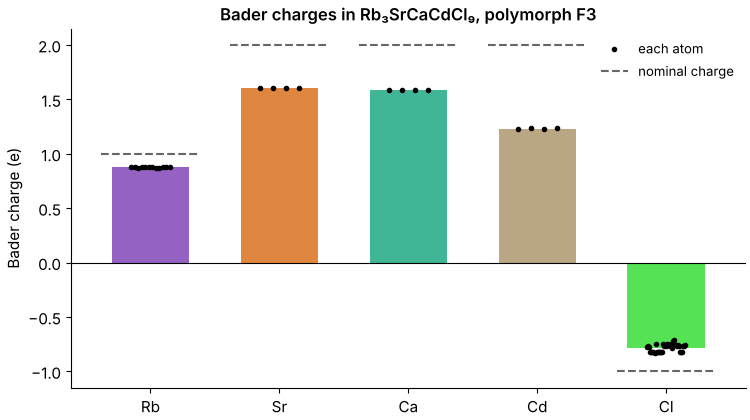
Ordering F3-820 (P1). The Bader charge of each atom (dots) and each element's mean (bars), with the assumed nominal charges (dashed).

Neighbours are pairs with no third atom in the sphere that they span, and within 1.2 times either atom's nearest distance, with each distance scaled by the two covalent radii. A contact with under a fifth of the density of the densest one between the same elements is left out, as is one whose line dips twice. Along each pair's straight line the density of all electrons was interpolated, and its least value found. That lies close to the bond critical point of an unbent bond. It is low where closed shells touch, and higher where electrons are shared. Its place divides the distance into two radii.

| Pair | Distance (Å) | In the cell | Least density (e/Å³) | First radius (Å) | Second radius (Å) |
| --- | --- | --- | --- | --- | --- |
| Cd3–Cl9 | 2.557 | 1 | 0.347 | 1.23 | 1.33 |
| Cd3–Cl23 | 2.563 | 1 | 0.341 | 1.23 | 1.33 |
| Cd2–Cl16 | 2.572 | 1 | 0.336 | 1.23 | 1.34 |
| Cd2–Cl19 | 2.572 | 1 | 0.336 | 1.23 | 1.34 |
| Cd4–Cl36 | 2.593 | 1 | 0.322 | 1.24 | 1.35 |
| Cd4–Cl20 | 2.608 | 1 | 0.311 | 1.25 | 1.36 |
| Cd4–Cl35 | 2.608 | 1 | 0.310 | 1.25 | 1.36 |
| Cd4–Cl21 | 2.609 | 1 | 0.310 | 1.25 | 1.36 |
| Cd1–Cl30 | 2.615 | 1 | 0.306 | 1.26 | 1.36 |
| Cd1–Cl27 | 2.616 | 1 | 0.306 | 1.26 | 1.36 |
| Cd1–Cl29 | 2.623 | 1 | 0.301 | 1.26 | 1.36 |
| Cd1–Cl28 | 2.623 | 1 | 0.300 | 1.26 | 1.36 |
| Cd3–Cl22 | 2.636 | 1 | 0.291 | 1.27 | 1.37 |
| Cd1–Cl26 | 2.647 | 1 | 0.284 | 1.27 | 1.38 |
| Cd3–Cl26 | 2.649 | 1 | 0.282 | 1.27 | 1.38 |
| Cd2–Cl2 | 2.650 | 1 | 0.283 | 1.27 | 1.38 |
| Cd2–Cl17 | 2.655 | 1 | 0.281 | 1.27 | 1.38 |
| Cd4–Cl34 | 2.660 | 1 | 0.276 | 1.28 | 1.38 |
| Cd2–Cl3 | 2.669 | 1 | 0.273 | 1.28 | 1.39 |
| Cd2–Cl18 | 2.675 | 1 | 0.269 | 1.28 | 1.39 |
| Cd4–Cl1 | 2.679 | 1 | 0.266 | 1.29 | 1.39 |
| Cd3–Cl25 | 2.699 | 1 | 0.256 | 1.30 | 1.40 |
| Cd1–Cl25 | 2.711 | 1 | 0.248 | 1.30 | 1.41 |
| Cd3–Cl24 | 2.715 | 1 | 0.247 | 1.30 | 1.41 |
| Ca2–Cl7 | 2.676 | 1 | 0.214 | 1.23 | 1.45 |
| Ca2–Cl6 | 2.677 | 1 | 0.213 | 1.23 | 1.45 |
| Ca1–Cl12 | 2.678 | 1 | 0.214 | 1.23 | 1.45 |
| Ca3–Cl15 | 2.680 | 1 | 0.212 | 1.23 | 1.45 |
| Ca1–Cl10 | 2.681 | 1 | 0.212 | 1.23 | 1.45 |
| Ca4–Cl5 | 2.699 | 1 | 0.203 | 1.24 | 1.46 |
| Ca4–Cl22 | 2.705 | 1 | 0.198 | 1.24 | 1.46 |
| Ca3–Cl1 | 2.709 | 1 | 0.197 | 1.25 | 1.46 |
| Ca2–Cl8 | 2.711 | 1 | 0.197 | 1.25 | 1.46 |
| Ca2–Cl4 | 2.711 | 1 | 0.197 | 1.25 | 1.46 |
| Ca4–Cl34 | 2.711 | 1 | 0.197 | 1.25 | 1.46 |
| Ca1–Cl13 | 2.715 | 1 | 0.195 | 1.25 | 1.47 |
| Ca3–Cl13 | 2.717 | 1 | 0.195 | 1.25 | 1.47 |
| Ca3–Cl2 | 2.719 | 1 | 0.193 | 1.25 | 1.47 |
| Ca2–Cl5 | 2.720 | 1 | 0.193 | 1.25 | 1.47 |
| Ca4–Cl18 | 2.721 | 1 | 0.192 | 1.25 | 1.47 |
| Ca3–Cl14 | 2.723 | 1 | 0.192 | 1.25 | 1.47 |
| Ca1–Cl14 | 2.726 | 1 | 0.191 | 1.25 | 1.47 |
| Ca4–Cl17 | 2.726 | 1 | 0.189 | 1.25 | 1.47 |
| Ca2–Cl27 | 2.727 | 1 | 0.188 | 1.25 | 1.47 |
| Ca1–Cl33 | 2.730 | 1 | 0.189 | 1.26 | 1.47 |
| Ca3–Cl3 | 2.732 | 1 | 0.186 | 1.26 | 1.48 |
| Ca1–Cl29 | 2.742 | 1 | 0.183 | 1.26 | 1.48 |
| Ca4–Cl24 | 2.749 | 1 | 0.180 | 1.26 | 1.48 |
| Sr1–Cl11 | 2.811 | 1 | 0.207 | 1.35 | 1.46 |
| Sr3–Cl6 | 2.812 | 1 | 0.205 | 1.35 | 1.46 |
| Sr4–Cl32 | 2.813 | 1 | 0.205 | 1.35 | 1.46 |
| Sr4–Cl31 | 2.818 | 1 | 0.203 | 1.35 | 1.47 |
| Sr1–Cl7 | 2.820 | 1 | 0.201 | 1.35 | 1.47 |
| Sr3–Cl16 | 2.821 | 1 | 0.199 | 1.35 | 1.47 |
| Sr2–Cl32 | 2.822 | 1 | 0.201 | 1.35 | 1.47 |
| Sr2–Cl11 | 2.822 | 1 | 0.201 | 1.35 | 1.47 |
| Sr2–Cl15 | 2.823 | 1 | 0.200 | 1.36 | 1.47 |
| Sr1–Cl10 | 2.828 | 1 | 0.198 | 1.36 | 1.47 |
| Sr2–Cl31 | 2.828 | 1 | 0.199 | 1.36 | 1.47 |
| Sr3–Cl35 | 2.832 | 1 | 0.196 | 1.36 | 1.47 |
| Sr1–Cl12 | 2.835 | 1 | 0.195 | 1.36 | 1.47 |
| Sr3–Cl4 | 2.837 | 1 | 0.194 | 1.36 | 1.48 |
| Sr3–Cl23 | 2.841 | 1 | 0.189 | 1.36 | 1.48 |
| Sr1–Cl9 | 2.842 | 1 | 0.189 | 1.36 | 1.48 |
| Sr4–Cl21 | 2.846 | 1 | 0.190 | 1.37 | 1.48 |
| Sr2–Cl28 | 2.849 | 1 | 0.188 | 1.37 | 1.48 |
| Sr3–Cl36 | 2.850 | 1 | 0.188 | 1.37 | 1.48 |
| Sr1–Cl8 | 2.852 | 1 | 0.187 | 1.37 | 1.48 |
| Sr4–Cl19 | 2.852 | 1 | 0.185 | 1.37 | 1.48 |
| Sr4–Cl20 | 2.852 | 1 | 0.187 | 1.37 | 1.48 |
| Sr4–Cl33 | 2.854 | 1 | 0.187 | 1.37 | 1.48 |
| Sr2–Cl30 | 2.859 | 1 | 0.183 | 1.37 | 1.49 |
| Rb3–Cl32 | 3.199 | 1 | 0.093 | 1.57 | 1.63 |
| Rb10–Cl27 | 3.218 | 1 | 0.090 | 1.58 | 1.64 |
| Rb9–Cl11 | 3.234 | 1 | 0.086 | 1.58 | 1.65 |
| Rb9–Cl20 | 3.239 | 1 | 0.086 | 1.59 | 1.65 |
| Rb2–Cl31 | 3.253 | 1 | 0.083 | 1.59 | 1.66 |
| Rb1–Cl12 | 3.258 | 1 | 0.082 | 1.60 | 1.66 |
| Rb8–Cl16 | 3.262 | 1 | 0.081 | 1.60 | 1.66 |
| Rb10–Cl36 | 3.263 | 1 | 0.082 | 1.60 | 1.66 |
| Rb11–Cl19 | 3.268 | 1 | 0.081 | 1.60 | 1.67 |
| Rb12–Cl10 | 3.270 | 1 | 0.080 | 1.60 | 1.67 |
| Rb1–Cl5 | 3.271 | 1 | 0.081 | 1.60 | 1.67 |
| Rb2–Cl34 | 3.272 | 1 | 0.080 | 1.60 | 1.67 |
| Rb12–Cl15 | 3.272 | 1 | 0.080 | 1.60 | 1.67 |
| Rb2–Cl2 | 3.276 | 1 | 0.080 | 1.61 | 1.67 |
| Rb7–Cl23 | 3.278 | 1 | 0.079 | 1.61 | 1.67 |
| Rb8–Cl14 | 3.278 | 1 | 0.079 | 1.61 | 1.67 |
| Rb9–Cl13 | 3.280 | 1 | 0.079 | 1.61 | 1.67 |
| Rb8–Cl21 | 3.284 | 1 | 0.078 | 1.61 | 1.67 |
| Rb7–Cl28 | 3.289 | 1 | 0.077 | 1.61 | 1.68 |
| Rb11–Cl35 | 3.294 | 1 | 0.077 | 1.61 | 1.68 |
| Rb4–Cl9 | 3.296 | 1 | 0.076 | 1.62 | 1.68 |
| Rb3–Cl29 | 3.299 | 1 | 0.076 | 1.62 | 1.68 |
| Rb3–Cl3 | 3.300 | 1 | 0.076 | 1.62 | 1.68 |
| Rb4–Cl17 | 3.301 | 1 | 0.076 | 1.62 | 1.68 |
| Rb8–Cl1 | 3.301 | 1 | 0.077 | 1.62 | 1.68 |
| Rb1–Cl26 | 3.302 | 1 | 0.076 | 1.62 | 1.68 |
| Rb6–Cl30 | 3.305 | 1 | 0.075 | 1.62 | 1.69 |
| Rb4–Cl6 | 3.311 | 1 | 0.074 | 1.62 | 1.69 |
| Rb6–Cl7 | 3.312 | 1 | 0.074 | 1.62 | 1.69 |
| Rb11–Cl22 | 3.312 | 1 | 0.074 | 1.62 | 1.69 |
| Rb5–Cl1 | 3.317 | 1 | 0.073 | 1.63 | 1.69 |
| Rb9–Cl33 | 3.320 | 1 | 0.074 | 1.63 | 1.69 |
| Rb3–Cl15 | 3.325 | 1 | 0.073 | 1.63 | 1.70 |
| Rb10–Cl22 | 3.325 | 1 | 0.072 | 1.63 | 1.70 |
| Rb5–Cl18 | 3.327 | 1 | 0.072 | 1.63 | 1.70 |
| Rb2–Cl19 | 3.328 | 1 | 0.073 | 1.63 | 1.70 |
| Rb12–Cl26 | 3.332 | 1 | 0.071 | 1.63 | 1.70 |
| Rb10–Cl24 | 3.333 | 1 | 0.071 | 1.63 | 1.70 |
| Rb7–Cl7 | 3.335 | 1 | 0.070 | 1.63 | 1.70 |
| Rb6–Cl33 | 3.338 | 1 | 0.070 | 1.64 | 1.70 |
| Rb1–Cl25 | 3.351 | 1 | 0.069 | 1.64 | 1.71 |
| Rb11–Cl34 | 3.401 | 1 | 0.062 | 1.67 | 1.73 |
| Rb12–Cl25 | 3.404 | 1 | 0.061 | 1.67 | 1.74 |
| Rb5–Cl6 | 3.406 | 1 | 0.062 | 1.67 | 1.74 |
| Rb6–Cl8 | 3.406 | 1 | 0.061 | 1.67 | 1.74 |
| Rb12–Cl29 | 3.413 | 1 | 0.061 | 1.67 | 1.74 |
| Rb7–Cl27 | 3.415 | 1 | 0.061 | 1.67 | 1.74 |
| Rb9–Cl14 | 3.420 | 1 | 0.060 | 1.68 | 1.74 |
| Rb11–Cl24 | 3.425 | 1 | 0.059 | 1.68 | 1.75 |
| Rb6–Cl11 | 3.426 | 1 | 0.060 | 1.68 | 1.75 |
| Rb5–Cl4 | 3.430 | 1 | 0.058 | 1.68 | 1.75 |
| Rb1–Cl9 | 3.433 | 1 | 0.059 | 1.68 | 1.75 |
| Rb3–Cl2 | 3.442 | 1 | 0.057 | 1.69 | 1.76 |
| Rb4–Cl5 | 3.451 | 1 | 0.057 | 1.66 | 1.79 |
| Rb4–Cl18 | 3.454 | 1 | 0.056 | 1.66 | 1.80 |
| Rb5–Cl16 | 3.457 | 1 | 0.056 | 1.66 | 1.80 |
| Rb8–Cl13 | 3.460 | 1 | 0.056 | 1.66 | 1.80 |
| Rb2–Cl3 | 3.461 | 1 | 0.055 | 1.70 | 1.77 |
| Rb3–Cl14 | 3.461 | 1 | 0.055 | 1.70 | 1.77 |
| Rb7–Cl30 | 3.463 | 1 | 0.055 | 1.66 | 1.80 |
| Rb5–Cl17 | 3.476 | 1 | 0.053 | 1.67 | 1.81 |
| Rb10–Cl23 | 3.477 | 1 | 0.054 | 1.67 | 1.81 |
| Rb7–Cl8 | 3.505 | 1 | 0.050 | 1.68 | 1.82 |
| Rb4–Cl4 | 3.515 | 1 | 0.049 | 1.69 | 1.83 |
| Rb8–Cl35 | 3.543 | 1 | 0.047 | 1.70 | 1.84 |
| Rb6–Cl28 | 3.562 | 1 | 0.045 | 1.71 | 1.85 |
| Rb12–Cl12 | 3.563 | 1 | 0.045 | 1.71 | 1.85 |
| Rb12–Cl28 | 3.600 | 1 | 0.042 | 1.73 | 1.87 |
| Rb9–Cl21 | 3.602 | 1 | 0.042 | 1.73 | 1.87 |
| Rb2–Cl18 | 3.605 | 1 | 0.041 | 1.73 | 1.87 |
| Rb11–Cl21 | 3.609 | 1 | 0.041 | 1.73 | 1.88 |
| Rb6–Cl32 | 3.621 | 1 | 0.041 | 1.74 | 1.88 |
| Rb2–Cl20 | 3.632 | 1 | 0.039 | 1.74 | 1.89 |
| Rb8–Cl20 | 3.635 | 1 | 0.039 | 1.74 | 1.89 |
| Rb5–Cl2 | 3.649 | 1 | 0.038 | 1.75 | 1.90 |
| Rb7–Cl25 | 3.661 | 1 | 0.037 | 1.76 | 1.90 |
| Rb5–Cl36 | 3.672 | 1 | 0.036 | 1.76 | 1.91 |
| Rb3–Cl31 | 3.681 | 1 | 0.036 | 1.77 | 1.91 |
| Rb4–Cl24 | 3.697 | 1 | 0.035 | 1.77 | 1.92 |
| Rb8–Cl3 | 3.703 | 1 | 0.034 | 1.78 | 1.93 |
| Rb11–Cl36 | 3.724 | 1 | 0.033 | 1.79 | 1.94 |
| Rb11–Cl17 | 3.738 | 1 | 0.032 | 1.79 | 1.94 |
| Rb1–Cl10 | 3.747 | 1 | 0.031 | 1.80 | 1.95 |
| Rb9–Cl10 | 3.762 | 1 | 0.031 | 1.81 | 1.96 |
| Rb2–Cl32 | 3.805 | 1 | 0.028 | 1.83 | 1.98 |
| Rb1–Cl24 | 3.813 | 1 | 0.028 | 1.83 | 1.98 |
| Rb10–Cl26 | 3.827 | 1 | 0.026 | 1.84 | 1.99 |
| Rb12–Cl13 | 3.851 | 1 | 0.025 | 1.85 | 2.00 |
| Rb10–Cl35 | 3.852 | 1 | 0.026 | 1.85 | 2.00 |
| Rb10–Cl25 | 3.888 | 1 | 0.024 | 1.87 | 2.02 |
| Rb6–Cl12 | 3.919 | 1 | 0.023 | 1.88 | 2.04 |
| Rb12–Cd1 | 4.219 | 1 | 0.024 | 1.98 | 2.24 |
| Rb1–Cd3 | 4.275 | 1 | 0.023 | 1.97 | 2.31 |
| Rb7–Cd1 | 4.293 | 1 | 0.022 | 1.97 | 2.32 |
| Rb3–Ca3 | 4.204 | 1 | 0.023 | 2.02 | 2.19 |
| Rb8–Ca3 | 4.223 | 1 | 0.022 | 2.07 | 2.15 |
| Rb4–Ca4 | 4.303 | 1 | 0.020 | 2.07 | 2.24 |
| Rb12–Ca1 | 4.360 | 1 | 0.018 | 2.05 | 2.31 |
| Rb9–Sr4 | 4.304 | 1 | 0.017 | 2.11 | 2.20 |
| Rb6–Sr2 | 4.328 | 1 | 0.017 | 2.08 | 2.25 |
| Rb2–Sr4 | 4.348 | 1 | 0.017 | 2.13 | 2.22 |
| Rb5–Sr3 | 4.354 | 1 | 0.019 | 2.09 | 2.26 |

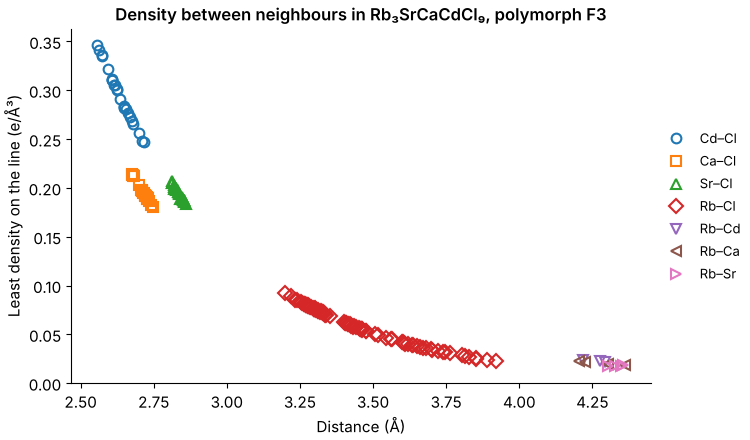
Ordering F3-820 (P1). The least electron density on the straight line between each pair of neighbours, against their distance.

This is the density in e/Å³ along the densest contact of each pair of elements, against the share of the way from the first atom to the second.

| Share | Cd–Cl, 2.56 Å | Ca–Cl, 2.68 Å | Sr–Cl, 2.81 Å | Rb–Cl, 3.20 Å | Rb–Cd, 4.22 Å | Rb–Ca, 4.20 Å | Rb–Sr, 4.35 Å |
| --- | --- | --- | --- | --- | --- | --- | --- |
| 0.15 | 19.9 | 6.08 | 9.58 | 5.7 | 2.56 | 2.58 | 2.38 |
| 0.20 | 11.2 | 4.13 | 3.7 | 2.49 | 1.19 | 1.2 | 1.07 |
| 0.25 | 4.97 | 2.26 | 2.19 | 1.41 | 0.478 | 0.488 | 0.411 |
| 0.30 | 2.11 | 1.09 | 1.21 | 0.73 | 0.179 | 0.184 | 0.149 |
| 0.35 | 0.965 | 0.525 | 0.628 | 0.358 | 0.0696 | 0.0721 | 0.0565 |
| 0.40 | 0.52 | 0.286 | 0.339 | 0.18 | 0.0336 | 0.0346 | 0.0271 |
| 0.45 | 0.367 | 0.216 | 0.224 | 0.107 | 0.0245 | 0.0243 | 0.0195 |
| 0.50 | 0.353 | 0.238 | 0.212 | 0.0938 | 0.0257 | 0.0233 | 0.0191 |
| 0.55 | 0.431 | 0.328 | 0.273 | 0.125 | 0.0324 | 0.0257 | 0.0216 |
| 0.60 | 0.598 | 0.493 | 0.409 | 0.205 | 0.0456 | 0.03 | 0.0278 |
| 0.65 | 0.866 | 0.758 | 0.644 | 0.363 | 0.0737 | 0.0404 | 0.0467 |
| 0.70 | 1.25 | 1.15 | 1.01 | 0.647 | 0.146 | 0.0796 | 0.115 |
| 0.75 | 1.7 | 1.63 | 1.5 | 1.11 | 0.38 | 0.24 | 0.349 |
| 0.80 | 2.18 | 2.11 | 2 | 1.71 | 1.28 | 0.845 | 1.04 |
| 0.85 | 4.78 | 3.99 | 3.34 | 2.42 | 5.15 | 2.7 | 2.63 |

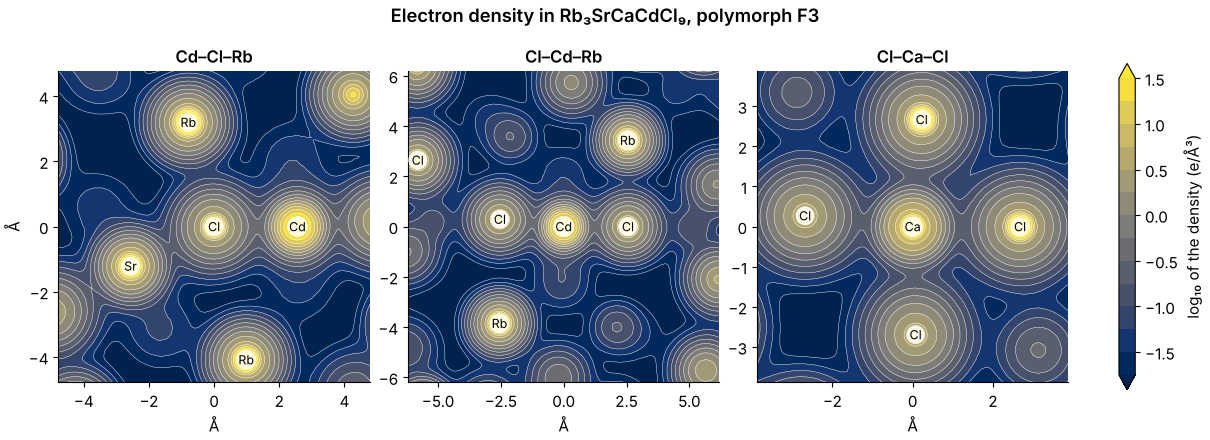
Ordering F3-820 (P1). The density of all electrons in planes through Cd–Cl–Rb, Cl–Cd–Rb and Cl–Ca–Cl, with contours a quarter of a decade apart. Atoms within 0.35 Å of a plane are labelled.

The electron localisation function, ELF, is near 1 where electrons pair, 0.5 in a uniform gas, and near 0 between closed shells. It was found from the smooth valence orbitals on a grid of 48×80×120 points, so it is only qualitative near a nucleus, and means nothing inside the cores. These are its values along the same lines.

| Share | Cd–Cl | Ca–Cl | Sr–Cl | Rb–Cl | Rb–Cd | Rb–Ca | Rb–Sr |
| --- | --- | --- | --- | --- | --- | --- | --- |
| 0.25 | 0.12 | 0.86 | 0.88 | 0.89 | 0.81 | 0.82 | 0.80 |
| 0.30 | 0.21 | 0.76 | 0.84 | 0.85 | 0.56 | 0.56 | 0.51 |
| 0.35 | 0.23 | 0.43 | 0.66 | 0.67 | 0.13 | 0.14 | 0.11 |
| 0.40 | 0.18 | 0.13 | 0.28 | 0.28 | 0.02 | 0.02 | 0.02 |
| 0.45 | 0.14 | 0.08 | 0.10 | 0.06 | 0.01 | 0.01 | 0.01 |
| 0.50 | 0.24 | 0.22 | 0.13 | 0.05 | 0.01 | 0.01 | 0.01 |
| 0.55 | 0.51 | 0.58 | 0.40 | 0.21 | 0.02 | 0.01 | 0.01 |
| 0.60 | 0.75 | 0.80 | 0.72 | 0.59 | 0.04 | 0.01 | 0.01 |
| 0.65 | 0.84 | 0.86 | 0.84 | 0.80 | 0.06 | 0.01 | 0.02 |
| 0.70 | 0.86 | 0.88 | 0.88 | 0.87 | 0.10 | 0.04 | 0.15 |
| 0.75 | 0.84 | 0.87 | 0.87 | 0.89 | 0.20 | 0.30 | 0.61 |

| Pair | Mean ELF where the density is least |
| --- | --- |
| Cd–Cl | 0.15 |
| Ca–Cl | 0.08 |
| Sr–Cl | 0.09 |
| Rb–Cl | 0.03 |
| Rb–Cd | 0.01 |
| Rb–Ca | 0.01 |
| Rb–Sr | 0.01 |

Its maxima above 0.6 that lie over 0.45 Å from every nucleus mark bonding pairs, lone pairs, or the closed outer shell of an anion or a cation. One this close to a heavy atom can lie inside its core. In a void with almost no density the function is unreliable. Those over 0.5 Å beyond the nearest atom's covalent radius aren't listed. This is the highest beside each site.

| Nearest site | ELF | Fractional position | Distance (Å) | Next nearest | Its distance (Å) |
| --- | --- | --- | --- | --- | --- |
| Rb6 | 0.90 | 0.979 0.812 0.617 | 0.75 | Cl7 | 2.94 |
| Rb4 | 0.90 | 0.312 0.462 0.958 | 0.76 | Cl17 | 2.93 |
| Rb10 | 0.90 | 0.729 0.025 0.883 | 0.76 | Cl24 | 2.97 |
| Rb1 | 0.90 | 0.833 0.350 0.717 | 0.75 | Cl12 | 2.96 |
| Rb7 | 0.90 | 0.438 0.850 0.725 | 0.75 | Cl7 | 2.95 |
| Rb12 | 0.90 | 0.396 0.300 0.625 | 0.76 | Cl10 | 2.96 |
| Rb5 | 0.90 | 0.771 0.512 0.050 | 0.79 | Cl18 | 2.98 |
| Rb11 | 0.90 | 0.188 0.025 0.042 | 0.78 | Cl35 | 3.01 |
| Rb2 | 0.90 | 0.562 0.162 0.275 | 0.77 | Cl2 | 2.91 |
| Rb9 | 0.90 | 0.646 0.650 0.433 | 0.78 | Cl33 | 2.95 |
| Rb3 | 0.90 | 0.021 0.212 0.367 | 0.78 | Cl3 | 2.90 |
| Rb8 | 0.90 | 0.229 0.575 0.258 | 0.75 | Cl3 | 2.96 |
| Cl26 | 0.90 | 0.042 0.200 0.758 | 0.77 | Rb1 | 2.57 |
| Cl25 | 0.89 | 0.583 0.188 0.700 | 0.78 | Rb12 | 2.66 |
| Cl2 | 0.89 | 0.792 0.288 0.242 | 0.77 | Rb2 | 2.52 |
| Cl36 | 0.89 | 0.875 0.850 0.017 | 0.80 | Rb10 | 2.49 |
| Cl21 | 0.89 | 0.979 0.788 0.225 | 0.78 | Rb8 | 2.59 |
| Cl20 | 0.89 | 0.479 0.825 0.308 | 0.82 | Rb9 | 2.44 |
| Cl29 | 0.89 | 0.979 0.250 0.525 | 0.78 | Rb3 | 2.52 |
| Cl16 | 0.89 | 0.188 0.562 0.150 | 0.76 | Rb8 | 2.50 |
| Cl28 | 0.89 | 0.271 0.988 0.650 | 0.77 | Rb7 | 2.54 |
| Cl27 | 0.89 | 0.792 0.912 0.808 | 0.77 | Rb10 | 2.52 |
| Cl9 | 0.89 | 0.333 0.400 0.808 | 0.79 | Rb4 | 2.56 |
| Cl35 | 0.89 | 0.354 0.888 0.092 | 0.80 | Rb11 | 2.49 |
| Cl17 | 0.89 | 0.083 0.350 0.025 | 0.81 | Rb4 | 2.50 |
| Cl18 | 0.89 | 0.542 0.388 0.075 | 0.78 | Rb5 | 2.56 |
| Cl19 | 0.89 | 0.125 0.112 0.183 | 0.79 | Rb11 | 2.54 |
| Cl3 | 0.89 | 0.250 0.325 0.300 | 0.77 | Rb3 | 2.54 |
| Sr1 | 0.89 | 0.500 0.612 0.650 | 0.70 | Cl8 | 2.40 |
| Cl34 | 0.89 | 0.667 0.062 0.142 | 0.78 | Rb2 | 2.51 |
| Cl30 | 0.89 | 0.812 0.950 0.592 | 0.82 | Rb6 | 2.49 |
| Sr2 | 0.89 | 0.479 0.012 0.467 | 0.69 | Cl32 | 2.29 |
| Cl22 | 0.89 | 0.958 0.138 0.917 | 0.78 | Rb10 | 2.55 |
| Cl23 | 0.89 | 0.312 0.950 0.858 | 0.77 | Rb7 | 2.55 |
| Sr3 | 0.89 | 0.312 0.712 0.017 | 0.71 | Cl4 | 2.39 |
| Cl1 | 0.89 | 0.667 0.600 0.192 | 0.78 | Rb5 | 2.54 |
| Sr4 | 0.89 | 0.062 0.900 0.367 | 0.70 | Cl33 | 2.41 |
| Cl14 | 0.89 | 0.938 0.512 0.350 | 0.82 | Rb8 | 2.47 |
| Cl24 | 0.89 | 0.458 0.138 0.967 | 0.83 | Rb11 | 2.67 |
| Cl11 | 0.89 | 0.479 0.762 0.500 | 0.81 | Rb9 | 2.45 |
| Cl6 | 0.89 | 0.125 0.612 0.917 | 0.77 | Rb4 | 2.56 |
| Cl32 | 0.89 | 0.167 0.062 0.417 | 0.81 | Rb3 | 2.39 |
| Cl12 | 0.89 | 0.083 0.462 0.650 | 0.77 | Rb1 | 2.52 |
| Cl7 | 0.89 | 0.208 0.738 0.733 | 0.79 | Rb7 | 2.57 |
| Cl5 | 0.89 | 0.792 0.425 0.858 | 0.78 | Rb1 | 2.50 |
| Cl15 | 0.89 | 0.521 0.250 0.475 | 0.80 | Rb12 | 2.48 |
| Cl10 | 0.89 | 0.604 0.438 0.583 | 0.78 | Rb12 | 2.49 |
| Cl13 | 0.89 | 0.396 0.538 0.417 | 0.78 | Rb9 | 2.50 |
| Cl31 | 0.89 | 0.729 0.025 0.342 | 0.78 | Rb2 | 2.49 |
| Cl33 | 0.89 | 0.021 0.725 0.475 | 0.77 | Rb6 | 2.57 |
| Cl4 | 0.88 | 0.604 0.638 0.967 | 0.79 | Rb5 | 2.65 |
| Cl8 | 0.88 | 0.729 0.688 0.692 | 0.79 | Rb6 | 2.63 |

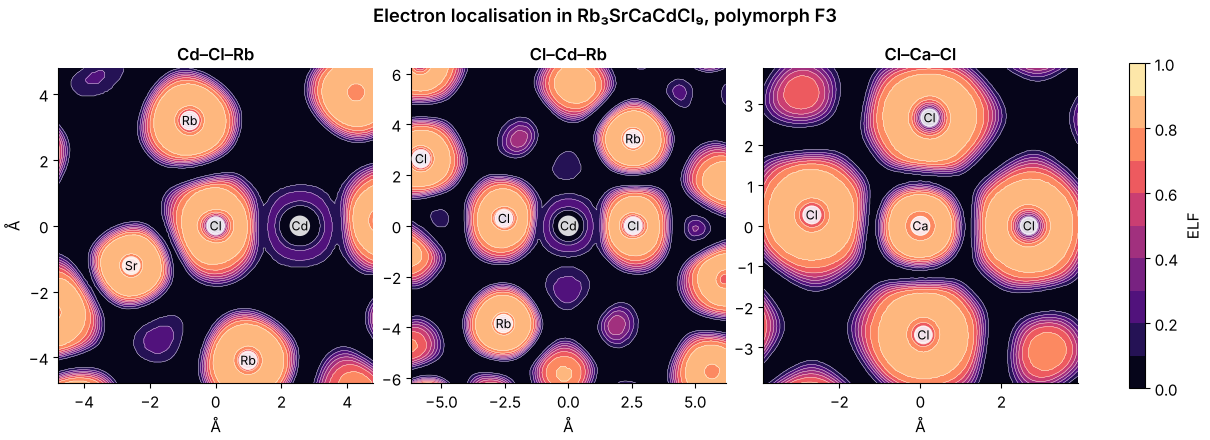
Ordering F3-820 (P1). The electron localisation function of the valence electrons in planes through Cd–Cl–Rb, Cl–Cd–Rb and Cl–Ca–Cl. Atoms within 0.35 Å of a plane are labelled, and values inside their cores mean nothing. Any specks or ragged edges where the density is low are numerical noise.

VASP averages an electron's electrostatic energy in the smooth density over a small sphere round each nucleus. Between atoms of one element, a lower energy tends to bind the core electrons more tightly. It isn't a core level, which also feels exchange and correlation, and the true shape of the atom's own shells inside its sphere. So calculated core levels can split by more or less. These are VASP's values in eV, with the atoms in order of atomic number.

```
 average (electrostatic) potential at core
       1-151.2740       2-151.2983       3-151.2982       4-151.2329       5-151.1899
       6-151.1359       7-151.1188       8-151.2329       9-151.4495      10-151.1575
      11-151.1639      12-151.1348      13-151.2399      14-151.2595      15-151.1807
      16-151.3793      17-151.2778      18-151.3419      19-151.3665      20-151.3416
      21-151.3296      22-151.2960      23-151.4971      24-151.3352      25-151.3820
      26-151.3458      27-151.2386      28-151.2280      29-151.2671      30-151.3291
      31-151.1091      32-151.1427      33-151.2169      34-151.2556      35-151.3300
      36-151.3035      37-101.5297      38-101.4588      39-101.6064      40-101.6715
      41 -58.6641      42 -58.5787      43 -58.5688      44 -58.7023      45 -58.6603
      46 -58.7079      47 -58.6545      48 -58.5920      49 -58.5965      50 -58.6767
      51 -58.6362      52 -58.5739      53 -63.1117      54 -63.1039      55 -63.2329
      56 -63.1963      57 -75.0473      58 -75.0541      59 -75.1579      60 -74.9891
```

| Site | Energy at the core (eV) | Below the element's mean (eV) | Madelung potential of the Bader charges (V) | Of the nominal charges (V) |
| --- | --- | --- | --- | --- |
| Rb1 | -58.664 | +0.03 | -6.56 | -7.63 |
| Rb2 | -58.579 | -0.06 | -6.65 | -7.81 |
| Rb3 | -58.569 | -0.07 | -6.60 | -7.81 |
| Rb4 | -58.702 | +0.07 | -6.56 | -7.72 |
| Rb5 | -58.660 | +0.03 | -6.62 | -7.75 |
| Rb6 | -58.708 | +0.07 | -6.47 | -7.69 |
| Rb7 | -58.654 | +0.02 | -6.61 | -7.76 |
| Rb8 | -58.592 | -0.04 | -6.55 | -7.72 |
| Rb9 | -58.596 | -0.04 | -6.53 | -7.76 |
| Rb10 | -58.677 | +0.04 | -6.57 | -7.64 |
| Rb11 | -58.636 | 0.00 | -6.63 | -7.74 |
| Rb12 | -58.574 | -0.06 | -6.68 | -7.78 |
| Sr1 | -63.112 | -0.05 | -12.26 | -15.42 |
| Sr2 | -63.104 | -0.06 | -12.23 | -15.42 |
| Sr3 | -63.233 | +0.07 | -12.09 | -15.36 |
| Sr4 | -63.196 | +0.04 | -12.11 | -15.31 |
| Ca1 | -101.530 | -0.04 | -12.97 | -16.36 |
| Ca2 | -101.459 | -0.11 | -13.11 | -16.57 |
| Ca3 | -101.606 | +0.04 | -12.77 | -16.18 |
| Ca4 | -101.671 | +0.10 | -12.68 | -16.14 |
| Cd1 | -75.047 | -0.01 | -11.50 | -16.97 |
| Cd2 | -75.054 | -0.01 | -11.58 | -17.00 |
| Cd3 | -75.158 | +0.10 | -11.32 | -16.78 |
| Cd4 | -74.989 | -0.07 | -11.62 | -17.08 |
| Cl1 | -151.274 | +0.01 | +6.56 | +8.84 |
| Cl2 | -151.298 | +0.03 | +6.46 | +8.79 |
| Cl3 | -151.298 | +0.03 | +6.51 | +8.78 |
| Cl4 | -151.233 | -0.04 | +7.24 | +8.59 |
| Cl5 | -151.190 | -0.08 | +7.22 | +8.67 |
| Cl6 | -151.136 | -0.13 | +7.12 | +8.48 |
| Cl7 | -151.119 | -0.15 | +7.12 | +8.51 |
| Cl8 | -151.233 | -0.04 | +7.30 | +8.64 |
| Cl9 | -151.450 | +0.18 | +6.46 | +8.93 |
| Cl10 | -151.157 | -0.11 | +7.18 | +8.63 |
| Cl11 | -151.164 | -0.10 | +7.21 | +8.54 |
| Cl12 | -151.135 | -0.13 | +7.14 | +8.55 |
| Cl13 | -151.240 | -0.03 | +7.29 | +8.77 |
| Cl14 | -151.260 | -0.01 | +7.35 | +8.85 |
| Cl15 | -151.181 | -0.09 | +7.24 | +8.69 |
| Cl16 | -151.379 | +0.11 | +6.36 | +8.79 |
| Cl17 | -151.278 | +0.01 | +6.42 | +8.68 |
| Cl18 | -151.342 | +0.07 | +6.57 | +8.85 |
| Cl19 | -151.367 | +0.10 | +6.37 | +8.81 |
| Cl20 | -151.342 | +0.07 | +6.43 | +8.75 |
| Cl21 | -151.330 | +0.06 | +6.43 | +8.75 |
| Cl22 | -151.296 | +0.03 | +6.48 | +8.82 |
| Cl23 | -151.497 | +0.23 | +6.54 | +9.00 |
| Cl24 | -151.335 | +0.07 | +6.69 | +8.90 |
| Cl25 | -151.382 | +0.11 | +5.86 | +8.90 |
| Cl26 | -151.346 | +0.08 | +5.67 | +8.84 |
| Cl27 | -151.239 | -0.03 | +6.29 | +8.65 |
| Cl28 | -151.228 | -0.04 | +6.30 | +8.57 |
| Cl29 | -151.267 | 0.00 | +6.30 | +8.67 |
| Cl30 | -151.329 | +0.06 | +6.44 | +8.72 |
| Cl31 | -151.109 | -0.16 | +7.10 | +8.44 |
| Cl32 | -151.143 | -0.13 | +7.16 | +8.50 |
| Cl33 | -151.217 | -0.05 | +7.30 | +8.66 |
| Cl34 | -151.256 | -0.01 | +6.46 | +8.75 |
| Cl35 | -151.330 | +0.06 | +6.45 | +8.76 |
| Cl36 | -151.304 | +0.03 | +6.32 | +8.64 |

The Madelung potentials are Ewald sums over point charges at the other nuclei. A higher one binds electrons more tightly, but it leaves out the atom's own charge and the shapes of its neighbours, so it need not follow small shifts. Their energy, E = ½ Σ qV, is -3.96 eV per atom with the Bader charges and -6.63 with the nominal ones.

### Means over the orderings

The weights are scaled to add to one: 0.438, 0.348 and 0.214. The spread is the weighted standard deviation.

| Element | Bader charge (e) | Spread between orderings (e) | Volume (Å³) |
| --- | --- | --- | --- |
| Rb | +0.875 | 0.001 | 29.13 |
| Sr | +1.609 | 0.002 | 18.39 |
| Ca | +1.586 | 0.001 | 12.99 |
| Cd | +1.230 | 0.001 | 15.92 |
| Cl | -0.783 | 0.000 | 34.84 |

| Pair | Distance (Å) | Least density (e/Å³) | Orderings that have it |
| --- | --- | --- | --- |
| Cd–Cl | 2.634 | 0.294 | F3-23 (P1), F3-145 (P1) and F3-820 (P1) |
| Ca–Cl | 2.707 | 0.199 | F3-23 (P1), F3-145 (P1) and F3-820 (P1) |
| Sr–Cl | 2.842 | 0.192 | F3-23 (P1), F3-145 (P1) and F3-820 (P1) |
| Rb–Cl | 3.434 | 0.061 | F3-23 (P1), F3-145 (P1) and F3-820 (P1) |
| Rb–Cd | 4.231 | 0.023 | F3-23 (P1), F3-145 (P1) and F3-820 (P1) |
| Rb–Ca | 4.280 | 0.020 | F3-23 (P1), F3-145 (P1) and F3-820 (P1) |
| Rb–Sr | 4.342 | 0.017 | F3-23 (P1), F3-145 (P1) and F3-820 (P1) |

## Thermal expansion and heat capacity of polymorph F3

The phonons here are calculated in the learned interatomic potential that was used for the structure search.

A harmonic crystal doesn't expand. A real one does because its frequencies change with strain, so that straining it can lower the phonons' free energy at the cost of some elastic energy. Two routes are taken. The first expands to first order about the static structure, which gives every direction. The second finds the least of the free energy over several volumes, which also gives the bulk modulus against temperature, but it keeps the static shape of the cell at each volume. Neither includes the change of frequency that the phonons' own amplitudes bring.

Polymorph F3 is an ensemble of orderings. The values are for ordering F3-23 (P1, 60 atoms), ordering F3-145 (P1, 60 atoms), ordering F3-820 (P1, 60 atoms) and ordering F3-1 (Cc, 60 atoms), which stand for 41%, 33%, 20% and 6% of its weight at 300 K, each for itself and for any uncalculated orderings that are assigned to it. Its values are their averages with those weights, scaled to add up to one, at every temperature, and a spread is their weighted standard deviation. Each is a periodic ordering, so disorder within a crystal isn't included.

### Ordering F3-23

The ordering (P1, 60 atoms) was taken from DFT and relaxed again in the learned potential, since phonons need a structure at rest in the forces that are used. Its volume went from 29.863 to 29.561 Å³ per atom, a change of −1.0%, and the furthest that an atom moved within the cell was 0.068 Å. The conventional cell is then a = 7.547, b = 12.786 and c = 19.774 Å, with α = 71.6°, β = 79.0° and γ = 90.0°.

The force constants come from moving each of the 60 atoms of the primitive cell by ±0.02 Å along three axes, in a supercell of 240 atoms whose shortest repeat is 19.8 Å. On a mesh of 10×6×4 wave vectors, which avoids Γ, the frequencies reach 9.04 THz and average 3.73 THz. The lowest is 0.13 THz, so none is imaginary.

The mesh's modes are spread as follows, per atom of the crystal. Each mode is divided among the elements by their shares of its kinetic energy.

| Frequency (THz) | All | Cl | Cd | Ca | Rb | Sr |
| --- | --- | --- | --- | --- | --- | --- |
| 0.00 to 0.30 | 0.0018 | 0.0007 | 0.0002 | 0.0001 | 0.0006 | 0.0002 |
| 0.30 to 0.60 | 0.0126 | 0.0050 | 0.0015 | 0.0005 | 0.0045 | 0.0012 |
| 0.60 to 0.90 | 0.0796 | 0.0321 | 0.0058 | 0.0016 | 0.0340 | 0.0060 |
| 0.90 to 1.21 | 0.1485 | 0.0562 | 0.0094 | 0.0024 | 0.0734 | 0.0071 |
| 1.21 to 1.51 | 0.1900 | 0.0591 | 0.0099 | 0.0024 | 0.1123 | 0.0063 |
| 1.51 to 1.81 | 0.1881 | 0.0586 | 0.0148 | 0.0027 | 0.1046 | 0.0074 |
| 1.81 to 2.11 | 0.1815 | 0.0856 | 0.0199 | 0.0038 | 0.0619 | 0.0104 |
| 2.11 to 2.41 | 0.1818 | 0.1063 | 0.0176 | 0.0039 | 0.0438 | 0.0102 |
| 2.41 to 2.71 | 0.1792 | 0.1094 | 0.0161 | 0.0039 | 0.0377 | 0.0121 |
| 2.71 to 3.01 | 0.1832 | 0.1165 | 0.0160 | 0.0044 | 0.0325 | 0.0138 |
| 3.01 to 3.31 | 0.1856 | 0.1163 | 0.0169 | 0.0053 | 0.0305 | 0.0165 |
| 3.31 to 3.62 | 0.1990 | 0.1367 | 0.0137 | 0.0063 | 0.0273 | 0.0151 |
| 3.62 to 3.92 | 0.1710 | 0.1300 | 0.0082 | 0.0055 | 0.0184 | 0.0089 |
| 3.92 to 4.22 | 0.1536 | 0.1208 | 0.0098 | 0.0049 | 0.0097 | 0.0083 |
| 4.22 to 4.52 | 0.1144 | 0.0850 | 0.0100 | 0.0044 | 0.0044 | 0.0107 |
| 4.52 to 4.82 | 0.0696 | 0.0442 | 0.0092 | 0.0039 | 0.0017 | 0.0106 |
| 4.82 to 5.12 | 0.0296 | 0.0212 | 0.0017 | 0.0035 | 0.0004 | 0.0027 |
| 5.12 to 5.42 | 0.0499 | 0.0316 | 0.0021 | 0.0109 | 0.0004 | 0.0048 |
| 5.42 to 5.72 | 0.0668 | 0.0434 | 0.0026 | 0.0127 | 0.0004 | 0.0078 |
| 5.72 to 6.03 | 0.0610 | 0.0371 | 0.0020 | 0.0116 | 0.0002 | 0.0101 |
| 6.03 to 6.33 | 0.0518 | 0.0357 | 0.0016 | 0.0082 | 0.0002 | 0.0061 |
| 6.33 to 6.63 | 0.0540 | 0.0404 | 0.0015 | 0.0071 | 0.0001 | 0.0048 |
| 6.63 to 6.93 | 0.0753 | 0.0614 | 0.0027 | 0.0041 | 0.0001 | 0.0070 |
| 6.93 to 7.23 | 0.0511 | 0.0411 | 0.0024 | 0.0043 | 0.0001 | 0.0032 |
| 7.23 to 7.53 | 0.0564 | 0.0420 | 0.0020 | 0.0105 | 0.0001 | 0.0017 |
| 7.53 to 7.83 | 0.0340 | 0.0237 | 0.0006 | 0.0089 | 0.0001 | 0.0008 |
| 7.83 to 8.13 | 0.0733 | 0.0504 | 0.0004 | 0.0200 | 0.0002 | 0.0024 |
| 8.13 to 8.44 | 0.0731 | 0.0553 | 0.0006 | 0.0147 | 0.0002 | 0.0022 |
| 8.44 to 8.74 | 0.0624 | 0.0414 | 0.0007 | 0.0189 | 0.0003 | 0.0011 |
| 8.74 to 9.04 | 0.0219 | 0.0129 | 0.0002 | 0.0085 | 0.0001 | 0.0003 |

#### Heat capacity and entropy

With x = hν/kT, a mode adds k·x²eˣ/(eˣ − 1)² to the heat capacity, k[x/(eˣ − 1) − ln(1 − e⁻ˣ)] to the entropy, and hν/2 + kT ln(1 − e⁻ˣ) to the free energy. These are averaged over the mesh, and given per atom. The mean square frequency is 18.65 THz², which corresponds to a Debye temperature of (h/k)·√(5⟨ν²⟩/3) = 268 K.

| T (K) | Free energy (meV) | Energy (meV) | Entropy (k) | Cv (k) | Cv (J/(g K)) |
| --- | --- | --- | --- | --- | --- |
| 0 | 23.15 | 23.15 | 0.0000 | 0.0000 | 0.0000 |
| 30 | 22.82 | 23.87 | 0.4048 | 0.7749 | 0.1185 |
| 40 | 22.36 | 24.69 | 0.6759 | 1.1181 | 0.1710 |
| 50 | 21.65 | 25.78 | 0.9576 | 1.4093 | 0.2155 |
| 75 | 18.85 | 29.43 | 1.6371 | 1.9358 | 0.2960 |
| 100 | 14.65 | 33.98 | 2.2424 | 2.2627 | 0.3460 |
| 125 | 9.24 | 39.09 | 2.7712 | 2.4694 | 0.3776 |
| 150 | 2.76 | 44.57 | 3.2342 | 2.6043 | 0.3983 |
| 200 | −12.90 | 56.16 | 4.0073 | 2.7596 | 0.4220 |
| 250 | −31.56 | 68.24 | 4.6327 | 2.8402 | 0.4343 |
| 300 | −52.68 | 80.59 | 5.1549 | 2.8866 | 0.4414 |
| 350 | −75.87 | 93.09 | 5.6022 | 2.9156 | 0.4459 |
| 400 | −100.87 | 105.70 | 5.9929 | 2.9348 | 0.4488 |
| 450 | −127.45 | 118.37 | 6.3394 | 2.9482 | 0.4508 |
| 500 | −155.45 | 131.10 | 6.6505 | 2.9578 | 0.4523 |
| 600 | −215.16 | 156.65 | 7.1910 | 2.9706 | 0.4543 |
| 700 | −279.15 | 182.28 | 7.6496 | 2.9783 | 0.4554 |
| 800 | −346.82 | 207.97 | 8.0476 | 2.9833 | 0.4562 |
| 900 | −417.72 | 233.69 | 8.3992 | 2.9868 | 0.4567 |
| 1000 | −491.48 | 259.44 | 8.7141 | 2.9893 | 0.4571 |

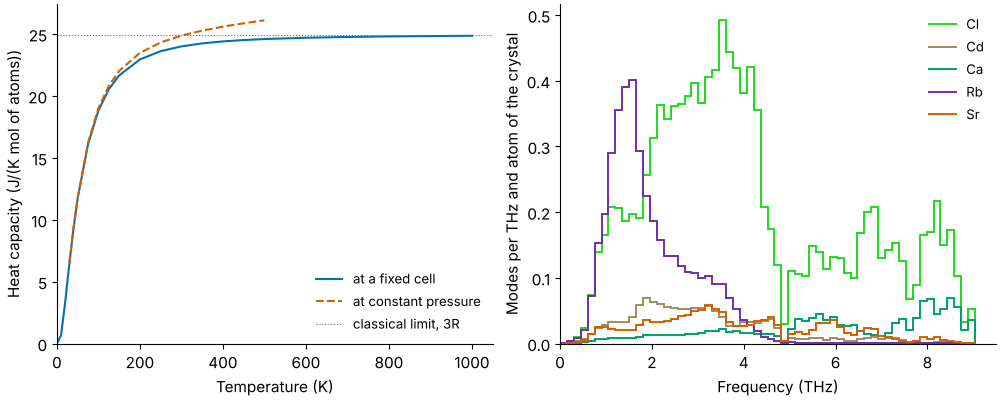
The lattice's heat capacity in ordering F3-23 (left), and the density of the phonons from which it comes, divided among the elements by their shares of each mode's kinetic energy (right). The curve at constant pressure ends before the strain from warming passes 1.7% in the mean or 3% in one direction.

#### Stiffness

The cell was strained by ±0.6% in each of the six Voigt directions, with shears as engineering strains, and its atoms were relaxed each time. x, y and z are the Cartesian axes in which the conventional cell's unit vectors are a = (1.000, 0.000, 0.000), b = (0.000, −1.000, 0.003), c = (0.191, −0.319, −0.928). Stresses are in GPa, and positive in tension.

| Strain | xx | yy | zz | yz | xz | xy | Energy (meV/atom) | Largest shift (Å) |
| --- | --- | --- | --- | --- | --- | --- | --- | --- |
| +xx | 0.252 | 0.112 | 0.137 | 0.018 | 0.002 | −0.003 | 0.140 | 0.022 |
| −xx | −0.256 | −0.118 | −0.141 | −0.017 | −0.001 | 0.003 | 0.141 | 0.027 |
| +yy | 0.113 | 0.260 | 0.130 | −0.025 | 0.000 | −0.002 | 0.145 | 0.019 |
| −yy | −0.117 | −0.268 | −0.136 | 0.027 | 0.001 | 0.002 | 0.148 | 0.020 |
| +zz | 0.137 | 0.131 | 0.234 | −0.009 | 0.001 | 0.000 | 0.130 | 0.027 |
| −zz | −0.140 | −0.135 | −0.238 | 0.011 | −0.001 | 0.000 | 0.132 | 0.027 |
| +yz | 0.018 | −0.027 | −0.009 | 0.066 | 0.000 | −0.001 | 0.036 | 0.023 |
| −yz | −0.018 | 0.026 | 0.010 | −0.065 | 0.000 | 0.001 | 0.036 | 0.022 |
| +xz | 0.001 | 0.000 | 0.002 | −0.001 | 0.074 | 0.004 | 0.041 | 0.021 |
| −xz | −0.001 | 0.000 | −0.001 | 0.000 | −0.074 | −0.003 | 0.041 | 0.022 |
| +xy | −0.003 | −0.002 | −0.001 | −0.001 | 0.004 | 0.064 | 0.035 | 0.016 |
| −xy | 0.003 | 0.002 | −0.001 | 0.001 | −0.003 | −0.063 | 0.035 | 0.015 |

Each column of the stiffness is the difference between two such stresses over 0.012. So C₁₁ = (0.252 − (−0.256))/0.012 = 42.3 GPa. Making the matrix symmetric and giving it the relaxed structure's symmetry changes no entry by more than 0.1 GPa.

| C (GPa) | xx | yy | zz | yz | xz | xy |
| --- | --- | --- | --- | --- | --- | --- |
| xx | 42.3 | 19.1 | 23.1 | 2.9 | 0.2 | −0.5 |
| yy | 19.1 | 44.0 | 22.2 | −4.4 | −0.1 | −0.4 |
| zz | 23.1 | 22.2 | 39.4 | −1.6 | 0.2 | 0.0 |
| yz | 2.9 | −4.4 | −1.6 | 10.9 | 0.0 | −0.2 |
| xz | 0.2 | −0.1 | 0.2 | 0.0 | 12.3 | 0.6 |
| xy | −0.5 | −0.4 | 0.0 | −0.2 | 0.6 | 10.6 |

Its least eigenvalue is 9.0 GPa, so it resists every strain. Its inverse is the compliance S, and one over the sum of S's upper left nine entries is the static bulk modulus under even pressure, 28.2 GPa.

#### Grüneisen parameters

The force constants were calculated again in each of the twelve strained cells. A mode with eigenvector e and angular frequency ω then has γᵢ = −⟨e|∂D/∂εᵢ|e⟩/(2ω²) = −∂ln ω/∂εᵢ, where D is the dynamical matrix, and its volume parameter is the mean of γ along x, y and z. The optical modes at Γ are these. Modes within 0.005 THz share their mean. No separate long-range electric term is added to the phonons, so the splitting of longitudinal from transverse optical modes is missing at Γ and rough near it.

| Mode | THz | Mostly | γ xx | γ yy | γ zz | γ volume |
| --- | --- | --- | --- | --- | --- | --- |
| 4 | 0.66 | Cl 45% | −1.04 | 0.72 | −4.73 | −1.68 |
| 5 | 0.68 | Cl 44% | −1.89 | −0.47 | −1.97 | −1.45 |
| 6 | 0.81 | Cl 44% | −0.45 | 0.46 | −1.83 | −0.61 |
| 7 | 0.86 | Rb 45% | −1.64 | 0.82 | −1.59 | −0.80 |
| 8 | 0.90 | Cl 46% | −1.15 | 2.06 | −0.57 | 0.11 |
| 9 | 0.95 | Rb 48% | −0.64 | 2.12 | −0.85 | 0.21 |
| 10 | 0.99 | Rb 47% | −0.31 | 2.14 | 0.35 | 0.72 |
| 11 | 1.05 | Rb 44% | −0.15 | 1.38 | 0.78 | 0.67 |
| 12 | 1.08 | Rb 51% | 0.58 | 2.49 | 0.42 | 1.16 |
| 13 | 1.11 | Rb 48% | −0.30 | 1.53 | 0.16 | 0.46 |
| 14 | 1.14 | Rb 57% | −1.03 | 2.67 | 2.94 | 1.53 |
| 15 | 1.21 | Rb 52% | −0.24 | 1.38 | 0.88 | 0.67 |
| 16 | 1.30 | Rb 49% | 0.77 | 1.71 | 2.06 | 1.51 |
| 17 | 1.33 | Rb 61% | −0.67 | 2.88 | 2.86 | 1.69 |
| 18 | 1.37 | Rb 63% | −0.94 | 1.82 | 1.19 | 0.69 |
| 19 | 1.39 | Rb 56% | −1.51 | 2.51 | 0.05 | 0.35 |
| 20 | 1.42 | Rb 65% | 0.22 | 2.71 | 1.57 | 1.50 |
| 21 | 1.45 | Rb 59% | −1.04 | 4.03 | 1.80 | 1.60 |
| 22 | 1.45 | Rb 66% | −1.04 | 4.03 | 1.80 | 1.60 |
| 23 | 1.49 | Rb 57% | 0.28 | 2.44 | 1.46 | 1.39 |
| 24 | 1.50 | Rb 73% | 1.25 | 2.52 | 1.29 | 1.69 |
| 25 | 1.53 | Rb 64% | 0.39 | 2.35 | 1.51 | 1.42 |
| 26 | 1.54 | Rb 58% | −0.30 | 3.16 | 1.54 | 1.47 |
| 27 | 1.56 | Rb 68% | −0.11 | 3.26 | 2.17 | 1.77 |
| 28 | 1.57 | Rb 52% | −1.02 | 2.64 | 1.00 | 0.87 |
| 29 | 1.58 | Rb 59% | 0.40 | 2.16 | 2.29 | 1.62 |
| 30 | 1.62 | Rb 55% | 1.00 | 2.52 | 1.00 | 1.51 |
| 31 | 1.65 | Rb 55% | 0.98 | 2.71 | 1.79 | 1.83 |
| 32 | 1.67 | Rb 44% | 0.53 | 3.44 | 1.76 | 1.91 |
| 33 | 1.71 | Cl 43% | 0.71 | 3.12 | 1.92 | 1.92 |
| 34 | 1.73 | Rb 46% | 0.82 | 1.66 | 1.09 | 1.19 |
| 35 | 1.76 | Rb 48% | 0.84 | 1.92 | 2.38 | 1.71 |
| 36 | 1.78 | Rb 49% | 1.12 | 1.95 | 1.78 | 1.62 |
| 37 | 1.78 | Rb 59% | 1.00 | 2.57 | 1.57 | 1.71 |
| 38 | 1.85 | Cl 68% | 0.94 | 3.08 | 1.24 | 1.75 |
| 39 | 1.87 | Cl 46% | 0.73 | 2.82 | 1.70 | 1.75 |
| 40 | 1.89 | Cl 44% | 0.43 | 3.38 | 1.70 | 1.84 |
| 41 | 1.92 | Cl 50% | 0.99 | 1.68 | 1.44 | 1.37 |
| 42 | 1.95 | Cl 54% | 0.89 | 2.46 | 1.71 | 1.68 |
| 43 | 2.00 | Cl 56% | 0.32 | 2.88 | 1.70 | 1.63 |
| 44 | 2.00 | Cl 48% | 0.32 | 2.88 | 1.70 | 1.63 |
| 45 | 2.04 | Cl 52% | 0.32 | 2.89 | 2.08 | 1.76 |
| 46 | 2.05 | Cl 43% | 0.80 | 2.89 | 2.08 | 1.93 |
| 47 | 2.06 | Cl 49% | 0.73 | 2.05 | 1.68 | 1.49 |
| 48 | 2.10 | Rb 51% | 0.85 | 2.53 | 1.93 | 1.77 |
| 49 | 2.10 | Rb 49% | 0.85 | 2.53 | 1.93 | 1.77 |
| 50 | 2.11 | Rb 41% | 1.24 | 1.83 | 1.78 | 1.62 |
| 51 | 2.15 | Cl 57% | −0.20 | 2.62 | 1.31 | 1.24 |
| 52 | 2.20 | Cl 49% | 0.72 | 2.44 | 1.93 | 1.69 |
| 53 | 2.21 | Cl 59% | 0.93 | 2.26 | 1.63 | 1.61 |
| 54 | 2.22 | Cl 42% | 0.72 | 2.47 | 1.64 | 1.61 |
| 55 | 2.23 | Cl 63% | 0.55 | 2.23 | 1.87 | 1.55 |
| 56 | 2.28 | Cl 47% | 0.80 | 2.03 | 1.63 | 1.49 |
| 57 | 2.28 | Cl 48% | 0.80 | 2.03 | 1.63 | 1.49 |
| 58 | 2.31 | Cl 61% | 0.46 | 2.35 | 1.32 | 1.38 |
| 59 | 2.34 | Cl 52% | 0.68 | 3.22 | 1.68 | 1.86 |
| 60 | 2.35 | Cl 54% | 0.79 | 1.70 | 1.65 | 1.38 |
| 61 | 2.37 | Cl 60% | 1.17 | 2.23 | 2.00 | 1.80 |
| 62 | 2.41 | Cl 56% | 0.75 | 2.07 | 1.58 | 1.47 |
| 63 | 2.45 | Cl 75% | 0.60 | 2.63 | 1.20 | 1.48 |
| 64 | 2.48 | Cl 64% | 1.17 | 2.22 | 1.51 | 1.63 |
| 65 | 2.52 | Cl 46% | 0.89 | 1.95 | 1.79 | 1.54 |
| 66 | 2.54 | Cl 59% | 1.28 | 2.26 | 1.99 | 1.84 |
| 67 | 2.57 | Cl 62% | 1.49 | 2.21 | 2.00 | 1.90 |
| 68 | 2.58 | Cl 64% | 1.29 | 2.25 | 1.91 | 1.82 |
| 69 | 2.62 | Cl 68% | 0.88 | 2.77 | 1.36 | 1.67 |
| 70 | 2.65 | Cl 49% | 0.70 | 1.83 | 1.55 | 1.36 |
| 71 | 2.66 | Cl 68% | 1.20 | 1.80 | 1.64 | 1.55 |
| 72 | 2.75 | Cl 68% | 1.36 | 2.23 | 2.33 | 1.97 |
| 73 | 2.76 | Cl 67% | 0.84 | 1.69 | 1.53 | 1.35 |
| 74 | 2.82 | Cl 64% | 0.53 | 1.80 | 1.27 | 1.20 |
| 75 | 2.83 | Cl 66% | 0.50 | 2.03 | 1.37 | 1.30 |
| 76 | 2.87 | Cl 71% | 1.26 | 2.41 | 1.53 | 1.73 |
| 77 | 2.88 | Cl 53% | 1.52 | 1.59 | 1.44 | 1.51 |
| 78 | 2.91 | Cl 60% | 0.82 | 1.58 | 1.11 | 1.17 |
| 79 | 2.94 | Cl 71% | 0.54 | 2.08 | 1.45 | 1.36 |
| 80 | 2.95 | Cl 65% | 1.25 | 1.91 | 1.83 | 1.66 |
| 81 | 2.97 | Cl 75% | 1.06 | 2.12 | 1.77 | 1.65 |
| 82 | 3.01 | Cl 68% | 1.34 | 1.91 | 1.63 | 1.63 |
| 83 | 3.04 | Cl 66% | 0.97 | 1.82 | 1.29 | 1.36 |
| 84 | 3.07 | Cl 77% | 1.45 | 1.88 | 1.61 | 1.64 |
| 85 | 3.08 | Cl 65% | 1.45 | 1.88 | 1.61 | 1.64 |
| 86 | 3.11 | Cl 60% | 1.69 | 2.14 | 1.82 | 1.88 |
| 87 | 3.12 | Cl 64% | 1.38 | 2.09 | 1.68 | 1.72 |
| 88 | 3.17 | Cl 60% | 1.05 | 1.60 | 1.43 | 1.36 |
| 89 | 3.18 | Cl 60% | 2.19 | 2.00 | 1.97 | 2.06 |
| 90 | 3.21 | Cl 60% | 1.67 | 1.84 | 1.55 | 1.69 |
| 91 | 3.26 | Cl 70% | 1.00 | 1.45 | 1.32 | 1.26 |
| 92 | 3.27 | Cl 66% | 1.72 | 1.96 | 1.66 | 1.78 |
| 93 | 3.28 | Cl 55% | 1.60 | 1.81 | 1.76 | 1.72 |
| 94 | 3.32 | Cl 59% | 1.41 | 1.85 | 1.73 | 1.66 |
| 95 | 3.33 | Cl 68% | 1.63 | 2.07 | 1.78 | 1.83 |
| 96 | 3.38 | Cl 61% | 1.86 | 2.03 | 1.98 | 1.96 |
| 97 | 3.39 | Cl 63% | 2.00 | 1.77 | 1.91 | 1.90 |
| 98 | 3.44 | Cl 63% | 1.58 | 1.77 | 1.55 | 1.63 |
| 99 | 3.46 | Cl 58% | 1.96 | 2.04 | 1.91 | 1.97 |
| 100 | 3.46 | Cl 72% | 1.96 | 2.04 | 1.91 | 1.97 |
| 101 | 3.52 | Cl 77% | 1.17 | 2.01 | 1.87 | 1.69 |
| 102 | 3.54 | Cl 71% | 1.98 | 2.11 | 1.97 | 2.02 |
| 103 | 3.58 | Cl 78% | 1.22 | 1.85 | 1.63 | 1.57 |
| 104 | 3.60 | Cl 78% | 1.33 | 2.04 | 1.77 | 1.71 |
| 105 | 3.62 | Cl 70% | 1.87 | 2.01 | 1.66 | 1.85 |
| 106 | 3.65 | Cl 76% | 1.95 | 2.06 | 2.05 | 2.02 |
| 107 | 3.68 | Cl 71% | 1.98 | 1.85 | 1.68 | 1.84 |
| 108 | 3.69 | Cl 76% | 1.71 | 2.07 | 1.88 | 1.89 |
| 109 | 3.72 | Cl 75% | 1.95 | 1.85 | 1.81 | 1.87 |
| 110 | 3.79 | Cl 72% | 1.52 | 1.94 | 2.07 | 1.84 |
| 111 | 3.80 | Cl 75% | 1.91 | 2.01 | 2.11 | 2.01 |
| 112 | 3.82 | Cl 81% | 0.98 | 1.59 | 1.51 | 1.36 |
| 113 | 3.90 | Cl 72% | 1.53 | 1.67 | 1.66 | 1.62 |
| 114 | 3.91 | Cl 79% | 2.09 | 2.00 | 2.00 | 2.03 |
| 115 | 3.95 | Cl 71% | 1.77 | 1.43 | 1.78 | 1.66 |
| 116 | 3.98 | Cl 74% | 1.87 | 1.91 | 2.01 | 1.93 |
| 117 | 4.00 | Cl 83% | 1.28 | 1.59 | 1.90 | 1.59 |
| 118 | 4.04 | Cl 74% | 1.71 | 1.58 | 1.47 | 1.59 |
| 119 | 4.07 | Cl 82% | 1.97 | 2.02 | 2.19 | 2.06 |
| 120 | 4.08 | Cl 80% | 1.91 | 1.72 | 1.62 | 1.75 |
| 121 | 4.13 | Cl 83% | 1.71 | 1.75 | 1.70 | 1.72 |
| 122 | 4.18 | Cl 87% | 1.94 | 1.61 | 1.71 | 1.75 |
| 123 | 4.23 | Cl 85% | 1.48 | 1.55 | 1.45 | 1.49 |
| 124 | 4.27 | Cl 76% | 1.73 | 1.73 | 2.08 | 1.84 |
| 125 | 4.28 | Cl 81% | 1.90 | 1.99 | 2.00 | 1.96 |
| 126 | 4.31 | Cl 80% | 2.05 | 1.70 | 1.65 | 1.80 |
| 127 | 4.34 | Cl 71% | 1.83 | 1.71 | 2.09 | 1.88 |
| 128 | 4.36 | Cl 67% | 2.13 | 1.56 | 1.66 | 1.78 |
| 129 | 4.41 | Cl 77% | 1.91 | 1.50 | 1.71 | 1.71 |
| 130 | 4.48 | Cl 62% | 1.94 | 1.16 | 1.41 | 1.51 |
| 131 | 4.57 | Cl 69% | 1.56 | 1.34 | 1.54 | 1.48 |
| 132 | 4.60 | Cl 71% | 1.83 | 1.46 | 1.70 | 1.66 |
| 133 | 4.63 | Cl 72% | 1.47 | 1.49 | 1.61 | 1.53 |
| 134 | 4.67 | Cl 54% | 1.40 | 1.55 | 1.54 | 1.50 |
| 135 | 4.81 | Cl 69% | 1.30 | 1.40 | 1.19 | 1.29 |
| 136 | 5.01 | Cl 59% | 1.71 | 0.61 | 1.19 | 1.17 |
| 137 | 5.09 | Cl 74% | 1.07 | 2.08 | 1.26 | 1.47 |
| 138 | 5.19 | Cl 62% | 0.82 | 2.23 | 1.61 | 1.55 |
| 139 | 5.29 | Cl 54% | 1.74 | 0.55 | 1.25 | 1.18 |
| 140 | 5.43 | Cl 73% | 1.85 | 1.86 | 1.90 | 1.87 |
| 141 | 5.47 | Cl 83% | 2.79 | 0.96 | 2.32 | 2.02 |
| 142 | 5.56 | Cl 74% | 1.87 | 1.44 | 1.86 | 1.73 |
| 143 | 5.66 | Cl 67% | 2.35 | 0.93 | 1.94 | 1.74 |
| 144 | 5.68 | Cl 51% | 0.46 | 1.91 | 1.30 | 1.22 |
| 145 | 5.84 | Cl 47% | 1.64 | 0.77 | 1.18 | 1.20 |
| 146 | 5.91 | Cl 51% | 0.83 | 2.26 | 1.52 | 1.54 |
| 147 | 6.02 | Cl 63% | 1.47 | 1.53 | 1.64 | 1.54 |
| 148 | 6.09 | Cl 56% | 1.76 | 1.47 | 1.44 | 1.56 |
| 149 | 6.15 | Cl 73% | 2.01 | 1.55 | 1.75 | 1.77 |
| 150 | 6.21 | Cl 79% | 2.92 | 1.00 | 1.61 | 1.84 |
| 151 | 6.39 | Cl 54% | 1.94 | 0.63 | 1.13 | 1.24 |
| 152 | 6.44 | Cl 91% | 2.50 | 0.80 | 1.52 | 1.61 |
| 153 | 6.56 | Cl 82% | 2.67 | 0.86 | 1.72 | 1.75 |
| 154 | 6.61 | Cl 81% | 2.41 | 1.13 | 1.75 | 1.76 |
| 155 | 6.67 | Cl 80% | 2.23 | 1.38 | 1.74 | 1.78 |
| 156 | 6.71 | Cl 77% | 2.32 | 0.88 | 1.72 | 1.64 |
| 157 | 6.83 | Cl 84% | 2.03 | 1.38 | 1.81 | 1.74 |
| 158 | 6.93 | Cl 81% | 0.92 | 2.17 | 1.80 | 1.63 |
| 159 | 6.99 | Cl 81% | 0.85 | 2.67 | 1.96 | 1.83 |
| 160 | 7.05 | Cl 82% | 0.84 | 2.46 | 1.97 | 1.76 |
| 161 | 7.19 | Cl 78% | 1.79 | 1.66 | 1.61 | 1.69 |
| 162 | 7.32 | Cl 81% | 0.84 | 2.48 | 1.57 | 1.63 |
| 163 | 7.33 | Cl 82% | 1.07 | 1.96 | 1.43 | 1.49 |
| 164 | 7.41 | Cl 75% | 1.13 | 2.47 | 1.50 | 1.70 |
| 165 | 7.53 | Ca 50% | 2.11 | 0.85 | 1.49 | 1.48 |
| 166 | 7.71 | Cl 64% | 2.17 | 0.83 | 1.08 | 1.36 |
| 167 | 7.83 | Cl 76% | 1.49 | 1.34 | 1.29 | 1.37 |
| 168 | 7.84 | Cl 62% | 1.07 | 2.48 | 1.79 | 1.78 |
| 169 | 7.92 | Cl 71% | 1.95 | 1.04 | 1.25 | 1.41 |
| 170 | 7.98 | Cl 82% | 1.53 | 0.94 | 1.26 | 1.24 |
| 171 | 8.05 | Cl 59% | 2.56 | 1.07 | 1.66 | 1.76 |
| 172 | 8.20 | Cl 81% | 1.16 | 1.31 | 1.46 | 1.31 |
| 173 | 8.25 | Cl 75% | 1.23 | 1.30 | 1.57 | 1.37 |
| 174 | 8.37 | Cl 84% | 1.47 | 1.11 | 1.08 | 1.22 |
| 175 | 8.42 | Cl 65% | 1.65 | 1.31 | 1.33 | 1.43 |
| 176 | 8.51 | Cl 79% | 1.25 | 1.64 | 1.06 | 1.32 |
| 177 | 8.54 | Cl 67% | 1.36 | 1.20 | 1.30 | 1.29 |
| 178 | 8.63 | Cl 66% | 1.39 | 1.38 | 1.17 | 1.31 |
| 179 | 8.85 | Cl 59% | 1.76 | 1.22 | 0.98 | 1.32 |
| 180 | 9.02 | Cl 58% | 1.82 | 0.78 | 0.98 | 1.19 |

Over the whole mesh, with the branches numbered by frequency at each wave vector:

| Branch | Range (THz) | Mean γ | Its standard deviation | Heat capacity at 300 K (k) | Mostly |
| --- | --- | --- | --- | --- | --- |
| 1 | 0.13 to 0.78 | −1.57 | 1.02 | 0.999 | Cl 41% |
| 2 | 0.19 to 0.82 | −1.10 | 0.85 | 0.999 | Rb 40% |
| 3 | 0.37 to 0.88 | −0.97 | 0.67 | 0.999 | Rb 42% |
| 4 | 0.56 to 0.92 | −1.01 | 0.65 | 0.999 | Rb 43% |
| 5 | 0.61 to 0.96 | −0.63 | 0.62 | 0.998 | Rb 43% |
| 6 | 0.74 to 0.98 | −0.49 | 0.48 | 0.998 | Rb 45% |
| 7 | 0.83 to 1.02 | −0.32 | 0.41 | 0.998 | Rb 45% |
| 8 | 0.89 to 1.05 | −0.07 | 0.40 | 0.998 | Rb 46% |
| 9 | 0.92 to 1.09 | 0.19 | 0.34 | 0.998 | Rb 47% |
| 10 | 0.97 to 1.11 | 0.37 | 0.34 | 0.998 | Rb 49% |
| 11 | 1.02 to 1.13 | 0.49 | 0.33 | 0.997 | Rb 50% |
| 12 | 1.06 to 1.16 | 0.60 | 0.26 | 0.997 | Rb 51% |
| 13 | 1.10 to 1.18 | 0.62 | 0.30 | 0.997 | Rb 52% |
| 14 | 1.14 to 1.21 | 0.69 | 0.28 | 0.997 | Rb 53% |
| 15 | 1.17 to 1.24 | 0.77 | 0.29 | 0.997 | Rb 53% |
| 16 | 1.20 to 1.28 | 0.92 | 0.34 | 0.997 | Rb 54% |
| 17 | 1.23 to 1.33 | 1.02 | 0.33 | 0.997 | Rb 56% |
| 18 | 1.25 to 1.36 | 0.98 | 0.28 | 0.996 | Rb 58% |
| 19 | 1.27 to 1.39 | 1.06 | 0.27 | 0.996 | Rb 58% |
| 20 | 1.30 to 1.41 | 1.12 | 0.23 | 0.996 | Rb 59% |
| 21 | 1.32 to 1.44 | 1.18 | 0.24 | 0.996 | Rb 61% |
| 22 | 1.34 to 1.46 | 1.18 | 0.24 | 0.996 | Rb 61% |
| 23 | 1.37 to 1.49 | 1.21 | 0.24 | 0.996 | Rb 60% |
| 24 | 1.39 to 1.52 | 1.28 | 0.22 | 0.996 | Rb 61% |
| 25 | 1.41 to 1.53 | 1.34 | 0.21 | 0.995 | Rb 62% |
| 26 | 1.44 to 1.55 | 1.41 | 0.24 | 0.995 | Rb 61% |
| 27 | 1.45 to 1.57 | 1.54 | 0.20 | 0.995 | Rb 61% |
| 28 | 1.49 to 1.59 | 1.60 | 0.21 | 0.995 | Rb 62% |
| 29 | 1.50 to 1.61 | 1.59 | 0.17 | 0.995 | Rb 60% |
| 30 | 1.53 to 1.64 | 1.59 | 0.22 | 0.995 | Rb 59% |
| 31 | 1.56 to 1.69 | 1.55 | 0.20 | 0.994 | Rb 58% |
| 32 | 1.58 to 1.71 | 1.55 | 0.17 | 0.994 | Rb 58% |
| 33 | 1.59 to 1.74 | 1.48 | 0.18 | 0.994 | Rb 55% |
| 34 | 1.63 to 1.76 | 1.52 | 0.19 | 0.994 | Rb 56% |
| 35 | 1.66 to 1.79 | 1.51 | 0.21 | 0.994 | Rb 53% |
| 36 | 1.68 to 1.81 | 1.50 | 0.21 | 0.993 | Rb 49% |
| 37 | 1.72 to 1.85 | 1.47 | 0.22 | 0.993 | Rb 47% |
| 38 | 1.74 to 1.86 | 1.42 | 0.25 | 0.993 | Rb 42% |
| 39 | 1.79 to 1.88 | 1.35 | 0.26 | 0.993 | Rb 39% |
| 40 | 1.82 to 1.90 | 1.39 | 0.22 | 0.993 | Cl 41% |
| 41 | 1.86 to 1.93 | 1.38 | 0.22 | 0.992 | Cl 44% |
| 42 | 1.90 to 1.97 | 1.38 | 0.24 | 0.992 | Cl 47% |
| 43 | 1.92 to 1.99 | 1.42 | 0.24 | 0.992 | Cl 49% |
| 44 | 1.94 to 2.02 | 1.42 | 0.23 | 0.992 | Cl 49% |
| 45 | 1.97 to 2.06 | 1.46 | 0.21 | 0.991 | Cl 51% |
| 46 | 1.99 to 2.09 | 1.50 | 0.22 | 0.991 | Cl 51% |
| 47 | 2.01 to 2.13 | 1.54 | 0.19 | 0.991 | Cl 54% |
| 48 | 2.03 to 2.16 | 1.51 | 0.19 | 0.991 | Cl 53% |
| 49 | 2.05 to 2.20 | 1.50 | 0.16 | 0.990 | Cl 56% |
| 50 | 2.09 to 2.21 | 1.53 | 0.17 | 0.990 | Cl 56% |
| 51 | 2.12 to 2.25 | 1.53 | 0.16 | 0.990 | Cl 58% |
| 52 | 2.15 to 2.27 | 1.56 | 0.13 | 0.990 | Cl 58% |
| 53 | 2.18 to 2.29 | 1.54 | 0.13 | 0.989 | Cl 58% |
| 54 | 2.19 to 2.31 | 1.58 | 0.12 | 0.989 | Cl 59% |
| 55 | 2.22 to 2.35 | 1.58 | 0.13 | 0.989 | Cl 60% |
| 56 | 2.25 to 2.38 | 1.58 | 0.14 | 0.989 | Cl 60% |
| 57 | 2.28 to 2.40 | 1.61 | 0.13 | 0.988 | Cl 59% |
| 58 | 2.30 to 2.44 | 1.59 | 0.12 | 0.988 | Cl 58% |
| 59 | 2.32 to 2.45 | 1.58 | 0.13 | 0.988 | Cl 59% |
| 60 | 2.36 to 2.49 | 1.64 | 0.12 | 0.988 | Cl 59% |
| 61 | 2.38 to 2.52 | 1.64 | 0.12 | 0.987 | Cl 59% |
| 62 | 2.41 to 2.54 | 1.65 | 0.10 | 0.987 | Cl 60% |
| 63 | 2.44 to 2.57 | 1.62 | 0.11 | 0.987 | Cl 61% |
| 64 | 2.46 to 2.59 | 1.63 | 0.12 | 0.986 | Cl 62% |
| 65 | 2.49 to 2.62 | 1.59 | 0.13 | 0.986 | Cl 62% |
| 66 | 2.53 to 2.64 | 1.58 | 0.12 | 0.986 | Cl 60% |
| 67 | 2.56 to 2.66 | 1.60 | 0.13 | 0.986 | Cl 62% |
| 68 | 2.59 to 2.69 | 1.61 | 0.13 | 0.985 | Cl 62% |
| 69 | 2.61 to 2.72 | 1.59 | 0.11 | 0.985 | Cl 62% |
| 70 | 2.65 to 2.75 | 1.60 | 0.13 | 0.985 | Cl 61% |
| 71 | 2.68 to 2.79 | 1.60 | 0.13 | 0.984 | Cl 62% |
| 72 | 2.72 to 2.81 | 1.59 | 0.15 | 0.984 | Cl 63% |
| 73 | 2.75 to 2.84 | 1.58 | 0.12 | 0.984 | Cl 63% |
| 74 | 2.78 to 2.86 | 1.57 | 0.10 | 0.983 | Cl 64% |
| 75 | 2.80 to 2.89 | 1.57 | 0.13 | 0.983 | Cl 64% |
| 76 | 2.83 to 2.91 | 1.56 | 0.13 | 0.983 | Cl 64% |
| 77 | 2.85 to 2.94 | 1.56 | 0.12 | 0.982 | Cl 65% |
| 78 | 2.89 to 2.96 | 1.59 | 0.13 | 0.982 | Cl 65% |
| 79 | 2.91 to 2.99 | 1.62 | 0.12 | 0.982 | Cl 65% |
| 80 | 2.95 to 3.02 | 1.61 | 0.13 | 0.981 | Cl 63% |
| 81 | 2.97 to 3.04 | 1.61 | 0.14 | 0.981 | Cl 64% |
| 82 | 3.00 to 3.07 | 1.60 | 0.11 | 0.981 | Cl 63% |
| 83 | 3.03 to 3.09 | 1.65 | 0.14 | 0.980 | Cl 63% |
| 84 | 3.06 to 3.12 | 1.64 | 0.12 | 0.980 | Cl 62% |
| 85 | 3.08 to 3.15 | 1.66 | 0.13 | 0.980 | Cl 63% |
| 86 | 3.10 to 3.17 | 1.69 | 0.12 | 0.979 | Cl 62% |
| 87 | 3.12 to 3.21 | 1.68 | 0.13 | 0.979 | Cl 63% |
| 88 | 3.16 to 3.23 | 1.68 | 0.13 | 0.978 | Cl 62% |
| 89 | 3.18 to 3.25 | 1.70 | 0.12 | 0.978 | Cl 62% |
| 90 | 3.21 to 3.28 | 1.72 | 0.11 | 0.978 | Cl 63% |
| 91 | 3.24 to 3.31 | 1.69 | 0.11 | 0.977 | Cl 64% |
| 92 | 3.26 to 3.34 | 1.69 | 0.12 | 0.977 | Cl 65% |
| 93 | 3.28 to 3.36 | 1.72 | 0.11 | 0.977 | Cl 65% |
| 94 | 3.31 to 3.38 | 1.67 | 0.11 | 0.976 | Cl 65% |
| 95 | 3.33 to 3.40 | 1.69 | 0.13 | 0.976 | Cl 66% |
| 96 | 3.35 to 3.44 | 1.71 | 0.14 | 0.976 | Cl 67% |
| 97 | 3.38 to 3.47 | 1.73 | 0.15 | 0.975 | Cl 67% |
| 98 | 3.42 to 3.49 | 1.76 | 0.12 | 0.975 | Cl 69% |
| 99 | 3.45 to 3.51 | 1.79 | 0.12 | 0.975 | Cl 69% |
| 100 | 3.47 to 3.54 | 1.82 | 0.11 | 0.974 | Cl 71% |
| 101 | 3.51 to 3.57 | 1.81 | 0.11 | 0.974 | Cl 71% |
| 102 | 3.54 to 3.60 | 1.82 | 0.12 | 0.973 | Cl 71% |
| 103 | 3.55 to 3.62 | 1.80 | 0.11 | 0.973 | Cl 72% |
| 104 | 3.58 to 3.64 | 1.80 | 0.13 | 0.973 | Cl 72% |
| 105 | 3.59 to 3.66 | 1.85 | 0.15 | 0.972 | Cl 74% |
| 106 | 3.64 to 3.69 | 1.89 | 0.13 | 0.972 | Cl 75% |
| 107 | 3.66 to 3.71 | 1.89 | 0.15 | 0.971 | Cl 75% |
| 108 | 3.68 to 3.74 | 1.88 | 0.16 | 0.971 | Cl 76% |
| 109 | 3.71 to 3.78 | 1.88 | 0.14 | 0.971 | Cl 76% |
| 110 | 3.74 to 3.80 | 1.87 | 0.13 | 0.970 | Cl 77% |
| 111 | 3.78 to 3.85 | 1.86 | 0.12 | 0.970 | Cl 77% |
| 112 | 3.80 to 3.88 | 1.84 | 0.14 | 0.969 | Cl 77% |
| 113 | 3.82 to 3.90 | 1.84 | 0.11 | 0.969 | Cl 77% |
| 114 | 3.85 to 3.93 | 1.83 | 0.09 | 0.968 | Cl 77% |
| 115 | 3.88 to 3.97 | 1.79 | 0.10 | 0.968 | Cl 77% |
| 116 | 3.91 to 4.01 | 1.79 | 0.10 | 0.967 | Cl 77% |
| 117 | 3.97 to 4.05 | 1.78 | 0.10 | 0.967 | Cl 78% |
| 118 | 3.98 to 4.08 | 1.77 | 0.09 | 0.966 | Cl 78% |
| 119 | 4.01 to 4.12 | 1.74 | 0.10 | 0.965 | Cl 78% |
| 120 | 4.06 to 4.14 | 1.73 | 0.11 | 0.965 | Cl 78% |
| 121 | 4.10 to 4.18 | 1.66 | 0.09 | 0.964 | Cl 79% |
| 122 | 4.13 to 4.21 | 1.68 | 0.11 | 0.964 | Cl 81% |
| 123 | 4.15 to 4.23 | 1.67 | 0.09 | 0.963 | Cl 82% |
| 124 | 4.18 to 4.27 | 1.67 | 0.10 | 0.963 | Cl 81% |
| 125 | 4.21 to 4.29 | 1.70 | 0.10 | 0.962 | Cl 79% |
| 126 | 4.26 to 4.32 | 1.72 | 0.11 | 0.962 | Cl 79% |
| 127 | 4.30 to 4.38 | 1.72 | 0.16 | 0.961 | Cl 75% |
| 128 | 4.32 to 4.44 | 1.66 | 0.15 | 0.960 | Cl 73% |
| 129 | 4.36 to 4.49 | 1.55 | 0.14 | 0.959 | Cl 70% |
| 130 | 4.42 to 4.53 | 1.51 | 0.10 | 0.958 | Cl 67% |
| 131 | 4.48 to 4.57 | 1.51 | 0.16 | 0.957 | Cl 65% |
| 132 | 4.55 to 4.63 | 1.52 | 0.21 | 0.956 | Cl 63% |
| 133 | 4.60 to 4.74 | 1.50 | 0.20 | 0.955 | Cl 63% |
| 134 | 4.68 to 4.84 | 1.48 | 0.16 | 0.954 | Cl 62% |
| 135 | 4.74 to 5.08 | 1.84 | 0.41 | 0.951 | Cl 74% |
| 136 | 4.97 to 5.18 | 1.65 | 0.18 | 0.947 | Cl 71% |
| 137 | 5.06 to 5.28 | 1.26 | 0.16 | 0.945 | Cl 61% |
| 138 | 5.20 to 5.34 | 1.32 | 0.13 | 0.943 | Cl 63% |
| 139 | 5.24 to 5.45 | 1.38 | 0.18 | 0.941 | Cl 63% |
| 140 | 5.36 to 5.52 | 1.64 | 0.15 | 0.939 | Cl 66% |
| 141 | 5.46 to 5.62 | 1.73 | 0.21 | 0.937 | Cl 69% |
| 142 | 5.53 to 5.68 | 1.60 | 0.19 | 0.936 | Cl 63% |
| 143 | 5.62 to 5.76 | 1.55 | 0.21 | 0.934 | Cl 61% |
| 144 | 5.65 to 5.85 | 1.54 | 0.19 | 0.932 | Cl 63% |
| 145 | 5.76 to 5.92 | 1.57 | 0.17 | 0.930 | Cl 62% |
| 146 | 5.85 to 6.00 | 1.67 | 0.13 | 0.928 | Cl 61% |
| 147 | 5.94 to 6.06 | 1.72 | 0.16 | 0.927 | Cl 60% |
| 148 | 6.02 to 6.15 | 1.74 | 0.15 | 0.925 | Cl 68% |
| 149 | 6.12 to 6.21 | 1.68 | 0.16 | 0.923 | Cl 74% |
| 150 | 6.20 to 6.39 | 1.46 | 0.19 | 0.920 | Cl 66% |
| 151 | 6.31 to 6.48 | 1.48 | 0.17 | 0.917 | Cl 67% |
| 152 | 6.46 to 6.54 | 1.65 | 0.15 | 0.915 | Cl 76% |
| 153 | 6.53 to 6.65 | 1.69 | 0.05 | 0.912 | Cl 81% |
| 154 | 6.59 to 6.72 | 1.71 | 0.04 | 0.911 | Cl 82% |
| 155 | 6.65 to 6.81 | 1.68 | 0.05 | 0.909 | Cl 81% |
| 156 | 6.71 to 6.89 | 1.67 | 0.04 | 0.907 | Cl 81% |
| 157 | 6.80 to 6.98 | 1.68 | 0.05 | 0.906 | Cl 83% |
| 158 | 6.84 to 7.02 | 1.68 | 0.05 | 0.904 | Cl 80% |
| 159 | 6.89 to 7.10 | 1.67 | 0.07 | 0.902 | Cl 82% |
| 160 | 7.05 to 7.18 | 1.66 | 0.06 | 0.899 | Cl 80% |
| 161 | 7.16 to 7.29 | 1.60 | 0.05 | 0.896 | Cl 80% |
| 162 | 7.24 to 7.36 | 1.64 | 0.09 | 0.894 | Cl 76% |
| 163 | 7.31 to 7.52 | 1.61 | 0.10 | 0.891 | Cl 74% |
| 164 | 7.38 to 7.63 | 1.53 | 0.07 | 0.889 | Cl 73% |
| 165 | 7.47 to 7.70 | 1.52 | 0.04 | 0.886 | Cl 72% |
| 166 | 7.70 to 7.83 | 1.56 | 0.11 | 0.881 | Cl 66% |
| 167 | 7.79 to 7.93 | 1.42 | 0.13 | 0.878 | Cl 71% |
| 168 | 7.85 to 7.97 | 1.48 | 0.11 | 0.876 | Cl 67% |
| 169 | 7.93 to 8.05 | 1.48 | 0.08 | 0.874 | Cl 67% |
| 170 | 7.98 to 8.16 | 1.39 | 0.10 | 0.872 | Cl 71% |
| 171 | 8.05 to 8.21 | 1.43 | 0.14 | 0.870 | Cl 72% |
| 172 | 8.11 to 8.26 | 1.33 | 0.10 | 0.868 | Cl 79% |
| 173 | 8.16 to 8.31 | 1.32 | 0.09 | 0.867 | Cl 78% |
| 174 | 8.25 to 8.37 | 1.32 | 0.09 | 0.865 | Cl 76% |
| 175 | 8.31 to 8.47 | 1.43 | 0.05 | 0.862 | Cl 68% |
| 176 | 8.41 to 8.60 | 1.35 | 0.04 | 0.860 | Cl 72% |
| 177 | 8.44 to 8.66 | 1.35 | 0.05 | 0.858 | Cl 69% |
| 178 | 8.51 to 8.73 | 1.31 | 0.07 | 0.856 | Cl 64% |
| 179 | 8.62 to 8.82 | 1.26 | 0.04 | 0.853 | Cl 59% |
| 180 | 8.84 to 9.04 | 1.21 | 0.02 | 0.846 | Cl 58% |

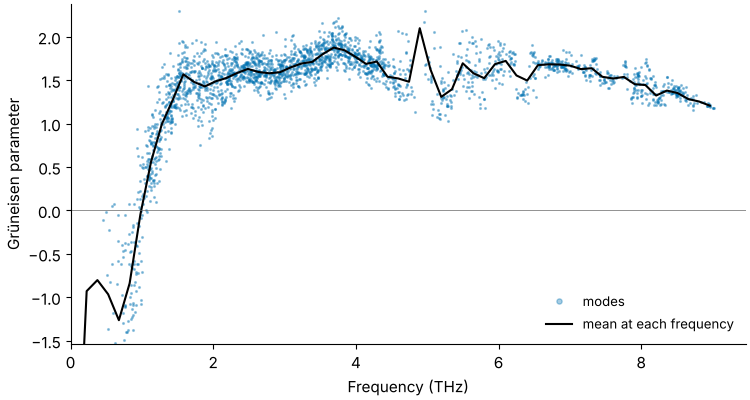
The volume Grüneisen parameters of 2,500 modes of ordering F3-23 picked at random from the mesh, of which 16 lie outside the plot. A positive one softens as the crystal swells. Modes with a negative one hold 4.3% of the heat capacity at 300 K.

#### Expansion to first order

Warming at a fixed cell builds up a thermal pressure, positive in compression, whose slope with temperature is Σ c·γᵢ/V over the modes, where c is a mode's heat capacity. Letting the cell yield turns that into α = S·Σ c·γ/V. At 300 K, Cv = 2.8866 k per atom and V = 29.561 Å³ per atom, so Cv/V = 1.3482 MPa/K.

| Direction | γ, weighted by heat capacity | Thermal pressure's slope (MPa/K) | α (10⁻⁶/K) |
| --- | --- | --- | --- |
| xx | 1.041 | 1.403 | −4.17 |
| yy | 1.835 | 2.474 | 49.01 |
| zz | 1.395 | 1.880 | 23.85 |
| yz | 0.053 | 0.072 | 30.73 |
| xz | −0.025 | −0.033 | −2.56 |
| xy | −0.038 | −0.051 | −2.63 |

The first three add up to a volume coefficient of 68.7×10⁻⁶/K, and the shears are engineering strains. The tensor's principal values are −4.2, 16.6, 56.3×10⁻⁶/K. Zero-point motion alone swells the static cell by 0.69% in volume. The heat capacity at constant pressure adds T·V·α·C·α, which is 0.1045 k per atom at 300 K.

| T (K) | γ = αBV/Cv | α along a (10⁻⁶/K) | along b | along c | α volume | Volume over the static one (%) | Cp (J/(K mol of atoms)) |
| --- | --- | --- | --- | --- | --- | --- | --- |
| 30 | 1.063 | −10.94 | 20.16 | 11.03 | 13.65 | 0.698 | 6.452 |
| 40 | 1.206 | −12.33 | 26.96 | 15.94 | 22.35 | 0.716 | 9.319 |
| 50 | 1.283 | −12.47 | 31.87 | 19.81 | 29.97 | 0.743 | 11.759 |
| 75 | 1.368 | −10.87 | 39.16 | 26.05 | 43.91 | 0.836 | 16.204 |
| 100 | 1.400 | −8.98 | 42.90 | 29.45 | 52.51 | 0.958 | 19.002 |
| 125 | 1.415 | −7.53 | 45.02 | 31.43 | 57.91 | 1.096 | 20.807 |
| 150 | 1.422 | −6.50 | 46.33 | 32.65 | 61.42 | 1.246 | 22.017 |
| 200 | 1.430 | −5.25 | 47.78 | 34.01 | 65.43 | 1.564 | 23.480 |
| 250 | 1.433 | −4.57 | 48.50 | 34.70 | 67.50 | 1.897 | 24.318 |
| 300 | 1.435 | −4.17 | 48.92 | 35.08 | 68.69 | 2.238 | 24.869 |
| 350 | 1.436 | −3.92 | 49.17 | 35.32 | 69.43 | 2.583 | 25.273 |
| 400 | 1.437 | −3.75 | 49.34 | 35.48 | 69.92 | 2.932 | 25.594 |
| 450 | 1.438 | −3.64 | 49.45 | 35.59 | 70.27 | 3.282 | 25.865 |
| 500 | 1.438 | −3.55 | 49.54 | 35.67 | 70.51 | 3.634 | 26.104 |

Under 30 K the mesh is too coarse for the few modes that count. By 600 K the strain from warming has passed 1.7% in the mean or 3% in one direction, and a theory of first order gives no value.

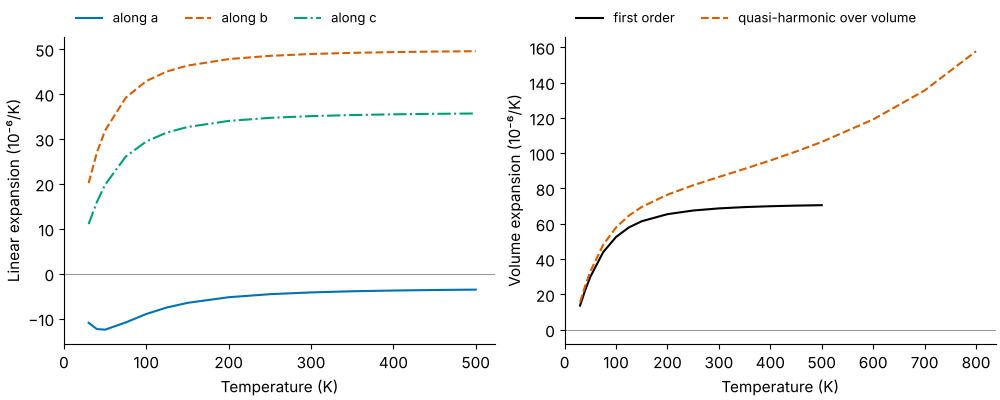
The coefficients of thermal expansion of ordering F3-23, along the conventional cell's axes to first order (left) and of its volume (right). The first-order curves end before the strain from warming passes 1.7% in the mean or 3% in one direction. The quasi-harmonic curve ends where its least free energy leaves the volumes in the fit, or at 1,000 K.

#### The quasi-harmonic approximation over volume

At each of these volumes the cell's shape and the atoms were relaxed in the static potential, and the phonons were calculated again. Energies are in meV per atom, the static one being measured from the static minimum.

| Change (%) | Volume (Å³/atom) | Static energy | Static pressure (GPa) | Lowest mode (THz) | Mean (THz) | Phonons' free energy at 0 K | 300 K | 600 K | 900 K | In the fit |
| --- | --- | --- | --- | --- | --- | --- | --- | --- | --- | --- |
| −3.5 | 28.526 | 3.34 | 1.059 | 0.11 | 3.933 | 24.40 | −48.75 | −207.56 | −406.39 | yes |
| −2.0 | 28.970 | 1.07 | 0.588 | 0.12 | 3.846 | 23.86 | −50.44 | −210.83 | −411.26 | yes |
| −1.0 | 29.265 | 0.26 | 0.288 | 0.12 | 3.789 | 23.50 | −51.54 | −212.96 | −414.44 | yes |
| 0.0 | 29.561 | 0.00 | 0.000 | 0.13 | 3.731 | 23.15 | −52.68 | −215.16 | −417.72 | yes |
| 1.0 | 29.857 | 0.25 | −0.275 | 0.13 | 3.673 | 22.79 | −53.87 | −217.48 | −421.18 | yes |
| 2.0 | 30.152 | 1.00 | −0.537 | 0.13 | 3.616 | 22.43 | −55.10 | −219.88 | −424.76 | yes |
| 3.5 | 30.596 | 3.01 | −0.904 | 0.14 | 3.532 | 21.91 | −56.93 | −223.43 | −430.05 | yes |
| 5.0 | 31.039 | 5.98 | −1.241 | 0.14 | 3.449 | 21.39 | −58.84 | −227.16 | −435.63 | yes |
| 7.0 | 31.630 | 11.32 | −1.645 | 0.14 | 3.341 | 20.73 | −61.43 | −232.22 | −443.19 | yes |
| 9.5 | 32.369 | 19.93 | −2.073 | 0.11 | 3.214 | 19.94 | −64.86 | −238.96 | −453.26 | yes |

The static energy is fitted by a third-order Birch–Murnaghan curve, which gives the calculated pressures within 0.03 GPa, and the phonons' free energy by a parabola, which misses it at 300 K by at most 0.027 meV per atom. Their sum F is least at the equilibrium volume. There B = V·∂²F/∂V², α = (∂s/∂V)/B with s the entropy, and Cp = Cv + T·V·B·α².

| T (K) | Volume (Å³/atom) | B (GPa) | α volume (10⁻⁶/K) | The same to first order | Cp (J/(K mol of atoms)) |
| --- | --- | --- | --- | --- | --- |
| 0 | 29.7610 | 27.5 | 0.0 | 0.0 | 0.000 |
| 50 | 29.7802 | 27.2 | 33.0 | 30.0 | 11.881 |
| 75 | 29.8100 | 27.0 | 48.1 | 43.9 | 16.322 |
| 100 | 29.8503 | 26.7 | 57.9 | 52.5 | 19.109 |
| 125 | 29.8964 | 26.3 | 64.6 | 57.9 | 20.903 |
| 150 | 29.9464 | 26.0 | 69.5 | 61.4 | 22.105 |
| 200 | 30.0559 | 25.3 | 76.5 | 65.4 | 23.572 |
| 250 | 30.1750 | 24.6 | 81.8 | 67.5 | 24.439 |
| 300 | 30.3028 | 23.8 | 86.5 | 68.7 | 25.044 |
| 350 | 30.4373 | 23.1 | 91.1 | 69.4 | 25.530 |
| 400 | 30.5805 | 22.3 | 95.8 | 69.9 | 25.964 |
| 450 | 30.7313 | 21.5 | 100.9 | 70.3 | 26.384 |
| 500 | 30.8908 | 20.7 | 106.3 | 70.5 | 26.815 |
| 600 | 31.2395 | 19.0 | 119.1 | none | 27.780 |
| 700 | 31.6392 | 17.2 | 135.5 | none | 29.008 |
| 800 | 32.1042 | 15.2 | 157.7 | none | 30.703 |

By 900 K the least free energy has left the volumes in the fit, and no value is given.

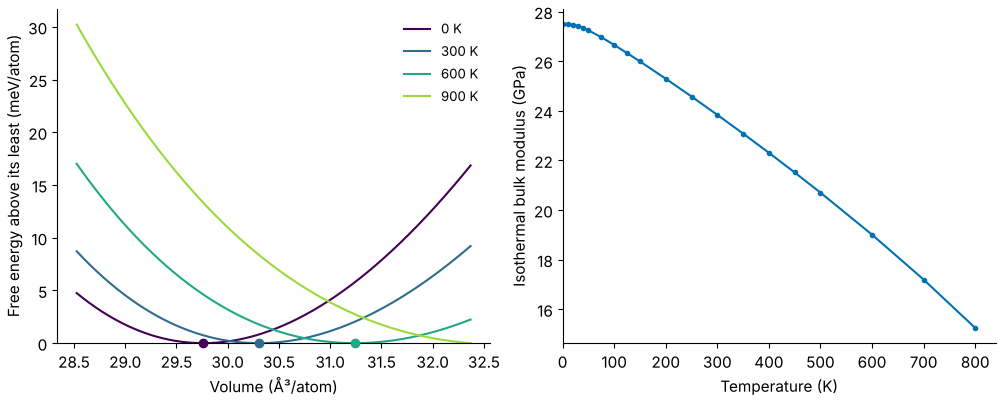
The fitted quasi-harmonic free energy of ordering F3-23 against volume, each curve measured from its own lowest value, with a dot on each minimum that lies inside the range (left). The bulk modulus is the curvature at the minimum (right).

#### Error bars

The first-order calculation was repeated with a supercell of 120 atoms, a mesh of 8×4×4 and strains of ±1.0%. Its lowest mode is 0.12 THz. At 300 K the two runs give the following.

| Run | α along a (10⁻⁶/K) | along b | along c | α volume | γ = αBV/Cv | Static B (GPa) | Cp (J/(K mol of atoms)) | Entropy (J/(K mol of atoms)) |
| --- | --- | --- | --- | --- | --- | --- | --- | --- |
| Main | −4.17 | 48.92 | 35.08 | 68.69 | 1.44 | 28.17 | 24.87 | 42.86 |
| Repeated | −6.08 | 48.84 | 35.82 | 68.59 | 1.43 | 28.16 | 24.88 | 42.86 |

The fit over volume was repeated without an outer volume.

| Fit | B (GPa) | α volume (10⁻⁶/K) |
| --- | --- | --- |
| All volumes | 23.84 | 86.50 |
| Without the smallest | 23.91 | 86.09 |
| Without the largest | 24.01 | 85.76 |

The potential was tested against r²SCAN+rVV10 in a cell of 60 atoms of ordering F3-23, at rest and with every atom moved at random by about 0.06 Å along each axis, one way and then the opposite way. The part of the forces that changes sign is harmonic, and the part that keeps its sign is anharmonic.

| Part | DFT's rms force (eV/Å) | The potential's over DFT's, by least squares | Rms miss |
| --- | --- | --- | --- |
| Harmonic | 0.2981 | 1.00 | 4% |
| Anharmonic | 0.0469 | 1.02 | 4% |

Scaling each set of constants to match DFT gives a further row. The expansion goes as the cubic constants over the square of the harmonic ones, γ as their plain ratio, B as the harmonic ones, and the entropy as −1.5R times their logarithm.

| Value | Source | Arithmetic | Change |
| --- | --- | --- | --- |
| Volume expansion, first order (10⁻⁶/K) | supercell, mesh and strain | 68.59 − 68.69 | −0.10 |
| Volume expansion, first order (10⁻⁶/K) | the two theories | 86.50 − 68.69 | 17.81 |
| Volume expansion, first order (10⁻⁶/K) | the overall force ratio to DFT | 68.69 × (1.00²/1.02 − 1) | −1.35 |
| Volume expansion, quasi-harmonic over volume (10⁻⁶/K) | the two theories | 68.69 − 86.50 | −17.81 |
| Volume expansion, quasi-harmonic over volume (10⁻⁶/K) | the fit's range | 85.76 − 86.50 | −0.74 |
| Volume expansion, quasi-harmonic over volume (10⁻⁶/K) | the overall force ratio to DFT | 86.50 × (1.00²/1.02 − 1) | −1.70 |
| Grüneisen parameter, αBV/Cv | supercell, mesh and strain | 1.43 − 1.44 | −0.01 |
| Grüneisen parameter, αBV/Cv | the two theories | 17.81 × 0.0209, which is BV/Cv in 10⁶ K | 0.37 |
| Grüneisen parameter, αBV/Cv | the overall force ratio to DFT | 1.44 × (1.00/1.02 − 1) | −0.03 |
| Cp (J/(K mol of atoms)) | supercell, mesh and strain | 24.88 − 24.87 | 0.01 |
| Cp (J/(K mol of atoms)) | the expansion's bar | 2 × 17.86/77.16 × 0.87, which is Cp − Cv; 77.16 is the sum of the principal expansions without their signs | 0.40 |
| Vibrational entropy (J/(K mol of atoms)) | supercell, mesh and strain | 42.86 − 42.86 | 0.00 |
| Vibrational entropy (J/(K mol of atoms)) | the overall force ratio to DFT | 1.5R × ln 1.00 | 0.00 |
| Static bulk modulus (GPa) | supercell, mesh and strain | 28.16 − 28.17 | −0.01 |
| Static bulk modulus (GPa) | the overall force ratio to DFT | 28.17 × (1/1.00 − 1) | 0.00 |
| Bulk modulus, quasi-harmonic over volume (GPa) | the fit's range | 24.01 − 23.84 | 0.17 |
| Bulk modulus, quasi-harmonic over volume (GPa) | the overall force ratio to DFT | 23.84 × (1/1.00 − 1) | 0.00 |

A value's bar is the root of the sum of the squares of its changes, and at least one in the last place that is printed.

### Ordering F3-145

The ordering (P1, 60 atoms) was taken from DFT and relaxed again in the learned potential, since phonons need a structure at rest in the forces that are used. Its volume went from 29.892 to 29.597 Å³ per atom, a change of −1.0%, and the furthest that an atom moved within the cell was 0.048 Å. The conventional cell is then a = 7.553, b = 12.815 and c = 19.774 Å, with α = 108.7°, β = 101.0° and γ = 90.1°.

The force constants come from moving each of the 60 atoms of the primitive cell by ±0.02 Å along three axes, in a supercell of 240 atoms whose shortest repeat is 19.8 Å. On a mesh of 10×6×4 wave vectors, which avoids Γ, the frequencies reach 8.98 THz and average 3.73 THz. The lowest is 0.15 THz, so none is imaginary.

The mesh's modes are spread as follows, per atom of the crystal. Each mode is divided among the elements by their shares of its kinetic energy.

| Frequency (THz) | All | Cl | Ca | Rb | Sr | Cd |
| --- | --- | --- | --- | --- | --- | --- |
| 0.00 to 0.30 | 0.0011 | 0.0004 | 0.0001 | 0.0004 | 0.0001 | 0.0002 |
| 0.30 to 0.60 | 0.0121 | 0.0048 | 0.0005 | 0.0043 | 0.0012 | 0.0014 |
| 0.60 to 0.90 | 0.0844 | 0.0338 | 0.0019 | 0.0368 | 0.0061 | 0.0058 |
| 0.90 to 1.20 | 0.1553 | 0.0577 | 0.0024 | 0.0782 | 0.0072 | 0.0098 |
| 1.20 to 1.50 | 0.1917 | 0.0599 | 0.0023 | 0.1140 | 0.0057 | 0.0099 |
| 1.50 to 1.80 | 0.1762 | 0.0573 | 0.0025 | 0.0976 | 0.0068 | 0.0121 |
| 1.80 to 2.10 | 0.1793 | 0.0850 | 0.0033 | 0.0586 | 0.0103 | 0.0221 |
| 2.10 to 2.40 | 0.1828 | 0.1052 | 0.0036 | 0.0440 | 0.0099 | 0.0200 |
| 2.40 to 2.69 | 0.1729 | 0.1073 | 0.0037 | 0.0351 | 0.0109 | 0.0160 |
| 2.69 to 2.99 | 0.1822 | 0.1138 | 0.0045 | 0.0334 | 0.0152 | 0.0154 |
| 2.99 to 3.29 | 0.1749 | 0.1090 | 0.0051 | 0.0297 | 0.0150 | 0.0161 |
| 3.29 to 3.59 | 0.1968 | 0.1370 | 0.0064 | 0.0280 | 0.0131 | 0.0123 |
| 3.59 to 3.89 | 0.1772 | 0.1332 | 0.0065 | 0.0203 | 0.0097 | 0.0075 |
| 3.89 to 4.19 | 0.1442 | 0.1127 | 0.0047 | 0.0097 | 0.0092 | 0.0079 |
| 4.19 to 4.49 | 0.1257 | 0.0960 | 0.0046 | 0.0054 | 0.0099 | 0.0098 |
| 4.49 to 4.79 | 0.0615 | 0.0388 | 0.0048 | 0.0015 | 0.0087 | 0.0077 |
| 4.79 to 5.09 | 0.0494 | 0.0293 | 0.0061 | 0.0007 | 0.0090 | 0.0043 |
| 5.09 to 5.39 | 0.0546 | 0.0324 | 0.0096 | 0.0005 | 0.0080 | 0.0041 |
| 5.39 to 5.69 | 0.0610 | 0.0384 | 0.0115 | 0.0004 | 0.0070 | 0.0037 |
| 5.69 to 5.99 | 0.0439 | 0.0317 | 0.0066 | 0.0001 | 0.0044 | 0.0011 |
| 5.99 to 6.29 | 0.0664 | 0.0475 | 0.0097 | 0.0002 | 0.0076 | 0.0014 |
| 6.29 to 6.59 | 0.0525 | 0.0372 | 0.0083 | 0.0001 | 0.0056 | 0.0013 |
| 6.59 to 6.89 | 0.0562 | 0.0440 | 0.0061 | 0.0001 | 0.0043 | 0.0018 |
| 6.89 to 7.19 | 0.0479 | 0.0366 | 0.0067 | 0.0001 | 0.0027 | 0.0018 |
| 7.19 to 7.48 | 0.0742 | 0.0541 | 0.0140 | 0.0001 | 0.0033 | 0.0027 |
| 7.48 to 7.78 | 0.0642 | 0.0443 | 0.0152 | 0.0001 | 0.0030 | 0.0015 |
| 7.78 to 8.08 | 0.0668 | 0.0488 | 0.0149 | 0.0002 | 0.0021 | 0.0009 |
| 8.08 to 8.38 | 0.0504 | 0.0377 | 0.0107 | 0.0001 | 0.0013 | 0.0006 |
| 8.38 to 8.68 | 0.0601 | 0.0445 | 0.0129 | 0.0002 | 0.0020 | 0.0005 |
| 8.68 to 8.98 | 0.0340 | 0.0216 | 0.0110 | 0.0002 | 0.0009 | 0.0004 |

#### Heat capacity and entropy

With x = hν/kT, a mode adds k·x²eˣ/(eˣ − 1)² to the heat capacity, k[x/(eˣ − 1) − ln(1 − e⁻ˣ)] to the entropy, and hν/2 + kT ln(1 − e⁻ˣ) to the free energy. These are averaged over the mesh, and given per atom. The mean square frequency is 18.62 THz², which corresponds to a Debye temperature of (h/k)·√(5⟨ν²⟩/3) = 267 K.

| T (K) | Free energy (meV) | Energy (meV) | Entropy (k) | Cv (k) | Cv (J/(g K)) |
| --- | --- | --- | --- | --- | --- |
| 0 | 23.11 | 23.11 | 0.0000 | 0.0000 | 0.0000 |
| 30 | 22.78 | 23.85 | 0.4124 | 0.7806 | 0.1194 |
| 40 | 22.31 | 24.67 | 0.6848 | 1.1217 | 0.1715 |
| 50 | 21.60 | 25.77 | 0.9672 | 1.4114 | 0.2158 |
| 75 | 18.77 | 29.42 | 1.6472 | 1.9365 | 0.2961 |
| 100 | 14.56 | 33.97 | 2.2527 | 2.2631 | 0.3461 |
| 125 | 9.12 | 39.08 | 2.7815 | 2.4698 | 0.3777 |
| 150 | 2.62 | 44.56 | 3.2446 | 2.6047 | 0.3983 |
| 200 | −13.09 | 56.16 | 4.0178 | 2.7599 | 0.4220 |
| 250 | −31.79 | 68.24 | 4.6432 | 2.8404 | 0.4344 |
| 300 | −52.95 | 80.58 | 5.1655 | 2.8867 | 0.4414 |
| 350 | −76.20 | 93.09 | 5.6128 | 2.9157 | 0.4459 |
| 400 | −101.24 | 105.70 | 6.0035 | 2.9349 | 0.4488 |
| 450 | −127.87 | 118.37 | 6.3500 | 2.9483 | 0.4508 |
| 500 | −155.91 | 131.10 | 6.6612 | 2.9579 | 0.4523 |
| 600 | −215.71 | 156.65 | 7.2017 | 2.9706 | 0.4543 |
| 700 | −279.79 | 182.28 | 7.6602 | 2.9783 | 0.4554 |
| 800 | −347.56 | 207.97 | 8.0583 | 2.9834 | 0.4562 |
| 900 | −418.54 | 233.69 | 8.4099 | 2.9868 | 0.4568 |
| 1000 | −492.39 | 259.44 | 8.7247 | 2.9893 | 0.4571 |

#### Stiffness

The cell was strained by ±0.6% in each of the six Voigt directions, with shears as engineering strains, and its atoms were relaxed each time. x, y and z are the Cartesian axes in which the conventional cell's unit vectors are a = (−1.000, 0.000, 0.000), b = (0.002, 1.000, 0.000), c = (0.191, −0.320, −0.928). Stresses are in GPa, and positive in tension.

| Strain | xx | yy | zz | yz | xz | xy | Energy (meV/atom) | Largest shift (Å) |
| --- | --- | --- | --- | --- | --- | --- | --- | --- |
| +xx | 0.257 | 0.117 | 0.140 | 0.021 | 0.000 | −0.004 | 0.145 | 0.018 |
| −xx | −0.261 | −0.122 | −0.145 | −0.022 | 0.001 | 0.003 | 0.147 | 0.021 |
| +yy | 0.117 | 0.258 | 0.135 | −0.023 | 0.001 | 0.000 | 0.143 | 0.016 |
| −yy | −0.122 | −0.266 | −0.140 | 0.024 | 0.000 | 0.000 | 0.149 | 0.016 |
| +zz | 0.140 | 0.135 | 0.237 | −0.004 | 0.000 | 0.000 | 0.134 | 0.025 |
| −zz | −0.145 | −0.140 | −0.240 | 0.004 | 0.000 | 0.000 | 0.133 | 0.026 |
| +yz | 0.022 | −0.024 | −0.003 | 0.068 | −0.001 | −0.001 | 0.040 | 0.017 |
| −yz | −0.022 | 0.023 | 0.004 | −0.067 | 0.001 | 0.001 | 0.040 | 0.017 |
| +xz | −0.001 | 0.000 | 0.001 | −0.002 | 0.072 | 0.004 | 0.040 | 0.020 |
| −xz | 0.001 | 0.000 | 0.000 | 0.000 | −0.072 | −0.004 | 0.042 | 0.021 |
| +xy | −0.004 | −0.001 | 0.000 | −0.001 | 0.005 | 0.064 | 0.038 | 0.015 |
| −xy | 0.004 | 0.000 | 0.000 | 0.000 | −0.004 | −0.064 | 0.038 | 0.015 |

Each column of the stiffness is the difference between two such stresses over 0.012. So C₁₁ = (0.257 − (−0.261))/0.012 = 43.1 GPa. Making the matrix symmetric and giving it the relaxed structure's symmetry changes no entry by more than 0.1 GPa.

| C (GPa) | xx | yy | zz | yz | xz | xy |
| --- | --- | --- | --- | --- | --- | --- |
| xx | 43.1 | 19.9 | 23.7 | 3.6 | −0.1 | −0.6 |
| yy | 19.9 | 43.6 | 22.9 | −3.9 | 0.1 | −0.1 |
| zz | 23.7 | 22.9 | 39.7 | −0.7 | 0.1 | 0.0 |
| yz | 3.6 | −3.9 | −0.7 | 11.2 | −0.1 | −0.1 |
| xz | −0.1 | 0.1 | 0.1 | −0.1 | 12.0 | 0.7 |
| xy | −0.6 | −0.1 | 0.0 | −0.1 | 0.7 | 10.6 |

Its least eigenvalue is 9.2 GPa, so it resists every strain. Its inverse is the compliance S, and one over the sum of S's upper left nine entries is the static bulk modulus under even pressure, 28.8 GPa.

#### Grüneisen parameters

The force constants were calculated again in each of the twelve strained cells. A mode with eigenvector e and angular frequency ω then has γᵢ = −⟨e|∂D/∂εᵢ|e⟩/(2ω²) = −∂ln ω/∂εᵢ, where D is the dynamical matrix, and its volume parameter is the mean of γ along x, y and z. The optical modes at Γ are these. Modes within 0.005 THz share their mean. No separate long-range electric term is added to the phonons, so the splitting of longitudinal from transverse optical modes is missing at Γ and rough near it.

| Mode | THz | Mostly | γ xx | γ yy | γ zz | γ volume |
| --- | --- | --- | --- | --- | --- | --- |
| 4 | 0.61 | Cl 46% | −2.56 | −0.30 | −6.57 | −3.14 |
| 5 | 0.73 | Cl 43% | −2.19 | −0.95 | −3.83 | −2.32 |
| 6 | 0.77 | Cl 47% | −0.29 | −0.15 | −3.85 | −1.43 |
| 7 | 0.85 | Rb 45% | −1.09 | 0.90 | −1.71 | −0.63 |
| 8 | 0.91 | Rb 44% | −0.59 | 1.43 | 1.04 | 0.62 |
| 9 | 0.93 | Rb 46% | 0.00 | 0.91 | 0.26 | 0.39 |
| 10 | 0.98 | Rb 47% | −1.15 | 2.84 | −0.79 | 0.30 |
| 11 | 1.03 | Rb 47% | 0.61 | 1.95 | −0.32 | 0.75 |
| 12 | 1.07 | Rb 49% | 0.39 | 0.91 | 0.26 | 0.52 |
| 13 | 1.10 | Rb 55% | 0.24 | 2.14 | 0.56 | 0.98 |
| 14 | 1.15 | Rb 57% | −1.72 | 2.32 | 3.28 | 1.30 |
| 15 | 1.20 | Rb 62% | −0.90 | 2.80 | 1.32 | 1.07 |
| 16 | 1.21 | Rb 54% | −0.92 | 1.60 | 2.69 | 1.12 |
| 17 | 1.29 | Cl 51% | −0.22 | 3.21 | 3.01 | 2.00 |
| 18 | 1.37 | Rb 55% | −0.04 | 1.94 | 0.96 | 0.95 |
| 19 | 1.39 | Rb 56% | −0.79 | 1.59 | 0.43 | 0.41 |
| 20 | 1.41 | Rb 53% | −1.02 | 3.32 | 2.34 | 1.55 |
| 21 | 1.41 | Rb 66% | −1.02 | 3.32 | 2.34 | 1.55 |
| 22 | 1.44 | Rb 67% | −0.55 | 3.09 | 2.15 | 1.56 |
| 23 | 1.45 | Rb 64% | 0.38 | 3.05 | 1.77 | 1.73 |
| 24 | 1.48 | Rb 71% | 1.30 | 2.14 | 1.80 | 1.74 |
| 25 | 1.49 | Rb 68% | 0.42 | 2.06 | 0.98 | 1.15 |
| 26 | 1.51 | Rb 57% | 1.14 | 1.29 | 1.13 | 1.19 |
| 27 | 1.53 | Rb 61% | 0.33 | 2.33 | 1.87 | 1.51 |
| 28 | 1.56 | Rb 56% | −0.60 | 2.46 | 2.10 | 1.32 |
| 29 | 1.57 | Rb 58% | −0.04 | 3.15 | 1.66 | 1.59 |
| 30 | 1.59 | Rb 51% | 0.46 | 2.55 | 0.99 | 1.34 |
| 31 | 1.64 | Rb 53% | 0.57 | 2.38 | 1.61 | 1.52 |
| 32 | 1.65 | Rb 63% | 1.59 | 2.22 | 2.08 | 1.96 |
| 33 | 1.67 | Rb 50% | 0.19 | 3.74 | 1.69 | 1.87 |
| 34 | 1.71 | Cl 49% | 0.44 | 2.91 | 1.64 | 1.66 |
| 35 | 1.73 | Rb 45% | 1.06 | 1.57 | 1.31 | 1.31 |
| 36 | 1.78 | Rb 49% | 0.80 | 2.40 | 1.45 | 1.55 |
| 37 | 1.78 | Rb 63% | 0.97 | 2.28 | 1.31 | 1.52 |
| 38 | 1.83 | Rb 45% | 0.69 | 2.32 | 2.38 | 1.80 |
| 39 | 1.86 | Cl 64% | 0.78 | 3.53 | 1.49 | 1.94 |
| 40 | 1.88 | Cl 59% | −0.16 | 2.93 | 2.51 | 1.76 |
| 41 | 1.91 | Rb 46% | 1.29 | 2.14 | 1.80 | 1.74 |
| 42 | 1.93 | Cl 55% | −0.10 | 3.41 | 2.37 | 1.89 |
| 43 | 1.98 | Cl 64% | 0.42 | 2.90 | 1.65 | 1.66 |
| 44 | 2.00 | Cl 60% | −0.43 | 3.75 | 1.62 | 1.65 |
| 45 | 2.02 | Rb 37% | 1.31 | 2.03 | 1.59 | 1.64 |
| 46 | 2.04 | Rb 49% | 0.84 | 2.40 | 2.32 | 1.86 |
| 47 | 2.04 | Cl 45% | 0.98 | 2.88 | 1.99 | 1.95 |
| 48 | 2.08 | Cl 66% | 0.66 | 2.47 | 1.72 | 1.62 |
| 49 | 2.11 | Cl 43% | 0.41 | 3.26 | 1.64 | 1.77 |
| 50 | 2.13 | Cl 41% | 1.10 | 2.30 | 1.68 | 1.69 |
| 51 | 2.14 | Cl 38% | 0.89 | 1.67 | 1.35 | 1.30 |
| 52 | 2.17 | Cl 52% | 0.56 | 2.10 | 1.33 | 1.33 |
| 53 | 2.18 | Cl 44% | 0.49 | 2.16 | 1.54 | 1.40 |
| 54 | 2.23 | Cl 45% | 0.73 | 2.48 | 1.69 | 1.63 |
| 55 | 2.23 | Cl 47% | 0.73 | 2.48 | 1.69 | 1.63 |
| 56 | 2.26 | Cl 51% | 0.65 | 1.68 | 1.46 | 1.27 |
| 57 | 2.28 | Cl 61% | 0.61 | 2.52 | 1.57 | 1.57 |
| 58 | 2.32 | Cl 54% | 1.13 | 1.77 | 2.03 | 1.64 |
| 59 | 2.34 | Cl 45% | 0.91 | 1.76 | 1.20 | 1.29 |
| 60 | 2.37 | Cl 54% | 0.64 | 2.26 | 1.59 | 1.49 |
| 61 | 2.38 | Cl 52% | 0.84 | 2.58 | 2.00 | 1.81 |
| 62 | 2.39 | Cl 73% | 0.84 | 2.58 | 2.00 | 1.81 |
| 63 | 2.43 | Cl 74% | 0.68 | 2.86 | 1.44 | 1.66 |
| 64 | 2.46 | Cl 64% | 1.23 | 2.13 | 1.71 | 1.69 |
| 65 | 2.49 | Cl 70% | 0.92 | 2.50 | 1.92 | 1.78 |
| 66 | 2.52 | Cl 71% | 1.57 | 1.24 | 1.92 | 1.58 |
| 67 | 2.54 | Cl 63% | 0.91 | 2.08 | 1.28 | 1.42 |
| 68 | 2.57 | Cl 66% | 0.95 | 2.68 | 1.64 | 1.76 |
| 69 | 2.60 | Cl 68% | 0.75 | 2.29 | 1.09 | 1.37 |
| 70 | 2.64 | Cl 64% | 0.86 | 2.12 | 1.63 | 1.54 |
| 71 | 2.67 | Cl 49% | 1.11 | 1.79 | 1.60 | 1.50 |
| 72 | 2.70 | Cl 61% | 0.62 | 2.57 | 1.45 | 1.55 |
| 73 | 2.75 | Cl 74% | 1.27 | 1.88 | 1.25 | 1.47 |
| 74 | 2.79 | Cl 65% | 1.06 | 2.20 | 1.87 | 1.71 |
| 75 | 2.80 | Cl 62% | 0.65 | 2.05 | 1.44 | 1.38 |
| 76 | 2.83 | Cl 51% | 1.14 | 1.82 | 1.59 | 1.51 |
| 77 | 2.88 | Cl 70% | 1.60 | 1.70 | 1.78 | 1.69 |
| 78 | 2.89 | Cl 68% | 1.38 | 1.63 | 1.58 | 1.53 |
| 79 | 2.92 | Cl 49% | 0.81 | 1.37 | 1.53 | 1.24 |
| 80 | 2.96 | Cl 73% | 0.68 | 2.07 | 1.53 | 1.43 |
| 81 | 3.00 | Cl 71% | 0.80 | 1.75 | 1.03 | 1.19 |
| 82 | 3.02 | Cl 70% | 0.87 | 2.36 | 1.57 | 1.60 |
| 83 | 3.03 | Cl 52% | 1.88 | 1.93 | 1.67 | 1.83 |
| 84 | 3.05 | Cl 63% | 1.41 | 1.67 | 1.50 | 1.53 |
| 85 | 3.07 | Cl 63% | 1.23 | 1.70 | 1.48 | 1.47 |
| 86 | 3.11 | Cl 62% | 1.61 | 2.18 | 1.91 | 1.90 |
| 87 | 3.11 | Cl 71% | 1.52 | 1.69 | 1.67 | 1.63 |
| 88 | 3.14 | Cl 65% | 1.36 | 1.77 | 1.35 | 1.49 |
| 89 | 3.19 | Cl 58% | 1.53 | 1.84 | 1.52 | 1.63 |
| 90 | 3.22 | Cl 66% | 1.74 | 1.64 | 1.51 | 1.63 |
| 91 | 3.26 | Cl 58% | 1.37 | 1.97 | 1.81 | 1.72 |
| 92 | 3.28 | Cl 65% | 1.73 | 2.03 | 1.76 | 1.84 |
| 93 | 3.30 | Cl 75% | 1.50 | 2.33 | 1.66 | 1.83 |
| 94 | 3.32 | Cl 76% | 1.35 | 2.02 | 1.59 | 1.65 |
| 95 | 3.35 | Cl 56% | 1.72 | 1.65 | 1.59 | 1.66 |
| 96 | 3.39 | Cl 64% | 2.08 | 1.91 | 2.15 | 2.05 |
| 97 | 3.42 | Cl 66% | 1.78 | 1.88 | 1.86 | 1.84 |
| 98 | 3.44 | Cl 65% | 1.83 | 1.49 | 1.79 | 1.70 |
| 99 | 3.45 | Cl 70% | 1.90 | 2.01 | 2.00 | 1.97 |
| 100 | 3.52 | Cl 69% | 1.72 | 2.03 | 1.99 | 1.92 |
| 101 | 3.53 | Cl 72% | 2.24 | 2.17 | 2.02 | 2.14 |
| 102 | 3.54 | Cl 69% | 1.95 | 2.18 | 2.16 | 2.10 |
| 103 | 3.55 | Cl 71% | 1.86 | 1.98 | 1.97 | 1.94 |
| 104 | 3.60 | Cl 73% | 2.21 | 2.29 | 2.43 | 2.31 |
| 105 | 3.63 | Cl 82% | 1.47 | 1.94 | 1.70 | 1.70 |
| 106 | 3.68 | Cl 70% | 1.64 | 1.66 | 1.46 | 1.58 |
| 107 | 3.70 | Cl 76% | 1.63 | 2.26 | 1.93 | 1.94 |
| 108 | 3.72 | Cl 71% | 1.92 | 1.87 | 1.89 | 1.89 |
| 109 | 3.77 | Cl 75% | 1.78 | 2.30 | 1.96 | 2.01 |
| 110 | 3.81 | Cl 74% | 2.21 | 1.94 | 2.07 | 2.07 |
| 111 | 3.82 | Cl 73% | 1.97 | 1.93 | 1.57 | 1.82 |
| 112 | 3.84 | Cl 82% | 1.61 | 2.17 | 2.11 | 1.96 |
| 113 | 3.88 | Cl 76% | 1.58 | 1.76 | 1.75 | 1.70 |
| 114 | 3.89 | Cl 73% | 1.35 | 1.96 | 1.46 | 1.59 |
| 115 | 3.96 | Cl 76% | 1.99 | 1.95 | 1.74 | 1.90 |
| 116 | 3.99 | Cl 76% | 1.70 | 1.78 | 1.89 | 1.79 |
| 117 | 4.01 | Cl 74% | 1.86 | 1.85 | 1.53 | 1.75 |
| 118 | 4.03 | Cl 76% | 2.04 | 1.90 | 2.06 | 2.00 |
| 119 | 4.11 | Cl 81% | 1.88 | 1.60 | 1.83 | 1.77 |
| 120 | 4.13 | Cl 84% | 1.99 | 1.69 | 1.95 | 1.88 |
| 121 | 4.18 | Cl 77% | 1.77 | 1.83 | 1.96 | 1.85 |
| 122 | 4.19 | Cl 73% | 1.47 | 1.98 | 1.51 | 1.65 |
| 123 | 4.24 | Cl 80% | 1.46 | 1.87 | 1.65 | 1.66 |
| 124 | 4.25 | Cl 83% | 1.36 | 1.90 | 1.73 | 1.67 |
| 125 | 4.28 | Cl 79% | 1.56 | 1.83 | 1.83 | 1.74 |
| 126 | 4.30 | Cl 81% | 1.85 | 1.75 | 1.69 | 1.77 |
| 127 | 4.32 | Cl 89% | 2.05 | 1.73 | 1.88 | 1.89 |
| 128 | 4.37 | Cl 68% | 1.46 | 1.42 | 1.64 | 1.51 |
| 129 | 4.46 | Cl 70% | 1.47 | 1.40 | 1.58 | 1.49 |
| 130 | 4.49 | Cl 64% | 1.88 | 0.99 | 1.10 | 1.32 |
| 131 | 4.63 | Cl 67% | 1.37 | 1.41 | 1.33 | 1.37 |
| 132 | 4.70 | Cl 70% | 1.45 | 1.70 | 1.61 | 1.59 |
| 133 | 4.71 | Cl 69% | 1.66 | 1.58 | 1.51 | 1.59 |
| 134 | 4.78 | Cl 62% | 1.87 | 1.17 | 1.46 | 1.50 |
| 135 | 4.89 | Cl 62% | 1.44 | 1.02 | 1.11 | 1.19 |
| 136 | 4.98 | Cl 56% | 1.00 | 1.62 | 1.44 | 1.35 |
| 137 | 5.07 | Cl 67% | 2.04 | 0.97 | 1.45 | 1.49 |
| 138 | 5.19 | Cl 55% | 0.71 | 2.01 | 1.58 | 1.44 |
| 139 | 5.27 | Cl 55% | 2.03 | 0.82 | 1.73 | 1.53 |
| 140 | 5.39 | Cl 51% | 1.86 | 1.15 | 1.16 | 1.39 |
| 141 | 5.44 | Cl 61% | 1.67 | 1.60 | 1.23 | 1.50 |
| 142 | 5.59 | Cl 55% | 0.80 | 1.96 | 1.47 | 1.41 |
| 143 | 5.60 | Cl 69% | 2.13 | 1.64 | 1.60 | 1.79 |
| 144 | 5.68 | Cl 75% | 2.31 | 0.97 | 1.78 | 1.69 |
| 145 | 5.80 | Cl 70% | 1.43 | 2.00 | 1.81 | 1.75 |
| 146 | 5.84 | Cl 79% | 2.67 | 0.98 | 2.09 | 1.91 |
| 147 | 5.97 | Cl 68% | 2.54 | 0.72 | 1.55 | 1.60 |
| 148 | 6.06 | Cl 62% | 2.37 | 0.92 | 1.50 | 1.59 |
| 149 | 6.21 | Cl 60% | 1.89 | 1.09 | 1.46 | 1.48 |
| 150 | 6.27 | Cl 86% | 2.96 | 0.82 | 1.89 | 1.89 |
| 151 | 6.34 | Cl 64% | 1.89 | 1.44 | 1.84 | 1.72 |
| 152 | 6.47 | Cl 78% | 1.93 | 1.50 | 1.63 | 1.69 |
| 153 | 6.55 | Cl 72% | 1.89 | 1.75 | 1.76 | 1.80 |
| 154 | 6.64 | Cl 76% | 2.18 | 1.24 | 1.63 | 1.68 |
| 155 | 6.68 | Cl 82% | 2.27 | 1.59 | 1.61 | 1.82 |
| 156 | 6.75 | Cl 86% | 1.54 | 2.09 | 1.96 | 1.87 |
| 157 | 6.80 | Cl 80% | 2.54 | 1.00 | 1.67 | 1.74 |
| 158 | 6.99 | Cl 75% | 1.38 | 1.85 | 1.81 | 1.68 |
| 159 | 7.16 | Cl 80% | 0.90 | 2.52 | 1.94 | 1.79 |
| 160 | 7.18 | Cl 72% | 1.17 | 2.35 | 1.71 | 1.74 |
| 161 | 7.26 | Cl 67% | 1.28 | 2.20 | 1.61 | 1.70 |
| 162 | 7.45 | Cl 65% | 2.15 | 1.44 | 1.57 | 1.72 |
| 163 | 7.49 | Cl 67% | 2.19 | 1.36 | 1.64 | 1.73 |
| 164 | 7.52 | Cl 77% | 1.52 | 1.93 | 1.41 | 1.62 |
| 165 | 7.56 | Cl 64% | 1.99 | 1.07 | 1.78 | 1.61 |
| 166 | 7.59 | Cl 69% | 1.63 | 1.68 | 1.70 | 1.67 |
| 167 | 7.64 | Cl 56% | 1.93 | 1.02 | 1.56 | 1.50 |
| 168 | 7.65 | Cl 69% | 1.65 | 1.45 | 1.63 | 1.58 |
| 169 | 7.77 | Cl 83% | 1.34 | 1.45 | 1.41 | 1.40 |
| 170 | 7.88 | Cl 77% | 1.54 | 1.28 | 1.41 | 1.41 |
| 171 | 7.97 | Cl 67% | 2.23 | 0.94 | 1.51 | 1.56 |
| 172 | 8.10 | Cl 73% | 1.34 | 1.43 | 1.47 | 1.41 |
| 173 | 8.14 | Cl 88% | 1.32 | 1.24 | 1.13 | 1.23 |
| 174 | 8.30 | Cl 75% | 1.09 | 1.56 | 1.37 | 1.34 |
| 175 | 8.34 | Cl 84% | 1.40 | 1.29 | 1.25 | 1.31 |
| 176 | 8.50 | Cl 79% | 1.24 | 1.44 | 1.16 | 1.28 |
| 177 | 8.55 | Cl 75% | 1.53 | 1.40 | 1.17 | 1.36 |
| 178 | 8.76 | Cl 66% | 1.69 | 1.04 | 1.30 | 1.34 |
| 179 | 8.82 | Cl 64% | 1.70 | 0.99 | 1.06 | 1.25 |
| 180 | 8.99 | Cl 61% | 1.68 | 1.09 | 1.06 | 1.28 |

Over the whole mesh, with the branches numbered by frequency at each wave vector:

| Branch | Range (THz) | Mean γ | Its standard deviation | Heat capacity at 300 K (k) | Mostly |
| --- | --- | --- | --- | --- | --- |
| 1 | 0.15 to 0.75 | −1.28 | 0.76 | 0.999 | Rb 40% |
| 2 | 0.22 to 0.80 | −1.08 | 0.80 | 0.999 | Rb 41% |
| 3 | 0.37 to 0.84 | −1.51 | 0.87 | 0.999 | Rb 43% |
| 4 | 0.57 to 0.90 | −1.40 | 0.94 | 0.999 | Rb 44% |
| 5 | 0.59 to 0.93 | −1.05 | 0.60 | 0.999 | Rb 43% |
| 6 | 0.70 to 0.98 | −0.91 | 0.54 | 0.998 | Rb 44% |
| 7 | 0.78 to 1.01 | −0.50 | 0.55 | 0.998 | Rb 45% |
| 8 | 0.89 to 1.04 | −0.17 | 0.42 | 0.998 | Rb 47% |
| 9 | 0.92 to 1.06 | 0.04 | 0.39 | 0.998 | Rb 48% |
| 10 | 0.97 to 1.08 | 0.28 | 0.32 | 0.998 | Rb 49% |
| 11 | 1.00 to 1.10 | 0.40 | 0.33 | 0.998 | Rb 50% |
| 12 | 1.04 to 1.13 | 0.55 | 0.26 | 0.997 | Rb 51% |
| 13 | 1.08 to 1.16 | 0.63 | 0.30 | 0.997 | Rb 53% |
| 14 | 1.12 to 1.19 | 0.79 | 0.28 | 0.997 | Rb 54% |
| 15 | 1.14 to 1.20 | 0.94 | 0.30 | 0.997 | Rb 55% |
| 16 | 1.18 to 1.25 | 0.97 | 0.40 | 0.997 | Rb 55% |
| 17 | 1.19 to 1.30 | 0.95 | 0.33 | 0.997 | Rb 56% |
| 18 | 1.21 to 1.34 | 0.93 | 0.31 | 0.997 | Rb 57% |
| 19 | 1.25 to 1.37 | 0.97 | 0.34 | 0.996 | Rb 58% |
| 20 | 1.27 to 1.39 | 1.02 | 0.26 | 0.996 | Rb 58% |
| 21 | 1.30 to 1.41 | 1.09 | 0.30 | 0.996 | Rb 59% |
| 22 | 1.32 to 1.43 | 1.12 | 0.27 | 0.996 | Rb 60% |
| 23 | 1.34 to 1.46 | 1.19 | 0.27 | 0.996 | Rb 60% |
| 24 | 1.37 to 1.48 | 1.21 | 0.25 | 0.996 | Rb 61% |
| 25 | 1.39 to 1.50 | 1.30 | 0.26 | 0.996 | Rb 62% |
| 26 | 1.42 to 1.52 | 1.38 | 0.25 | 0.995 | Rb 62% |
| 27 | 1.44 to 1.55 | 1.47 | 0.25 | 0.995 | Rb 61% |
| 28 | 1.46 to 1.57 | 1.51 | 0.23 | 0.995 | Rb 61% |
| 29 | 1.48 to 1.59 | 1.51 | 0.21 | 0.995 | Rb 60% |
| 30 | 1.50 to 1.61 | 1.51 | 0.18 | 0.995 | Rb 61% |
| 31 | 1.52 to 1.66 | 1.52 | 0.21 | 0.995 | Rb 59% |
| 32 | 1.53 to 1.69 | 1.55 | 0.18 | 0.994 | Rb 59% |
| 33 | 1.57 to 1.71 | 1.56 | 0.20 | 0.994 | Rb 57% |
| 34 | 1.60 to 1.74 | 1.53 | 0.20 | 0.994 | Rb 55% |
| 35 | 1.65 to 1.76 | 1.49 | 0.19 | 0.994 | Rb 53% |
| 36 | 1.66 to 1.79 | 1.48 | 0.22 | 0.994 | Rb 49% |
| 37 | 1.69 to 1.82 | 1.44 | 0.23 | 0.993 | Rb 46% |
| 38 | 1.75 to 1.84 | 1.41 | 0.27 | 0.993 | Rb 41% |
| 39 | 1.77 to 1.87 | 1.36 | 0.30 | 0.993 | Cl 41% |
| 40 | 1.82 to 1.90 | 1.37 | 0.27 | 0.993 | Cl 44% |
| 41 | 1.85 to 1.92 | 1.37 | 0.25 | 0.992 | Cl 45% |
| 42 | 1.88 to 1.95 | 1.42 | 0.22 | 0.992 | Cl 47% |
| 43 | 1.91 to 1.98 | 1.43 | 0.20 | 0.992 | Cl 50% |
| 44 | 1.94 to 1.99 | 1.45 | 0.19 | 0.992 | Cl 49% |
| 45 | 1.96 to 2.05 | 1.50 | 0.19 | 0.992 | Cl 50% |
| 46 | 1.99 to 2.09 | 1.52 | 0.14 | 0.991 | Cl 52% |
| 47 | 2.01 to 2.12 | 1.52 | 0.15 | 0.991 | Cl 52% |
| 48 | 2.04 to 2.15 | 1.52 | 0.14 | 0.991 | Cl 53% |
| 49 | 2.06 to 2.17 | 1.51 | 0.14 | 0.991 | Cl 52% |
| 50 | 2.09 to 2.20 | 1.54 | 0.13 | 0.990 | Cl 53% |
| 51 | 2.12 to 2.22 | 1.55 | 0.13 | 0.990 | Cl 55% |
| 52 | 2.14 to 2.27 | 1.54 | 0.11 | 0.990 | Cl 56% |
| 53 | 2.16 to 2.29 | 1.58 | 0.13 | 0.990 | Cl 57% |
| 54 | 2.19 to 2.32 | 1.60 | 0.12 | 0.989 | Cl 58% |
| 55 | 2.20 to 2.34 | 1.60 | 0.11 | 0.989 | Cl 58% |
| 56 | 2.24 to 2.37 | 1.61 | 0.11 | 0.989 | Cl 60% |
| 57 | 2.26 to 2.39 | 1.60 | 0.11 | 0.989 | Cl 60% |
| 58 | 2.29 to 2.41 | 1.57 | 0.11 | 0.988 | Cl 61% |
| 59 | 2.33 to 2.44 | 1.55 | 0.11 | 0.988 | Cl 61% |
| 60 | 2.35 to 2.46 | 1.54 | 0.11 | 0.988 | Cl 60% |
| 61 | 2.39 to 2.48 | 1.57 | 0.12 | 0.987 | Cl 61% |
| 62 | 2.40 to 2.52 | 1.58 | 0.12 | 0.987 | Cl 61% |
| 63 | 2.43 to 2.55 | 1.61 | 0.13 | 0.987 | Cl 60% |
| 64 | 2.46 to 2.59 | 1.60 | 0.13 | 0.987 | Cl 62% |
| 65 | 2.49 to 2.61 | 1.64 | 0.11 | 0.986 | Cl 63% |
| 66 | 2.51 to 2.62 | 1.61 | 0.13 | 0.986 | Cl 62% |
| 67 | 2.54 to 2.66 | 1.61 | 0.12 | 0.986 | Cl 62% |
| 68 | 2.56 to 2.70 | 1.61 | 0.13 | 0.985 | Cl 62% |
| 69 | 2.60 to 2.72 | 1.60 | 0.12 | 0.985 | Cl 64% |
| 70 | 2.63 to 2.76 | 1.56 | 0.15 | 0.985 | Cl 66% |
| 71 | 2.66 to 2.78 | 1.56 | 0.13 | 0.984 | Cl 64% |
| 72 | 2.70 to 2.80 | 1.57 | 0.13 | 0.984 | Cl 62% |
| 73 | 2.72 to 2.84 | 1.55 | 0.13 | 0.984 | Cl 63% |
| 74 | 2.76 to 2.86 | 1.59 | 0.12 | 0.983 | Cl 63% |
| 75 | 2.79 to 2.90 | 1.58 | 0.14 | 0.983 | Cl 62% |
| 76 | 2.81 to 2.93 | 1.58 | 0.11 | 0.983 | Cl 62% |
| 77 | 2.83 to 2.94 | 1.62 | 0.12 | 0.982 | Cl 61% |
| 78 | 2.87 to 2.96 | 1.58 | 0.12 | 0.982 | Cl 62% |
| 79 | 2.90 to 3.00 | 1.61 | 0.14 | 0.982 | Cl 62% |
| 80 | 2.93 to 3.01 | 1.59 | 0.13 | 0.981 | Cl 63% |
| 81 | 2.96 to 3.03 | 1.59 | 0.16 | 0.981 | Cl 62% |
| 82 | 2.98 to 3.07 | 1.57 | 0.13 | 0.981 | Cl 61% |
| 83 | 3.01 to 3.12 | 1.60 | 0.13 | 0.980 | Cl 62% |
| 84 | 3.04 to 3.15 | 1.62 | 0.15 | 0.980 | Cl 63% |
| 85 | 3.07 to 3.17 | 1.65 | 0.14 | 0.980 | Cl 62% |
| 86 | 3.09 to 3.19 | 1.68 | 0.14 | 0.979 | Cl 62% |
| 87 | 3.12 to 3.22 | 1.72 | 0.13 | 0.979 | Cl 62% |
| 88 | 3.15 to 3.23 | 1.73 | 0.14 | 0.978 | Cl 62% |
| 89 | 3.19 to 3.26 | 1.74 | 0.14 | 0.978 | Cl 62% |
| 90 | 3.22 to 3.29 | 1.74 | 0.14 | 0.978 | Cl 63% |
| 91 | 3.24 to 3.32 | 1.72 | 0.13 | 0.977 | Cl 65% |
| 92 | 3.25 to 3.34 | 1.73 | 0.14 | 0.977 | Cl 67% |
| 93 | 3.30 to 3.37 | 1.73 | 0.11 | 0.977 | Cl 67% |
| 94 | 3.32 to 3.40 | 1.76 | 0.11 | 0.976 | Cl 70% |
| 95 | 3.34 to 3.42 | 1.83 | 0.12 | 0.976 | Cl 69% |
| 96 | 3.37 to 3.45 | 1.81 | 0.13 | 0.976 | Cl 68% |
| 97 | 3.40 to 3.47 | 1.83 | 0.13 | 0.975 | Cl 69% |
| 98 | 3.44 to 3.49 | 1.87 | 0.14 | 0.975 | Cl 70% |
| 99 | 3.46 to 3.51 | 1.87 | 0.12 | 0.974 | Cl 70% |
| 100 | 3.49 to 3.55 | 1.91 | 0.13 | 0.974 | Cl 71% |
| 101 | 3.51 to 3.57 | 1.87 | 0.13 | 0.974 | Cl 71% |
| 102 | 3.54 to 3.60 | 1.89 | 0.12 | 0.973 | Cl 73% |
| 103 | 3.56 to 3.63 | 1.94 | 0.12 | 0.973 | Cl 73% |
| 104 | 3.59 to 3.66 | 1.99 | 0.14 | 0.973 | Cl 73% |
| 105 | 3.62 to 3.68 | 1.92 | 0.13 | 0.972 | Cl 74% |
| 106 | 3.65 to 3.71 | 1.90 | 0.13 | 0.972 | Cl 73% |
| 107 | 3.67 to 3.73 | 1.95 | 0.13 | 0.971 | Cl 75% |
| 108 | 3.70 to 3.75 | 1.98 | 0.14 | 0.971 | Cl 76% |
| 109 | 3.74 to 3.79 | 1.99 | 0.16 | 0.970 | Cl 76% |
| 110 | 3.76 to 3.82 | 1.94 | 0.12 | 0.970 | Cl 76% |
| 111 | 3.79 to 3.84 | 1.90 | 0.14 | 0.970 | Cl 77% |
| 112 | 3.81 to 3.88 | 1.88 | 0.11 | 0.969 | Cl 76% |
| 113 | 3.84 to 3.90 | 1.91 | 0.11 | 0.969 | Cl 78% |
| 114 | 3.87 to 3.93 | 1.87 | 0.10 | 0.968 | Cl 77% |
| 115 | 3.88 to 3.96 | 1.85 | 0.10 | 0.968 | Cl 77% |
| 116 | 3.93 to 4.01 | 1.85 | 0.11 | 0.967 | Cl 78% |
| 117 | 3.96 to 4.05 | 1.83 | 0.10 | 0.966 | Cl 77% |
| 118 | 4.00 to 4.09 | 1.82 | 0.09 | 0.966 | Cl 79% |
| 119 | 4.04 to 4.13 | 1.80 | 0.08 | 0.965 | Cl 78% |
| 120 | 4.07 to 4.16 | 1.79 | 0.09 | 0.965 | Cl 79% |
| 121 | 4.10 to 4.20 | 1.77 | 0.08 | 0.964 | Cl 78% |
| 122 | 4.14 to 4.22 | 1.76 | 0.07 | 0.964 | Cl 80% |
| 123 | 4.17 to 4.24 | 1.75 | 0.07 | 0.963 | Cl 79% |
| 124 | 4.21 to 4.26 | 1.73 | 0.09 | 0.963 | Cl 80% |
| 125 | 4.23 to 4.30 | 1.70 | 0.08 | 0.962 | Cl 81% |
| 126 | 4.27 to 4.33 | 1.68 | 0.10 | 0.962 | Cl 80% |
| 127 | 4.30 to 4.38 | 1.62 | 0.11 | 0.961 | Cl 76% |
| 128 | 4.34 to 4.43 | 1.57 | 0.08 | 0.960 | Cl 72% |
| 129 | 4.38 to 4.47 | 1.47 | 0.09 | 0.959 | Cl 69% |
| 130 | 4.46 to 4.58 | 1.40 | 0.07 | 0.958 | Cl 66% |
| 131 | 4.50 to 4.65 | 1.35 | 0.06 | 0.957 | Cl 65% |
| 132 | 4.56 to 4.74 | 1.37 | 0.12 | 0.955 | Cl 63% |
| 133 | 4.67 to 4.82 | 1.34 | 0.22 | 0.953 | Cl 59% |
| 134 | 4.73 to 4.92 | 1.37 | 0.16 | 0.952 | Cl 61% |
| 135 | 4.84 to 5.00 | 1.42 | 0.18 | 0.950 | Cl 60% |
| 136 | 4.95 to 5.08 | 1.49 | 0.07 | 0.948 | Cl 58% |
| 137 | 5.08 to 5.22 | 1.48 | 0.08 | 0.946 | Cl 62% |
| 138 | 5.16 to 5.33 | 1.39 | 0.06 | 0.944 | Cl 58% |
| 139 | 5.21 to 5.39 | 1.49 | 0.13 | 0.942 | Cl 59% |
| 140 | 5.35 to 5.46 | 1.44 | 0.11 | 0.940 | Cl 60% |
| 141 | 5.41 to 5.58 | 1.51 | 0.13 | 0.938 | Cl 62% |
| 142 | 5.49 to 5.60 | 1.61 | 0.20 | 0.937 | Cl 65% |
| 143 | 5.55 to 5.70 | 1.68 | 0.14 | 0.935 | Cl 64% |
| 144 | 5.69 to 5.85 | 1.78 | 0.10 | 0.932 | Cl 70% |
| 145 | 5.76 to 5.96 | 1.78 | 0.09 | 0.930 | Cl 74% |
| 146 | 5.82 to 6.09 | 1.80 | 0.08 | 0.927 | Cl 75% |
| 147 | 5.96 to 6.17 | 1.63 | 0.12 | 0.925 | Cl 69% |
| 148 | 6.03 to 6.23 | 1.65 | 0.14 | 0.924 | Cl 68% |
| 149 | 6.13 to 6.29 | 1.69 | 0.09 | 0.922 | Cl 72% |
| 150 | 6.20 to 6.40 | 1.75 | 0.12 | 0.920 | Cl 74% |
| 151 | 6.30 to 6.51 | 1.65 | 0.08 | 0.918 | Cl 64% |
| 152 | 6.37 to 6.59 | 1.72 | 0.05 | 0.915 | Cl 73% |
| 153 | 6.49 to 6.66 | 1.74 | 0.06 | 0.913 | Cl 75% |
| 154 | 6.56 to 6.73 | 1.73 | 0.05 | 0.910 | Cl 78% |
| 155 | 6.66 to 6.86 | 1.73 | 0.04 | 0.908 | Cl 80% |
| 156 | 6.74 to 6.90 | 1.74 | 0.06 | 0.906 | Cl 78% |
| 157 | 6.81 to 7.00 | 1.69 | 0.06 | 0.904 | Cl 75% |
| 158 | 6.95 to 7.11 | 1.71 | 0.05 | 0.901 | Cl 77% |
| 159 | 7.07 to 7.20 | 1.67 | 0.05 | 0.898 | Cl 77% |
| 160 | 7.17 to 7.25 | 1.71 | 0.05 | 0.896 | Cl 75% |
| 161 | 7.23 to 7.36 | 1.67 | 0.05 | 0.894 | Cl 72% |
| 162 | 7.33 to 7.45 | 1.65 | 0.05 | 0.892 | Cl 73% |
| 163 | 7.35 to 7.50 | 1.66 | 0.04 | 0.890 | Cl 71% |
| 164 | 7.40 to 7.57 | 1.65 | 0.04 | 0.889 | Cl 71% |
| 165 | 7.49 to 7.59 | 1.63 | 0.03 | 0.887 | Cl 69% |
| 166 | 7.56 to 7.65 | 1.62 | 0.03 | 0.885 | Cl 69% |
| 167 | 7.63 to 7.79 | 1.53 | 0.04 | 0.883 | Cl 69% |
| 168 | 7.67 to 7.90 | 1.55 | 0.05 | 0.880 | Cl 68% |
| 169 | 7.76 to 7.94 | 1.56 | 0.04 | 0.878 | Cl 71% |
| 170 | 7.85 to 8.06 | 1.36 | 0.04 | 0.875 | Cl 78% |
| 171 | 7.93 to 8.09 | 1.39 | 0.07 | 0.873 | Cl 74% |
| 172 | 7.99 to 8.21 | 1.37 | 0.05 | 0.871 | Cl 73% |
| 173 | 8.06 to 8.32 | 1.34 | 0.04 | 0.868 | Cl 76% |
| 174 | 8.22 to 8.39 | 1.34 | 0.04 | 0.865 | Cl 74% |
| 175 | 8.34 to 8.46 | 1.36 | 0.04 | 0.862 | Cl 77% |
| 176 | 8.39 to 8.54 | 1.32 | 0.04 | 0.861 | Cl 76% |
| 177 | 8.46 to 8.63 | 1.31 | 0.03 | 0.859 | Cl 74% |
| 178 | 8.53 to 8.80 | 1.31 | 0.04 | 0.855 | Cl 70% |
| 179 | 8.59 to 8.88 | 1.29 | 0.04 | 0.852 | Cl 66% |
| 180 | 8.78 to 8.98 | 1.29 | 0.03 | 0.848 | Cl 61% |

#### Expansion to first order

Warming at a fixed cell builds up a thermal pressure, positive in compression, whose slope with temperature is Σ c·γᵢ/V over the modes, where c is a mode's heat capacity. Letting the cell yield turns that into α = S·Σ c·γ/V. At 300 K, Cv = 2.8867 k per atom and V = 29.597 Å³ per atom, so Cv/V = 1.3466 MPa/K.

| Direction | γ, weighted by heat capacity | Thermal pressure's slope (MPa/K) | α (10⁻⁶/K) |
| --- | --- | --- | --- |
| xx | 1.066 | 1.435 | −1.39 |
| yy | 1.796 | 2.418 | 45.67 |
| zz | 1.408 | 1.897 | 22.49 |
| yz | −0.019 | −0.026 | 15.43 |
| xz | 0.019 | 0.025 | 1.54 |
| xy | 0.042 | 0.057 | 5.60 |

The first three add up to a volume coefficient of 66.8×10⁻⁶/K, and the shears are engineering strains. The tensor's principal values are −1.6, 20.2, 48.2×10⁻⁶/K. Zero-point motion alone swells the static cell by 0.68% in volume. The heat capacity at constant pressure adds T·V·α·C·α, which is 0.0971 k per atom at 300 K.

| T (K) | γ = αBV/Cv | α along a (10⁻⁶/K) | along b | along c | α volume | Volume over the static one (%) | Cp (J/(K mol of atoms)) |
| --- | --- | --- | --- | --- | --- | --- | --- |
| 30 | 1.000 | −9.28 | 17.65 | 7.01 | 12.63 | 0.689 | 6.497 |
| 40 | 1.160 | −10.44 | 24.19 | 11.04 | 21.06 | 0.706 | 9.344 |
| 50 | 1.247 | −10.40 | 28.98 | 14.29 | 28.49 | 0.731 | 11.770 |
| 75 | 1.346 | −8.52 | 36.15 | 19.70 | 42.19 | 0.820 | 16.197 |
| 100 | 1.384 | −6.47 | 39.82 | 22.74 | 50.70 | 0.937 | 18.988 |
| 125 | 1.402 | −4.92 | 41.90 | 24.55 | 56.05 | 1.071 | 20.787 |
| 150 | 1.412 | −3.83 | 43.18 | 25.69 | 59.53 | 1.216 | 21.990 |
| 200 | 1.422 | −2.52 | 44.58 | 26.96 | 63.52 | 1.525 | 23.442 |
| 250 | 1.427 | −1.81 | 45.28 | 27.60 | 65.58 | 1.848 | 24.269 |
| 300 | 1.429 | −1.39 | 45.68 | 27.97 | 66.77 | 2.179 | 24.809 |
| 350 | 1.431 | −1.13 | 45.93 | 28.20 | 67.51 | 2.515 | 25.202 |
| 400 | 1.432 | −0.96 | 46.09 | 28.35 | 68.00 | 2.854 | 25.513 |
| 450 | 1.432 | −0.84 | 46.20 | 28.46 | 68.34 | 3.195 | 25.773 |
| 500 | 1.433 | −0.75 | 46.28 | 28.53 | 68.58 | 3.537 | 26.002 |
| 600 | 1.433 | −0.63 | 46.39 | 28.63 | 68.91 | 4.225 | 26.403 |

Under 30 K the mesh is too coarse for the few modes that count. By 700 K the strain from warming has passed 1.7% in the mean or 3% in one direction, and a theory of first order gives no value.

#### The quasi-harmonic approximation over volume

At each of these volumes the cell's shape and the atoms were relaxed in the static potential, and the phonons were calculated again. Energies are in meV per atom, the static one being measured from the static minimum.

| Change (%) | Volume (Å³/atom) | Static energy | Static pressure (GPa) | Lowest mode (THz) | Mean (THz) | Phonons' free energy at 0 K | 300 K | 600 K | 900 K | In the fit |
| --- | --- | --- | --- | --- | --- | --- | --- | --- | --- | --- |
| −3.5 | 28.561 | 3.46 | 1.102 | 0.14 | 3.934 | 24.40 | −49.04 | −208.13 | −407.25 | yes |
| −2.0 | 29.005 | 1.10 | 0.607 | 0.15 | 3.844 | 23.85 | −50.66 | −211.26 | −411.91 | yes |
| −1.0 | 29.301 | 0.27 | 0.296 | 0.15 | 3.785 | 23.48 | −51.81 | −213.49 | −415.23 | yes |
| 0.0 | 29.597 | 0.00 | 0.000 | 0.15 | 3.726 | 23.11 | −52.96 | −215.71 | −418.55 | yes |
| 1.0 | 29.893 | 0.26 | −0.281 | 0.15 | 3.668 | 22.75 | −54.15 | −218.04 | −422.01 | yes |
| 2.0 | 30.189 | 1.03 | −0.546 | 0.15 | 3.610 | 22.39 | −55.36 | −220.39 | −425.52 | yes |
| 3.5 | 30.633 | 3.06 | −0.917 | 0.15 | 3.525 | 21.87 | −57.22 | −224.00 | −430.91 | yes |
| 5.0 | 31.077 | 6.08 | −1.257 | 0.15 | 3.442 | 21.35 | −59.13 | −227.73 | −436.49 | yes |
| 7.0 | 31.669 | 11.49 | −1.663 | 0.15 | 3.333 | 20.68 | −61.80 | −232.95 | −444.28 | yes |
| 9.5 | 32.409 | 20.20 | −2.096 | 0.14 | 3.204 | 19.88 | −65.25 | −239.72 | −454.40 | yes |

The static energy is fitted by a third-order Birch–Murnaghan curve, which gives the calculated pressures within 0.02 GPa, and the phonons' free energy by a parabola, which misses it at 300 K by at most 0.018 meV per atom. Their sum F is least at the equilibrium volume. There B = V·∂²F/∂V², α = (∂s/∂V)/B with s the entropy, and Cp = Cv + T·V·B·α².

| T (K) | Volume (Å³/atom) | B (GPa) | α volume (10⁻⁶/K) | The same to first order | Cp (J/(K mol of atoms)) |
| --- | --- | --- | --- | --- | --- |
| 0 | 29.7981 | 28.1 | 0.0 | 0.0 | 0.000 |
| 50 | 29.8154 | 27.8 | 31.8 | 28.5 | 11.895 |
| 75 | 29.8453 | 27.5 | 46.8 | 42.2 | 16.324 |
| 100 | 29.8847 | 27.2 | 56.6 | 50.7 | 19.108 |
| 125 | 29.9290 | 26.8 | 63.3 | 56.1 | 20.901 |
| 150 | 29.9790 | 26.5 | 68.3 | 59.5 | 22.103 |
| 200 | 30.0867 | 25.7 | 75.4 | 63.5 | 23.569 |
| 250 | 30.2050 | 24.9 | 80.9 | 65.6 | 24.436 |
| 300 | 30.3310 | 24.1 | 85.8 | 66.8 | 25.044 |
| 350 | 30.4647 | 23.3 | 90.7 | 67.5 | 25.534 |
| 400 | 30.6071 | 22.5 | 95.8 | 68.0 | 25.975 |
| 450 | 30.7581 | 21.6 | 101.2 | 68.3 | 26.406 |
| 500 | 30.9187 | 20.7 | 107.2 | 68.6 | 26.854 |
| 600 | 31.2737 | 18.8 | 121.4 | 68.9 | 27.878 |
| 700 | 31.6835 | 16.8 | 140.2 | none | 29.222 |
| 800 | 32.1711 | 14.7 | 166.9 | none | 31.167 |

By 900 K the least free energy has left the volumes in the fit, and no value is given.

#### Error bars

The first-order calculation was repeated with a supercell of 120 atoms, a mesh of 8×4×4 and strains of ±1.0%. Its lowest mode is 0.15 THz. At 300 K the two runs give the following.

| Run | α along a (10⁻⁶/K) | along b | along c | α volume | γ = αBV/Cv | Static B (GPa) | Cp (J/(K mol of atoms)) | Entropy (J/(K mol of atoms)) |
| --- | --- | --- | --- | --- | --- | --- | --- | --- |
| Main | −1.39 | 45.68 | 27.97 | 66.77 | 1.43 | 28.82 | 24.81 | 42.95 |
| Repeated | −6.48 | 47.61 | 34.14 | 67.77 | 1.45 | 28.81 | 24.87 | 42.95 |

The fit over volume was repeated without an outer volume.

| Fit | B (GPa) | α volume (10⁻⁶/K) |
| --- | --- | --- |
| All volumes | 24.14 | 85.82 |
| Without the smallest | 24.24 | 85.57 |
| Without the largest | 24.20 | 85.63 |

The potential was tested against r²SCAN+rVV10 in a cell of 60 atoms of ordering F3-145, at rest and with every atom moved at random by about 0.06 Å along each axis, one way and then the opposite way. The part of the forces that changes sign is harmonic, and the part that keeps its sign is anharmonic.

| Part | DFT's rms force (eV/Å) | The potential's over DFT's, by least squares | Rms miss |
| --- | --- | --- | --- |
| Harmonic | 0.2954 | 1.00 | 4% |
| Anharmonic | 0.0482 | 1.02 | 4% |

Scaling each set of constants to match DFT gives a further row. The expansion goes as the cubic constants over the square of the harmonic ones, γ as their plain ratio, B as the harmonic ones, and the entropy as −1.5R times their logarithm.

| Value | Source | Arithmetic | Change |
| --- | --- | --- | --- |
| Volume expansion, first order (10⁻⁶/K) | supercell, mesh and strain | 67.77 − 66.77 | 1.00 |
| Volume expansion, first order (10⁻⁶/K) | the two theories | 85.82 − 66.77 | 19.05 |
| Volume expansion, first order (10⁻⁶/K) | the overall force ratio to DFT | 66.77 × (1.00²/1.02 − 1) | −1.31 |
| Volume expansion, quasi-harmonic over volume (10⁻⁶/K) | the two theories | 66.77 − 85.82 | −19.05 |
| Volume expansion, quasi-harmonic over volume (10⁻⁶/K) | the fit's range | 85.57 − 85.82 | −0.25 |
| Volume expansion, quasi-harmonic over volume (10⁻⁶/K) | the overall force ratio to DFT | 85.82 × (1.00²/1.02 − 1) | −1.68 |
| Grüneisen parameter, αBV/Cv | supercell, mesh and strain | 1.45 − 1.43 | 0.02 |
| Grüneisen parameter, αBV/Cv | the two theories | 19.05 × 0.0214, which is BV/Cv in 10⁶ K | 0.41 |
| Grüneisen parameter, αBV/Cv | the overall force ratio to DFT | 1.43 × (1.00/1.02 − 1) | −0.03 |
| Cp (J/(K mol of atoms)) | supercell, mesh and strain | 24.87 − 24.81 | 0.06 |
| Cp (J/(K mol of atoms)) | the expansion's bar | 2 × 19.12/69.90 × 0.81, which is Cp − Cv; 69.90 is the sum of the principal expansions without their signs | 0.44 |
| Vibrational entropy (J/(K mol of atoms)) | supercell, mesh and strain | 42.95 − 42.95 | 0.00 |
| Vibrational entropy (J/(K mol of atoms)) | the overall force ratio to DFT | 1.5R × ln 1.00 | 0.00 |
| Static bulk modulus (GPa) | supercell, mesh and strain | 28.81 − 28.82 | −0.01 |
| Static bulk modulus (GPa) | the overall force ratio to DFT | 28.82 × (1/1.00 − 1) | 0.00 |
| Bulk modulus, quasi-harmonic over volume (GPa) | the fit's range | 24.24 − 24.14 | 0.10 |
| Bulk modulus, quasi-harmonic over volume (GPa) | the overall force ratio to DFT | 24.14 × (1/1.00 − 1) | 0.00 |

A value's bar is the root of the sum of the squares of its changes, and at least one in the last place that is printed.

### Ordering F3-820

The ordering (P1, 60 atoms) was taken from DFT and relaxed again in the learned potential, since phonons need a structure at rest in the forces that are used. Its volume went from 29.899 to 29.611 Å³ per atom, a change of −1.0%, and the furthest that an atom moved within the cell was 0.071 Å. The conventional cell is then a = 7.533, b = 12.936 and c = 19.677 Å, with α = 109.0°, β = 100.8° and γ = 90.2°.

The force constants come from moving each of the 60 atoms of the primitive cell by ±0.02 Å along three axes, in a supercell of 240 atoms whose shortest repeat is 19.7 Å. On a mesh of 10×6×4 wave vectors, which avoids Γ, the frequencies reach 9.10 THz and average 3.70 THz. The lowest is 0.14 THz, so none is imaginary.

The mesh's modes are spread as follows, per atom of the crystal. Each mode is divided among the elements by their shares of its kinetic energy.

| Frequency (THz) | All | Cl | Sr | Ca | Cd | Rb |
| --- | --- | --- | --- | --- | --- | --- |
| 0.00 to 0.30 | 0.0011 | 0.0004 | 0.0001 | 0.0001 | 0.0001 | 0.0004 |
| 0.30 to 0.61 | 0.0317 | 0.0131 | 0.0023 | 0.0008 | 0.0022 | 0.0132 |
| 0.61 to 0.91 | 0.1099 | 0.0463 | 0.0062 | 0.0020 | 0.0060 | 0.0493 |
| 0.91 to 1.21 | 0.1644 | 0.0637 | 0.0066 | 0.0023 | 0.0087 | 0.0831 |
| 1.21 to 1.52 | 0.1858 | 0.0624 | 0.0064 | 0.0020 | 0.0095 | 0.1055 |
| 1.52 to 1.82 | 0.1754 | 0.0625 | 0.0076 | 0.0023 | 0.0144 | 0.0886 |
| 1.82 to 2.12 | 0.1760 | 0.0816 | 0.0096 | 0.0037 | 0.0206 | 0.0604 |
| 2.12 to 2.43 | 0.1867 | 0.1062 | 0.0108 | 0.0041 | 0.0205 | 0.0450 |
| 2.43 to 2.73 | 0.1769 | 0.1076 | 0.0126 | 0.0040 | 0.0177 | 0.0351 |
| 2.73 to 3.03 | 0.1794 | 0.1150 | 0.0134 | 0.0033 | 0.0172 | 0.0305 |
| 3.03 to 3.34 | 0.1721 | 0.1094 | 0.0148 | 0.0039 | 0.0161 | 0.0279 |
| 3.34 to 3.64 | 0.1851 | 0.1295 | 0.0139 | 0.0059 | 0.0105 | 0.0254 |
| 3.64 to 3.94 | 0.1707 | 0.1300 | 0.0092 | 0.0064 | 0.0068 | 0.0183 |
| 3.94 to 4.25 | 0.1450 | 0.1174 | 0.0057 | 0.0048 | 0.0078 | 0.0094 |
| 4.25 to 4.55 | 0.0901 | 0.0667 | 0.0061 | 0.0061 | 0.0080 | 0.0033 |
| 4.55 to 4.85 | 0.0751 | 0.0481 | 0.0102 | 0.0079 | 0.0075 | 0.0014 |
| 4.85 to 5.16 | 0.0708 | 0.0405 | 0.0149 | 0.0076 | 0.0069 | 0.0009 |
| 5.16 to 5.46 | 0.0400 | 0.0246 | 0.0060 | 0.0068 | 0.0022 | 0.0004 |
| 5.46 to 5.76 | 0.0576 | 0.0337 | 0.0070 | 0.0137 | 0.0029 | 0.0004 |
| 5.76 to 6.07 | 0.0557 | 0.0371 | 0.0064 | 0.0099 | 0.0021 | 0.0002 |
| 6.07 to 6.37 | 0.0396 | 0.0278 | 0.0040 | 0.0066 | 0.0011 | 0.0001 |
| 6.37 to 6.67 | 0.0468 | 0.0348 | 0.0035 | 0.0073 | 0.0012 | 0.0001 |
| 6.67 to 6.98 | 0.0597 | 0.0446 | 0.0035 | 0.0101 | 0.0014 | 0.0001 |
| 6.98 to 7.28 | 0.0999 | 0.0743 | 0.0076 | 0.0154 | 0.0025 | 0.0001 |
| 7.28 to 7.58 | 0.0553 | 0.0402 | 0.0028 | 0.0106 | 0.0016 | 0.0001 |
| 7.58 to 7.88 | 0.0531 | 0.0410 | 0.0029 | 0.0070 | 0.0020 | 0.0001 |
| 7.88 to 8.19 | 0.0658 | 0.0483 | 0.0021 | 0.0140 | 0.0012 | 0.0002 |
| 8.19 to 8.49 | 0.0618 | 0.0455 | 0.0019 | 0.0136 | 0.0006 | 0.0002 |
| 8.49 to 8.79 | 0.0481 | 0.0345 | 0.0013 | 0.0117 | 0.0004 | 0.0002 |
| 8.79 to 9.10 | 0.0203 | 0.0131 | 0.0006 | 0.0063 | 0.0002 | 0.0001 |

#### Heat capacity and entropy

With x = hν/kT, a mode adds k·x²eˣ/(eˣ − 1)² to the heat capacity, k[x/(eˣ − 1) − ln(1 − e⁻ˣ)] to the entropy, and hν/2 + kT ln(1 − e⁻ˣ) to the free energy. These are averaged over the mesh, and given per atom. The mean square frequency is 18.58 THz², which corresponds to a Debye temperature of (h/k)·√(5⟨ν²⟩/3) = 267 K.

| T (K) | Free energy (meV) | Energy (meV) | Entropy (k) | Cv (k) | Cv (J/(g K)) |
| --- | --- | --- | --- | --- | --- |
| 0 | 22.96 | 22.96 | 0.0000 | 0.0000 | 0.0000 |
| 30 | 22.58 | 23.75 | 0.4507 | 0.8072 | 0.1234 |
| 40 | 22.08 | 24.59 | 0.7301 | 1.1427 | 0.1747 |
| 50 | 21.32 | 25.70 | 1.0166 | 1.4272 | 0.2182 |
| 75 | 18.38 | 29.38 | 1.7012 | 1.9443 | 0.2973 |
| 100 | 14.05 | 33.94 | 2.3084 | 2.2672 | 0.3467 |
| 125 | 8.49 | 39.06 | 2.8380 | 2.4722 | 0.3781 |
| 150 | 1.87 | 44.54 | 3.3014 | 2.6062 | 0.3985 |
| 200 | −14.09 | 56.14 | 4.0749 | 2.7606 | 0.4222 |
| 250 | −33.03 | 68.23 | 4.7004 | 2.8408 | 0.4344 |
| 300 | −54.44 | 80.58 | 5.2228 | 2.8871 | 0.4415 |
| 350 | −77.93 | 93.08 | 5.6702 | 2.9159 | 0.4459 |
| 400 | −103.22 | 105.69 | 6.0609 | 2.9351 | 0.4488 |
| 450 | −130.10 | 118.37 | 6.4074 | 2.9484 | 0.4509 |
| 500 | −158.39 | 131.09 | 6.7186 | 2.9580 | 0.4523 |
| 600 | −218.68 | 156.64 | 7.2591 | 2.9707 | 0.4543 |
| 700 | −283.26 | 182.28 | 7.7176 | 2.9784 | 0.4555 |
| 800 | −351.52 | 207.97 | 8.1157 | 2.9834 | 0.4562 |
| 900 | −423.00 | 233.69 | 8.4673 | 2.9869 | 0.4568 |
| 1000 | −497.35 | 259.44 | 8.7821 | 2.9894 | 0.4571 |

#### Stiffness

The cell was strained by ±0.6% in each of the six Voigt directions, with shears as engineering strains, and its atoms were relaxed each time. x, y and z are the Cartesian axes in which the conventional cell's unit vectors are a = (1.000, −0.002, 0.001), b = (−0.002, 1.000, 0.003), c = (−0.190, −0.328, 0.925). Stresses are in GPa, and positive in tension.

| Strain | xx | yy | zz | yz | xz | xy | Energy (meV/atom) | Largest shift (Å) |
| --- | --- | --- | --- | --- | --- | --- | --- | --- |
| +xx | 0.248 | 0.127 | 0.131 | 0.018 | 0.002 | −0.003 | 0.138 | 0.043 |
| −xx | −0.246 | −0.135 | −0.139 | −0.014 | −0.002 | 0.003 | 0.139 | 0.060 |
| +yy | 0.128 | 0.245 | 0.138 | −0.016 | 0.001 | −0.002 | 0.139 | 0.023 |
| −yy | −0.132 | −0.251 | −0.144 | 0.016 | 0.000 | 0.003 | 0.141 | 0.024 |
| +zz | 0.134 | 0.139 | 0.225 | −0.006 | 0.001 | −0.002 | 0.128 | 0.034 |
| −zz | −0.136 | −0.143 | −0.227 | 0.008 | −0.001 | 0.002 | 0.128 | 0.036 |
| +yz | 0.017 | −0.016 | −0.006 | 0.066 | 0.001 | 0.000 | 0.039 | 0.032 |
| −yz | −0.015 | 0.015 | 0.007 | −0.064 | −0.001 | 0.000 | 0.038 | 0.035 |
| +xz | 0.003 | 0.000 | 0.001 | 0.001 | 0.052 | 0.005 | 0.031 | 0.039 |
| −xz | −0.002 | 0.000 | 0.000 | −0.002 | −0.051 | −0.005 | 0.029 | 0.041 |
| +xy | −0.002 | −0.003 | −0.002 | 0.000 | 0.005 | 0.067 | 0.040 | 0.019 |
| −xy | 0.003 | 0.002 | 0.002 | 0.000 | −0.005 | −0.067 | 0.039 | 0.020 |

Each column of the stiffness is the difference between two such stresses over 0.012. So C₁₁ = (0.248 − (−0.246))/0.012 = 41.2 GPa. Making the matrix symmetric and giving it the relaxed structure's symmetry changes no entry by more than 0.1 GPa.

| C (GPa) | xx | yy | zz | yz | xz | xy |
| --- | --- | --- | --- | --- | --- | --- |
| xx | 41.2 | 21.8 | 22.5 | 2.7 | 0.4 | −0.5 |
| yy | 21.8 | 41.3 | 23.5 | −2.6 | 0.0 | −0.4 |
| zz | 22.5 | 23.5 | 37.7 | −1.1 | 0.1 | −0.3 |
| yz | 2.7 | −2.6 | −1.1 | 10.9 | 0.2 | 0.0 |
| xz | 0.4 | 0.0 | 0.1 | 0.2 | 8.6 | 0.8 |
| xy | −0.5 | −0.4 | −0.3 | 0.0 | 0.8 | 11.2 |

Its least eigenvalue is 8.3 GPa, so it resists every strain. Its inverse is the compliance S, and one over the sum of S's upper left nine entries is the static bulk modulus under even pressure, 28.4 GPa.

#### Grüneisen parameters

The force constants were calculated again in each of the twelve strained cells. A mode with eigenvector e and angular frequency ω then has γᵢ = −⟨e|∂D/∂εᵢ|e⟩/(2ω²) = −∂ln ω/∂εᵢ, where D is the dynamical matrix, and its volume parameter is the mean of γ along x, y and z. The optical modes at Γ are these. Modes within 0.005 THz share their mean. No separate long-range electric term is added to the phonons, so the splitting of longitudinal from transverse optical modes is missing at Γ and rough near it.

| Mode | THz | Mostly | γ xx | γ yy | γ zz | γ volume |
| --- | --- | --- | --- | --- | --- | --- |
| 4 | 0.54 | Cl 47% | −4.86 | 0.17 | −5.10 | −3.26 |
| 5 | 0.59 | Cl 52% | −2.91 | −0.08 | −2.32 | −1.77 |
| 6 | 0.68 | Cl 48% | −5.33 | 1.42 | 3.18 | −0.25 |
| 7 | 0.73 | Cl 51% | −5.23 | 0.67 | 3.33 | −0.41 |
| 8 | 0.76 | Cl 45% | −3.20 | 0.28 | 3.98 | 0.36 |
| 9 | 0.86 | Rb 58% | −3.94 | 1.98 | 4.45 | 0.83 |
| 10 | 0.88 | Rb 50% | −7.40 | 4.99 | 3.63 | 0.41 |
| 11 | 0.93 | Rb 47% | −3.93 | 4.56 | 3.04 | 1.22 |
| 12 | 0.96 | Cl 45% | −1.62 | 2.95 | 4.48 | 1.94 |
| 13 | 1.01 | Rb 51% | −2.51 | 1.41 | 1.58 | 0.16 |
| 14 | 1.04 | Rb 47% | −1.43 | 2.71 | 2.09 | 1.12 |
| 15 | 1.09 | Rb 50% | −1.89 | 2.37 | 1.47 | 0.65 |
| 16 | 1.13 | Rb 49% | −0.22 | 2.30 | 0.78 | 0.95 |
| 17 | 1.21 | Rb 47% | −0.66 | 0.69 | 2.07 | 0.70 |
| 18 | 1.23 | Rb 54% | −0.40 | 0.97 | 1.23 | 0.60 |
| 19 | 1.28 | Rb 52% | −2.99 | 3.66 | 3.02 | 1.23 |
| 20 | 1.32 | Rb 64% | −0.08 | 1.66 | 3.34 | 1.64 |
| 21 | 1.32 | Rb 62% | −0.08 | 1.66 | 3.34 | 1.64 |
| 22 | 1.37 | Rb 58% | 0.15 | 1.96 | 1.47 | 1.19 |
| 23 | 1.40 | Rb 55% | 0.45 | 1.41 | 1.74 | 1.20 |
| 24 | 1.41 | Rb 56% | 0.39 | 2.40 | 1.69 | 1.49 |
| 25 | 1.43 | Rb 53% | 0.34 | 1.75 | 2.19 | 1.43 |
| 26 | 1.44 | Rb 61% | 0.48 | 1.56 | 1.20 | 1.08 |
| 27 | 1.47 | Rb 56% | 0.65 | 1.64 | 1.48 | 1.26 |
| 28 | 1.48 | Rb 59% | −0.47 | 2.79 | 2.00 | 1.44 |
| 29 | 1.52 | Rb 53% | 0.69 | 2.41 | 2.06 | 1.72 |
| 30 | 1.55 | Rb 55% | 1.01 | 2.04 | 2.21 | 1.76 |
| 31 | 1.57 | Rb 52% | 0.96 | 1.69 | 1.73 | 1.46 |
| 32 | 1.58 | Rb 58% | 2.18 | 2.13 | 2.27 | 2.19 |
| 33 | 1.60 | Rb 51% | 0.73 | 1.60 | 1.93 | 1.42 |
| 34 | 1.63 | Cl 56% | 0.78 | 1.40 | 1.77 | 1.32 |
| 35 | 1.64 | Rb 54% | 1.47 | 0.82 | 1.99 | 1.43 |
| 36 | 1.72 | Rb 57% | 0.49 | 1.78 | 1.71 | 1.33 |
| 37 | 1.73 | Cl 45% | 0.94 | 1.41 | 1.95 | 1.44 |
| 38 | 1.77 | Rb 66% | 1.02 | 2.32 | 1.92 | 1.75 |
| 39 | 1.80 | Cl 50% | −0.24 | 2.56 | 1.82 | 1.38 |
| 40 | 1.82 | Rb 39% | 0.46 | 2.06 | 1.34 | 1.29 |
| 41 | 1.84 | Rb 47% | 0.81 | 2.33 | 1.97 | 1.70 |
| 42 | 1.86 | Cl 49% | 0.53 | 1.92 | 1.90 | 1.45 |
| 43 | 1.88 | Cl 57% | −0.12 | 3.10 | 1.63 | 1.54 |
| 44 | 1.90 | Rb 47% | 1.70 | 2.58 | 2.77 | 2.35 |
| 45 | 1.97 | Cl 46% | 1.11 | 2.47 | 2.43 | 2.00 |
| 46 | 1.98 | Cl 52% | 0.65 | 1.90 | 1.81 | 1.46 |
| 47 | 2.01 | Rb 46% | 0.88 | 2.17 | 1.79 | 1.61 |
| 48 | 2.05 | Cl 61% | 0.28 | 2.76 | 0.76 | 1.27 |
| 49 | 2.07 | Cl 48% | 1.03 | 1.89 | 1.77 | 1.56 |
| 50 | 2.09 | Cl 53% | 0.92 | 1.87 | 1.81 | 1.53 |
| 51 | 2.11 | Cl 46% | 1.78 | 1.98 | 1.63 | 1.80 |
| 52 | 2.13 | Cl 48% | 0.60 | 2.09 | 1.35 | 1.35 |
| 53 | 2.14 | Cl 49% | 0.79 | 2.05 | 1.70 | 1.52 |
| 54 | 2.18 | Cl 52% | 1.73 | 0.99 | 1.33 | 1.35 |
| 55 | 2.19 | Cl 35% | 1.17 | 1.56 | 1.46 | 1.40 |
| 56 | 2.23 | Cl 43% | 1.03 | 1.49 | 1.65 | 1.39 |
| 57 | 2.24 | Cl 53% | 0.53 | 2.11 | 1.87 | 1.50 |
| 58 | 2.27 | Cl 43% | 0.97 | 1.75 | 1.63 | 1.45 |
| 59 | 2.28 | Cl 60% | 0.89 | 1.97 | 1.84 | 1.57 |
| 60 | 2.31 | Cl 50% | 1.48 | 1.77 | 1.93 | 1.73 |
| 61 | 2.33 | Cl 56% | 1.11 | 1.81 | 1.73 | 1.55 |
| 62 | 2.37 | Cl 53% | 1.04 | 1.73 | 2.03 | 1.60 |
| 63 | 2.38 | Cl 59% | 1.60 | 2.27 | 2.01 | 1.96 |
| 64 | 2.41 | Cl 54% | 0.73 | 2.93 | 2.17 | 1.94 |
| 65 | 2.44 | Cl 62% | 1.19 | 1.72 | 1.85 | 1.59 |
| 66 | 2.46 | Cl 62% | 0.93 | 1.53 | 1.54 | 1.33 |
| 67 | 2.48 | Cl 74% | 1.16 | 1.54 | 1.68 | 1.46 |
| 68 | 2.51 | Cl 56% | 1.23 | 2.49 | 2.01 | 1.91 |
| 69 | 2.55 | Cl 63% | 0.89 | 1.76 | 1.42 | 1.36 |
| 70 | 2.61 | Cl 59% | 0.86 | 2.00 | 1.57 | 1.48 |
| 71 | 2.63 | Cl 62% | 0.53 | 1.50 | 1.06 | 1.03 |
| 72 | 2.69 | Cl 65% | 0.77 | 2.04 | 1.71 | 1.51 |
| 73 | 2.71 | Cl 75% | 0.98 | 2.49 | 2.31 | 1.92 |
| 74 | 2.75 | Cl 66% | 0.99 | 1.62 | 1.84 | 1.48 |
| 75 | 2.76 | Cl 61% | 0.97 | 1.46 | 1.18 | 1.21 |
| 76 | 2.78 | Cl 69% | 1.21 | 1.90 | 1.93 | 1.68 |
| 77 | 2.83 | Cl 64% | 1.32 | 1.96 | 1.75 | 1.68 |
| 78 | 2.84 | Cl 67% | 0.81 | 1.98 | 1.58 | 1.46 |
| 79 | 2.86 | Cl 68% | 1.50 | 2.08 | 2.00 | 1.86 |
| 80 | 2.89 | Cl 61% | 1.02 | 1.94 | 1.49 | 1.49 |
| 81 | 2.90 | Cl 67% | 0.94 | 1.64 | 1.22 | 1.27 |
| 82 | 2.96 | Cl 60% | 1.07 | 1.50 | 1.54 | 1.37 |
| 83 | 2.97 | Cl 63% | 1.30 | 2.08 | 1.83 | 1.74 |
| 84 | 3.02 | Cl 70% | 1.34 | 1.85 | 1.72 | 1.64 |
| 85 | 3.02 | Cl 62% | 1.34 | 1.85 | 1.72 | 1.64 |
| 86 | 3.04 | Cl 60% | 1.42 | 1.97 | 1.69 | 1.69 |
| 87 | 3.08 | Cl 75% | 1.17 | 2.38 | 1.28 | 1.61 |
| 88 | 3.13 | Cl 58% | 1.40 | 1.82 | 1.75 | 1.66 |
| 89 | 3.16 | Cl 65% | 1.59 | 1.93 | 1.65 | 1.72 |
| 90 | 3.21 | Cl 60% | 1.90 | 1.66 | 1.91 | 1.82 |
| 91 | 3.24 | Cl 52% | 1.08 | 0.96 | 1.26 | 1.10 |
| 92 | 3.26 | Cl 66% | 1.45 | 2.13 | 2.23 | 1.94 |
| 93 | 3.29 | Cl 60% | 1.39 | 1.69 | 1.87 | 1.65 |
| 94 | 3.33 | Cl 60% | 1.23 | 1.35 | 1.32 | 1.30 |
| 95 | 3.35 | Cl 65% | 1.33 | 1.92 | 1.56 | 1.60 |
| 96 | 3.35 | Cl 63% | 1.61 | 2.02 | 1.83 | 1.82 |
| 97 | 3.37 | Cl 61% | 1.64 | 1.89 | 1.51 | 1.68 |
| 98 | 3.45 | Cl 69% | 1.30 | 2.00 | 1.37 | 1.56 |
| 99 | 3.47 | Cl 62% | 1.36 | 1.77 | 1.53 | 1.56 |
| 100 | 3.52 | Cl 75% | 2.11 | 1.96 | 1.98 | 2.02 |
| 101 | 3.52 | Cl 76% | 1.77 | 1.89 | 1.86 | 1.84 |
| 102 | 3.54 | Cl 68% | 1.59 | 2.07 | 2.02 | 1.89 |
| 103 | 3.56 | Cl 74% | 1.50 | 2.05 | 1.90 | 1.82 |
| 104 | 3.60 | Cl 83% | 2.14 | 1.69 | 1.99 | 1.94 |
| 105 | 3.63 | Cl 69% | 1.85 | 1.74 | 1.99 | 1.86 |
| 106 | 3.66 | Cl 71% | 1.46 | 1.87 | 1.88 | 1.74 |
| 107 | 3.68 | Cl 77% | 1.56 | 1.97 | 1.77 | 1.77 |
| 108 | 3.70 | Cl 75% | 1.82 | 2.19 | 2.06 | 2.02 |
| 109 | 3.74 | Cl 77% | 1.93 | 1.93 | 1.79 | 1.88 |
| 110 | 3.77 | Cl 82% | 1.50 | 2.18 | 1.82 | 1.84 |
| 111 | 3.79 | Cl 74% | 2.11 | 2.04 | 1.90 | 2.02 |
| 112 | 3.84 | Cl 83% | 1.53 | 1.75 | 1.75 | 1.68 |
| 113 | 3.85 | Cl 74% | 1.72 | 2.05 | 1.79 | 1.86 |
| 114 | 3.92 | Cl 79% | 1.68 | 1.89 | 1.92 | 1.83 |
| 115 | 3.94 | Cl 65% | 1.64 | 1.85 | 1.75 | 1.75 |
| 116 | 3.95 | Cl 82% | 1.64 | 1.85 | 1.75 | 1.75 |
| 117 | 4.03 | Cl 78% | 1.49 | 1.67 | 1.71 | 1.62 |
| 118 | 4.07 | Cl 80% | 1.27 | 2.06 | 1.69 | 1.67 |
| 119 | 4.12 | Cl 83% | 1.66 | 2.15 | 1.94 | 1.92 |
| 120 | 4.15 | Cl 83% | 2.02 | 1.86 | 1.72 | 1.87 |
| 121 | 4.17 | Cl 87% | 1.81 | 1.71 | 1.77 | 1.76 |
| 122 | 4.20 | Cl 82% | 1.62 | 1.68 | 1.57 | 1.63 |
| 123 | 4.21 | Cl 71% | 1.62 | 1.68 | 1.57 | 1.63 |
| 124 | 4.27 | Cl 85% | 1.94 | 1.42 | 1.60 | 1.65 |
| 125 | 4.32 | Cl 80% | 2.05 | 1.57 | 1.79 | 1.80 |
| 126 | 4.33 | Cl 69% | 1.42 | 1.62 | 1.38 | 1.47 |
| 127 | 4.39 | Cl 75% | 1.80 | 1.18 | 1.50 | 1.49 |
| 128 | 4.41 | Cl 73% | 1.83 | 1.24 | 1.54 | 1.54 |
| 129 | 4.47 | Cl 69% | 1.65 | 1.35 | 1.63 | 1.54 |
| 130 | 4.54 | Cl 75% | 1.53 | 1.96 | 2.11 | 1.87 |
| 131 | 4.65 | Cl 76% | 1.49 | 1.61 | 1.59 | 1.56 |
| 132 | 4.74 | Cl 65% | 1.65 | 1.16 | 1.39 | 1.40 |
| 133 | 4.80 | Cl 54% | 1.97 | 1.15 | 1.44 | 1.52 |
| 134 | 4.83 | Cl 54% | 2.03 | 0.89 | 1.33 | 1.41 |
| 135 | 4.86 | Cl 66% | 2.19 | 1.35 | 1.61 | 1.72 |
| 136 | 4.93 | Cl 66% | 1.10 | 1.80 | 1.28 | 1.39 |
| 137 | 5.05 | Cl 47% | 1.61 | 1.36 | 1.51 | 1.49 |
| 138 | 5.11 | Cl 56% | 1.51 | 1.53 | 1.26 | 1.43 |
| 139 | 5.20 | Cl 59% | 1.16 | 1.75 | 1.23 | 1.38 |
| 140 | 5.31 | Cl 65% | 2.22 | 1.06 | 1.50 | 1.59 |
| 141 | 5.45 | Cl 65% | 1.79 | 1.54 | 1.49 | 1.60 |
| 142 | 5.58 | Cl 61% | 1.22 | 1.89 | 1.44 | 1.52 |
| 143 | 5.63 | Cl 49% | 1.36 | 1.33 | 1.07 | 1.25 |
| 144 | 5.72 | Cl 57% | 1.31 | 1.77 | 1.66 | 1.58 |
| 145 | 5.79 | Cl 62% | 1.43 | 1.73 | 1.03 | 1.39 |
| 146 | 5.91 | Cl 72% | 2.18 | 1.40 | 1.76 | 1.78 |
| 147 | 5.99 | Cl 73% | 2.24 | 1.49 | 1.66 | 1.80 |
| 148 | 6.03 | Cl 63% | 2.21 | 1.30 | 1.58 | 1.69 |
| 149 | 6.25 | Cl 68% | 2.34 | 1.03 | 1.49 | 1.62 |
| 150 | 6.38 | Cl 65% | 2.04 | 1.57 | 1.69 | 1.77 |
| 151 | 6.43 | Cl 80% | 1.65 | 2.04 | 2.01 | 1.90 |
| 152 | 6.57 | Cl 77% | 2.27 | 1.40 | 1.99 | 1.89 |
| 153 | 6.72 | Cl 82% | 2.00 | 1.79 | 1.64 | 1.81 |
| 154 | 6.74 | Cl 81% | 2.16 | 1.48 | 1.56 | 1.74 |
| 155 | 6.80 | Cl 66% | 2.23 | 1.82 | 1.49 | 1.85 |
| 156 | 6.91 | Cl 79% | 1.53 | 2.05 | 1.81 | 1.79 |
| 157 | 7.00 | Cl 65% | 2.17 | 1.84 | 1.75 | 1.92 |
| 158 | 7.02 | Cl 83% | 1.84 | 1.04 | 1.73 | 1.53 |
| 159 | 7.14 | Cl 72% | 2.01 | 1.66 | 1.77 | 1.81 |
| 160 | 7.16 | Cl 76% | 1.83 | 1.38 | 1.73 | 1.65 |
| 161 | 7.19 | Cl 67% | 1.50 | 2.00 | 1.56 | 1.69 |
| 162 | 7.25 | Cl 66% | 2.61 | 1.25 | 1.41 | 1.76 |
| 163 | 7.34 | Cl 69% | 2.09 | 1.59 | 1.47 | 1.72 |
| 164 | 7.37 | Cl 78% | 1.43 | 2.04 | 1.54 | 1.67 |
| 165 | 7.48 | Cl 72% | 1.79 | 2.07 | 1.34 | 1.73 |
| 166 | 7.59 | Cl 77% | 1.00 | 2.13 | 1.44 | 1.52 |
| 167 | 7.72 | Cl 78% | 0.77 | 2.34 | 1.50 | 1.54 |
| 168 | 7.76 | Cl 76% | 1.62 | 1.41 | 1.39 | 1.47 |
| 169 | 7.89 | Cl 65% | 1.96 | 1.04 | 1.55 | 1.52 |
| 170 | 7.91 | Cl 68% | 1.80 | 1.26 | 1.49 | 1.52 |
| 171 | 7.96 | Cl 80% | 1.68 | 1.14 | 1.24 | 1.35 |
| 172 | 8.01 | Cl 83% | 1.22 | 1.36 | 1.21 | 1.26 |
| 173 | 8.19 | Cl 73% | 1.45 | 1.14 | 1.18 | 1.26 |
| 174 | 8.33 | Cl 75% | 1.23 | 1.37 | 1.26 | 1.29 |
| 175 | 8.41 | Cl 77% | 1.41 | 1.48 | 1.48 | 1.46 |
| 176 | 8.46 | Cl 86% | 1.51 | 1.24 | 1.21 | 1.32 |
| 177 | 8.60 | Cl 63% | 1.75 | 1.06 | 0.90 | 1.24 |
| 178 | 8.70 | Cl 72% | 1.30 | 1.26 | 0.88 | 1.15 |
| 179 | 8.80 | Cl 74% | 1.69 | 1.01 | 1.22 | 1.31 |
| 180 | 9.12 | Cl 59% | 1.68 | 1.05 | 0.85 | 1.19 |

Over the whole mesh, with the branches numbered by frequency at each wave vector:

| Branch | Range (THz) | Mean γ | Its standard deviation | Heat capacity at 300 K (k) | Mostly |
| --- | --- | --- | --- | --- | --- |
| 1 | 0.14 to 0.60 | −2.38 | 1.14 | 0.999 | Rb 43% |
| 2 | 0.18 to 0.73 | −1.66 | 0.91 | 0.999 | Cl 42% |
| 3 | 0.37 to 0.78 | −1.06 | 0.79 | 0.999 | Rb 45% |
| 4 | 0.54 to 0.81 | −1.18 | 0.75 | 0.999 | Rb 43% |
| 5 | 0.60 to 0.86 | −0.64 | 0.81 | 0.999 | Rb 45% |
| 6 | 0.66 to 0.88 | −0.53 | 0.73 | 0.999 | Rb 45% |
| 7 | 0.71 to 0.91 | −0.35 | 0.75 | 0.999 | Cl 44% |
| 8 | 0.77 to 0.95 | −0.14 | 0.58 | 0.998 | Rb 45% |
| 9 | 0.82 to 0.97 | −0.04 | 0.48 | 0.998 | Rb 47% |
| 10 | 0.85 to 1.01 | 0.16 | 0.42 | 0.998 | Rb 47% |
| 11 | 0.91 to 1.03 | 0.23 | 0.48 | 0.998 | Rb 48% |
| 12 | 0.94 to 1.05 | 0.30 | 0.63 | 0.998 | Rb 49% |
| 13 | 0.97 to 1.09 | 0.39 | 0.40 | 0.998 | Rb 49% |
| 14 | 1.01 to 1.13 | 0.45 | 0.49 | 0.998 | Rb 50% |
| 15 | 1.04 to 1.15 | 0.59 | 0.38 | 0.997 | Rb 51% |
| 16 | 1.08 to 1.17 | 0.76 | 0.38 | 0.997 | Rb 52% |
| 17 | 1.12 to 1.20 | 0.78 | 0.40 | 0.997 | Rb 53% |
| 18 | 1.15 to 1.24 | 0.82 | 0.41 | 0.997 | Rb 54% |
| 19 | 1.18 to 1.27 | 0.91 | 0.37 | 0.997 | Rb 56% |
| 20 | 1.20 to 1.30 | 0.96 | 0.32 | 0.997 | Rb 57% |
| 21 | 1.23 to 1.32 | 1.05 | 0.31 | 0.997 | Rb 57% |
| 22 | 1.25 to 1.37 | 1.01 | 0.29 | 0.996 | Rb 57% |
| 23 | 1.27 to 1.38 | 1.00 | 0.25 | 0.996 | Rb 56% |
| 24 | 1.30 to 1.40 | 1.05 | 0.27 | 0.996 | Rb 56% |
| 25 | 1.33 to 1.43 | 1.18 | 0.24 | 0.996 | Rb 56% |
| 26 | 1.37 to 1.46 | 1.21 | 0.25 | 0.996 | Rb 58% |
| 27 | 1.39 to 1.48 | 1.25 | 0.28 | 0.996 | Rb 57% |
| 28 | 1.41 to 1.50 | 1.30 | 0.23 | 0.995 | Rb 56% |
| 29 | 1.44 to 1.53 | 1.30 | 0.22 | 0.995 | Rb 56% |
| 30 | 1.47 to 1.57 | 1.36 | 0.24 | 0.995 | Rb 56% |
| 31 | 1.48 to 1.59 | 1.38 | 0.25 | 0.995 | Rb 56% |
| 32 | 1.52 to 1.61 | 1.42 | 0.19 | 0.995 | Rb 56% |
| 33 | 1.54 to 1.65 | 1.47 | 0.24 | 0.995 | Rb 55% |
| 34 | 1.56 to 1.69 | 1.45 | 0.22 | 0.994 | Rb 55% |
| 35 | 1.60 to 1.70 | 1.46 | 0.21 | 0.994 | Rb 53% |
| 36 | 1.62 to 1.73 | 1.39 | 0.24 | 0.994 | Rb 50% |
| 37 | 1.65 to 1.75 | 1.37 | 0.23 | 0.994 | Rb 49% |
| 38 | 1.68 to 1.79 | 1.29 | 0.26 | 0.994 | Rb 46% |
| 39 | 1.72 to 1.81 | 1.31 | 0.23 | 0.993 | Rb 44% |
| 40 | 1.75 to 1.85 | 1.29 | 0.26 | 0.993 | Rb 43% |
| 41 | 1.78 to 1.86 | 1.31 | 0.26 | 0.993 | Cl 41% |
| 42 | 1.81 to 1.90 | 1.34 | 0.28 | 0.993 | Cl 44% |
| 43 | 1.84 to 1.91 | 1.37 | 0.24 | 0.992 | Cl 44% |
| 44 | 1.89 to 1.95 | 1.40 | 0.27 | 0.992 | Cl 44% |
| 45 | 1.91 to 1.98 | 1.40 | 0.23 | 0.992 | Cl 46% |
| 46 | 1.93 to 2.02 | 1.39 | 0.24 | 0.992 | Cl 46% |
| 47 | 1.96 to 2.06 | 1.40 | 0.19 | 0.991 | Cl 48% |
| 48 | 1.99 to 2.08 | 1.47 | 0.17 | 0.991 | Cl 49% |
| 49 | 2.01 to 2.13 | 1.46 | 0.19 | 0.991 | Cl 50% |
| 50 | 2.04 to 2.17 | 1.49 | 0.15 | 0.991 | Cl 49% |
| 51 | 2.06 to 2.19 | 1.51 | 0.17 | 0.990 | Cl 51% |
| 52 | 2.10 to 2.21 | 1.54 | 0.15 | 0.990 | Cl 52% |
| 53 | 2.12 to 2.24 | 1.56 | 0.14 | 0.990 | Cl 55% |
| 54 | 2.14 to 2.27 | 1.55 | 0.16 | 0.990 | Cl 55% |
| 55 | 2.18 to 2.30 | 1.58 | 0.16 | 0.989 | Cl 56% |
| 56 | 2.20 to 2.33 | 1.57 | 0.16 | 0.989 | Cl 58% |
| 57 | 2.23 to 2.35 | 1.59 | 0.14 | 0.989 | Cl 58% |
| 58 | 2.26 to 2.38 | 1.59 | 0.16 | 0.989 | Cl 59% |
| 59 | 2.28 to 2.40 | 1.59 | 0.14 | 0.988 | Cl 59% |
| 60 | 2.31 to 2.42 | 1.62 | 0.14 | 0.988 | Cl 59% |
| 61 | 2.33 to 2.44 | 1.61 | 0.15 | 0.988 | Cl 60% |
| 62 | 2.36 to 2.47 | 1.60 | 0.15 | 0.988 | Cl 60% |
| 63 | 2.38 to 2.51 | 1.56 | 0.16 | 0.987 | Cl 59% |
| 64 | 2.40 to 2.53 | 1.55 | 0.15 | 0.987 | Cl 59% |
| 65 | 2.42 to 2.56 | 1.59 | 0.13 | 0.987 | Cl 59% |
| 66 | 2.46 to 2.58 | 1.56 | 0.14 | 0.986 | Cl 58% |
| 67 | 2.49 to 2.61 | 1.61 | 0.16 | 0.986 | Cl 60% |
| 68 | 2.51 to 2.63 | 1.62 | 0.14 | 0.986 | Cl 60% |
| 69 | 2.55 to 2.66 | 1.58 | 0.14 | 0.985 | Cl 61% |
| 70 | 2.60 to 2.68 | 1.52 | 0.16 | 0.985 | Cl 61% |
| 71 | 2.63 to 2.72 | 1.51 | 0.14 | 0.985 | Cl 63% |
| 72 | 2.65 to 2.76 | 1.57 | 0.15 | 0.985 | Cl 62% |
| 73 | 2.67 to 2.79 | 1.57 | 0.14 | 0.984 | Cl 63% |
| 74 | 2.70 to 2.82 | 1.58 | 0.14 | 0.984 | Cl 62% |
| 75 | 2.74 to 2.84 | 1.56 | 0.13 | 0.984 | Cl 64% |
| 76 | 2.77 to 2.86 | 1.56 | 0.13 | 0.983 | Cl 65% |
| 77 | 2.80 to 2.89 | 1.54 | 0.13 | 0.983 | Cl 65% |
| 78 | 2.82 to 2.92 | 1.54 | 0.14 | 0.983 | Cl 65% |
| 79 | 2.86 to 2.94 | 1.54 | 0.14 | 0.982 | Cl 63% |
| 80 | 2.87 to 2.96 | 1.57 | 0.14 | 0.982 | Cl 64% |
| 81 | 2.91 to 3.00 | 1.56 | 0.14 | 0.982 | Cl 63% |
| 82 | 2.95 to 3.02 | 1.57 | 0.13 | 0.981 | Cl 65% |
| 83 | 2.97 to 3.05 | 1.58 | 0.16 | 0.981 | Cl 64% |
| 84 | 2.99 to 3.08 | 1.61 | 0.15 | 0.981 | Cl 63% |
| 85 | 3.02 to 3.11 | 1.60 | 0.14 | 0.980 | Cl 65% |
| 86 | 3.05 to 3.13 | 1.63 | 0.16 | 0.980 | Cl 65% |
| 87 | 3.08 to 3.16 | 1.62 | 0.14 | 0.979 | Cl 64% |
| 88 | 3.11 to 3.19 | 1.68 | 0.14 | 0.979 | Cl 64% |
| 89 | 3.15 to 3.23 | 1.65 | 0.13 | 0.979 | Cl 63% |
| 90 | 3.19 to 3.25 | 1.65 | 0.15 | 0.978 | Cl 63% |
| 91 | 3.22 to 3.28 | 1.69 | 0.15 | 0.978 | Cl 62% |
| 92 | 3.25 to 3.31 | 1.75 | 0.14 | 0.977 | Cl 63% |
| 93 | 3.28 to 3.34 | 1.72 | 0.13 | 0.977 | Cl 64% |
| 94 | 3.30 to 3.37 | 1.74 | 0.13 | 0.977 | Cl 64% |
| 95 | 3.33 to 3.40 | 1.73 | 0.16 | 0.976 | Cl 65% |
| 96 | 3.36 to 3.42 | 1.75 | 0.13 | 0.976 | Cl 67% |
| 97 | 3.38 to 3.45 | 1.74 | 0.11 | 0.975 | Cl 67% |
| 98 | 3.41 to 3.49 | 1.77 | 0.11 | 0.975 | Cl 68% |
| 99 | 3.45 to 3.52 | 1.79 | 0.12 | 0.975 | Cl 69% |
| 100 | 3.48 to 3.54 | 1.81 | 0.13 | 0.974 | Cl 71% |
| 101 | 3.50 to 3.57 | 1.83 | 0.11 | 0.974 | Cl 72% |
| 102 | 3.53 to 3.60 | 1.80 | 0.14 | 0.973 | Cl 73% |
| 103 | 3.56 to 3.61 | 1.86 | 0.12 | 0.973 | Cl 74% |
| 104 | 3.58 to 3.65 | 1.83 | 0.13 | 0.973 | Cl 74% |
| 105 | 3.60 to 3.68 | 1.85 | 0.14 | 0.972 | Cl 74% |
| 106 | 3.63 to 3.70 | 1.90 | 0.12 | 0.972 | Cl 76% |
| 107 | 3.66 to 3.74 | 1.87 | 0.12 | 0.971 | Cl 75% |
| 108 | 3.68 to 3.77 | 1.84 | 0.13 | 0.971 | Cl 76% |
| 109 | 3.71 to 3.78 | 1.84 | 0.14 | 0.971 | Cl 76% |
| 110 | 3.73 to 3.80 | 1.87 | 0.11 | 0.970 | Cl 76% |
| 111 | 3.75 to 3.83 | 1.83 | 0.09 | 0.970 | Cl 76% |
| 112 | 3.80 to 3.86 | 1.85 | 0.10 | 0.969 | Cl 76% |
| 113 | 3.84 to 3.89 | 1.81 | 0.11 | 0.969 | Cl 77% |
| 114 | 3.87 to 3.94 | 1.83 | 0.11 | 0.968 | Cl 77% |
| 115 | 3.90 to 3.99 | 1.79 | 0.09 | 0.968 | Cl 77% |
| 116 | 3.93 to 4.02 | 1.84 | 0.08 | 0.967 | Cl 79% |
| 117 | 3.95 to 4.05 | 1.80 | 0.08 | 0.966 | Cl 79% |
| 118 | 3.99 to 4.08 | 1.76 | 0.09 | 0.966 | Cl 80% |
| 119 | 4.04 to 4.12 | 1.74 | 0.08 | 0.965 | Cl 80% |
| 120 | 4.09 to 4.15 | 1.74 | 0.08 | 0.965 | Cl 81% |
| 121 | 4.13 to 4.19 | 1.71 | 0.10 | 0.964 | Cl 82% |
| 122 | 4.15 to 4.23 | 1.71 | 0.09 | 0.963 | Cl 83% |
| 123 | 4.19 to 4.25 | 1.67 | 0.08 | 0.963 | Cl 83% |
| 124 | 4.21 to 4.28 | 1.66 | 0.07 | 0.962 | Cl 81% |
| 125 | 4.24 to 4.31 | 1.62 | 0.11 | 0.962 | Cl 79% |
| 126 | 4.28 to 4.35 | 1.61 | 0.12 | 0.961 | Cl 77% |
| 127 | 4.33 to 4.43 | 1.56 | 0.12 | 0.960 | Cl 72% |
| 128 | 4.40 to 4.50 | 1.54 | 0.11 | 0.959 | Cl 70% |
| 129 | 4.43 to 4.60 | 1.49 | 0.15 | 0.958 | Cl 69% |
| 130 | 4.52 to 4.67 | 1.53 | 0.17 | 0.956 | Cl 69% |
| 131 | 4.57 to 4.71 | 1.48 | 0.13 | 0.955 | Cl 65% |
| 132 | 4.66 to 4.79 | 1.48 | 0.14 | 0.954 | Cl 65% |
| 133 | 4.69 to 4.85 | 1.47 | 0.10 | 0.953 | Cl 61% |
| 134 | 4.79 to 4.93 | 1.46 | 0.09 | 0.951 | Cl 57% |
| 135 | 4.85 to 4.97 | 1.46 | 0.11 | 0.950 | Cl 59% |
| 136 | 4.90 to 5.08 | 1.44 | 0.08 | 0.948 | Cl 54% |
| 137 | 5.00 to 5.12 | 1.46 | 0.09 | 0.947 | Cl 55% |
| 138 | 5.07 to 5.21 | 1.56 | 0.11 | 0.946 | Cl 62% |
| 139 | 5.16 to 5.38 | 1.56 | 0.10 | 0.943 | Cl 61% |
| 140 | 5.31 to 5.48 | 1.55 | 0.14 | 0.940 | Cl 62% |
| 141 | 5.38 to 5.57 | 1.36 | 0.14 | 0.938 | Cl 60% |
| 142 | 5.48 to 5.69 | 1.35 | 0.12 | 0.937 | Cl 57% |
| 143 | 5.59 to 5.72 | 1.50 | 0.13 | 0.934 | Cl 58% |
| 144 | 5.67 to 5.84 | 1.62 | 0.10 | 0.932 | Cl 62% |
| 145 | 5.77 to 5.91 | 1.67 | 0.16 | 0.930 | Cl 66% |
| 146 | 5.86 to 6.00 | 1.69 | 0.12 | 0.928 | Cl 67% |
| 147 | 5.95 to 6.12 | 1.65 | 0.15 | 0.926 | Cl 68% |
| 148 | 6.02 to 6.29 | 1.77 | 0.08 | 0.923 | Cl 71% |
| 149 | 6.21 to 6.37 | 1.73 | 0.07 | 0.920 | Cl 70% |
| 150 | 6.28 to 6.45 | 1.80 | 0.08 | 0.918 | Cl 73% |
| 151 | 6.41 to 6.54 | 1.83 | 0.05 | 0.916 | Cl 79% |
| 152 | 6.50 to 6.68 | 1.82 | 0.06 | 0.913 | Cl 69% |
| 153 | 6.61 to 6.81 | 1.87 | 0.05 | 0.909 | Cl 73% |
| 154 | 6.73 to 6.89 | 1.76 | 0.14 | 0.907 | Cl 76% |
| 155 | 6.76 to 6.96 | 1.80 | 0.09 | 0.905 | Cl 75% |
| 156 | 6.87 to 7.02 | 1.73 | 0.13 | 0.903 | Cl 77% |
| 157 | 6.97 to 7.08 | 1.74 | 0.09 | 0.901 | Cl 74% |
| 158 | 7.03 to 7.12 | 1.67 | 0.10 | 0.900 | Cl 76% |
| 159 | 7.10 to 7.18 | 1.74 | 0.07 | 0.898 | Cl 72% |
| 160 | 7.13 to 7.21 | 1.67 | 0.06 | 0.897 | Cl 74% |
| 161 | 7.19 to 7.25 | 1.68 | 0.05 | 0.896 | Cl 75% |
| 162 | 7.23 to 7.33 | 1.69 | 0.06 | 0.895 | Cl 71% |
| 163 | 7.28 to 7.37 | 1.78 | 0.06 | 0.893 | Cl 67% |
| 164 | 7.38 to 7.50 | 1.63 | 0.05 | 0.890 | Cl 74% |
| 165 | 7.44 to 7.57 | 1.60 | 0.06 | 0.888 | Cl 78% |
| 166 | 7.56 to 7.68 | 1.49 | 0.04 | 0.885 | Cl 76% |
| 167 | 7.65 to 7.79 | 1.53 | 0.03 | 0.882 | Cl 78% |
| 168 | 7.71 to 7.88 | 1.51 | 0.05 | 0.880 | Cl 78% |
| 169 | 7.77 to 7.98 | 1.39 | 0.06 | 0.877 | Cl 76% |
| 170 | 7.91 to 8.06 | 1.39 | 0.08 | 0.874 | Cl 73% |
| 171 | 7.96 to 8.09 | 1.35 | 0.06 | 0.873 | Cl 74% |
| 172 | 8.02 to 8.21 | 1.31 | 0.04 | 0.870 | Cl 73% |
| 173 | 8.11 to 8.30 | 1.33 | 0.04 | 0.867 | Cl 70% |
| 174 | 8.20 to 8.39 | 1.37 | 0.07 | 0.865 | Cl 73% |
| 175 | 8.28 to 8.43 | 1.38 | 0.05 | 0.863 | Cl 74% |
| 176 | 8.41 to 8.54 | 1.32 | 0.05 | 0.860 | Cl 78% |
| 177 | 8.44 to 8.58 | 1.27 | 0.07 | 0.858 | Cl 71% |
| 178 | 8.59 to 8.81 | 1.25 | 0.05 | 0.854 | Cl 72% |
| 179 | 8.68 to 8.93 | 1.27 | 0.04 | 0.851 | Cl 72% |
| 180 | 8.75 to 9.10 | 1.16 | 0.03 | 0.847 | Cl 62% |

#### Expansion to first order

Warming at a fixed cell builds up a thermal pressure, positive in compression, whose slope with temperature is Σ c·γᵢ/V over the modes, where c is a mode's heat capacity. Letting the cell yield turns that into α = S·Σ c·γ/V. At 300 K, Cv = 2.8871 k per atom and V = 29.611 Å³ per atom, so Cv/V = 1.3461 MPa/K.

| Direction | γ, weighted by heat capacity | Thermal pressure's slope (MPa/K) | α (10⁻⁶/K) |
| --- | --- | --- | --- |
| xx | 0.853 | 1.149 | −12.95 |
| yy | 1.672 | 2.251 | 36.84 |
| zz | 1.596 | 2.149 | 41.32 |
| yz | −0.265 | −0.356 | −16.22 |
| xz | −0.073 | −0.099 | −11.46 |
| xy | 0.000 | 0.000 | 2.84 |

The first three add up to a volume coefficient of 65.2×10⁻⁶/K, and the shears are engineering strains. The tensor's principal values are −13.6, 30.8, 48.0×10⁻⁶/K. Zero-point motion alone swells the static cell by 0.67% in volume. The heat capacity at constant pressure adds T·V·α·C·α, which is 0.1054 k per atom at 300 K.

| T (K) | γ = αBV/Cv | α along a (10⁻⁶/K) | along b | along c | α volume | Volume over the static one (%) | Cp (J/(K mol of atoms)) |
| --- | --- | --- | --- | --- | --- | --- | --- |
| 30 | 0.908 | −20.85 | 13.90 | 23.04 | 12.05 | 0.681 | 6.726 |
| 40 | 1.074 | −22.12 | 18.63 | 27.97 | 20.19 | 0.698 | 9.531 |
| 50 | 1.168 | −22.09 | 22.27 | 31.61 | 27.41 | 0.721 | 11.917 |
| 75 | 1.276 | −20.19 | 28.09 | 37.33 | 40.80 | 0.808 | 16.283 |
| 100 | 1.320 | −18.12 | 31.30 | 40.50 | 49.21 | 0.921 | 19.049 |
| 125 | 1.341 | −16.56 | 33.19 | 42.38 | 54.52 | 1.051 | 20.839 |
| 150 | 1.353 | −15.45 | 34.39 | 43.58 | 57.99 | 1.192 | 22.040 |
| 200 | 1.365 | −14.11 | 35.72 | 44.92 | 61.96 | 1.493 | 23.496 |
| 250 | 1.370 | −13.39 | 36.40 | 45.60 | 64.02 | 1.809 | 24.331 |
| 300 | 1.373 | −12.97 | 36.79 | 45.99 | 65.20 | 2.132 | 24.880 |
| 350 | 1.375 | −12.70 | 37.03 | 46.23 | 65.94 | 2.460 | 25.283 |
| 400 | 1.376 | −12.53 | 37.18 | 46.39 | 66.43 | 2.791 | 25.604 |
| 450 | 1.377 | −12.40 | 37.29 | 46.50 | 66.77 | 3.124 | 25.875 |
| 500 | 1.378 | −12.31 | 37.37 | 46.58 | 67.02 | 3.459 | 26.114 |
| 600 | 1.378 | −12.19 | 37.48 | 46.69 | 67.34 | 4.131 | 26.537 |

Under 30 K the mesh is too coarse for the few modes that count. By 700 K the strain from warming has passed 1.7% in the mean or 3% in one direction, and a theory of first order gives no value.

#### The quasi-harmonic approximation over volume

At each of these volumes the cell's shape and the atoms were relaxed in the static potential, and the phonons were calculated again. Energies are in meV per atom, the static one being measured from the static minimum.

| Change (%) | Volume (Å³/atom) | Static energy | Static pressure (GPa) | Lowest mode (THz) | Mean (THz) | Phonons' free energy at 0 K | 300 K | 600 K | 900 K | In the fit |
| --- | --- | --- | --- | --- | --- | --- | --- | --- | --- | --- |
| −3.5 | 28.575 | 3.39 | 1.075 | 0.13 | 3.903 | 24.21 | −50.68 | −211.42 | −412.18 | yes |
| −2.0 | 29.019 | 1.08 | 0.595 | 0.13 | 3.815 | 23.67 | −52.29 | −214.51 | −416.78 | yes |
| −1.0 | 29.315 | 0.27 | 0.291 | 0.14 | 3.758 | 23.31 | −53.35 | −216.57 | −419.86 | yes |
| 0.0 | 29.611 | 0.00 | 0.000 | 0.14 | 3.701 | 22.96 | −54.44 | −218.68 | −423.00 | yes |
| 1.0 | 29.907 | 0.26 | −0.277 | 0.14 | 3.643 | 22.60 | −55.65 | −221.02 | −426.49 | yes |
| 2.0 | 30.203 | 1.01 | −0.540 | 0.14 | 3.587 | 22.25 | −56.81 | −223.28 | −429.86 | yes |
| 3.5 | 30.647 | 3.03 | −0.907 | 0.14 | 3.503 | 21.73 | −58.67 | −226.90 | −435.27 | yes |
| 5.0 | 31.091 | 6.02 | −1.245 | 0.14 | 3.421 | 21.22 | −60.58 | −230.64 | −440.84 | yes |
| 7.0 | 31.684 | 11.38 | −1.648 | 0.14 | 3.313 | 20.55 | −63.25 | −235.85 | −448.64 | yes |
| 9.5 | 32.424 | 20.03 | −2.082 | 0.14 | 3.185 | 19.76 | −66.77 | −242.76 | −458.96 | yes |

The static energy is fitted by a third-order Birch–Murnaghan curve, which gives the calculated pressures within 0.02 GPa, and the phonons' free energy by a parabola, which misses it at 300 K by at most 0.033 meV per atom. Their sum F is least at the equilibrium volume. There B = V·∂²F/∂V², α = (∂s/∂V)/B with s the entropy, and Cp = Cv + T·V·B·α².

| T (K) | Volume (Å³/atom) | B (GPa) | α volume (10⁻⁶/K) | The same to first order | Cp (J/(K mol of atoms)) |
| --- | --- | --- | --- | --- | --- |
| 0 | 29.8092 | 27.7 | 0.0 | 0.0 | 0.000 |
| 50 | 29.8275 | 27.4 | 31.7 | 27.4 | 12.023 |
| 75 | 29.8574 | 27.0 | 46.5 | 40.8 | 16.383 |
| 100 | 29.8959 | 26.7 | 56.4 | 49.2 | 19.135 |
| 125 | 29.9401 | 26.3 | 63.2 | 54.5 | 20.913 |
| 150 | 29.9902 | 25.9 | 68.3 | 58.0 | 22.107 |
| 200 | 30.0989 | 25.1 | 75.8 | 62.0 | 23.568 |
| 250 | 30.2173 | 24.3 | 81.7 | 64.0 | 24.436 |
| 300 | 30.3453 | 23.5 | 87.1 | 65.2 | 25.049 |
| 350 | 30.4819 | 22.6 | 92.6 | 65.9 | 25.550 |
| 400 | 30.6273 | 21.7 | 98.4 | 66.4 | 26.009 |
| 450 | 30.7832 | 20.8 | 104.7 | 66.8 | 26.467 |
| 500 | 30.9506 | 19.9 | 111.8 | 67.0 | 26.954 |
| 600 | 31.3240 | 17.9 | 129.1 | 67.3 | 28.110 |
| 700 | 31.7667 | 15.7 | 153.0 | none | 29.727 |
| 800 | 32.3104 | 13.3 | 189.5 | none | 32.274 |

By 900 K the least free energy has left the volumes in the fit, and no value is given.

#### Error bars

The first-order calculation was repeated with a supercell of 120 atoms, a mesh of 8×4×4 and strains of ±1.0%. Its lowest mode is 0.13 THz. At 300 K the two runs give the following.

| Run | α along a (10⁻⁶/K) | along b | along c | α volume | γ = αBV/Cv | Static B (GPa) | Cp (J/(K mol of atoms)) | Entropy (J/(K mol of atoms)) |
| --- | --- | --- | --- | --- | --- | --- | --- | --- |
| Main | −12.97 | 36.79 | 45.99 | 65.20 | 1.37 | 28.35 | 24.88 | 43.42 |
| Repeated | −16.09 | 36.08 | 46.90 | 65.62 | 1.38 | 28.34 | 24.90 | 43.43 |

The fit over volume was repeated without an outer volume.

| Fit | B (GPa) | α volume (10⁻⁶/K) |
| --- | --- | --- |
| All volumes | 23.48 | 87.14 |
| Without the smallest | 23.55 | 86.80 |
| Without the largest | 23.57 | 86.86 |

The potential was tested against r²SCAN+rVV10 in a cell of 60 atoms of ordering F3-820, at rest and with every atom moved at random by about 0.06 Å along each axis, one way and then the opposite way. The part of the forces that changes sign is harmonic, and the part that keeps its sign is anharmonic.

| Part | DFT's rms force (eV/Å) | The potential's over DFT's, by least squares | Rms miss |
| --- | --- | --- | --- |
| Harmonic | 0.2974 | 0.99 | 3% |
| Anharmonic | 0.0488 | 1.01 | 4% |

Scaling each set of constants to match DFT gives a further row. The expansion goes as the cubic constants over the square of the harmonic ones, γ as their plain ratio, B as the harmonic ones, and the entropy as −1.5R times their logarithm.

| Value | Source | Arithmetic | Change |
| --- | --- | --- | --- |
| Volume expansion, first order (10⁻⁶/K) | supercell, mesh and strain | 65.62 − 65.20 | 0.42 |
| Volume expansion, first order (10⁻⁶/K) | the two theories | 87.14 − 65.20 | 21.94 |
| Volume expansion, first order (10⁻⁶/K) | the overall force ratio to DFT | 65.20 × (0.99²/1.01 − 1) | −1.93 |
| Volume expansion, quasi-harmonic over volume (10⁻⁶/K) | the two theories | 65.20 − 87.14 | −21.94 |
| Volume expansion, quasi-harmonic over volume (10⁻⁶/K) | the fit's range | 86.80 − 87.14 | −0.34 |
| Volume expansion, quasi-harmonic over volume (10⁻⁶/K) | the overall force ratio to DFT | 87.14 × (0.99²/1.01 − 1) | −2.58 |
| Grüneisen parameter, αBV/Cv | supercell, mesh and strain | 1.38 − 1.37 | 0.01 |
| Grüneisen parameter, αBV/Cv | the two theories | 21.94 × 0.0211, which is BV/Cv in 10⁶ K | 0.46 |
| Grüneisen parameter, αBV/Cv | the overall force ratio to DFT | 1.37 × (0.99/1.01 − 1) | −0.03 |
| Cp (J/(K mol of atoms)) | supercell, mesh and strain | 24.90 − 24.88 | 0.02 |
| Cp (J/(K mol of atoms)) | the expansion's bar | 2 × 22.03/92.31 × 0.88, which is Cp − Cv; 92.31 is the sum of the principal expansions without their signs | 0.42 |
| Vibrational entropy (J/(K mol of atoms)) | supercell, mesh and strain | 43.43 − 43.42 | 0.01 |
| Vibrational entropy (J/(K mol of atoms)) | the overall force ratio to DFT | 1.5R × ln 0.99 | −0.13 |
| Static bulk modulus (GPa) | supercell, mesh and strain | 28.34 − 28.35 | −0.01 |
| Static bulk modulus (GPa) | the overall force ratio to DFT | 28.35 × (1/0.99 − 1) | 0.29 |
| Bulk modulus, quasi-harmonic over volume (GPa) | the fit's range | 23.57 − 23.48 | 0.09 |
| Bulk modulus, quasi-harmonic over volume (GPa) | the overall force ratio to DFT | 23.48 × (1/0.99 − 1) | 0.24 |

A value's bar is the root of the sum of the squares of its changes, and at least one in the last place that is printed.

### Ordering F3-1

The ordering (Cc, 60 atoms) was taken from DFT and relaxed again in the learned potential, since phonons need a structure at rest in the forces that are used. Its volume went from 29.849 to 29.552 Å³ per atom, a change of −1.0%, and the furthest that an atom moved within the cell was 0.046 Å. The conventional cell is then a = 38.765, b = 7.551 and c = 12.782 Å, with α = 90.0°, β = 108.6° and γ = 90.0°.

The force constants come from moving each of the 60 atoms of the primitive cell by ±0.02 Å along three axes, in a supercell of 240 atoms whose shortest repeat is 19.8 Å. On a mesh of 10×6×4 wave vectors, which avoids Γ, the frequencies reach 9.02 THz and average 3.74 THz. The lowest is 0.15 THz, so none is imaginary.

The mesh's modes are spread as follows, per atom of the crystal. Each mode is divided among the elements by their shares of its kinetic energy.

| Frequency (THz) | All | Cl | Ca | Rb | Sr | Cd |
| --- | --- | --- | --- | --- | --- | --- |
| 0.00 to 0.30 | 0.0018 | 0.0007 | 0.0001 | 0.0006 | 0.0002 | 0.0002 |
| 0.30 to 0.60 | 0.0118 | 0.0047 | 0.0005 | 0.0041 | 0.0012 | 0.0014 |
| 0.60 to 0.90 | 0.0731 | 0.0294 | 0.0017 | 0.0309 | 0.0060 | 0.0050 |
| 0.90 to 1.20 | 0.1401 | 0.0531 | 0.0025 | 0.0681 | 0.0074 | 0.0090 |
| 1.20 to 1.50 | 0.1956 | 0.0579 | 0.0022 | 0.1190 | 0.0058 | 0.0107 |
| 1.50 to 1.80 | 0.1811 | 0.0512 | 0.0022 | 0.1067 | 0.0075 | 0.0136 |
| 1.80 to 2.11 | 0.1838 | 0.0853 | 0.0036 | 0.0625 | 0.0110 | 0.0214 |
| 2.11 to 2.41 | 0.1831 | 0.1078 | 0.0035 | 0.0458 | 0.0083 | 0.0175 |
| 2.41 to 2.71 | 0.1911 | 0.1235 | 0.0039 | 0.0380 | 0.0097 | 0.0160 |
| 2.71 to 3.01 | 0.1835 | 0.1209 | 0.0044 | 0.0308 | 0.0126 | 0.0148 |
| 3.01 to 3.31 | 0.1789 | 0.1105 | 0.0056 | 0.0307 | 0.0163 | 0.0157 |
| 3.31 to 3.61 | 0.1844 | 0.1263 | 0.0055 | 0.0244 | 0.0160 | 0.0122 |
| 3.61 to 3.91 | 0.1879 | 0.1412 | 0.0075 | 0.0205 | 0.0101 | 0.0087 |
| 3.91 to 4.21 | 0.1515 | 0.1202 | 0.0066 | 0.0093 | 0.0085 | 0.0070 |
| 4.21 to 4.51 | 0.1049 | 0.0759 | 0.0057 | 0.0040 | 0.0109 | 0.0084 |
| 4.51 to 4.81 | 0.0836 | 0.0469 | 0.0083 | 0.0016 | 0.0155 | 0.0112 |
| 4.81 to 5.11 | 0.0635 | 0.0343 | 0.0067 | 0.0011 | 0.0117 | 0.0096 |
| 5.11 to 5.41 | 0.0085 | 0.0066 | 0.0011 | 0.0000 | 0.0004 | 0.0003 |
| 5.41 to 5.72 | 0.0515 | 0.0402 | 0.0058 | 0.0002 | 0.0038 | 0.0015 |
| 5.72 to 6.02 | 0.0585 | 0.0422 | 0.0087 | 0.0002 | 0.0059 | 0.0015 |
| 6.02 to 6.32 | 0.0678 | 0.0448 | 0.0129 | 0.0002 | 0.0084 | 0.0015 |
| 6.32 to 6.62 | 0.0510 | 0.0357 | 0.0090 | 0.0001 | 0.0046 | 0.0016 |
| 6.62 to 6.92 | 0.0826 | 0.0673 | 0.0057 | 0.0001 | 0.0063 | 0.0033 |
| 6.92 to 7.22 | 0.0622 | 0.0479 | 0.0078 | 0.0001 | 0.0040 | 0.0025 |
| 7.22 to 7.52 | 0.0744 | 0.0511 | 0.0187 | 0.0001 | 0.0025 | 0.0020 |
| 7.52 to 7.82 | 0.0625 | 0.0446 | 0.0148 | 0.0002 | 0.0006 | 0.0023 |
| 7.82 to 8.12 | 0.0356 | 0.0249 | 0.0097 | 0.0001 | 0.0005 | 0.0005 |
| 8.12 to 8.42 | 0.0733 | 0.0573 | 0.0126 | 0.0002 | 0.0029 | 0.0003 |
| 8.42 to 8.72 | 0.0401 | 0.0271 | 0.0118 | 0.0002 | 0.0008 | 0.0002 |
| 8.72 to 9.02 | 0.0324 | 0.0205 | 0.0109 | 0.0002 | 0.0007 | 0.0002 |

#### Heat capacity and entropy

With x = hν/kT, a mode adds k·x²eˣ/(eˣ − 1)² to the heat capacity, k[x/(eˣ − 1) − ln(1 − e⁻ˣ)] to the entropy, and hν/2 + kT ln(1 − e⁻ˣ) to the free energy. These are averaged over the mesh, and given per atom. The mean square frequency is 18.64 THz², which corresponds to a Debye temperature of (h/k)·√(5⟨ν²⟩/3) = 268 K.

| T (K) | Free energy (meV) | Energy (meV) | Entropy (k) | Cv (k) | Cv (J/(g K)) |
| --- | --- | --- | --- | --- | --- |
| 0 | 23.20 | 23.20 | 0.0000 | 0.0000 | 0.0000 |
| 30 | 22.88 | 23.91 | 0.3956 | 0.7664 | 0.1172 |
| 40 | 22.43 | 24.72 | 0.6643 | 1.1104 | 0.1698 |
| 50 | 21.74 | 25.81 | 0.9445 | 1.4026 | 0.2145 |
| 75 | 18.96 | 29.44 | 1.6217 | 1.9318 | 0.2954 |
| 100 | 14.80 | 33.99 | 2.2262 | 2.2604 | 0.3457 |
| 125 | 9.42 | 39.10 | 2.7546 | 2.4682 | 0.3774 |
| 150 | 2.98 | 44.57 | 3.2174 | 2.6037 | 0.3982 |
| 200 | −12.61 | 56.16 | 3.9904 | 2.7594 | 0.4220 |
| 250 | −31.20 | 68.24 | 4.6157 | 2.8401 | 0.4343 |
| 300 | −52.24 | 80.59 | 5.1380 | 2.8866 | 0.4414 |
| 350 | −75.36 | 93.09 | 5.5853 | 2.9156 | 0.4459 |
| 400 | −100.29 | 105.70 | 5.9760 | 2.9348 | 0.4488 |
| 450 | −126.80 | 118.37 | 6.3225 | 2.9482 | 0.4508 |
| 500 | −154.72 | 131.10 | 6.6336 | 2.9578 | 0.4523 |
| 600 | −214.28 | 156.65 | 7.1741 | 2.9706 | 0.4543 |
| 700 | −278.13 | 182.28 | 7.6326 | 2.9783 | 0.4554 |
| 800 | −345.66 | 207.97 | 8.0307 | 2.9833 | 0.4562 |
| 900 | −416.40 | 233.69 | 8.3823 | 2.9868 | 0.4567 |
| 1000 | −490.02 | 259.44 | 8.6971 | 2.9893 | 0.4571 |

#### Stiffness

The cell was strained by ±0.6% in each of the six Voigt directions, with shears as engineering strains, and its atoms were relaxed each time. x, y and z are the Cartesian axes in which the conventional cell's unit vectors are a = (−1.000, 0.000, 0.000), b = (0.000, 1.000, 0.000), c = (0.319, 0.000, −0.948). Stresses are in GPa, and positive in tension.

| Strain | xx | yy | zz | yz | xz | xy | Energy (meV/atom) | Largest shift (Å) |
| --- | --- | --- | --- | --- | --- | --- | --- | --- |
| +xx | 0.229 | 0.146 | 0.120 | 0.000 | 0.005 | 0.000 | 0.127 | 0.032 |
| −xx | −0.232 | −0.148 | −0.123 | 0.000 | −0.007 | 0.000 | 0.130 | 0.031 |
| +yy | 0.145 | 0.257 | 0.103 | 0.000 | −0.006 | 0.000 | 0.145 | 0.017 |
| −yy | −0.149 | −0.260 | −0.108 | 0.000 | 0.006 | 0.000 | 0.146 | 0.020 |
| +zz | 0.119 | 0.104 | 0.289 | 0.000 | 0.014 | 0.000 | 0.164 | 0.020 |
| −zz | −0.124 | −0.107 | −0.301 | 0.000 | −0.015 | 0.000 | 0.168 | 0.020 |
| +yz | −0.001 | 0.000 | 0.000 | 0.061 | 0.000 | 0.002 | 0.036 | 0.013 |
| −yz | −0.001 | 0.000 | 0.000 | −0.061 | 0.000 | −0.002 | 0.036 | 0.013 |
| +xz | 0.006 | −0.007 | 0.014 | 0.000 | 0.053 | 0.000 | 0.032 | 0.011 |
| −xz | −0.006 | 0.006 | −0.015 | 0.000 | −0.052 | 0.000 | 0.031 | 0.013 |
| +xy | −0.001 | 0.000 | 0.000 | 0.002 | 0.000 | 0.076 | 0.044 | 0.023 |
| −xy | −0.001 | 0.000 | 0.000 | −0.002 | 0.000 | −0.076 | 0.042 | 0.023 |

Each column of the stiffness is the difference between two such stresses over 0.012. So C₁₁ = (0.229 − (−0.232))/0.012 = 38.4 GPa. Making the matrix symmetric and giving it the relaxed structure's symmetry changes no entry by more than 0.1 GPa.

| C (GPa) | xx | yy | zz | yz | xz | xy |
| --- | --- | --- | --- | --- | --- | --- |
| xx | 38.4 | 24.5 | 20.2 | 0.0 | 1.0 | 0.0 |
| yy | 24.5 | 43.0 | 17.6 | 0.0 | −1.1 | 0.0 |
| zz | 20.2 | 17.6 | 49.2 | 0.0 | 2.4 | 0.0 |
| yz | 0.0 | 0.0 | 0.0 | 10.2 | 0.0 | 0.3 |
| xz | 1.0 | −1.1 | 2.4 | 0.0 | 8.8 | 0.0 |
| xy | 0.0 | 0.0 | 0.0 | 0.3 | 0.0 | 12.6 |

Its least eigenvalue is 8.4 GPa, so it resists every strain. Its inverse is the compliance S, and one over the sum of S's upper left nine entries is the static bulk modulus under even pressure, 28.3 GPa.

#### Grüneisen parameters

The force constants were calculated again in each of the twelve strained cells. A mode with eigenvector e and angular frequency ω then has γᵢ = −⟨e|∂D/∂εᵢ|e⟩/(2ω²) = −∂ln ω/∂εᵢ, where D is the dynamical matrix, and its volume parameter is the mean of γ along x, y and z. The optical modes at Γ are these. Each tensor is given the relaxed structure's symmetry, since a supercell can have less. Modes within 0.005 THz share their mean. No separate long-range electric term is added to the phonons, so the splitting of longitudinal from transverse optical modes is missing at Γ and rough near it.

| Mode | THz | Mostly | γ xx | γ yy | γ zz | γ volume |
| --- | --- | --- | --- | --- | --- | --- |
| 4 | 0.62 | Cl 45% | −1.02 | −1.19 | −0.27 | −0.82 |
| 5 | 0.73 | Cl 44% | −2.27 | 0.20 | 0.15 | −0.64 |
| 6 | 0.87 | Rb 46% | −0.58 | −0.46 | −0.56 | −0.53 |
| 7 | 0.88 | Rb 44% | −0.21 | −0.39 | −0.91 | −0.50 |
| 8 | 0.92 | Rb 46% | 1.02 | −0.72 | 0.78 | 0.36 |
| 9 | 0.97 | Cl 47% | 1.93 | −0.02 | 0.91 | 0.94 |
| 10 | 1.01 | Rb 50% | 1.24 | −0.07 | 1.38 | 0.85 |
| 11 | 1.05 | Rb 42% | 1.12 | 0.25 | −0.81 | 0.19 |
| 12 | 1.08 | Rb 50% | 1.76 | 0.10 | 1.71 | 1.19 |
| 13 | 1.14 | Rb 51% | 0.98 | 0.51 | 1.09 | 0.86 |
| 14 | 1.21 | Rb 54% | 1.06 | −0.69 | 1.04 | 0.47 |
| 15 | 1.23 | Rb 56% | 1.32 | −0.18 | 1.97 | 1.04 |
| 16 | 1.28 | Rb 54% | 2.52 | 0.70 | 1.13 | 1.45 |
| 17 | 1.39 | Rb 79% | 1.50 | 0.70 | 2.32 | 1.51 |
| 18 | 1.40 | Rb 53% | 0.33 | −1.15 | 0.82 | 0.00 |
| 19 | 1.43 | Rb 60% | 0.74 | 0.32 | 1.03 | 0.70 |
| 20 | 1.47 | Rb 75% | 2.45 | 1.15 | 2.38 | 1.99 |
| 21 | 1.48 | Rb 64% | 1.66 | −0.13 | 1.76 | 1.10 |
| 22 | 1.49 | Rb 68% | 1.54 | −0.25 | 2.35 | 1.21 |
| 23 | 1.53 | Rb 68% | 1.28 | 0.02 | 2.16 | 1.15 |
| 24 | 1.53 | Rb 62% | 1.28 | 0.02 | 2.16 | 1.15 |
| 25 | 1.54 | Rb 69% | 2.10 | −0.03 | 2.59 | 1.55 |
| 26 | 1.55 | Rb 64% | 1.19 | 0.47 | 1.66 | 1.10 |
| 27 | 1.56 | Rb 65% | 1.85 | 0.61 | 1.66 | 1.37 |
| 28 | 1.63 | Rb 53% | 1.28 | 0.00 | 1.51 | 0.93 |
| 29 | 1.64 | Rb 48% | 2.02 | 0.67 | 1.46 | 1.38 |
| 30 | 1.66 | Rb 69% | 1.45 | −0.06 | 3.72 | 1.70 |
| 31 | 1.69 | Rb 50% | 1.21 | −0.54 | 2.38 | 1.02 |
| 32 | 1.71 | Rb 50% | 2.05 | 1.23 | 2.31 | 1.86 |
| 33 | 1.78 | Cl 47% | 1.53 | 0.51 | 2.26 | 1.43 |
| 34 | 1.78 | Cl 49% | 2.27 | 0.99 | 2.93 | 2.06 |
| 35 | 1.79 | Rb 60% | 2.27 | 0.99 | 2.93 | 2.06 |
| 36 | 1.80 | Cl 56% | 2.76 | −0.20 | 5.39 | 2.65 |
| 37 | 1.82 | Cl 57% | 2.16 | 0.32 | 2.52 | 1.67 |
| 38 | 1.86 | Cl 64% | 2.23 | 0.60 | 3.32 | 2.05 |
| 39 | 1.88 | Cl 63% | 2.28 | 0.30 | 3.15 | 1.91 |
| 40 | 1.90 | Rb 55% | 2.13 | 0.68 | 2.72 | 1.84 |
| 41 | 1.95 | Cl 61% | 1.63 | 0.32 | 2.78 | 1.57 |
| 42 | 1.96 | Rb 44% | 1.70 | 0.81 | 3.07 | 1.86 |
| 43 | 2.01 | Cl 79% | 3.64 | 0.43 | 3.73 | 2.60 |
| 44 | 2.03 | Cl 35% | 1.91 | 0.81 | 1.66 | 1.46 |
| 45 | 2.04 | Cl 52% | 1.85 | 0.00 | 2.73 | 1.53 |
| 46 | 2.06 | Rb 65% | 1.94 | 1.16 | 2.54 | 1.88 |
| 47 | 2.07 | Cl 45% | 1.75 | 0.53 | 1.93 | 1.40 |
| 48 | 2.10 | Cl 57% | 2.72 | 0.52 | 2.32 | 1.85 |
| 49 | 2.12 | Cl 52% | 1.89 | −0.12 | 2.87 | 1.55 |
| 50 | 2.15 | Cl 65% | 1.79 | 0.22 | 2.86 | 1.62 |
| 51 | 2.16 | Cl 54% | 1.78 | 0.10 | 2.12 | 1.33 |
| 52 | 2.20 | Rb 46% | 1.72 | 1.03 | 2.26 | 1.67 |
| 53 | 2.20 | Rb 44% | 1.72 | 1.03 | 2.26 | 1.67 |
| 54 | 2.25 | Cl 54% | 1.60 | 0.67 | 2.71 | 1.66 |
| 55 | 2.27 | Cl 52% | 2.26 | 0.27 | 2.46 | 1.67 |
| 56 | 2.29 | Cl 58% | 2.52 | 0.58 | 3.30 | 2.14 |
| 57 | 2.29 | Cl 50% | 2.52 | 0.58 | 3.30 | 2.14 |
| 58 | 2.31 | Cl 62% | 1.67 | 0.22 | 3.74 | 1.88 |
| 59 | 2.35 | Cl 49% | 2.06 | 1.07 | 2.22 | 1.78 |
| 60 | 2.39 | Cl 68% | 2.18 | 0.18 | 2.26 | 1.54 |
| 61 | 2.40 | Cl 54% | 2.09 | 1.01 | 1.88 | 1.66 |
| 62 | 2.43 | Cl 59% | 1.89 | 1.10 | 2.09 | 1.69 |
| 63 | 2.44 | Cl 38% | 1.04 | 0.12 | 2.04 | 1.07 |
| 64 | 2.49 | Cl 66% | 1.72 | 0.72 | 2.81 | 1.75 |
| 65 | 2.52 | Cl 71% | 2.62 | 1.47 | 2.48 | 2.19 |
| 66 | 2.54 | Cl 58% | 1.74 | 0.78 | 2.60 | 1.71 |
| 67 | 2.59 | Cl 81% | 0.59 | 0.20 | 3.44 | 1.41 |
| 68 | 2.62 | Cl 51% | 1.37 | 1.09 | 2.04 | 1.50 |
| 69 | 2.63 | Cl 66% | 1.30 | 1.31 | 2.27 | 1.63 |
| 70 | 2.65 | Cl 79% | 1.31 | 0.56 | 2.32 | 1.40 |
| 71 | 2.68 | Cl 71% | 2.19 | 0.92 | 2.13 | 1.75 |
| 72 | 2.69 | Cl 70% | 1.82 | 0.34 | 2.83 | 1.67 |
| 73 | 2.73 | Cl 69% | 1.57 | 0.27 | 1.61 | 1.15 |
| 74 | 2.76 | Cl 65% | 2.02 | 0.22 | 1.40 | 1.21 |
| 75 | 2.76 | Cl 71% | 2.02 | 0.22 | 1.40 | 1.21 |
| 76 | 2.84 | Cl 54% | 1.33 | 1.51 | 1.44 | 1.42 |
| 77 | 2.87 | Cl 80% | 1.27 | 0.54 | 1.72 | 1.18 |
| 78 | 2.92 | Cl 80% | 1.36 | 1.12 | 1.49 | 1.32 |
| 79 | 2.93 | Cl 64% | 0.97 | 0.02 | 1.71 | 0.90 |
| 80 | 2.95 | Cl 49% | 2.25 | 1.87 | 1.66 | 1.93 |
| 81 | 2.99 | Cl 59% | 1.36 | 1.01 | 2.02 | 1.46 |
| 82 | 3.01 | Cl 73% | 1.57 | 0.89 | 1.81 | 1.42 |
| 83 | 3.02 | Cl 70% | 1.70 | 0.55 | 1.73 | 1.33 |
| 84 | 3.07 | Cl 66% | 1.88 | 1.78 | 1.84 | 1.84 |
| 85 | 3.11 | Cl 68% | 1.74 | 1.20 | 1.83 | 1.59 |
| 86 | 3.12 | Cl 69% | 1.54 | 1.25 | 1.78 | 1.52 |
| 87 | 3.12 | Cl 68% | 1.54 | 1.25 | 1.78 | 1.52 |
| 88 | 3.18 | Cl 54% | 0.99 | 0.76 | 1.58 | 1.11 |
| 89 | 3.22 | Cl 66% | 2.15 | 2.16 | 2.47 | 2.26 |
| 90 | 3.25 | Cl 59% | 1.11 | 1.51 | 1.69 | 1.44 |
| 91 | 3.27 | Cl 65% | 2.02 | 1.86 | 2.36 | 2.08 |
| 92 | 3.27 | Cl 74% | 1.57 | 1.28 | 1.52 | 1.46 |
| 93 | 3.30 | Cl 39% | 1.65 | 1.39 | 1.39 | 1.47 |
| 94 | 3.31 | Cl 68% | 1.85 | 1.80 | 1.96 | 1.87 |
| 95 | 3.35 | Cl 50% | 1.69 | 1.88 | 1.62 | 1.73 |
| 96 | 3.36 | Cl 63% | 2.36 | 2.07 | 1.69 | 2.04 |
| 97 | 3.42 | Cl 64% | 1.68 | 1.36 | 1.69 | 1.58 |
| 98 | 3.47 | Cl 67% | 1.52 | 1.52 | 2.02 | 1.69 |
| 99 | 3.48 | Cl 69% | 1.93 | 1.54 | 1.92 | 1.80 |
| 100 | 3.50 | Cl 74% | 1.94 | 1.71 | 1.70 | 1.78 |
| 101 | 3.55 | Cl 81% | 1.47 | 1.14 | 1.94 | 1.52 |
| 102 | 3.57 | Cl 79% | 1.70 | 1.23 | 1.74 | 1.56 |
| 103 | 3.61 | Cl 79% | 1.66 | 1.99 | 1.74 | 1.80 |
| 104 | 3.64 | Cl 61% | 1.89 | 1.80 | 1.69 | 1.80 |
| 105 | 3.66 | Cl 70% | 1.71 | 1.68 | 2.12 | 1.84 |
| 106 | 3.68 | Cl 72% | 1.71 | 1.66 | 1.74 | 1.70 |
| 107 | 3.70 | Cl 77% | 1.77 | 1.39 | 1.87 | 1.68 |
| 108 | 3.71 | Cl 72% | 1.85 | 2.11 | 1.43 | 1.80 |
| 109 | 3.72 | Cl 76% | 1.85 | 1.87 | 1.91 | 1.88 |
| 110 | 3.81 | Cl 81% | 1.99 | 1.50 | 1.90 | 1.80 |
| 111 | 3.81 | Cl 71% | 1.99 | 1.50 | 1.90 | 1.80 |
| 112 | 3.84 | Cl 82% | 2.18 | 1.84 | 1.97 | 2.00 |
| 113 | 3.92 | Cl 79% | 1.57 | 1.13 | 2.21 | 1.64 |
| 114 | 3.93 | Cl 74% | 1.74 | 1.71 | 1.36 | 1.60 |
| 115 | 3.99 | Cl 74% | 1.51 | 1.73 | 1.50 | 1.58 |
| 116 | 4.01 | Cl 86% | 2.20 | 1.74 | 2.20 | 2.05 |
| 117 | 4.06 | Cl 79% | 2.20 | 1.94 | 2.00 | 2.05 |
| 118 | 4.07 | Cl 79% | 1.78 | 1.66 | 1.47 | 1.64 |
| 119 | 4.09 | Cl 74% | 1.62 | 1.22 | 2.78 | 1.88 |
| 120 | 4.14 | Cl 70% | 1.88 | 1.97 | 1.23 | 1.69 |
| 121 | 4.15 | Cl 85% | 1.61 | 1.46 | 1.99 | 1.68 |
| 122 | 4.17 | Cl 89% | 1.81 | 1.99 | 1.47 | 1.76 |
| 123 | 4.22 | Cl 71% | 1.70 | 1.71 | 1.50 | 1.64 |
| 124 | 4.26 | Cl 63% | 1.64 | 1.89 | 0.68 | 1.40 |
| 125 | 4.27 | Cl 84% | 1.90 | 1.63 | 2.08 | 1.87 |
| 126 | 4.31 | Cl 66% | 2.06 | 2.04 | 1.07 | 1.72 |
| 127 | 4.34 | Cl 84% | 1.88 | 2.08 | 1.49 | 1.82 |
| 128 | 4.37 | Cl 74% | 1.30 | 1.42 | 1.91 | 1.54 |
| 129 | 4.40 | Cl 71% | 1.38 | 1.68 | 1.13 | 1.40 |
| 130 | 4.54 | Cl 42% | 1.04 | 1.46 | 1.82 | 1.44 |
| 131 | 4.67 | Cl 65% | 1.49 | 1.34 | 1.15 | 1.33 |
| 132 | 4.69 | Cl 45% | 1.50 | 1.36 | 0.81 | 1.23 |
| 133 | 4.71 | Cl 55% | 1.26 | 1.18 | 2.37 | 1.60 |
| 134 | 4.79 | Cl 69% | 1.35 | 1.24 | 1.41 | 1.33 |
| 135 | 4.82 | Cl 68% | 1.19 | 1.47 | 1.35 | 1.33 |
| 136 | 4.88 | Cl 45% | 0.78 | 1.42 | 1.44 | 1.21 |
| 137 | 4.96 | Cl 60% | 0.93 | 1.45 | 0.62 | 1.00 |
| 138 | 5.14 | Cl 49% | 1.08 | 0.83 | 1.98 | 1.30 |
| 139 | 5.37 | Cl 84% | 2.09 | 2.50 | 0.66 | 1.75 |
| 140 | 5.41 | Cl 67% | 2.23 | 2.50 | 0.35 | 1.69 |
| 141 | 5.46 | Cl 80% | 1.27 | 1.53 | 2.54 | 1.78 |
| 142 | 5.64 | Cl 89% | 2.18 | 2.74 | 0.55 | 1.82 |
| 143 | 5.65 | Cl 88% | 1.70 | 2.03 | 2.25 | 2.00 |
| 144 | 5.87 | Cl 85% | 2.20 | 2.58 | 0.96 | 1.91 |
| 145 | 5.98 | Cl 62% | 1.51 | 2.38 | 0.31 | 1.40 |
| 146 | 6.01 | Cl 50% | 1.18 | 1.67 | 1.21 | 1.35 |
| 147 | 6.06 | Cl 62% | 0.59 | 0.43 | 3.19 | 1.40 |
| 148 | 6.13 | Cl 52% | 1.62 | 1.99 | 0.80 | 1.47 |
| 149 | 6.21 | Cl 59% | 1.80 | 2.18 | 0.44 | 1.48 |
| 150 | 6.25 | Cl 63% | 1.26 | 1.17 | 2.64 | 1.69 |
| 151 | 6.36 | Cl 78% | 1.42 | 1.52 | 2.62 | 1.85 |
| 152 | 6.55 | Cl 88% | 1.86 | 2.26 | 1.19 | 1.77 |
| 153 | 6.56 | Cl 83% | 1.88 | 2.55 | 0.54 | 1.66 |
| 154 | 6.72 | Cl 84% | 1.94 | 1.99 | 1.19 | 1.71 |
| 155 | 6.74 | Cl 82% | 1.82 | 2.45 | 0.89 | 1.72 |
| 156 | 6.77 | Cl 81% | 1.85 | 2.13 | 1.10 | 1.69 |
| 157 | 6.83 | Cl 81% | 1.03 | 1.41 | 2.62 | 1.69 |
| 158 | 6.83 | Cl 79% | 1.31 | 1.02 | 3.24 | 1.86 |
| 159 | 7.00 | Cl 83% | 1.49 | 1.09 | 2.74 | 1.77 |
| 160 | 7.00 | Cl 87% | 1.49 | 1.09 | 2.74 | 1.77 |
| 161 | 7.18 | Cl 51% | 1.86 | 2.50 | 0.66 | 1.68 |
| 162 | 7.25 | Cl 54% | 2.02 | 2.61 | 0.31 | 1.65 |
| 163 | 7.31 | Cl 80% | 1.48 | 2.35 | 1.19 | 1.67 |
| 164 | 7.46 | Cl 52% | 1.57 | 1.94 | 1.75 | 1.75 |
| 165 | 7.47 | Cl 70% | 1.30 | 1.74 | 1.50 | 1.51 |
| 166 | 7.57 | Cl 74% | 1.61 | 2.24 | 0.69 | 1.51 |
| 167 | 7.70 | Cl 64% | 1.34 | 1.70 | 1.74 | 1.60 |
| 168 | 7.72 | Cl 57% | 1.69 | 2.24 | 1.43 | 1.78 |
| 169 | 7.74 | Cl 73% | 1.47 | 1.91 | 1.11 | 1.50 |
| 170 | 7.82 | Cl 85% | 1.10 | 1.48 | 1.40 | 1.33 |
| 171 | 7.99 | Cl 89% | 1.19 | 1.61 | 0.99 | 1.26 |
| 172 | 8.01 | Cl 61% | 1.32 | 1.20 | 2.52 | 1.68 |
| 173 | 8.08 | Cl 73% | 1.29 | 1.55 | 1.48 | 1.44 |
| 174 | 8.25 | Cl 84% | 1.23 | 1.26 | 1.37 | 1.29 |
| 175 | 8.28 | Cl 90% | 1.09 | 1.28 | 1.10 | 1.16 |
| 176 | 8.44 | Cl 87% | 0.99 | 1.27 | 1.16 | 1.14 |
| 177 | 8.69 | Cl 63% | 1.17 | 1.58 | 1.06 | 1.27 |
| 178 | 8.74 | Cl 65% | 0.91 | 1.48 | 1.29 | 1.23 |
| 179 | 8.81 | Cl 65% | 1.07 | 1.31 | 1.53 | 1.30 |
| 180 | 9.04 | Cl 60% | 0.89 | 1.41 | 1.73 | 1.34 |

Over the whole mesh, with the branches numbered by frequency at each wave vector:

| Branch | Range (THz) | Mean γ | Its standard deviation | Heat capacity at 300 K (k) | Mostly |
| --- | --- | --- | --- | --- | --- |
| 1 | 0.15 to 0.78 | −1.55 | 1.05 | 0.999 | Cl 41% |
| 2 | 0.19 to 0.85 | −1.13 | 0.88 | 0.999 | Cl 40% |
| 3 | 0.37 to 0.89 | −0.95 | 0.60 | 0.999 | Rb 42% |
| 4 | 0.58 to 0.93 | −0.92 | 0.52 | 0.999 | Rb 43% |
| 5 | 0.63 to 0.97 | −0.60 | 0.47 | 0.998 | Rb 43% |
| 6 | 0.75 to 1.02 | −0.34 | 0.40 | 0.998 | Rb 44% |
| 7 | 0.84 to 1.04 | −0.19 | 0.45 | 0.998 | Rb 45% |
| 8 | 0.90 to 1.08 | 0.02 | 0.34 | 0.998 | Rb 46% |
| 9 | 0.95 to 1.12 | 0.18 | 0.35 | 0.998 | Rb 47% |
| 10 | 1.00 to 1.13 | 0.36 | 0.32 | 0.998 | Rb 49% |
| 11 | 1.04 to 1.15 | 0.51 | 0.31 | 0.997 | Rb 50% |
| 12 | 1.08 to 1.17 | 0.54 | 0.27 | 0.997 | Rb 51% |
| 13 | 1.12 to 1.20 | 0.59 | 0.22 | 0.997 | Rb 52% |
| 14 | 1.17 to 1.25 | 0.67 | 0.27 | 0.997 | Rb 53% |
| 15 | 1.20 to 1.26 | 0.80 | 0.26 | 0.997 | Rb 54% |
| 16 | 1.23 to 1.33 | 0.82 | 0.23 | 0.997 | Rb 56% |
| 17 | 1.25 to 1.38 | 0.89 | 0.26 | 0.996 | Rb 59% |
| 18 | 1.28 to 1.39 | 0.89 | 0.24 | 0.996 | Rb 60% |
| 19 | 1.29 to 1.42 | 0.97 | 0.20 | 0.996 | Rb 61% |
| 20 | 1.32 to 1.44 | 1.03 | 0.19 | 0.996 | Rb 62% |
| 21 | 1.33 to 1.47 | 1.04 | 0.19 | 0.996 | Rb 62% |
| 22 | 1.36 to 1.49 | 1.15 | 0.17 | 0.996 | Rb 63% |
| 23 | 1.38 to 1.51 | 1.18 | 0.20 | 0.996 | Rb 63% |
| 24 | 1.40 to 1.53 | 1.26 | 0.23 | 0.995 | Rb 63% |
| 25 | 1.43 to 1.56 | 1.27 | 0.22 | 0.995 | Rb 64% |
| 26 | 1.46 to 1.57 | 1.38 | 0.20 | 0.995 | Rb 66% |
| 27 | 1.48 to 1.61 | 1.39 | 0.16 | 0.995 | Rb 65% |
| 28 | 1.50 to 1.63 | 1.47 | 0.15 | 0.995 | Rb 66% |
| 29 | 1.52 to 1.65 | 1.54 | 0.17 | 0.995 | Rb 62% |
| 30 | 1.54 to 1.68 | 1.61 | 0.20 | 0.994 | Rb 62% |
| 31 | 1.56 to 1.72 | 1.68 | 0.21 | 0.994 | Rb 61% |
| 32 | 1.58 to 1.74 | 1.63 | 0.21 | 0.994 | Rb 59% |
| 33 | 1.60 to 1.77 | 1.70 | 0.19 | 0.994 | Rb 58% |
| 34 | 1.63 to 1.79 | 1.63 | 0.20 | 0.994 | Rb 58% |
| 35 | 1.66 to 1.81 | 1.56 | 0.25 | 0.994 | Rb 52% |
| 36 | 1.69 to 1.83 | 1.56 | 0.24 | 0.993 | Rb 48% |
| 37 | 1.72 to 1.85 | 1.50 | 0.31 | 0.993 | Rb 44% |
| 38 | 1.76 to 1.87 | 1.40 | 0.36 | 0.993 | Rb 40% |
| 39 | 1.80 to 1.89 | 1.36 | 0.37 | 0.993 | Cl 38% |
| 40 | 1.84 to 1.93 | 1.41 | 0.34 | 0.992 | Cl 39% |
| 41 | 1.89 to 1.96 | 1.43 | 0.29 | 0.992 | Cl 41% |
| 42 | 1.92 to 1.99 | 1.47 | 0.30 | 0.992 | Cl 43% |
| 43 | 1.93 to 2.04 | 1.54 | 0.28 | 0.992 | Cl 50% |
| 44 | 1.94 to 2.07 | 1.55 | 0.22 | 0.991 | Cl 54% |
| 45 | 1.98 to 2.09 | 1.54 | 0.20 | 0.991 | Cl 55% |
| 46 | 1.99 to 2.13 | 1.55 | 0.21 | 0.991 | Cl 57% |
| 47 | 2.03 to 2.15 | 1.54 | 0.20 | 0.991 | Cl 57% |
| 48 | 2.05 to 2.19 | 1.57 | 0.21 | 0.991 | Cl 58% |
| 49 | 2.06 to 2.21 | 1.56 | 0.19 | 0.990 | Cl 59% |
| 50 | 2.09 to 2.25 | 1.54 | 0.17 | 0.990 | Cl 59% |
| 51 | 2.14 to 2.28 | 1.58 | 0.18 | 0.990 | Cl 59% |
| 52 | 2.16 to 2.31 | 1.65 | 0.17 | 0.990 | Cl 59% |
| 53 | 2.18 to 2.33 | 1.67 | 0.13 | 0.989 | Cl 58% |
| 54 | 2.20 to 2.35 | 1.70 | 0.13 | 0.989 | Cl 57% |
| 55 | 2.23 to 2.38 | 1.75 | 0.15 | 0.989 | Cl 60% |
| 56 | 2.26 to 2.40 | 1.71 | 0.17 | 0.988 | Cl 59% |
| 57 | 2.30 to 2.42 | 1.71 | 0.17 | 0.988 | Cl 59% |
| 58 | 2.31 to 2.43 | 1.75 | 0.15 | 0.988 | Cl 60% |
| 59 | 2.36 to 2.47 | 1.75 | 0.14 | 0.988 | Cl 60% |
| 60 | 2.38 to 2.48 | 1.75 | 0.13 | 0.987 | Cl 61% |
| 61 | 2.41 to 2.51 | 1.69 | 0.12 | 0.987 | Cl 63% |
| 62 | 2.43 to 2.53 | 1.69 | 0.11 | 0.987 | Cl 63% |
| 63 | 2.44 to 2.55 | 1.64 | 0.12 | 0.987 | Cl 64% |
| 64 | 2.49 to 2.58 | 1.66 | 0.11 | 0.986 | Cl 64% |
| 65 | 2.52 to 2.61 | 1.63 | 0.10 | 0.986 | Cl 65% |
| 66 | 2.54 to 2.64 | 1.63 | 0.12 | 0.986 | Cl 65% |
| 67 | 2.56 to 2.66 | 1.63 | 0.15 | 0.985 | Cl 67% |
| 68 | 2.59 to 2.69 | 1.61 | 0.13 | 0.985 | Cl 67% |
| 69 | 2.62 to 2.72 | 1.61 | 0.13 | 0.985 | Cl 65% |
| 70 | 2.65 to 2.76 | 1.60 | 0.16 | 0.985 | Cl 67% |
| 71 | 2.69 to 2.78 | 1.64 | 0.13 | 0.984 | Cl 67% |
| 72 | 2.71 to 2.79 | 1.62 | 0.14 | 0.984 | Cl 66% |
| 73 | 2.73 to 2.83 | 1.56 | 0.13 | 0.984 | Cl 69% |
| 74 | 2.74 to 2.85 | 1.51 | 0.17 | 0.983 | Cl 68% |
| 75 | 2.78 to 2.90 | 1.53 | 0.11 | 0.983 | Cl 67% |
| 76 | 2.82 to 2.93 | 1.49 | 0.11 | 0.983 | Cl 65% |
| 77 | 2.84 to 2.96 | 1.52 | 0.13 | 0.982 | Cl 65% |
| 78 | 2.87 to 2.98 | 1.50 | 0.14 | 0.982 | Cl 67% |
| 79 | 2.90 to 3.01 | 1.51 | 0.14 | 0.982 | Cl 65% |
| 80 | 2.92 to 3.02 | 1.48 | 0.14 | 0.981 | Cl 62% |
| 81 | 2.95 to 3.05 | 1.47 | 0.13 | 0.981 | Cl 63% |
| 82 | 2.97 to 3.07 | 1.52 | 0.13 | 0.981 | Cl 62% |
| 83 | 3.02 to 3.10 | 1.56 | 0.12 | 0.980 | Cl 61% |
| 84 | 3.06 to 3.12 | 1.59 | 0.11 | 0.980 | Cl 61% |
| 85 | 3.10 to 3.16 | 1.64 | 0.12 | 0.979 | Cl 61% |
| 86 | 3.10 to 3.19 | 1.68 | 0.11 | 0.979 | Cl 62% |
| 87 | 3.15 to 3.23 | 1.68 | 0.14 | 0.979 | Cl 61% |
| 88 | 3.17 to 3.25 | 1.68 | 0.14 | 0.978 | Cl 61% |
| 89 | 3.20 to 3.28 | 1.68 | 0.13 | 0.978 | Cl 62% |
| 90 | 3.22 to 3.29 | 1.68 | 0.12 | 0.978 | Cl 63% |
| 91 | 3.25 to 3.31 | 1.65 | 0.13 | 0.977 | Cl 63% |
| 92 | 3.26 to 3.33 | 1.63 | 0.14 | 0.977 | Cl 64% |
| 93 | 3.30 to 3.37 | 1.63 | 0.13 | 0.977 | Cl 64% |
| 94 | 3.31 to 3.40 | 1.66 | 0.12 | 0.976 | Cl 64% |
| 95 | 3.34 to 3.42 | 1.66 | 0.14 | 0.976 | Cl 65% |
| 96 | 3.37 to 3.44 | 1.63 | 0.14 | 0.976 | Cl 66% |
| 97 | 3.40 to 3.47 | 1.64 | 0.15 | 0.975 | Cl 69% |
| 98 | 3.44 to 3.49 | 1.67 | 0.12 | 0.975 | Cl 72% |
| 99 | 3.45 to 3.54 | 1.70 | 0.11 | 0.974 | Cl 70% |
| 100 | 3.49 to 3.56 | 1.70 | 0.13 | 0.974 | Cl 70% |
| 101 | 3.52 to 3.59 | 1.69 | 0.11 | 0.973 | Cl 73% |
| 102 | 3.54 to 3.61 | 1.72 | 0.15 | 0.973 | Cl 72% |
| 103 | 3.57 to 3.63 | 1.72 | 0.14 | 0.973 | Cl 71% |
| 104 | 3.60 to 3.66 | 1.78 | 0.11 | 0.972 | Cl 74% |
| 105 | 3.63 to 3.69 | 1.82 | 0.13 | 0.972 | Cl 75% |
| 106 | 3.66 to 3.71 | 1.80 | 0.11 | 0.972 | Cl 74% |
| 107 | 3.68 to 3.76 | 1.85 | 0.13 | 0.971 | Cl 75% |
| 108 | 3.71 to 3.77 | 1.85 | 0.14 | 0.971 | Cl 75% |
| 109 | 3.73 to 3.80 | 1.86 | 0.12 | 0.970 | Cl 76% |
| 110 | 3.76 to 3.82 | 1.85 | 0.11 | 0.970 | Cl 77% |
| 111 | 3.78 to 3.85 | 1.83 | 0.11 | 0.969 | Cl 76% |
| 112 | 3.80 to 3.89 | 1.83 | 0.11 | 0.969 | Cl 76% |
| 113 | 3.83 to 3.94 | 1.85 | 0.11 | 0.969 | Cl 76% |
| 114 | 3.85 to 3.96 | 1.85 | 0.12 | 0.968 | Cl 75% |
| 115 | 3.88 to 4.02 | 1.80 | 0.12 | 0.967 | Cl 76% |
| 116 | 3.92 to 4.04 | 1.80 | 0.12 | 0.967 | Cl 78% |
| 117 | 3.96 to 4.08 | 1.75 | 0.10 | 0.966 | Cl 78% |
| 118 | 3.98 to 4.11 | 1.78 | 0.08 | 0.966 | Cl 79% |
| 119 | 4.07 to 4.14 | 1.78 | 0.09 | 0.965 | Cl 80% |
| 120 | 4.09 to 4.15 | 1.77 | 0.10 | 0.965 | Cl 80% |
| 121 | 4.13 to 4.18 | 1.73 | 0.09 | 0.964 | Cl 81% |
| 122 | 4.15 to 4.21 | 1.71 | 0.10 | 0.964 | Cl 81% |
| 123 | 4.17 to 4.23 | 1.72 | 0.09 | 0.963 | Cl 82% |
| 124 | 4.20 to 4.26 | 1.70 | 0.08 | 0.963 | Cl 80% |
| 125 | 4.23 to 4.31 | 1.71 | 0.10 | 0.962 | Cl 80% |
| 126 | 4.25 to 4.34 | 1.73 | 0.11 | 0.962 | Cl 79% |
| 127 | 4.30 to 4.43 | 1.63 | 0.12 | 0.961 | Cl 70% |
| 128 | 4.34 to 4.49 | 1.53 | 0.12 | 0.960 | Cl 64% |
| 129 | 4.41 to 4.59 | 1.40 | 0.08 | 0.958 | Cl 61% |
| 130 | 4.43 to 4.62 | 1.37 | 0.07 | 0.957 | Cl 59% |
| 131 | 4.51 to 4.67 | 1.33 | 0.08 | 0.956 | Cl 57% |
| 132 | 4.57 to 4.72 | 1.34 | 0.10 | 0.955 | Cl 56% |
| 133 | 4.66 to 4.78 | 1.38 | 0.11 | 0.954 | Cl 55% |
| 134 | 4.74 to 4.83 | 1.30 | 0.09 | 0.953 | Cl 55% |
| 135 | 4.78 to 4.90 | 1.25 | 0.09 | 0.952 | Cl 55% |
| 136 | 4.84 to 4.94 | 1.26 | 0.06 | 0.950 | Cl 54% |
| 137 | 4.88 to 5.04 | 1.24 | 0.09 | 0.949 | Cl 55% |
| 138 | 4.93 to 5.12 | 1.28 | 0.06 | 0.948 | Cl 53% |
| 139 | 5.31 to 5.60 | 1.76 | 0.04 | 0.939 | Cl 79% |
| 140 | 5.38 to 5.64 | 1.71 | 0.05 | 0.937 | Cl 76% |
| 141 | 5.46 to 5.80 | 1.72 | 0.08 | 0.935 | Cl 79% |
| 142 | 5.64 to 5.86 | 1.71 | 0.13 | 0.933 | Cl 78% |
| 143 | 5.67 to 5.92 | 1.62 | 0.13 | 0.931 | Cl 74% |
| 144 | 5.76 to 6.02 | 1.63 | 0.12 | 0.930 | Cl 74% |
| 145 | 5.87 to 6.09 | 1.53 | 0.12 | 0.927 | Cl 66% |
| 146 | 5.96 to 6.11 | 1.55 | 0.09 | 0.926 | Cl 65% |
| 147 | 6.05 to 6.23 | 1.65 | 0.09 | 0.924 | Cl 70% |
| 148 | 6.10 to 6.26 | 1.68 | 0.10 | 0.922 | Cl 69% |
| 149 | 6.18 to 6.36 | 1.61 | 0.08 | 0.920 | Cl 65% |
| 150 | 6.23 to 6.42 | 1.60 | 0.07 | 0.919 | Cl 64% |
| 151 | 6.32 to 6.58 | 1.62 | 0.07 | 0.916 | Cl 68% |
| 152 | 6.43 to 6.61 | 1.64 | 0.05 | 0.914 | Cl 73% |
| 153 | 6.57 to 6.69 | 1.73 | 0.04 | 0.911 | Cl 84% |
| 154 | 6.65 to 6.74 | 1.71 | 0.03 | 0.910 | Cl 82% |
| 155 | 6.69 to 6.82 | 1.71 | 0.03 | 0.908 | Cl 81% |
| 156 | 6.75 to 6.87 | 1.71 | 0.03 | 0.907 | Cl 80% |
| 157 | 6.81 to 6.95 | 1.75 | 0.05 | 0.905 | Cl 81% |
| 158 | 6.88 to 6.98 | 1.80 | 0.06 | 0.904 | Cl 81% |
| 159 | 6.99 to 7.12 | 1.67 | 0.07 | 0.901 | Cl 77% |
| 160 | 7.02 to 7.16 | 1.62 | 0.07 | 0.899 | Cl 77% |
| 161 | 7.13 to 7.26 | 1.59 | 0.04 | 0.897 | Cl 73% |
| 162 | 7.21 to 7.31 | 1.62 | 0.05 | 0.895 | Cl 71% |
| 163 | 7.27 to 7.35 | 1.66 | 0.04 | 0.893 | Cl 73% |
| 164 | 7.31 to 7.44 | 1.66 | 0.05 | 0.892 | Cl 71% |
| 165 | 7.41 to 7.51 | 1.67 | 0.04 | 0.890 | Cl 61% |
| 166 | 7.44 to 7.62 | 1.67 | 0.05 | 0.887 | Cl 60% |
| 167 | 7.63 to 7.72 | 1.41 | 0.08 | 0.883 | Cl 78% |
| 168 | 7.66 to 7.76 | 1.46 | 0.12 | 0.882 | Cl 77% |
| 169 | 7.72 to 7.84 | 1.57 | 0.07 | 0.880 | Cl 68% |
| 170 | 7.77 to 7.94 | 1.53 | 0.08 | 0.878 | Cl 67% |
| 171 | 7.91 to 8.22 | 1.42 | 0.05 | 0.872 | Cl 70% |
| 172 | 7.97 to 8.26 | 1.37 | 0.04 | 0.870 | Cl 73% |
| 173 | 8.05 to 8.32 | 1.36 | 0.11 | 0.868 | Cl 76% |
| 174 | 8.13 to 8.34 | 1.25 | 0.11 | 0.866 | Cl 82% |
| 175 | 8.29 to 8.43 | 1.23 | 0.10 | 0.864 | Cl 82% |
| 176 | 8.34 to 8.50 | 1.31 | 0.11 | 0.862 | Cl 76% |
| 177 | 8.51 to 8.72 | 1.27 | 0.02 | 0.857 | Cl 67% |
| 178 | 8.57 to 8.79 | 1.28 | 0.03 | 0.855 | Cl 66% |
| 179 | 8.66 to 8.98 | 1.33 | 0.04 | 0.850 | Cl 64% |
| 180 | 8.72 to 9.02 | 1.30 | 0.03 | 0.848 | Cl 63% |

#### Expansion to first order

Warming at a fixed cell builds up a thermal pressure, positive in compression, whose slope with temperature is Σ c·γᵢ/V over the modes, where c is a mode's heat capacity. Letting the cell yield turns that into α = S·Σ c·γ/V. At 300 K, Cv = 2.8866 k per atom and V = 29.552 Å³ per atom, so Cv/V = 1.3486 MPa/K.

| Direction | γ, weighted by heat capacity | Thermal pressure's slope (MPa/K) | α (10⁻⁶/K) |
| --- | --- | --- | --- |
| xx | 1.493 | 2.013 | 38.18 |
| yy | 1.005 | 1.356 | −6.34 |
| zz | 1.760 | 2.374 | 36.83 |
| yz | 0.000 | 0.000 | 0.00 |
| xz | −0.173 | −0.233 | −41.81 |
| xy | 0.000 | 0.000 | 0.00 |

The first three add up to a volume coefficient of 68.7×10⁻⁶/K, and the shears are engineering strains. The tensor's principal values are −6.3, 16.6, 58.4×10⁻⁶/K. Zero-point motion alone swells the static cell by 0.69% in volume. The heat capacity at constant pressure adds T·V·α·C·α, which is 0.1062 k per atom at 300 K.

| T (K) | γ = αBV/Cv | α along a (10⁻⁶/K) | along b | along c | α volume | Volume over the static one (%) | Cp (J/(K mol of atoms)) |
| --- | --- | --- | --- | --- | --- | --- | --- |
| 30 | 1.089 | 13.35 | −11.85 | 19.86 | 13.80 | 0.697 | 6.381 |
| 40 | 1.225 | 18.60 | −13.74 | 27.06 | 22.49 | 0.715 | 9.256 |
| 50 | 1.297 | 22.65 | −14.22 | 32.26 | 30.08 | 0.742 | 11.705 |
| 75 | 1.376 | 29.08 | −13.00 | 39.87 | 43.94 | 0.836 | 16.174 |
| 100 | 1.406 | 32.53 | −11.20 | 43.67 | 52.52 | 0.957 | 18.990 |
| 125 | 1.419 | 34.52 | −9.76 | 45.80 | 57.91 | 1.095 | 20.804 |
| 150 | 1.427 | 35.75 | −8.72 | 47.09 | 61.41 | 1.245 | 22.019 |
| 200 | 1.434 | 37.11 | −7.44 | 48.51 | 65.41 | 1.563 | 23.488 |
| 250 | 1.437 | 37.79 | −6.75 | 49.21 | 67.48 | 1.896 | 24.330 |
| 300 | 1.439 | 38.18 | −6.34 | 49.61 | 68.67 | 2.237 | 24.883 |
| 350 | 1.440 | 38.41 | −6.08 | 49.85 | 69.41 | 2.582 | 25.289 |
| 400 | 1.441 | 38.57 | −5.91 | 50.01 | 69.90 | 2.930 | 25.613 |
| 450 | 1.441 | 38.68 | −5.79 | 50.13 | 70.24 | 3.281 | 25.886 |
| 500 | 1.442 | 38.76 | −5.71 | 50.21 | 70.49 | 3.633 | 26.127 |

Under 30 K the mesh is too coarse for the few modes that count. By 600 K the strain from warming has passed 1.7% in the mean or 3% in one direction, and a theory of first order gives no value.

#### The quasi-harmonic approximation over volume

At each of these volumes the cell's shape and the atoms were relaxed in the static potential, and the phonons were calculated again. Energies are in meV per atom, the static one being measured from the static minimum.

| Change (%) | Volume (Å³/atom) | Static energy | Static pressure (GPa) | Lowest mode (THz) | Mean (THz) | Phonons' free energy at 0 K | 300 K | 600 K | 900 K | In the fit |
| --- | --- | --- | --- | --- | --- | --- | --- | --- | --- | --- |
| −3.5 | 28.518 | 3.37 | 1.071 | 0.15 | 3.945 | 24.48 | −48.18 | −206.42 | −404.68 | yes |
| −2.0 | 28.961 | 1.07 | 0.592 | 0.15 | 3.856 | 23.92 | −49.91 | −209.76 | −409.67 | yes |
| −1.0 | 29.257 | 0.26 | 0.289 | 0.15 | 3.798 | 23.56 | −51.08 | −212.04 | −413.05 | yes |
| 0.0 | 29.552 | 0.00 | 0.000 | 0.15 | 3.740 | 23.20 | −52.24 | −214.28 | −416.40 | yes |
| 1.0 | 29.848 | 0.26 | −0.276 | 0.16 | 3.682 | 22.84 | −53.44 | −216.62 | −419.88 | yes |
| 2.0 | 30.143 | 1.01 | −0.539 | 0.16 | 3.625 | 22.49 | −54.62 | −218.91 | −423.30 | yes |
| 3.5 | 30.587 | 3.02 | −0.908 | 0.16 | 3.540 | 21.96 | −56.49 | −222.55 | −428.74 | yes |
| 5.0 | 31.030 | 6.01 | −1.249 | 0.16 | 3.458 | 21.45 | −58.30 | −226.09 | −434.02 | yes |
| 7.0 | 31.621 | 11.39 | −1.659 | 0.16 | 3.350 | 20.78 | −60.86 | −231.08 | −441.47 | yes |
| 9.5 | 32.360 | 20.09 | −2.106 | 0.16 | 3.220 | 19.97 | −64.21 | −237.65 | −451.29 | yes |

The static energy is fitted by a third-order Birch–Murnaghan curve, which gives the calculated pressures within 0.02 GPa, and the phonons' free energy by a parabola, which misses it at 300 K by at most 0.037 meV per atom. Their sum F is least at the equilibrium volume. There B = V·∂²F/∂V², α = (∂s/∂V)/B with s the entropy, and Cp = Cv + T·V·B·α².

| T (K) | Volume (Å³/atom) | B (GPa) | α volume (10⁻⁶/K) | The same to first order | Cp (J/(K mol of atoms)) |
| --- | --- | --- | --- | --- | --- |
| 0 | 29.7541 | 27.7 | 0.0 | 0.0 | 0.000 |
| 50 | 29.7733 | 27.4 | 33.0 | 30.1 | 11.823 |
| 75 | 29.8040 | 27.2 | 48.0 | 43.9 | 16.287 |
| 100 | 29.8434 | 26.9 | 57.6 | 52.5 | 19.089 |
| 125 | 29.8885 | 26.7 | 64.1 | 57.9 | 20.891 |
| 150 | 29.9385 | 26.4 | 68.7 | 61.4 | 22.096 |
| 200 | 30.0470 | 25.7 | 75.1 | 65.4 | 23.561 |
| 250 | 30.1642 | 25.1 | 79.8 | 67.5 | 24.418 |
| 300 | 30.2871 | 24.5 | 83.8 | 68.7 | 25.007 |
| 350 | 30.4177 | 23.8 | 87.5 | 69.4 | 25.470 |
| 400 | 30.5532 | 23.2 | 91.2 | 69.9 | 25.873 |
| 450 | 30.6963 | 22.5 | 95.1 | 70.2 | 26.251 |
| 500 | 30.8451 | 21.8 | 99.1 | 70.5 | 26.626 |
| 600 | 31.1669 | 20.4 | 108.2 | none | 27.423 |
| 700 | 31.5223 | 18.9 | 119.1 | none | 28.354 |
| 800 | 31.9209 | 17.3 | 132.6 | none | 29.517 |

By 900 K the least free energy has left the volumes in the fit, and no value is given.

#### Error bars

The first-order calculation was repeated with a supercell of 120 atoms, a mesh of 8×4×4 and strains of ±1.0%. Its lowest mode is 0.14 THz. At 300 K the two runs give the following.

| Run | α along a (10⁻⁶/K) | along b | along c | α volume | γ = αBV/Cv | Static B (GPa) | Cp (J/(K mol of atoms)) | Entropy (J/(K mol of atoms)) |
| --- | --- | --- | --- | --- | --- | --- | --- | --- |
| Main | 38.18 | −6.34 | 49.61 | 68.67 | 1.44 | 28.26 | 24.88 | 42.72 |
| Repeated | 40.96 | −4.61 | 46.98 | 70.28 | 1.47 | 28.26 | 24.90 | 42.71 |

The fit over volume was repeated without an outer volume.

| Fit | B (GPa) | α volume (10⁻⁶/K) |
| --- | --- | --- |
| All volumes | 24.49 | 83.76 |
| Without the smallest | 24.49 | 83.52 |
| Without the largest | 24.75 | 82.50 |

The potential was tested against r²SCAN+rVV10 in a cell of 60 atoms of ordering F3-1, at rest and with every atom moved at random by about 0.06 Å along each axis, one way and then the opposite way. The part of the forces that changes sign is harmonic, and the part that keeps its sign is anharmonic.

| Part | DFT's rms force (eV/Å) | The potential's over DFT's, by least squares | Rms miss |
| --- | --- | --- | --- |
| Harmonic | 0.3048 | 0.99 | 3% |
| Anharmonic | 0.0554 | 1.01 | 3% |

Scaling each set of constants to match DFT gives a further row. The expansion goes as the cubic constants over the square of the harmonic ones, γ as their plain ratio, B as the harmonic ones, and the entropy as −1.5R times their logarithm.

| Value | Source | Arithmetic | Change |
| --- | --- | --- | --- |
| Volume expansion, first order (10⁻⁶/K) | supercell, mesh and strain | 70.28 − 68.67 | 1.61 |
| Volume expansion, first order (10⁻⁶/K) | the two theories | 83.76 − 68.67 | 15.09 |
| Volume expansion, first order (10⁻⁶/K) | the overall force ratio to DFT | 68.67 × (0.99²/1.01 − 1) | −2.03 |
| Volume expansion, quasi-harmonic over volume (10⁻⁶/K) | the two theories | 68.67 − 83.76 | −15.09 |
| Volume expansion, quasi-harmonic over volume (10⁻⁶/K) | the fit's range | 82.50 − 83.76 | −1.26 |
| Volume expansion, quasi-harmonic over volume (10⁻⁶/K) | the overall force ratio to DFT | 83.76 × (0.99²/1.01 − 1) | −2.48 |
| Grüneisen parameter, αBV/Cv | supercell, mesh and strain | 1.47 − 1.44 | 0.03 |
| Grüneisen parameter, αBV/Cv | the two theories | 15.09 × 0.0210, which is BV/Cv in 10⁶ K | 0.32 |
| Grüneisen parameter, αBV/Cv | the overall force ratio to DFT | 1.44 × (0.99/1.01 − 1) | −0.03 |
| Cp (J/(K mol of atoms)) | supercell, mesh and strain | 24.90 − 24.88 | 0.02 |
| Cp (J/(K mol of atoms)) | the expansion's bar | 2 × 15.31/81.35 × 0.88, which is Cp − Cv; 81.35 is the sum of the principal expansions without their signs | 0.33 |
| Vibrational entropy (J/(K mol of atoms)) | supercell, mesh and strain | 42.71 − 42.72 | −0.01 |
| Vibrational entropy (J/(K mol of atoms)) | the overall force ratio to DFT | 1.5R × ln 0.99 | −0.13 |
| Static bulk modulus (GPa) | supercell, mesh and strain | 28.26 − 28.26 | 0.00 |
| Static bulk modulus (GPa) | the overall force ratio to DFT | 28.26 × (1/0.99 − 1) | 0.29 |
| Bulk modulus, quasi-harmonic over volume (GPa) | the fit's range | 24.75 − 24.49 | 0.26 |
| Bulk modulus, quasi-harmonic over volume (GPa) | the overall force ratio to DFT | 24.49 × (1/0.99 − 1) | 0.25 |

A value's bar is the root of the sum of the squares of its changes, and at least one in the last place that is printed.

### The polymorph's values

| At 300 K | Value | Error bar | The bar covers | Spread among orderings |
| --- | --- | --- | --- | --- |
| Volume expansion, first order (10⁻⁶/K) | 67.4 | ±19.0 | supercell, mesh and strain; the two theories; the overall force ratio to DFT | 1.4 |
| Volume expansion, quasi-harmonic over volume (10⁻⁶/K) | 86.3 | ±19.0 | the two theories; the fit's range; the overall force ratio to DFT | 0.8 |
| Grüneisen parameter, αBV/Cv | 1.42 | ±0.40 | supercell, mesh and strain; the two theories; the overall force ratio to DFT | 0.02 |
| Cp (J/(K mol of atoms)) | 24.85 | ±0.41 | supercell, mesh and strain; the expansion's bar | 0.03 |
| Vibrational entropy (J/(K mol of atoms)) | 42.99 | ±0.03 | supercell, mesh and strain; the overall force ratio to DFT | 0.22 |
| Static bulk modulus (GPa) | 28.4 | ±0.1 | supercell, mesh and strain; the overall force ratio to DFT | 0.3 |
| Bulk modulus, quasi-harmonic over volume (GPa) | 23.9 | ±0.2 | the fit's range; the overall force ratio to DFT | 0.3 |
| Cp (J/(g K)) | 0.457 | ±0.008 | supercell, mesh and strain; the expansion's bar | 0.001 |
| Debye temperature of the hot limit, from the mean square frequency (K) | 267 | not calculated | nothing | 0 |

The linear expansion of ordering F3-23 at 300 K, to first order and in 10⁻⁶/K, is:

| Run | Along a | Along b | Along c | Least principal value | Middle | Greatest |
| --- | --- | --- | --- | --- | --- | --- |
| Main | −4.2 | 48.9 | 35.1 | −4.2 | 16.6 | 56.3 |
| Repeated with other settings | −6.1 | 48.8 | 35.8 | −6.1 | 18.1 | 56.6 |

As a test, six supercells were drawn from the harmonic phonons' own distribution of displacements, with zero-point motion. This is the rms force that the harmonic constants miss in them, as a share of the whole, at the first of 100, 300 and 600 K where it passes 40%. A large share need not shift an element's mean frequency much.

| T (K) | All atoms of ordering F3-23 | Cl | Cd | Ca | Rb | Sr |
| --- | --- | --- | --- | --- | --- | --- |
| 300 | 38% | 36% | 42% | 33% | 52% | 28% |
| 600 | 60% | 59% | 58% | 38% | 75% | 39% |

| T (K) | All atoms of ordering F3-145 | Cl | Ca | Rb | Sr | Cd |
| --- | --- | --- | --- | --- | --- | --- |
| 300 | 42% | 40% | 31% | 59% | 28% | 38% |

| T (K) | All atoms of ordering F3-820 | Cl | Sr | Ca | Cd | Rb |
| --- | --- | --- | --- | --- | --- | --- |
| 300 | 45% | 43% | 31% | 32% | 44% | 64% |

| T (K) | All atoms of ordering F3-1 | Cl | Ca | Rb | Sr | Cd |
| --- | --- | --- | --- | --- | --- | --- |
| 300 | 37% | 36% | 26% | 51% | 31% | 39% |
| 600 | 58% | 57% | 35% | 73% | 37% | 48% |

Each error bar is the weighted mean of the orderings' own. No bar covers anharmonicity beyond the quasi-harmonic level or the functional's error. The test against DFT enters only as overall ratios of the forces in a fixed cell, and strains nothing, so the potential's error can be far over these bars, most of all in the bulk modulus. In ordering F3-23 60% of the rms force at 600 K isn't harmonic, so its values at that temperature and above are rough. For Rb in ordering F3-23 52% of the rms force isn't harmonic at 300 K, so that element's motion is rough from there. In ordering F3-145 42% of the rms force at 300 K isn't harmonic, so its values at that temperature and above are rough. In ordering F3-820 45% of the rms force at 300 K isn't harmonic, so its values at that temperature and above are rough. In ordering F3-1 58% of the rms force at 600 K isn't harmonic, so its values at that temperature and above are rough. For Rb in ordering F3-1 51% of the rms force isn't harmonic at 300 K, so that element's motion is rough from there. No separate long-range electric term is added to the phonons, so the splitting of longitudinal from transverse optical modes is missing at Γ and rough near it. Values above room temperature assume that the phase survives.

## Thermal conductivity of the lattice of polymorph F3

The phonons here are calculated in the learned interatomic potential that was used for the structure search.

Phonons carry heat in two ways. Each mode travels as a particle until it is scattered, which gives κ = Σ c·v·v·τ/V from its heat capacity c, group velocity v and lifetime τ. Where branches lie closer together than their widths, heat also passes between them like a wave. That second part, the coherence, comes from the terms of the Green–Kubo formula that join two different branches at one wave vector, each weighted by a Lorentzian of their difference in frequency with the sum of their widths. It is negligible in simple crystals, but its share grows with temperature, and it can dominate in large or soft cells. Both need the modes' widths, and so the cubic part of the energy.

Polymorph F3 is an ensemble of orderings. The values are for ordering F3-23 (P1, 60 atoms), ordering F3-145 (P1, 60 atoms), ordering F3-820 (P1, 60 atoms) and ordering F3-1 (Cc, 60 atoms), which stand for 41%, 33%, 20% and 6% of its weight at 300 K, each for itself and for any uncalculated orderings that are assigned to it. Its values are their averages with those weights, scaled to add up to one, at every temperature, and a spread is their weighted standard deviation. Each is a periodic ordering, so disorder within a crystal isn't included.

### Ordering F3-23

The structure (60 atoms in the primitive cell) is at rest in the potential, and its harmonic constants come from a supercell of 240 atoms.

#### How anharmonic it is

Six supercells were drawn at each temperature from the harmonic phonons' own distribution of displacements, with zero-point motion and without modes under 0.3 THz. The measure is the rms of the force that the harmonic constants miss, over the rms of the whole force. Perturbation theory is taken here to be rough where that passes 0.4.

| T (K) | All atoms | Cl | Cd | Ca | Rb | Sr |
| --- | --- | --- | --- | --- | --- | --- |
| 100 | 0.222 | 0.210 | 0.274 | 0.192 | 0.322 | 0.182 |
| 300 | 0.381 | 0.359 | 0.419 | 0.330 | 0.518 | 0.278 |
| 600 | 0.601 | 0.589 | 0.579 | 0.381 | 0.748 | 0.391 |

#### Third-order force constants

Each atom of the primitive cell was moved by ±0.03 Å along each axis, together with each atom within 6.62 Å of it, in a supercell of 120 atoms. That took 93,600 supercells. From the force F on a third atom, Φ = −[F(+,+) − F(+,−) − F(−,+) + F(−,−)]/(4h²), where h is the step. The constants were kept for the 59,592 ordered sets of three atoms, the first in the primitive cell, that all lie within that range of one another. They should not depend on the order of the three, and averaging over the orders changed them by 1.80%. They should also sum to zero over any one atom, since moving the whole crystal costs nothing. The cut-off breaks that rule slightly, and restoring it changed them by 0.93%.

#### Widths

A mode decays into two others, or merges with one, at a rate given by the golden rule, and its width is that rate over 2π. The sum runs over a mesh of 72 wave vectors, of which 38 are distinct, with tetrahedra for the conservation of energy. Natural isotopes add a width that doesn't depend on temperature. Widths here are full widths in THz, and a lifetime is τ = 1/(2π × width). These are the optical modes at Γ. The rule fails for a mode that is wider than its frequency, and overstates the isotopes' width in a flat branch. No separate long-range electric term is added to the phonons, so the splitting of longitudinal from transverse optical modes is missing at Γ and rough near it.

| Mode | THz | Width at 100 K | 300 K | 600 K | From isotopes | Lifetime at 300 K (ps) |
| --- | --- | --- | --- | --- | --- | --- |
| 4 | 0.66 | 0.0279 | 0.0920 | 0.1859 | 0.0000 | 1.73 |
| 5 | 0.68 | 0.0266 | 0.0867 | 0.1750 | 0.0000 | 1.83 |
| 6 | 0.81 | 0.0315 | 0.1030 | 0.2078 | 0.0001 | 1.54 |
| 7 | 0.86 | 0.0267 | 0.0887 | 0.1792 | 0.0001 | 1.79 |
| 8 | 0.90 | 0.0414 | 0.1339 | 0.2699 | 0.0001 | 1.19 |
| 9 | 0.95 | 0.0480 | 0.1553 | 0.3130 | 0.0001 | 1.02 |
| 10 | 0.99 | 0.0421 | 0.1373 | 0.2769 | 0.0001 | 1.16 |
| 11 | 1.05 | 0.0316 | 0.1023 | 0.2063 | 0.0001 | 1.55 |
| 12 | 1.08 | 0.0391 | 0.1266 | 0.2553 | 0.0001 | 1.26 |
| 13 | 1.11 | 0.0311 | 0.1022 | 0.2064 | 0.0001 | 1.56 |
| 14 | 1.14 | 0.0379 | 0.1239 | 0.2500 | 0.0002 | 1.28 |
| 15 | 1.21 | 0.0364 | 0.1193 | 0.2408 | 0.0003 | 1.33 |
| 16 | 1.30 | 0.0331 | 0.1084 | 0.2187 | 0.0002 | 1.47 |
| 17 | 1.33 | 0.0469 | 0.1518 | 0.3061 | 0.0003 | 1.05 |
| 18 | 1.37 | 0.0477 | 0.1531 | 0.3085 | 0.0002 | 1.04 |
| 19 | 1.39 | 0.0492 | 0.1586 | 0.3196 | 0.0003 | 1.00 |
| 20 | 1.42 | 0.0438 | 0.1434 | 0.2893 | 0.0003 | 1.11 |
| 21 | 1.45 | 0.0494 | 0.1597 | 0.3218 | 0.0003 | 0.995 |
| 22 | 1.45 | 0.0499 | 0.1624 | 0.3276 | 0.0003 | 0.978 |
| 23 | 1.49 | 0.0452 | 0.1469 | 0.2963 | 0.0003 | 1.08 |
| 24 | 1.50 | 0.0374 | 0.1219 | 0.2460 | 0.0003 | 1.30 |
| 25 | 1.53 | 0.0465 | 0.1502 | 0.3027 | 0.0003 | 1.06 |
| 26 | 1.54 | 0.0483 | 0.1553 | 0.3128 | 0.0004 | 1.02 |
| 27 | 1.56 | 0.0454 | 0.1469 | 0.2961 | 0.0003 | 1.08 |
| 28 | 1.57 | 0.0515 | 0.1661 | 0.3347 | 0.0004 | 0.956 |
| 29 | 1.58 | 0.0501 | 0.1627 | 0.3280 | 0.0004 | 0.976 |
| 30 | 1.62 | 0.0422 | 0.1368 | 0.2758 | 0.0006 | 1.16 |
| 31 | 1.65 | 0.0424 | 0.1378 | 0.2780 | 0.0003 | 1.15 |
| 32 | 1.67 | 0.0513 | 0.1659 | 0.3343 | 0.0004 | 0.957 |
| 33 | 1.71 | 0.0594 | 0.1905 | 0.3836 | 0.0004 | 0.834 |
| 34 | 1.73 | 0.0445 | 0.1454 | 0.2933 | 0.0003 | 1.09 |
| 35 | 1.76 | 0.0558 | 0.1780 | 0.3582 | 0.0006 | 0.892 |
| 36 | 1.78 | 0.0623 | 0.2002 | 0.4031 | 0.0005 | 0.793 |
| 37 | 1.78 | 0.0482 | 0.1561 | 0.3146 | 0.0004 | 1.02 |
| 38 | 1.85 | 0.0740 | 0.2364 | 0.4760 | 0.0006 | 0.671 |
| 39 | 1.87 | 0.0672 | 0.2143 | 0.4315 | 0.0005 | 0.741 |
| 40 | 1.89 | 0.0639 | 0.2026 | 0.4075 | 0.0009 | 0.782 |
| 41 | 1.92 | 0.0643 | 0.2054 | 0.4135 | 0.0010 | 0.771 |
| 42 | 1.95 | 0.0646 | 0.2066 | 0.4160 | 0.0012 | 0.766 |
| 43 | 2.00 | 0.0737 | 0.2335 | 0.4697 | 0.0008 | 0.679 |
| 44 | 2.00 | 0.0718 | 0.2251 | 0.4524 | 0.0009 | 0.704 |
| 45 | 2.04 | 0.0681 | 0.2153 | 0.4330 | 0.0011 | 0.735 |
| 46 | 2.05 | 0.0690 | 0.2170 | 0.4363 | 0.0009 | 0.730 |
| 47 | 2.06 | 0.0657 | 0.2063 | 0.4146 | 0.0011 | 0.767 |
| 48 | 2.10 | 0.0605 | 0.1915 | 0.3852 | 0.0006 | 0.829 |
| 49 | 2.10 | 0.0579 | 0.1837 | 0.3697 | 0.0009 | 0.862 |
| 50 | 2.11 | 0.0552 | 0.1754 | 0.3529 | 0.0009 | 0.903 |
| 51 | 2.15 | 0.0803 | 0.2497 | 0.5014 | 0.0018 | 0.633 |
| 52 | 2.20 | 0.0775 | 0.2440 | 0.4905 | 0.0014 | 0.649 |
| 53 | 2.21 | 0.0774 | 0.2441 | 0.4908 | 0.0013 | 0.649 |
| 54 | 2.22 | 0.0682 | 0.2144 | 0.4310 | 0.0011 | 0.739 |
| 55 | 2.23 | 0.0789 | 0.2474 | 0.4972 | 0.0014 | 0.640 |
| 56 | 2.28 | 0.0700 | 0.2204 | 0.4433 | 0.0011 | 0.718 |
| 57 | 2.28 | 0.0706 | 0.2236 | 0.4500 | 0.0011 | 0.708 |
| 58 | 2.31 | 0.0759 | 0.2389 | 0.4804 | 0.0018 | 0.661 |
| 59 | 2.34 | 0.0828 | 0.2590 | 0.5205 | 0.0013 | 0.611 |
| 60 | 2.35 | 0.0633 | 0.2001 | 0.4026 | 0.0011 | 0.791 |
| 61 | 2.37 | 0.0799 | 0.2508 | 0.5041 | 0.0011 | 0.632 |
| 62 | 2.41 | 0.0742 | 0.2317 | 0.4655 | 0.0017 | 0.682 |
| 63 | 2.45 | 0.0863 | 0.2690 | 0.5403 | 0.0017 | 0.588 |
| 64 | 2.48 | 0.0845 | 0.2632 | 0.5288 | 0.0015 | 0.601 |
| 65 | 2.52 | 0.0805 | 0.2501 | 0.5022 | 0.0014 | 0.633 |
| 66 | 2.54 | 0.0799 | 0.2483 | 0.4986 | 0.0016 | 0.637 |
| 67 | 2.57 | 0.0910 | 0.2806 | 0.5629 | 0.0019 | 0.563 |
| 68 | 2.58 | 0.0791 | 0.2459 | 0.4939 | 0.0014 | 0.644 |
| 69 | 2.62 | 0.0876 | 0.2718 | 0.5457 | 0.0024 | 0.580 |
| 70 | 2.65 | 0.0674 | 0.2099 | 0.4217 | 0.0013 | 0.754 |
| 71 | 2.66 | 0.0814 | 0.2515 | 0.5047 | 0.0019 | 0.628 |
| 72 | 2.75 | 0.0932 | 0.2884 | 0.5789 | 0.0021 | 0.548 |
| 73 | 2.76 | 0.0780 | 0.2425 | 0.4870 | 0.0020 | 0.651 |
| 74 | 2.82 | 0.0854 | 0.2636 | 0.5292 | 0.0023 | 0.599 |
| 75 | 2.83 | 0.0786 | 0.2431 | 0.4881 | 0.0023 | 0.648 |
| 76 | 2.87 | 0.0875 | 0.2706 | 0.5432 | 0.0026 | 0.583 |
| 77 | 2.88 | 0.0744 | 0.2321 | 0.4664 | 0.0019 | 0.680 |
| 78 | 2.91 | 0.0795 | 0.2490 | 0.5007 | 0.0023 | 0.633 |
| 79 | 2.94 | 0.0879 | 0.2693 | 0.5401 | 0.0039 | 0.583 |
| 80 | 2.95 | 0.0940 | 0.2868 | 0.5751 | 0.0016 | 0.552 |
| 81 | 2.97 | 0.1010 | 0.3073 | 0.6160 | 0.0035 | 0.512 |
| 82 | 3.01 | 0.0958 | 0.2921 | 0.5855 | 0.0028 | 0.540 |
| 83 | 3.04 | 0.0804 | 0.2458 | 0.4930 | 0.0020 | 0.642 |
| 84 | 3.07 | 0.1008 | 0.3071 | 0.6156 | 0.0021 | 0.515 |
| 85 | 3.08 | 0.0777 | 0.2380 | 0.4774 | 0.0011 | 0.666 |
| 86 | 3.11 | 0.0751 | 0.2314 | 0.4643 | 0.0011 | 0.685 |
| 87 | 3.12 | 0.0779 | 0.2410 | 0.4838 | 0.0039 | 0.650 |
| 88 | 3.17 | 0.0775 | 0.2382 | 0.4781 | 0.0016 | 0.664 |
| 89 | 3.18 | 0.0822 | 0.2572 | 0.5172 | 0.0026 | 0.613 |
| 90 | 3.21 | 0.0808 | 0.2519 | 0.5062 | 0.0025 | 0.626 |
| 91 | 3.26 | 0.0933 | 0.2834 | 0.5678 | 0.0033 | 0.555 |
| 92 | 3.27 | 0.0837 | 0.2562 | 0.5141 | 0.0031 | 0.614 |
| 93 | 3.28 | 0.0782 | 0.2381 | 0.4772 | 0.0032 | 0.660 |
| 94 | 3.32 | 0.0815 | 0.2471 | 0.4953 | 0.0029 | 0.636 |
| 95 | 3.33 | 0.0813 | 0.2453 | 0.4912 | 0.0031 | 0.641 |
| 96 | 3.38 | 0.0732 | 0.2232 | 0.4476 | 0.0031 | 0.703 |
| 97 | 3.39 | 0.0981 | 0.3018 | 0.6058 | 0.0033 | 0.522 |
| 98 | 3.44 | 0.0758 | 0.2305 | 0.4620 | 0.0030 | 0.682 |
| 99 | 3.46 | 0.0762 | 0.2343 | 0.4703 | 0.0037 | 0.669 |
| 100 | 3.46 | 0.0858 | 0.2584 | 0.5174 | 0.0035 | 0.608 |
| 101 | 3.52 | 0.1096 | 0.3251 | 0.6500 | 0.0047 | 0.483 |
| 102 | 3.54 | 0.0786 | 0.2392 | 0.4796 | 0.0039 | 0.655 |
| 103 | 3.58 | 0.0974 | 0.2899 | 0.5798 | 0.0059 | 0.538 |
| 104 | 3.60 | 0.0907 | 0.2708 | 0.5417 | 0.0083 | 0.570 |
| 105 | 3.62 | 0.0736 | 0.2208 | 0.4420 | 0.0038 | 0.709 |
| 106 | 3.65 | 0.0874 | 0.2627 | 0.5259 | 0.0034 | 0.598 |
| 107 | 3.68 | 0.0763 | 0.2322 | 0.4655 | 0.0052 | 0.671 |
| 108 | 3.69 | 0.0837 | 0.2533 | 0.5076 | 0.0061 | 0.613 |
| 109 | 3.72 | 0.0869 | 0.2592 | 0.5186 | 0.0064 | 0.599 |
| 110 | 3.79 | 0.0921 | 0.2743 | 0.5487 | 0.0055 | 0.569 |
| 111 | 3.80 | 0.1054 | 0.3179 | 0.6368 | 0.0024 | 0.497 |
| 112 | 3.82 | 0.1000 | 0.2939 | 0.5870 | 0.0077 | 0.528 |
| 113 | 3.90 | 0.1017 | 0.3106 | 0.6232 | 0.0038 | 0.506 |
| 114 | 3.91 | 0.0864 | 0.2586 | 0.5177 | 0.0096 | 0.593 |
| 115 | 3.95 | 0.0918 | 0.2759 | 0.5526 | 0.0056 | 0.565 |
| 116 | 3.98 | 0.1112 | 0.3353 | 0.6716 | 0.0076 | 0.464 |
| 117 | 4.00 | 0.1319 | 0.3859 | 0.7705 | 0.0087 | 0.403 |
| 118 | 4.04 | 0.1025 | 0.3066 | 0.6137 | 0.0057 | 0.509 |
| 119 | 4.07 | 0.0859 | 0.2582 | 0.5171 | 0.0072 | 0.600 |
| 120 | 4.08 | 0.0950 | 0.2795 | 0.5583 | 0.0057 | 0.558 |
| 121 | 4.13 | 0.0989 | 0.2935 | 0.5870 | 0.0120 | 0.521 |
| 122 | 4.18 | 0.1009 | 0.2954 | 0.5898 | 0.0099 | 0.521 |
| 123 | 4.23 | 0.1088 | 0.3185 | 0.6359 | 0.0071 | 0.489 |
| 124 | 4.27 | 0.0974 | 0.2889 | 0.5778 | 0.0053 | 0.541 |
| 125 | 4.28 | 0.0963 | 0.2862 | 0.5724 | 0.0068 | 0.543 |
| 126 | 4.31 | 0.1056 | 0.3150 | 0.6304 | 0.0002 | 0.505 |
| 127 | 4.34 | 0.0945 | 0.2813 | 0.5628 | 0.0058 | 0.554 |
| 128 | 4.36 | 0.1289 | 0.3864 | 0.7737 | 0.0042 | 0.407 |
| 129 | 4.41 | 0.1048 | 0.3100 | 0.6197 | 0.0032 | 0.508 |
| 130 | 4.48 | 0.1172 | 0.3486 | 0.6973 | 0.0027 | 0.453 |
| 131 | 4.57 | 0.1161 | 0.3436 | 0.6870 | 0.0015 | 0.461 |
| 132 | 4.60 | 0.1318 | 0.3926 | 0.7855 | 0.0054 | 0.400 |
| 133 | 4.63 | 0.1135 | 0.3403 | 0.6814 | 0.0033 | 0.463 |
| 134 | 4.67 | 0.0978 | 0.2893 | 0.5784 | 0.0028 | 0.545 |
| 135 | 4.81 | 0.1165 | 0.3402 | 0.6792 | 0.0014 | 0.466 |
| 136 | 5.01 | 0.0931 | 0.2812 | 0.5635 | 0.0021 | 0.562 |
| 137 | 5.09 | 0.1365 | 0.4085 | 0.8180 | 0.0043 | 0.386 |
| 138 | 5.19 | 0.1317 | 0.3966 | 0.7947 | 0.0031 | 0.398 |
| 139 | 5.29 | 0.1022 | 0.3002 | 0.5997 | 0.0042 | 0.523 |
| 140 | 5.43 | 0.1235 | 0.3750 | 0.7521 | 0.0060 | 0.418 |
| 141 | 5.47 | 0.1851 | 0.5513 | 1.1034 | 0.0062 | 0.285 |
| 142 | 5.56 | 0.1176 | 0.3577 | 0.7175 | 0.0060 | 0.438 |
| 143 | 5.66 | 0.1241 | 0.3703 | 0.7412 | 0.0095 | 0.419 |
| 144 | 5.68 | 0.1022 | 0.2966 | 0.5919 | 0.0049 | 0.528 |
| 145 | 5.84 | 0.0908 | 0.2591 | 0.5161 | 0.0042 | 0.604 |
| 146 | 5.91 | 0.1091 | 0.3199 | 0.6391 | 0.0025 | 0.494 |
| 147 | 6.02 | 0.1002 | 0.2974 | 0.5950 | 0.0065 | 0.524 |
| 148 | 6.09 | 0.1292 | 0.3755 | 0.7494 | 0.0042 | 0.419 |
| 149 | 6.15 | 0.1255 | 0.3670 | 0.7328 | 0.0112 | 0.421 |
| 150 | 6.21 | 0.1904 | 0.5357 | 1.0652 | 0.0663 | 0.264 |
| 151 | 6.39 | 0.0839 | 0.2422 | 0.4831 | 0.0164 | 0.615 |
| 152 | 6.44 | 0.1000 | 0.2958 | 0.5916 | 0.0163 | 0.510 |
| 153 | 6.56 | 0.1333 | 0.3753 | 0.7464 | 0.0170 | 0.406 |
| 154 | 6.61 | 0.1128 | 0.3260 | 0.6503 | 0.0266 | 0.451 |
| 155 | 6.67 | 0.1258 | 0.3587 | 0.7142 | 0.0195 | 0.421 |
| 156 | 6.71 | 0.1075 | 0.3124 | 0.6234 | 0.0182 | 0.481 |
| 157 | 6.83 | 0.1591 | 0.4455 | 0.8853 | 0.0494 | 0.322 |
| 158 | 6.93 | 0.1048 | 0.2990 | 0.5955 | 0.0183 | 0.501 |
| 159 | 6.99 | 0.1502 | 0.4209 | 0.8364 | 0.0135 | 0.366 |
| 160 | 7.05 | 0.1428 | 0.3998 | 0.7945 | 0.0031 | 0.395 |
| 161 | 7.19 | 0.1430 | 0.3962 | 0.7862 | 0.0355 | 0.369 |
| 162 | 7.32 | 0.1269 | 0.3550 | 0.7053 | 0.0188 | 0.426 |
| 163 | 7.33 | 0.1340 | 0.3722 | 0.7388 | 0.0106 | 0.416 |
| 164 | 7.41 | 0.1417 | 0.3945 | 0.7832 | 0.0176 | 0.386 |
| 165 | 7.53 | 0.0925 | 0.2658 | 0.5296 | 0.0231 | 0.551 |
| 166 | 7.71 | 0.0778 | 0.2151 | 0.4267 | 0.0138 | 0.695 |
| 167 | 7.83 | 0.0852 | 0.2319 | 0.4592 | 0.0086 | 0.662 |
| 168 | 7.84 | 0.0829 | 0.2284 | 0.4528 | 0.0112 | 0.664 |
| 169 | 7.92 | 0.0907 | 0.2462 | 0.4873 | 0.0268 | 0.583 |
| 170 | 7.98 | 0.0797 | 0.2103 | 0.4147 | 0.0217 | 0.686 |
| 171 | 8.05 | 0.0807 | 0.2219 | 0.4398 | 0.0116 | 0.682 |
| 172 | 8.20 | 0.1416 | 0.3626 | 0.7124 | 0.0339 | 0.401 |
| 173 | 8.25 | 0.1279 | 0.3274 | 0.6434 | 0.0436 | 0.429 |
| 174 | 8.37 | 0.1529 | 0.3855 | 0.7559 | 0.0060 | 0.407 |
| 175 | 8.42 | 0.1145 | 0.2914 | 0.5721 | 0.0312 | 0.493 |
| 176 | 8.51 | 0.1818 | 0.4580 | 0.8979 | 0.0281 | 0.327 |
| 177 | 8.54 | 0.1168 | 0.2968 | 0.5825 | 0.0297 | 0.487 |
| 178 | 8.63 | 0.1361 | 0.3449 | 0.6766 | 0.0110 | 0.447 |
| 179 | 8.85 | 0.1431 | 0.3677 | 0.7225 | 0.0000 | 0.433 |
| 180 | 9.02 | 0.1196 | 0.3054 | 0.5995 | 0.0042 | 0.514 |

Over the whole mesh at 300 K, with the branches numbered by frequency and the means weighted by heat capacity:

| Branch | Mean THz | Heat capacity (kJ/(m³ K)) | Mean speed (km/s) | Mean width (THz) | Particle conductivity (mW/(m K)) |
| --- | --- | --- | --- | --- | --- |
| 1 | 0.59 | 7.7 | 0.971 | 0.0646 | 16.4 |
| 2 | 0.67 | 7.7 | 0.870 | 0.0707 | 14.4 |
| 3 | 0.75 | 7.7 | 0.578 | 0.0916 | 3.2 |
| 4 | 0.79 | 7.8 | 0.597 | 0.0935 | 2.3 |
| 5 | 0.84 | 7.8 | 0.530 | 0.0936 | 2.1 |
| 6 | 0.88 | 7.8 | 0.525 | 0.0954 | 3.8 |
| 7 | 0.93 | 7.8 | 0.387 | 0.1032 | 1.2 |
| 8 | 0.97 | 7.8 | 0.358 | 0.1044 | 0.7 |
| 9 | 1.02 | 7.8 | 0.301 | 0.1081 | 0.5 |
| 10 | 1.05 | 7.8 | 0.361 | 0.1135 | 0.9 |
| 11 | 1.08 | 7.8 | 0.309 | 0.1172 | 0.6 |
| 12 | 1.12 | 7.8 | 0.301 | 0.1137 | 0.6 |
| 13 | 1.14 | 7.8 | 0.231 | 0.1198 | 0.3 |
| 14 | 1.17 | 7.8 | 0.236 | 0.1242 | 0.2 |
| 15 | 1.20 | 7.8 | 0.244 | 0.1278 | 0.2 |
| 16 | 1.23 | 7.8 | 0.267 | 0.1292 | 0.3 |
| 17 | 1.26 | 7.8 | 0.268 | 0.1310 | 0.3 |
| 18 | 1.29 | 7.8 | 0.279 | 0.1324 | 0.4 |
| 19 | 1.32 | 7.8 | 0.266 | 0.1267 | 0.3 |
| 20 | 1.34 | 7.8 | 0.240 | 0.1276 | 0.2 |
| 21 | 1.37 | 7.8 | 0.220 | 0.1300 | 0.2 |
| 22 | 1.39 | 7.8 | 0.215 | 0.1297 | 0.2 |
| 23 | 1.42 | 7.8 | 0.255 | 0.1367 | 0.2 |
| 24 | 1.44 | 7.7 | 0.241 | 0.1339 | 0.2 |
| 25 | 1.47 | 7.7 | 0.241 | 0.1373 | 0.2 |
| 26 | 1.49 | 7.7 | 0.237 | 0.1378 | 0.2 |
| 27 | 1.52 | 7.7 | 0.234 | 0.1367 | 0.2 |
| 28 | 1.55 | 7.7 | 0.224 | 0.1418 | 0.2 |
| 29 | 1.57 | 7.7 | 0.249 | 0.1458 | 0.2 |
| 30 | 1.59 | 7.7 | 0.239 | 0.1465 | 0.2 |
| 31 | 1.62 | 7.7 | 0.263 | 0.1466 | 0.2 |
| 32 | 1.64 | 7.7 | 0.283 | 0.1455 | 0.3 |
| 33 | 1.67 | 7.7 | 0.259 | 0.1477 | 0.2 |
| 34 | 1.70 | 7.7 | 0.278 | 0.1519 | 0.3 |
| 35 | 1.73 | 7.7 | 0.265 | 0.1547 | 0.2 |
| 36 | 1.76 | 7.7 | 0.266 | 0.1567 | 0.3 |
| 37 | 1.78 | 7.7 | 0.255 | 0.1582 | 0.2 |
| 38 | 1.81 | 7.7 | 0.282 | 0.1598 | 0.3 |
| 39 | 1.84 | 7.7 | 0.245 | 0.1620 | 0.2 |
| 40 | 1.87 | 7.7 | 0.309 | 0.1754 | 0.3 |
| 41 | 1.90 | 7.7 | 0.293 | 0.1839 | 0.2 |
| 42 | 1.93 | 7.7 | 0.243 | 0.1944 | 0.2 |
| 43 | 1.95 | 7.7 | 0.285 | 0.2027 | 0.2 |
| 44 | 1.98 | 7.7 | 0.269 | 0.2028 | 0.2 |
| 45 | 2.01 | 7.7 | 0.280 | 0.2074 | 0.2 |
| 46 | 2.03 | 7.7 | 0.272 | 0.2194 | 0.2 |
| 47 | 2.06 | 7.7 | 0.261 | 0.2305 | 0.2 |
| 48 | 2.09 | 7.7 | 0.308 | 0.2291 | 0.2 |
| 49 | 2.12 | 7.7 | 0.290 | 0.2367 | 0.2 |
| 50 | 2.15 | 7.7 | 0.270 | 0.2432 | 0.1 |
| 51 | 2.17 | 7.7 | 0.282 | 0.2511 | 0.2 |
| 52 | 2.20 | 7.7 | 0.254 | 0.2573 | 0.1 |
| 53 | 2.23 | 7.7 | 0.270 | 0.2631 | 0.1 |
| 54 | 2.25 | 7.7 | 0.261 | 0.2610 | 0.1 |
| 55 | 2.28 | 7.7 | 0.251 | 0.2630 | 0.1 |
| 56 | 2.31 | 7.7 | 0.261 | 0.2560 | 0.1 |
| 57 | 2.34 | 7.7 | 0.279 | 0.2588 | 0.2 |
| 58 | 2.36 | 7.7 | 0.284 | 0.2585 | 0.2 |
| 59 | 2.39 | 7.7 | 0.310 | 0.2554 | 0.2 |
| 60 | 2.42 | 7.7 | 0.339 | 0.2599 | 0.2 |
| 61 | 2.45 | 7.7 | 0.243 | 0.2673 | 0.1 |
| 62 | 2.48 | 7.7 | 0.282 | 0.2673 | 0.2 |
| 63 | 2.50 | 7.7 | 0.265 | 0.2757 | 0.1 |
| 64 | 2.53 | 7.7 | 0.270 | 0.2714 | 0.1 |
| 65 | 2.56 | 7.7 | 0.237 | 0.2764 | 0.1 |
| 66 | 2.59 | 7.7 | 0.294 | 0.2698 | 0.2 |
| 67 | 2.62 | 7.7 | 0.265 | 0.2710 | 0.1 |
| 68 | 2.64 | 7.7 | 0.292 | 0.2685 | 0.2 |
| 69 | 2.67 | 7.7 | 0.265 | 0.2786 | 0.1 |
| 70 | 2.70 | 7.7 | 0.238 | 0.2726 | 0.1 |
| 71 | 2.73 | 7.7 | 0.286 | 0.2652 | 0.1 |
| 72 | 2.76 | 7.7 | 0.257 | 0.2670 | 0.1 |
| 73 | 2.79 | 7.7 | 0.280 | 0.2672 | 0.1 |
| 74 | 2.82 | 7.7 | 0.250 | 0.2785 | 0.1 |
| 75 | 2.85 | 7.7 | 0.261 | 0.2653 | 0.1 |
| 76 | 2.88 | 7.6 | 0.232 | 0.2621 | 0.1 |
| 77 | 2.90 | 7.6 | 0.238 | 0.2615 | 0.1 |
| 78 | 2.93 | 7.6 | 0.224 | 0.2688 | 0.1 |
| 79 | 2.95 | 7.6 | 0.208 | 0.2641 | 0.1 |
| 80 | 2.98 | 7.6 | 0.238 | 0.2602 | 0.1 |
| 81 | 3.00 | 7.6 | 0.216 | 0.2607 | 0.1 |
| 82 | 3.03 | 7.6 | 0.190 | 0.2591 | 0.1 |
| 83 | 3.06 | 7.6 | 0.226 | 0.2531 | 0.1 |
| 84 | 3.09 | 7.6 | 0.210 | 0.2525 | 0.1 |
| 85 | 3.12 | 7.6 | 0.214 | 0.2502 | 0.1 |
| 86 | 3.15 | 7.6 | 0.196 | 0.2482 | 0.1 |
| 87 | 3.18 | 7.6 | 0.236 | 0.2530 | 0.1 |
| 88 | 3.20 | 7.6 | 0.210 | 0.2488 | 0.1 |
| 89 | 3.22 | 7.6 | 0.203 | 0.2423 | 0.1 |
| 90 | 3.25 | 7.6 | 0.175 | 0.2473 | 0.1 |
| 91 | 3.28 | 7.6 | 0.223 | 0.2528 | 0.1 |
| 92 | 3.30 | 7.6 | 0.214 | 0.2481 | 0.1 |
| 93 | 3.33 | 7.6 | 0.181 | 0.2570 | 0.1 |
| 94 | 3.35 | 7.6 | 0.171 | 0.2517 | 0.1 |
| 95 | 3.37 | 7.6 | 0.177 | 0.2538 | 0.1 |
| 96 | 3.40 | 7.6 | 0.183 | 0.2593 | 0.1 |
| 97 | 3.43 | 7.6 | 0.191 | 0.2556 | 0.1 |
| 98 | 3.46 | 7.6 | 0.182 | 0.2531 | 0.1 |
| 99 | 3.49 | 7.6 | 0.159 | 0.2590 | 0.0 |
| 100 | 3.51 | 7.6 | 0.147 | 0.2627 | 0.0 |
| 101 | 3.53 | 7.6 | 0.184 | 0.2654 | 0.1 |
| 102 | 3.56 | 7.6 | 0.174 | 0.2680 | 0.1 |
| 103 | 3.58 | 7.6 | 0.182 | 0.2687 | 0.1 |
| 104 | 3.60 | 7.6 | 0.155 | 0.2632 | 0.0 |
| 105 | 3.63 | 7.6 | 0.159 | 0.2669 | 0.0 |
| 106 | 3.66 | 7.6 | 0.159 | 0.2746 | 0.0 |
| 107 | 3.69 | 7.6 | 0.170 | 0.2691 | 0.1 |
| 108 | 3.72 | 7.6 | 0.168 | 0.2712 | 0.0 |
| 109 | 3.75 | 7.6 | 0.161 | 0.2733 | 0.0 |
| 110 | 3.78 | 7.6 | 0.195 | 0.2766 | 0.1 |
| 111 | 3.81 | 7.5 | 0.206 | 0.2802 | 0.1 |
| 112 | 3.84 | 7.5 | 0.200 | 0.2840 | 0.1 |
| 113 | 3.87 | 7.5 | 0.209 | 0.2854 | 0.1 |
| 114 | 3.90 | 7.5 | 0.199 | 0.2837 | 0.1 |
| 115 | 3.93 | 7.5 | 0.225 | 0.2886 | 0.1 |
| 116 | 3.96 | 7.5 | 0.225 | 0.2971 | 0.1 |
| 117 | 4.00 | 7.5 | 0.233 | 0.2989 | 0.1 |
| 118 | 4.03 | 7.5 | 0.185 | 0.2945 | 0.1 |
| 119 | 4.07 | 7.5 | 0.228 | 0.2979 | 0.1 |
| 120 | 4.10 | 7.5 | 0.209 | 0.3000 | 0.1 |
| 121 | 4.13 | 7.5 | 0.248 | 0.2998 | 0.1 |
| 122 | 4.17 | 7.5 | 0.190 | 0.3109 | 0.1 |
| 123 | 4.19 | 7.5 | 0.192 | 0.3188 | 0.1 |
| 124 | 4.22 | 7.5 | 0.194 | 0.3131 | 0.1 |
| 125 | 4.25 | 7.5 | 0.228 | 0.3106 | 0.1 |
| 126 | 4.29 | 7.5 | 0.216 | 0.3214 | 0.1 |
| 127 | 4.33 | 7.5 | 0.273 | 0.3137 | 0.1 |
| 128 | 4.37 | 7.5 | 0.264 | 0.3164 | 0.1 |
| 129 | 4.42 | 7.5 | 0.329 | 0.3204 | 0.2 |
| 130 | 4.48 | 7.5 | 0.345 | 0.3214 | 0.2 |
| 131 | 4.53 | 7.5 | 0.314 | 0.3328 | 0.1 |
| 132 | 4.59 | 7.4 | 0.323 | 0.3402 | 0.2 |
| 133 | 4.66 | 7.4 | 0.328 | 0.3510 | 0.2 |
| 134 | 4.73 | 7.4 | 0.424 | 0.3380 | 0.2 |
| 135 | 4.88 | 7.4 | 0.516 | 0.4784 | 0.3 |
| 136 | 5.05 | 7.4 | 0.371 | 0.4451 | 0.1 |
| 137 | 5.16 | 7.4 | 0.325 | 0.3407 | 0.2 |
| 138 | 5.26 | 7.3 | 0.359 | 0.3361 | 0.2 |
| 139 | 5.34 | 7.3 | 0.540 | 0.3564 | 0.4 |
| 140 | 5.45 | 7.3 | 0.445 | 0.3946 | 0.2 |
| 141 | 5.53 | 7.3 | 0.418 | 0.4121 | 0.2 |
| 142 | 5.60 | 7.3 | 0.416 | 0.3784 | 0.2 |
| 143 | 5.68 | 7.3 | 0.379 | 0.3686 | 0.2 |
| 144 | 5.76 | 7.3 | 0.371 | 0.3576 | 0.2 |
| 145 | 5.84 | 7.2 | 0.395 | 0.3646 | 0.2 |
| 146 | 5.93 | 7.2 | 0.420 | 0.3670 | 0.2 |
| 147 | 6.00 | 7.2 | 0.343 | 0.3923 | 0.2 |
| 148 | 6.07 | 7.2 | 0.323 | 0.3900 | 0.1 |
| 149 | 6.17 | 7.2 | 0.228 | 0.4414 | 0.1 |
| 150 | 6.27 | 7.2 | 0.338 | 0.3529 | 0.2 |
| 151 | 6.40 | 7.1 | 0.363 | 0.3175 | 0.2 |
| 152 | 6.48 | 7.1 | 0.294 | 0.3750 | 0.1 |
| 153 | 6.59 | 7.1 | 0.245 | 0.3758 | 0.1 |
| 154 | 6.66 | 7.1 | 0.295 | 0.3735 | 0.1 |
| 155 | 6.72 | 7.1 | 0.297 | 0.3536 | 0.1 |
| 156 | 6.78 | 7.1 | 0.368 | 0.3665 | 0.2 |
| 157 | 6.85 | 7.1 | 0.293 | 0.4045 | 0.1 |
| 158 | 6.92 | 7.0 | 0.368 | 0.3742 | 0.2 |
| 159 | 6.98 | 7.0 | 0.453 | 0.3877 | 0.2 |
| 160 | 7.12 | 7.0 | 0.278 | 0.4011 | 0.1 |
| 161 | 7.21 | 7.0 | 0.300 | 0.4009 | 0.1 |
| 162 | 7.30 | 7.0 | 0.297 | 0.4012 | 0.1 |
| 163 | 7.39 | 6.9 | 0.529 | 0.3817 | 0.4 |
| 164 | 7.47 | 6.9 | 0.502 | 0.3519 | 0.3 |
| 165 | 7.58 | 6.9 | 0.461 | 0.3313 | 0.3 |
| 166 | 7.77 | 6.9 | 0.327 | 0.3007 | 0.2 |
| 167 | 7.87 | 6.8 | 0.302 | 0.2804 | 0.1 |
| 168 | 7.92 | 6.8 | 0.254 | 0.2715 | 0.1 |
| 169 | 7.99 | 6.8 | 0.235 | 0.2814 | 0.1 |
| 170 | 8.06 | 6.8 | 0.424 | 0.2953 | 0.3 |
| 171 | 8.13 | 6.8 | 0.427 | 0.3374 | 0.3 |
| 172 | 8.19 | 6.8 | 0.398 | 0.3736 | 0.2 |
| 173 | 8.24 | 6.7 | 0.279 | 0.4127 | 0.1 |
| 174 | 8.31 | 6.7 | 0.452 | 0.3538 | 0.4 |
| 175 | 8.41 | 6.7 | 0.438 | 0.3286 | 0.3 |
| 176 | 8.48 | 6.7 | 0.351 | 0.3870 | 0.2 |
| 177 | 8.53 | 6.7 | 0.442 | 0.3679 | 0.3 |
| 178 | 8.61 | 6.7 | 0.496 | 0.3258 | 0.3 |
| 179 | 8.72 | 6.6 | 0.472 | 0.3045 | 0.3 |
| 180 | 8.94 | 6.6 | 0.454 | 0.3157 | 0.3 |

The heat capacity comes to 1.35 MJ/(m³ K), and the last column to 0.0737 W/(m K). The mean mode moves at 0.29 km/s and has a width of 0.26 THz, against a mean spacing between branches of 9.04/180 = 0.050 THz. Weighted by the particle conductivity, the median speed is 1.06 km/s, the median lifetime 2.3 ps and the median mean free path 2.3 nm.

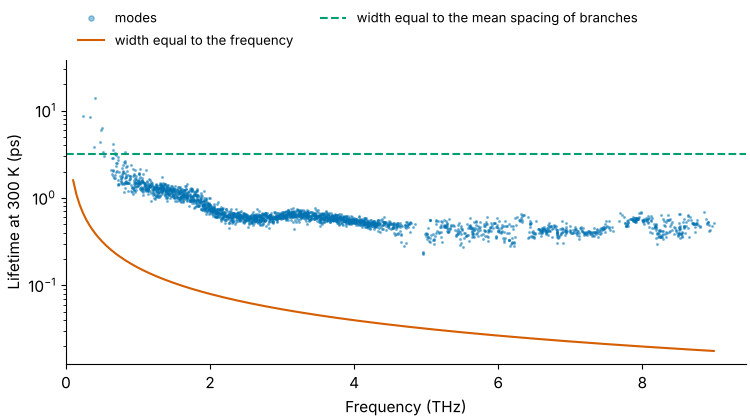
The lifetimes at 300 K of 2,500 modes of ordering F3-23, picked at random from the mesh's distinct wave vectors. Modes below the dashed line overlap their neighbours, as do some above it where branches crowd. Below the solid line a mode would hardly oscillate, and none of those drawn lies there.

#### The conductivity

Conductivities are in W/(m K). x, y and z are the Cartesian axes in which the conventional cell's unit vectors are a = (1.000, 0.000, 0.000), b = (0.000, −1.000, 0.003), c = (0.191, −0.319, −0.928).

| T (K) | xx | yy | zz | yz | xz | xy | Mean as particles | Mean between branches | Mean in total | Width ÷ frequency, capped at 100%, mean by heat capacity |
| --- | --- | --- | --- | --- | --- | --- | --- | --- | --- | --- |
| 50 | 0.641 | 0.761 | 0.506 | 0.012 | 0.005 | 0.005 | 0.456 | 0.180 | 0.636 | 1.3% |
| 100 | 0.547 | 0.580 | 0.490 | 0.014 | 0.003 | 0.004 | 0.213 | 0.326 | 0.539 | 2.8% |
| 150 | 0.535 | 0.544 | 0.499 | 0.013 | 0.003 | 0.004 | 0.144 | 0.382 | 0.526 | 4.1% |
| 200 | 0.523 | 0.523 | 0.498 | 0.013 | 0.002 | 0.003 | 0.109 | 0.406 | 0.515 | 5.4% |
| 300 | 0.499 | 0.492 | 0.486 | 0.013 | 0.001 | 0.002 | 0.074 | 0.419 | 0.492 | 8.1% |
| 400 | 0.477 | 0.468 | 0.471 | 0.013 | 0.000 | 0.002 | 0.056 | 0.417 | 0.472 | 10.8% |
| 500 | 0.459 | 0.449 | 0.456 | 0.014 | 0.000 | 0.001 | 0.045 | 0.410 | 0.455 | 13.5% |
| 600 | 0.442 | 0.432 | 0.442 | 0.014 | 0.000 | 0.001 | 0.037 | 0.402 | 0.439 | 16.2% |
| 750 | 0.420 | 0.411 | 0.424 | 0.014 | 0.000 | 0.000 | 0.030 | 0.388 | 0.418 | 20.2% |
| 900 | 0.401 | 0.392 | 0.406 | 0.014 | 0.000 | 0.000 | 0.025 | 0.375 | 0.400 | 24.2% |

At 300 K the principal values are 0.475, 0.498 and 0.503, and the terms between branches give 85% of the mean. From 300 to 600 K the mean goes as T to the power −0.17, where particles with a classical heat capacity would give −1. The value at 50 K hangs on few modes, and is the least sure.

With the heat capacity C, the mean conductivity gives the diffusivity κ/C, which sets how fast a change of temperature spreads, and the effusivity √(κC), which sets how much heat a surface takes up.

| T (K) | κ (W/(m K)) | C (MJ/(m³ K)) | Diffusivity (mm²/s) | Effusivity (W √s/(m² K)) |
| --- | --- | --- | --- | --- |
| 100 | 0.539 | 1.06 | 0.510 | 750 |
| 300 | 0.492 | 1.35 | 0.365 | 810 |
| 600 | 0.439 | 1.39 | 0.316 | 780 |

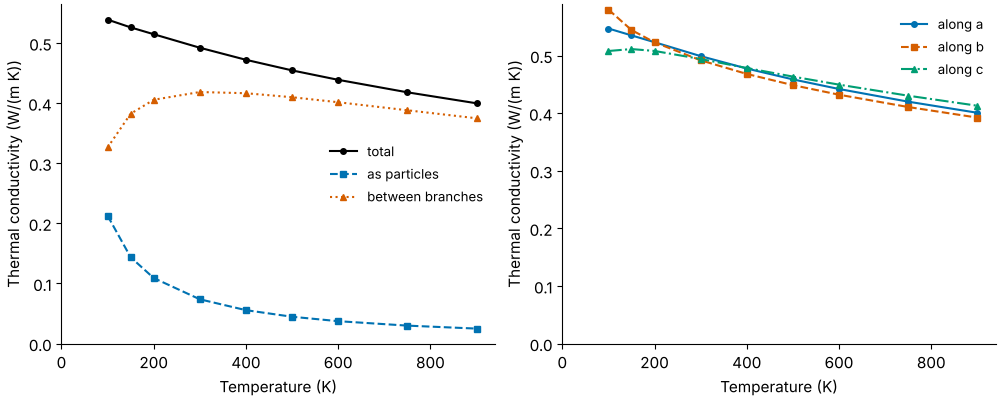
The lattice's thermal conductivity of ordering F3-23, from the first run (on a mesh, with Lorentzian lines), as the mean over directions with its two parts (left), and in total along the conventional cell's axes (right).

#### Which phonons carry it

| Frequency (THz) | Particle conductivity at 300 K (mW/(m K)) |
| --- | --- |
| 0.00 to 0.45 | 16.8 |
| 0.45 to 0.91 | 25.8 |
| 0.91 to 1.36 | 6.3 |
| 1.36 to 1.81 | 3.9 |
| 1.81 to 2.26 | 3.1 |
| 2.26 to 2.72 | 2.4 |
| 2.72 to 3.17 | 1.8 |
| 3.17 to 3.62 | 1.2 |
| 3.62 to 4.07 | 1.0 |
| 4.07 to 4.53 | 1.2 |
| 4.53 to 4.98 | 0.9 |
| 4.98 to 5.43 | 1.0 |
| 5.43 to 5.89 | 1.2 |
| 5.89 to 6.34 | 0.8 |
| 6.34 to 6.79 | 0.7 |
| 6.79 to 7.24 | 0.8 |
| 7.24 to 7.70 | 1.1 |
| 7.70 to 8.15 | 1.1 |
| 8.15 to 8.60 | 1.6 |
| 8.60 to 9.05 | 0.8 |

| Mean free path up to (nm) | Share of the particle conductivity |
| --- | --- |
| 0.12 | 2.4% |
| 0.24 | 14.8% |
| 0.48 | 32.6% |
| 0.96 | 41.8% |
| 1.9 | 47.7% |
| 3.9 | 55.9% |
| 7.7 | 70.4% |
| 15 | 91.4% |

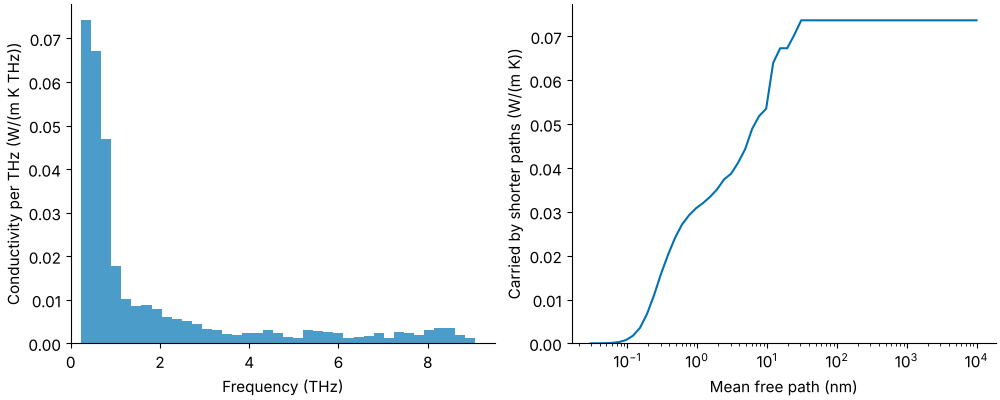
Which phonons of ordering F3-23 carry the particle part of the conductivity at 300 K, by frequency (left) and accumulated over mean free path (right). Half of it comes from under 0.8 THz, and half from paths shorter than 2.3 nm.

Walls a distance L apart add a rate of about v/L to each mode. This is the mean conductivity with them, taking the terms between branches as unchanged, beside that of an isotopically pure crystal.

| T (K) | Large crystal | L = 10 nm | L = 30 nm | L = 100 nm | L = 1,000 nm | No isotopes |
| --- | --- | --- | --- | --- | --- | --- |
| 100 | 0.539 | 0.437 | 0.474 | 0.508 | 0.535 | 0.542 |
| 300 | 0.492 | 0.473 | 0.482 | 0.489 | 0.492 | 0.493 |
| 600 | 0.439 | 0.432 | 0.436 | 0.438 | 0.439 | 0.439 |

#### Convergence

At 300 K, as means over directions in W/(m K):

| Run | Wave vectors | Range of the constants (Å) | As particles | Between branches | Total |
| --- | --- | --- | --- | --- | --- |
| Main | 72 | 6.62 | 0.074 | 0.419 | 0.492 |
| Coarser mesh | 24 | 6.62 | 0.055 | 0.420 | 0.475 |
| Coarser mesh and shorter range | 24 | 5.43 | 0.055 | 0.420 | 0.475 |

The bar below also uses the test against r²SCAN+rVV10 that was made for the thermal expansion, in which the potential's harmonic forces were 1.00 times DFT's, and its anharmonic ones 1.02 times.

The runs' differences give an error bar on the mean at 300 K. Where the finer mesh gives more, what a mesh misses is taken to go as its spacing. The particle part goes as the harmonic constants to the power 3.5, over the square of the cubic ones, and the coherence roughly as the root of the harmonic ones. Scaling each set to match DFT's forces gives the last two rows.

| Source | Arithmetic | Change (W/(m K)) |
| --- | --- | --- |
| Mesh, carried on to an endless one | (0.492 − 0.475)/(∛(72/24) − 1) | 0.038 |
| Range of the constants | 0.475 − 0.475 | 0.000 |
| The potential against DFT, in the particle part | 0.074 × (1.02²/1.00^3.5 − 1) | 0.003 |
| The potential against DFT, in the coherence | 0.419 × (1/√1.00 − 1) | 0.000 |

The root of the sum of their squares is 0.038 W/(m K).

A finite mesh misses the longest sound waves, and relaxation times treat collisions that keep the crystal momentum as if they resisted the flow. Both tend to make the value too low, and leaving out four-phonon scattering and defects makes it too high.

### Ordering F3-145

The structure (60 atoms in the primitive cell) is at rest in the potential, and its harmonic constants come from a supercell of 240 atoms.

#### How anharmonic it is

Six supercells were drawn at each temperature from the harmonic phonons' own distribution of displacements, with zero-point motion and without modes under 0.3 THz. The measure is the rms of the force that the harmonic constants miss, over the rms of the whole force. Perturbation theory is taken here to be rough where that passes 0.4.

| T (K) | All atoms | Cl | Ca | Rb | Sr | Cd |
| --- | --- | --- | --- | --- | --- | --- |
| 100 | 0.222 | 0.213 | 0.190 | 0.310 | 0.213 | 0.236 |
| 300 | 0.418 | 0.405 | 0.313 | 0.585 | 0.279 | 0.380 |
| 600 | 0.584 | 0.567 | 0.388 | 0.743 | 0.394 | 0.469 |

#### Third-order force constants

Each atom of the primitive cell was moved by ±0.03 Å along each axis, together with each atom within 6.65 Å of it, in a supercell of 120 atoms. That took 94,536 supercells. From the force F on a third atom, Φ = −[F(+,+) − F(+,−) − F(−,+) + F(−,−)]/(4h²), where h is the step. The constants were kept for the 60,534 ordered sets of three atoms, the first in the primitive cell, that all lie within that range of one another. They should not depend on the order of the three, and averaging over the orders changed them by 2.24%. They should also sum to zero over any one atom, since moving the whole crystal costs nothing. The cut-off breaks that rule slightly, and restoring it changed them by 1.01%.

#### Widths

A mode decays into two others, or merges with one, at a rate given by the golden rule, and its width is that rate over 2π. The sum runs over a mesh of 72 wave vectors, of which 38 are distinct, with tetrahedra for the conservation of energy. Natural isotopes add a width that doesn't depend on temperature. Widths here are full widths in THz, and a lifetime is τ = 1/(2π × width). These are the optical modes at Γ. The rule fails for a mode that is wider than its frequency, and overstates the isotopes' width in a flat branch. No separate long-range electric term is added to the phonons, so the splitting of longitudinal from transverse optical modes is missing at Γ and rough near it.

| Mode | THz | Width at 100 K | 300 K | 600 K | From isotopes | Lifetime at 300 K (ps) |
| --- | --- | --- | --- | --- | --- | --- |
| 4 | 0.61 | 0.0328 | 0.1072 | 0.2164 | 0.0000 | 1.48 |
| 5 | 0.73 | 0.0247 | 0.0815 | 0.1646 | 0.0000 | 1.95 |
| 6 | 0.77 | 0.0336 | 0.1088 | 0.2193 | 0.0001 | 1.46 |
| 7 | 0.85 | 0.0272 | 0.0900 | 0.1820 | 0.0001 | 1.77 |
| 8 | 0.91 | 0.0378 | 0.1221 | 0.2460 | 0.0001 | 1.30 |
| 9 | 0.93 | 0.0409 | 0.1321 | 0.2663 | 0.0001 | 1.20 |
| 10 | 0.98 | 0.0505 | 0.1632 | 0.3289 | 0.0001 | 0.975 |
| 11 | 1.03 | 0.0414 | 0.1339 | 0.2698 | 0.0001 | 1.19 |
| 12 | 1.07 | 0.0338 | 0.1096 | 0.2211 | 0.0001 | 1.45 |
| 13 | 1.10 | 0.0478 | 0.1537 | 0.3096 | 0.0001 | 1.03 |
| 14 | 1.15 | 0.0487 | 0.1565 | 0.3152 | 0.0002 | 1.02 |
| 15 | 1.20 | 0.0445 | 0.1435 | 0.2892 | 0.0002 | 1.11 |
| 16 | 1.21 | 0.0441 | 0.1430 | 0.2884 | 0.0003 | 1.11 |
| 17 | 1.29 | 0.0481 | 0.1553 | 0.3130 | 0.0002 | 1.02 |
| 18 | 1.37 | 0.0480 | 0.1544 | 0.3111 | 0.0002 | 1.03 |
| 19 | 1.39 | 0.0515 | 0.1657 | 0.3339 | 0.0002 | 0.959 |
| 20 | 1.41 | 0.0507 | 0.1634 | 0.3292 | 0.0003 | 0.973 |
| 21 | 1.41 | 0.0508 | 0.1629 | 0.3280 | 0.0003 | 0.975 |
| 22 | 1.44 | 0.0479 | 0.1546 | 0.3116 | 0.0004 | 1.03 |
| 23 | 1.45 | 0.0533 | 0.1725 | 0.3478 | 0.0003 | 0.921 |
| 24 | 1.48 | 0.0407 | 0.1317 | 0.2654 | 0.0003 | 1.21 |
| 25 | 1.49 | 0.0463 | 0.1498 | 0.3019 | 0.0003 | 1.06 |
| 26 | 1.51 | 0.0435 | 0.1408 | 0.2839 | 0.0003 | 1.13 |
| 27 | 1.53 | 0.0449 | 0.1459 | 0.2942 | 0.0003 | 1.09 |
| 28 | 1.56 | 0.0496 | 0.1603 | 0.3230 | 0.0003 | 0.991 |
| 29 | 1.57 | 0.0554 | 0.1768 | 0.3559 | 0.0005 | 0.898 |
| 30 | 1.59 | 0.0461 | 0.1485 | 0.2992 | 0.0004 | 1.07 |
| 31 | 1.64 | 0.0468 | 0.1511 | 0.3045 | 0.0004 | 1.05 |
| 32 | 1.65 | 0.0565 | 0.1793 | 0.3608 | 0.0004 | 0.886 |
| 33 | 1.67 | 0.0602 | 0.1916 | 0.3857 | 0.0004 | 0.829 |
| 34 | 1.71 | 0.0749 | 0.2391 | 0.4812 | 0.0006 | 0.664 |
| 35 | 1.73 | 0.0512 | 0.1648 | 0.3322 | 0.0003 | 0.964 |
| 36 | 1.78 | 0.0697 | 0.2223 | 0.4475 | 0.0005 | 0.714 |
| 37 | 1.78 | 0.0590 | 0.1871 | 0.3764 | 0.0004 | 0.849 |
| 38 | 1.83 | 0.0655 | 0.2087 | 0.4201 | 0.0004 | 0.761 |
| 39 | 1.86 | 0.0764 | 0.2432 | 0.4893 | 0.0005 | 0.653 |
| 40 | 1.88 | 0.0841 | 0.2637 | 0.5298 | 0.0016 | 0.600 |
| 41 | 1.91 | 0.0675 | 0.2129 | 0.4280 | 0.0006 | 0.746 |
| 42 | 1.93 | 0.0744 | 0.2342 | 0.4707 | 0.0007 | 0.678 |
| 43 | 1.98 | 0.0860 | 0.2721 | 0.5474 | 0.0010 | 0.583 |
| 44 | 2.00 | 0.0846 | 0.2621 | 0.5261 | 0.0010 | 0.605 |
| 45 | 2.02 | 0.0535 | 0.1719 | 0.3462 | 0.0007 | 0.922 |
| 46 | 2.04 | 0.0699 | 0.2200 | 0.4423 | 0.0007 | 0.721 |
| 47 | 2.04 | 0.0728 | 0.2287 | 0.4597 | 0.0007 | 0.694 |
| 48 | 2.08 | 0.0841 | 0.2645 | 0.5316 | 0.0012 | 0.599 |
| 49 | 2.11 | 0.0782 | 0.2435 | 0.4890 | 0.0010 | 0.651 |
| 50 | 2.13 | 0.0742 | 0.2325 | 0.4673 | 0.0009 | 0.682 |
| 51 | 2.14 | 0.0585 | 0.1836 | 0.3690 | 0.0009 | 0.863 |
| 52 | 2.17 | 0.0694 | 0.2181 | 0.4384 | 0.0013 | 0.726 |
| 53 | 2.18 | 0.0732 | 0.2306 | 0.4636 | 0.0009 | 0.688 |
| 54 | 2.23 | 0.0735 | 0.2300 | 0.4622 | 0.0013 | 0.688 |
| 55 | 2.23 | 0.0827 | 0.2569 | 0.5158 | 0.0015 | 0.616 |
| 56 | 2.26 | 0.0699 | 0.2191 | 0.4405 | 0.0014 | 0.722 |
| 57 | 2.28 | 0.0941 | 0.2932 | 0.5889 | 0.0013 | 0.540 |
| 58 | 2.32 | 0.0773 | 0.2411 | 0.4841 | 0.0015 | 0.656 |
| 59 | 2.34 | 0.0596 | 0.1882 | 0.3787 | 0.0008 | 0.842 |
| 60 | 2.37 | 0.0737 | 0.2323 | 0.4671 | 0.0010 | 0.682 |
| 61 | 2.38 | 0.0755 | 0.2361 | 0.4744 | 0.0013 | 0.670 |
| 62 | 2.39 | 0.1044 | 0.3239 | 0.6503 | 0.0019 | 0.489 |
| 63 | 2.43 | 0.0993 | 0.3060 | 0.6140 | 0.0025 | 0.516 |
| 64 | 2.46 | 0.0928 | 0.2891 | 0.5807 | 0.0019 | 0.547 |
| 65 | 2.49 | 0.1053 | 0.3255 | 0.6532 | 0.0020 | 0.486 |
| 66 | 2.52 | 0.0787 | 0.2457 | 0.4935 | 0.0021 | 0.642 |
| 67 | 2.54 | 0.0843 | 0.2602 | 0.5222 | 0.0014 | 0.608 |
| 68 | 2.57 | 0.0822 | 0.2567 | 0.5159 | 0.0017 | 0.616 |
| 69 | 2.60 | 0.0883 | 0.2712 | 0.5439 | 0.0016 | 0.583 |
| 70 | 2.64 | 0.0830 | 0.2572 | 0.5164 | 0.0019 | 0.614 |
| 71 | 2.67 | 0.0812 | 0.2523 | 0.5068 | 0.0012 | 0.628 |
| 72 | 2.70 | 0.0992 | 0.3036 | 0.6086 | 0.0020 | 0.521 |
| 73 | 2.75 | 0.0808 | 0.2503 | 0.5025 | 0.0031 | 0.628 |
| 74 | 2.79 | 0.0910 | 0.2804 | 0.5627 | 0.0027 | 0.562 |
| 75 | 2.80 | 0.0848 | 0.2637 | 0.5296 | 0.0019 | 0.599 |
| 76 | 2.83 | 0.0829 | 0.2582 | 0.5189 | 0.0017 | 0.612 |
| 77 | 2.88 | 0.0885 | 0.2694 | 0.5399 | 0.0021 | 0.586 |
| 78 | 2.89 | 0.0892 | 0.2723 | 0.5460 | 0.0016 | 0.581 |
| 79 | 2.92 | 0.0763 | 0.2374 | 0.4769 | 0.0022 | 0.665 |
| 80 | 2.96 | 0.0910 | 0.2789 | 0.5593 | 0.0044 | 0.562 |
| 81 | 3.00 | 0.0843 | 0.2571 | 0.5154 | 0.0025 | 0.613 |
| 82 | 3.02 | 0.0952 | 0.2927 | 0.5872 | 0.0032 | 0.538 |
| 83 | 3.03 | 0.0755 | 0.2358 | 0.4741 | 0.0016 | 0.670 |
| 84 | 3.05 | 0.0860 | 0.2630 | 0.5275 | 0.0024 | 0.600 |
| 85 | 3.07 | 0.0844 | 0.2582 | 0.5178 | 0.0022 | 0.611 |
| 86 | 3.11 | 0.0781 | 0.2402 | 0.4821 | 0.0018 | 0.657 |
| 87 | 3.11 | 0.0873 | 0.2671 | 0.5357 | 0.0025 | 0.590 |
| 88 | 3.14 | 0.0919 | 0.2811 | 0.5638 | 0.0025 | 0.561 |
| 89 | 3.19 | 0.0756 | 0.2355 | 0.4732 | 0.0026 | 0.668 |
| 90 | 3.22 | 0.0913 | 0.2807 | 0.5634 | 0.0016 | 0.564 |
| 91 | 3.26 | 0.0849 | 0.2558 | 0.5121 | 0.0024 | 0.616 |
| 92 | 3.28 | 0.0951 | 0.2914 | 0.5845 | 0.0028 | 0.541 |
| 93 | 3.30 | 0.1021 | 0.3076 | 0.6160 | 0.0037 | 0.511 |
| 94 | 3.32 | 0.0936 | 0.2811 | 0.5626 | 0.0048 | 0.557 |
| 95 | 3.35 | 0.0710 | 0.2165 | 0.4343 | 0.0037 | 0.723 |
| 96 | 3.39 | 0.0873 | 0.2642 | 0.5292 | 0.0034 | 0.595 |
| 97 | 3.42 | 0.0845 | 0.2569 | 0.5150 | 0.0031 | 0.612 |
| 98 | 3.44 | 0.0712 | 0.2168 | 0.4346 | 0.0043 | 0.720 |
| 99 | 3.45 | 0.0860 | 0.2604 | 0.5218 | 0.0047 | 0.600 |
| 100 | 3.52 | 0.1040 | 0.3135 | 0.6279 | 0.0046 | 0.500 |
| 101 | 3.53 | 0.0861 | 0.2594 | 0.5196 | 0.0037 | 0.605 |
| 102 | 3.54 | 0.0786 | 0.2399 | 0.4811 | 0.0044 | 0.652 |
| 103 | 3.55 | 0.0818 | 0.2442 | 0.4885 | 0.0035 | 0.643 |
| 104 | 3.60 | 0.0813 | 0.2448 | 0.4902 | 0.0029 | 0.643 |
| 105 | 3.63 | 0.1007 | 0.2982 | 0.5959 | 0.0032 | 0.528 |
| 106 | 3.68 | 0.0785 | 0.2350 | 0.4703 | 0.0037 | 0.667 |
| 107 | 3.70 | 0.1094 | 0.3259 | 0.6518 | 0.0069 | 0.478 |
| 108 | 3.72 | 0.0917 | 0.2732 | 0.5466 | 0.0059 | 0.570 |
| 109 | 3.77 | 0.0911 | 0.2699 | 0.5394 | 0.0066 | 0.576 |
| 110 | 3.81 | 0.0887 | 0.2677 | 0.5364 | 0.0060 | 0.581 |
| 111 | 3.82 | 0.0923 | 0.2770 | 0.5545 | 0.0058 | 0.563 |
| 112 | 3.84 | 0.0855 | 0.2544 | 0.5089 | 0.0054 | 0.613 |
| 113 | 3.88 | 0.0903 | 0.2713 | 0.5433 | 0.0113 | 0.563 |
| 114 | 3.89 | 0.1033 | 0.3069 | 0.6138 | 0.0054 | 0.510 |
| 115 | 3.96 | 0.0955 | 0.2856 | 0.5715 | 0.0045 | 0.549 |
| 116 | 3.99 | 0.0933 | 0.2786 | 0.5576 | 0.0090 | 0.553 |
| 117 | 4.01 | 0.0919 | 0.2763 | 0.5532 | 0.0043 | 0.567 |
| 118 | 4.03 | 0.1059 | 0.3169 | 0.6342 | 0.0031 | 0.497 |
| 119 | 4.11 | 0.1068 | 0.3173 | 0.6345 | 0.0054 | 0.493 |
| 120 | 4.13 | 0.0997 | 0.2961 | 0.5922 | 0.0088 | 0.522 |
| 121 | 4.18 | 0.1081 | 0.3230 | 0.6466 | 0.0099 | 0.478 |
| 122 | 4.19 | 0.0884 | 0.2630 | 0.5262 | 0.0080 | 0.587 |
| 123 | 4.24 | 0.0981 | 0.2913 | 0.5825 | 0.0093 | 0.529 |
| 124 | 4.25 | 0.1093 | 0.3203 | 0.6396 | 0.0060 | 0.488 |
| 125 | 4.28 | 0.1030 | 0.3041 | 0.6077 | 0.0073 | 0.511 |
| 126 | 4.30 | 0.1134 | 0.3301 | 0.6587 | 0.0152 | 0.461 |
| 127 | 4.32 | 0.1141 | 0.3318 | 0.6619 | 0.0036 | 0.475 |
| 128 | 4.37 | 0.1065 | 0.3164 | 0.6328 | 0.0044 | 0.496 |
| 129 | 4.46 | 0.1003 | 0.2995 | 0.5994 | 0.0023 | 0.527 |
| 130 | 4.49 | 0.1111 | 0.3340 | 0.6690 | 0.0050 | 0.470 |
| 131 | 4.63 | 0.1166 | 0.3470 | 0.6941 | 0.0022 | 0.456 |
| 132 | 4.70 | 0.1360 | 0.4012 | 0.8019 | 0.0013 | 0.395 |
| 133 | 4.71 | 0.1352 | 0.4021 | 0.8044 | 0.0014 | 0.394 |
| 134 | 4.78 | 0.1211 | 0.3569 | 0.7132 | 0.0050 | 0.440 |
| 135 | 4.89 | 0.1088 | 0.3221 | 0.6441 | 0.0038 | 0.488 |
| 136 | 4.98 | 0.1140 | 0.3413 | 0.6833 | 0.0036 | 0.461 |
| 137 | 5.07 | 0.1204 | 0.3628 | 0.7270 | 0.0006 | 0.438 |
| 138 | 5.19 | 0.1226 | 0.3631 | 0.7261 | 0.0055 | 0.432 |
| 139 | 5.27 | 0.1353 | 0.4017 | 0.8036 | 0.0068 | 0.390 |
| 140 | 5.39 | 0.1072 | 0.3161 | 0.6318 | 0.0067 | 0.493 |
| 141 | 5.44 | 0.1150 | 0.3446 | 0.6901 | 0.0033 | 0.457 |
| 142 | 5.59 | 0.1141 | 0.3365 | 0.6727 | 0.0028 | 0.469 |
| 143 | 5.60 | 0.1275 | 0.3801 | 0.7608 | 0.0074 | 0.411 |
| 144 | 5.68 | 0.1045 | 0.3188 | 0.6398 | 0.0014 | 0.497 |
| 145 | 5.80 | 0.1039 | 0.3127 | 0.6266 | 0.0131 | 0.488 |
| 146 | 5.84 | 0.1224 | 0.3716 | 0.7452 | 0.0076 | 0.420 |
| 147 | 5.97 | 0.1140 | 0.3357 | 0.6709 | 0.0030 | 0.470 |
| 148 | 6.06 | 0.1135 | 0.3337 | 0.6668 | 0.0080 | 0.466 |
| 149 | 6.21 | 0.1043 | 0.3028 | 0.6043 | 0.0048 | 0.517 |
| 150 | 6.27 | 0.1713 | 0.4884 | 0.9725 | 0.0164 | 0.315 |
| 151 | 6.34 | 0.1149 | 0.3372 | 0.6736 | 0.0074 | 0.462 |
| 152 | 6.47 | 0.1194 | 0.3501 | 0.6993 | 0.0087 | 0.444 |
| 153 | 6.55 | 0.1214 | 0.3516 | 0.7015 | 0.0186 | 0.430 |
| 154 | 6.64 | 0.0973 | 0.2883 | 0.5767 | 0.0074 | 0.538 |
| 155 | 6.68 | 0.1670 | 0.4697 | 0.9339 | 0.0160 | 0.328 |
| 156 | 6.75 | 0.1473 | 0.4190 | 0.8341 | 0.0050 | 0.375 |
| 157 | 6.80 | 0.1212 | 0.3399 | 0.6756 | 0.0621 | 0.396 |
| 158 | 6.99 | 0.1491 | 0.4174 | 0.8294 | 0.0052 | 0.377 |
| 159 | 7.16 | 0.1313 | 0.3682 | 0.7317 | 0.0099 | 0.421 |
| 160 | 7.18 | 0.1234 | 0.3465 | 0.6887 | 0.0045 | 0.453 |
| 161 | 7.26 | 0.1343 | 0.3843 | 0.7654 | 0.0151 | 0.399 |
| 162 | 7.45 | 0.1114 | 0.3112 | 0.6182 | 0.0245 | 0.474 |
| 163 | 7.49 | 0.1202 | 0.3341 | 0.6632 | 0.0229 | 0.446 |
| 164 | 7.52 | 0.1030 | 0.2851 | 0.5656 | 0.0133 | 0.533 |
| 165 | 7.56 | 0.0950 | 0.2696 | 0.5364 | 0.0291 | 0.533 |
| 166 | 7.59 | 0.1109 | 0.3073 | 0.6098 | 0.0584 | 0.435 |
| 167 | 7.64 | 0.0911 | 0.2555 | 0.5078 | 0.0048 | 0.611 |
| 168 | 7.65 | 0.0879 | 0.2462 | 0.4892 | 0.0177 | 0.603 |
| 169 | 7.77 | 0.1108 | 0.2965 | 0.5859 | 0.0109 | 0.518 |
| 170 | 7.88 | 0.0939 | 0.2538 | 0.5021 | 0.0317 | 0.557 |
| 171 | 7.97 | 0.0930 | 0.2533 | 0.5015 | 0.0189 | 0.585 |
| 172 | 8.10 | 0.1213 | 0.3200 | 0.6310 | 0.0145 | 0.476 |
| 173 | 8.14 | 0.1157 | 0.2976 | 0.5851 | 0.0358 | 0.477 |
| 174 | 8.30 | 0.1078 | 0.2778 | 0.5461 | 0.0293 | 0.518 |
| 175 | 8.34 | 0.1599 | 0.4072 | 0.7994 | 0.0127 | 0.379 |
| 176 | 8.50 | 0.1713 | 0.4332 | 0.8497 | 0.0174 | 0.353 |
| 177 | 8.55 | 0.1646 | 0.4156 | 0.8150 | 0.0118 | 0.372 |
| 178 | 8.76 | 0.1490 | 0.3782 | 0.7421 | 0.0102 | 0.410 |
| 179 | 8.82 | 0.1381 | 0.3538 | 0.6948 | 0.0119 | 0.435 |
| 180 | 8.99 | 0.1528 | 0.3916 | 0.7691 | 0.0000 | 0.406 |

Over the whole mesh at 300 K, with the branches numbered by frequency and the means weighted by heat capacity:

| Branch | Mean THz | Heat capacity (kJ/(m³ K)) | Mean speed (km/s) | Mean width (THz) | Particle conductivity (mW/(m K)) |
| --- | --- | --- | --- | --- | --- |
| 1 | 0.59 | 7.7 | 0.858 | 0.0793 | 13.5 |
| 2 | 0.66 | 7.7 | 0.784 | 0.0855 | 12.9 |
| 3 | 0.74 | 7.7 | 0.558 | 0.1031 | 2.2 |
| 4 | 0.78 | 7.8 | 0.553 | 0.1021 | 2.0 |
| 5 | 0.83 | 7.8 | 0.539 | 0.0958 | 2.1 |
| 6 | 0.87 | 7.8 | 0.473 | 0.0981 | 2.2 |
| 7 | 0.91 | 7.8 | 0.449 | 0.1025 | 1.8 |
| 8 | 0.96 | 7.8 | 0.322 | 0.1130 | 0.5 |
| 9 | 1.00 | 7.8 | 0.362 | 0.1174 | 0.6 |
| 10 | 1.03 | 7.8 | 0.295 | 0.1192 | 0.4 |
| 11 | 1.06 | 7.8 | 0.317 | 0.1191 | 0.7 |
| 12 | 1.09 | 7.8 | 0.287 | 0.1224 | 0.4 |
| 13 | 1.13 | 7.8 | 0.261 | 0.1295 | 0.3 |
| 14 | 1.15 | 7.8 | 0.221 | 0.1333 | 0.2 |
| 15 | 1.18 | 7.8 | 0.251 | 0.1369 | 0.3 |
| 16 | 1.21 | 7.8 | 0.235 | 0.1421 | 0.2 |
| 17 | 1.24 | 7.7 | 0.279 | 0.1385 | 0.3 |
| 18 | 1.26 | 7.7 | 0.280 | 0.1360 | 0.3 |
| 19 | 1.29 | 7.7 | 0.291 | 0.1374 | 0.4 |
| 20 | 1.31 | 7.7 | 0.240 | 0.1369 | 0.2 |
| 21 | 1.34 | 7.7 | 0.248 | 0.1344 | 0.3 |
| 22 | 1.37 | 7.7 | 0.202 | 0.1382 | 0.1 |
| 23 | 1.39 | 7.7 | 0.221 | 0.1417 | 0.2 |
| 24 | 1.42 | 7.7 | 0.242 | 0.1413 | 0.2 |
| 25 | 1.44 | 7.7 | 0.256 | 0.1452 | 0.2 |
| 26 | 1.47 | 7.7 | 0.221 | 0.1463 | 0.2 |
| 27 | 1.49 | 7.7 | 0.238 | 0.1500 | 0.2 |
| 28 | 1.52 | 7.7 | 0.245 | 0.1500 | 0.2 |
| 29 | 1.54 | 7.7 | 0.251 | 0.1497 | 0.2 |
| 30 | 1.57 | 7.7 | 0.270 | 0.1546 | 0.2 |
| 31 | 1.59 | 7.7 | 0.260 | 0.1518 | 0.2 |
| 32 | 1.62 | 7.7 | 0.252 | 0.1558 | 0.2 |
| 33 | 1.65 | 7.7 | 0.296 | 0.1596 | 0.3 |
| 34 | 1.68 | 7.7 | 0.261 | 0.1623 | 0.2 |
| 35 | 1.71 | 7.7 | 0.245 | 0.1678 | 0.2 |
| 36 | 1.74 | 7.7 | 0.309 | 0.1716 | 0.3 |
| 37 | 1.77 | 7.7 | 0.301 | 0.1704 | 0.3 |
| 38 | 1.80 | 7.7 | 0.289 | 0.1771 | 0.2 |
| 39 | 1.83 | 7.7 | 0.265 | 0.1798 | 0.2 |
| 40 | 1.86 | 7.7 | 0.252 | 0.1997 | 0.2 |
| 41 | 1.89 | 7.7 | 0.275 | 0.2036 | 0.2 |
| 42 | 1.91 | 7.7 | 0.252 | 0.2137 | 0.2 |
| 43 | 1.94 | 7.7 | 0.232 | 0.2212 | 0.1 |
| 44 | 1.97 | 7.7 | 0.278 | 0.2165 | 0.2 |
| 45 | 2.00 | 7.7 | 0.271 | 0.2319 | 0.2 |
| 46 | 2.02 | 7.7 | 0.296 | 0.2356 | 0.2 |
| 47 | 2.05 | 7.7 | 0.238 | 0.2410 | 0.1 |
| 48 | 2.08 | 7.7 | 0.262 | 0.2394 | 0.1 |
| 49 | 2.11 | 7.7 | 0.265 | 0.2419 | 0.2 |
| 50 | 2.14 | 7.7 | 0.298 | 0.2513 | 0.2 |
| 51 | 2.17 | 7.7 | 0.251 | 0.2534 | 0.1 |
| 52 | 2.20 | 7.7 | 0.231 | 0.2606 | 0.1 |
| 53 | 2.22 | 7.7 | 0.259 | 0.2639 | 0.1 |
| 54 | 2.25 | 7.7 | 0.248 | 0.2759 | 0.1 |
| 55 | 2.27 | 7.7 | 0.271 | 0.2776 | 0.1 |
| 56 | 2.30 | 7.7 | 0.262 | 0.2798 | 0.1 |
| 57 | 2.33 | 7.7 | 0.213 | 0.2786 | 0.1 |
| 58 | 2.35 | 7.7 | 0.284 | 0.2926 | 0.1 |
| 59 | 2.38 | 7.7 | 0.263 | 0.2789 | 0.1 |
| 60 | 2.41 | 7.7 | 0.295 | 0.2826 | 0.2 |
| 61 | 2.44 | 7.7 | 0.251 | 0.2889 | 0.1 |
| 62 | 2.47 | 7.7 | 0.257 | 0.2906 | 0.1 |
| 63 | 2.49 | 7.7 | 0.261 | 0.2867 | 0.1 |
| 64 | 2.52 | 7.7 | 0.281 | 0.2889 | 0.1 |
| 65 | 2.55 | 7.7 | 0.226 | 0.2936 | 0.1 |
| 66 | 2.58 | 7.7 | 0.237 | 0.2798 | 0.1 |
| 67 | 2.61 | 7.7 | 0.280 | 0.2840 | 0.1 |
| 68 | 2.64 | 7.7 | 0.304 | 0.2759 | 0.2 |
| 69 | 2.67 | 7.7 | 0.245 | 0.2751 | 0.1 |
| 70 | 2.70 | 7.7 | 0.267 | 0.2728 | 0.1 |
| 71 | 2.72 | 7.7 | 0.272 | 0.2645 | 0.1 |
| 72 | 2.75 | 7.7 | 0.279 | 0.2663 | 0.2 |
| 73 | 2.78 | 7.6 | 0.264 | 0.2639 | 0.1 |
| 74 | 2.81 | 7.6 | 0.289 | 0.2577 | 0.2 |
| 75 | 2.84 | 7.6 | 0.239 | 0.2648 | 0.1 |
| 76 | 2.86 | 7.6 | 0.277 | 0.2604 | 0.2 |
| 77 | 2.89 | 7.6 | 0.238 | 0.2578 | 0.1 |
| 78 | 2.92 | 7.6 | 0.218 | 0.2511 | 0.1 |
| 79 | 2.95 | 7.6 | 0.252 | 0.2600 | 0.1 |
| 80 | 2.97 | 7.6 | 0.251 | 0.2566 | 0.1 |
| 81 | 3.00 | 7.6 | 0.237 | 0.2570 | 0.1 |
| 82 | 3.03 | 7.6 | 0.222 | 0.2507 | 0.1 |
| 83 | 3.06 | 7.6 | 0.252 | 0.2614 | 0.1 |
| 84 | 3.09 | 7.6 | 0.202 | 0.2643 | 0.1 |
| 85 | 3.12 | 7.6 | 0.215 | 0.2590 | 0.1 |
| 86 | 3.14 | 7.6 | 0.231 | 0.2574 | 0.1 |
| 87 | 3.17 | 7.6 | 0.205 | 0.2593 | 0.1 |
| 88 | 3.20 | 7.6 | 0.200 | 0.2631 | 0.1 |
| 89 | 3.22 | 7.6 | 0.221 | 0.2581 | 0.1 |
| 90 | 3.26 | 7.6 | 0.217 | 0.2586 | 0.1 |
| 91 | 3.28 | 7.6 | 0.260 | 0.2594 | 0.1 |
| 92 | 3.31 | 7.6 | 0.194 | 0.2640 | 0.1 |
| 93 | 3.34 | 7.6 | 0.189 | 0.2599 | 0.1 |
| 94 | 3.36 | 7.6 | 0.189 | 0.2710 | 0.1 |
| 95 | 3.38 | 7.6 | 0.195 | 0.2642 | 0.1 |
| 96 | 3.41 | 7.6 | 0.234 | 0.2612 | 0.1 |
| 97 | 3.44 | 7.6 | 0.189 | 0.2608 | 0.1 |
| 98 | 3.46 | 7.6 | 0.163 | 0.2640 | 0.1 |
| 99 | 3.49 | 7.6 | 0.156 | 0.2687 | 0.0 |
| 100 | 3.52 | 7.6 | 0.153 | 0.2720 | 0.0 |
| 101 | 3.54 | 7.6 | 0.170 | 0.2752 | 0.1 |
| 102 | 3.57 | 7.6 | 0.193 | 0.2655 | 0.1 |
| 103 | 3.59 | 7.6 | 0.172 | 0.2723 | 0.1 |
| 104 | 3.62 | 7.6 | 0.175 | 0.2668 | 0.1 |
| 105 | 3.65 | 7.6 | 0.164 | 0.2699 | 0.1 |
| 106 | 3.67 | 7.6 | 0.152 | 0.2750 | 0.0 |
| 107 | 3.70 | 7.6 | 0.165 | 0.2794 | 0.0 |
| 108 | 3.73 | 7.5 | 0.141 | 0.2713 | 0.0 |
| 109 | 3.76 | 7.5 | 0.173 | 0.2728 | 0.1 |
| 110 | 3.79 | 7.5 | 0.156 | 0.2717 | 0.0 |
| 111 | 3.82 | 7.5 | 0.185 | 0.2818 | 0.1 |
| 112 | 3.85 | 7.5 | 0.147 | 0.2812 | 0.0 |
| 113 | 3.88 | 7.5 | 0.175 | 0.2814 | 0.1 |
| 114 | 3.90 | 7.5 | 0.185 | 0.2812 | 0.1 |
| 115 | 3.93 | 7.5 | 0.196 | 0.2831 | 0.1 |
| 116 | 3.97 | 7.5 | 0.191 | 0.2885 | 0.1 |
| 117 | 4.01 | 7.5 | 0.206 | 0.2858 | 0.1 |
| 118 | 4.04 | 7.5 | 0.200 | 0.2938 | 0.1 |
| 119 | 4.07 | 7.5 | 0.214 | 0.2922 | 0.1 |
| 120 | 4.11 | 7.5 | 0.270 | 0.2941 | 0.1 |
| 121 | 4.15 | 7.5 | 0.244 | 0.3040 | 0.1 |
| 122 | 4.18 | 7.5 | 0.168 | 0.3137 | 0.0 |
| 123 | 4.21 | 7.5 | 0.171 | 0.3225 | 0.0 |
| 124 | 4.24 | 7.5 | 0.151 | 0.3278 | 0.0 |
| 125 | 4.27 | 7.5 | 0.204 | 0.3261 | 0.1 |
| 126 | 4.30 | 7.5 | 0.201 | 0.3252 | 0.1 |
| 127 | 4.34 | 7.5 | 0.258 | 0.3222 | 0.1 |
| 128 | 4.38 | 7.5 | 0.285 | 0.3200 | 0.1 |
| 129 | 4.44 | 7.5 | 0.308 | 0.3200 | 0.2 |
| 130 | 4.50 | 7.4 | 0.396 | 0.3258 | 0.3 |
| 131 | 4.57 | 7.4 | 0.499 | 0.3263 | 0.4 |
| 132 | 4.65 | 7.4 | 0.453 | 0.3513 | 0.3 |
| 133 | 4.76 | 7.4 | 0.359 | 0.3505 | 0.2 |
| 134 | 4.83 | 7.4 | 0.397 | 0.3780 | 0.2 |
| 135 | 4.92 | 7.4 | 0.375 | 0.3686 | 0.2 |
| 136 | 5.02 | 7.4 | 0.387 | 0.3882 | 0.2 |
| 137 | 5.13 | 7.4 | 0.335 | 0.3798 | 0.1 |
| 138 | 5.23 | 7.3 | 0.282 | 0.3527 | 0.1 |
| 139 | 5.30 | 7.3 | 0.320 | 0.3922 | 0.1 |
| 140 | 5.41 | 7.3 | 0.292 | 0.3607 | 0.1 |
| 141 | 5.48 | 7.3 | 0.372 | 0.3709 | 0.2 |
| 142 | 5.56 | 7.3 | 0.384 | 0.3782 | 0.2 |
| 143 | 5.63 | 7.3 | 0.359 | 0.3811 | 0.2 |
| 144 | 5.76 | 7.2 | 0.405 | 0.3417 | 0.2 |
| 145 | 5.87 | 7.2 | 0.400 | 0.3545 | 0.2 |
| 146 | 5.97 | 7.2 | 0.565 | 0.3745 | 0.5 |
| 147 | 6.06 | 7.2 | 0.486 | 0.3423 | 0.3 |
| 148 | 6.13 | 7.2 | 0.389 | 0.3535 | 0.2 |
| 149 | 6.21 | 7.2 | 0.341 | 0.3599 | 0.2 |
| 150 | 6.28 | 7.2 | 0.415 | 0.4038 | 0.2 |
| 151 | 6.37 | 7.1 | 0.427 | 0.3329 | 0.3 |
| 152 | 6.48 | 7.1 | 0.421 | 0.3787 | 0.2 |
| 153 | 6.57 | 7.1 | 0.324 | 0.3747 | 0.1 |
| 154 | 6.67 | 7.1 | 0.308 | 0.3933 | 0.1 |
| 155 | 6.75 | 7.1 | 0.354 | 0.3866 | 0.2 |
| 156 | 6.84 | 7.0 | 0.311 | 0.4093 | 0.1 |
| 157 | 6.91 | 7.0 | 0.348 | 0.3919 | 0.2 |
| 158 | 7.03 | 7.0 | 0.340 | 0.3960 | 0.1 |
| 159 | 7.14 | 7.0 | 0.328 | 0.3848 | 0.1 |
| 160 | 7.22 | 7.0 | 0.217 | 0.4084 | 0.1 |
| 161 | 7.29 | 7.0 | 0.301 | 0.3793 | 0.1 |
| 162 | 7.38 | 6.9 | 0.255 | 0.3710 | 0.1 |
| 163 | 7.43 | 6.9 | 0.251 | 0.3629 | 0.1 |
| 164 | 7.48 | 6.9 | 0.296 | 0.3449 | 0.1 |
| 165 | 7.54 | 6.9 | 0.238 | 0.3254 | 0.1 |
| 166 | 7.60 | 6.9 | 0.199 | 0.3137 | 0.1 |
| 167 | 7.69 | 6.9 | 0.280 | 0.2990 | 0.1 |
| 168 | 7.80 | 6.8 | 0.393 | 0.2930 | 0.3 |
| 169 | 7.87 | 6.8 | 0.325 | 0.3259 | 0.2 |
| 170 | 7.97 | 6.8 | 0.396 | 0.2976 | 0.3 |
| 171 | 8.03 | 6.8 | 0.288 | 0.2986 | 0.1 |
| 172 | 8.12 | 6.8 | 0.465 | 0.3348 | 0.3 |
| 173 | 8.20 | 6.7 | 0.634 | 0.3003 | 0.7 |
| 174 | 8.31 | 6.7 | 0.370 | 0.3452 | 0.2 |
| 175 | 8.39 | 6.7 | 0.321 | 0.4055 | 0.1 |
| 176 | 8.45 | 6.7 | 0.363 | 0.4129 | 0.2 |
| 177 | 8.52 | 6.7 | 0.370 | 0.4031 | 0.2 |
| 178 | 8.64 | 6.6 | 0.604 | 0.4210 | 0.4 |
| 179 | 8.73 | 6.6 | 0.658 | 0.4073 | 0.5 |
| 180 | 8.87 | 6.6 | 0.440 | 0.3303 | 0.3 |

The heat capacity comes to 1.35 MJ/(m³ K), and the last column to 0.0655 W/(m K). The mean mode moves at 0.29 km/s and has a width of 0.26 THz, against a mean spacing between branches of 8.98/180 = 0.050 THz. Weighted by the particle conductivity, the median speed is 0.94 km/s, the median lifetime 1.9 ps and the median mean free path 1.5 nm.

#### The conductivity

Conductivities are in W/(m K). x, y and z are the Cartesian axes in which the conventional cell's unit vectors are a = (−1.000, 0.000, 0.000), b = (0.002, 1.000, 0.000), c = (0.191, −0.320, −0.928).

| T (K) | xx | yy | zz | yz | xz | xy | Mean as particles | Mean between branches | Mean in total | Width ÷ frequency, capped at 100%, mean by heat capacity |
| --- | --- | --- | --- | --- | --- | --- | --- | --- | --- | --- |
| 50 | 0.555 | 0.645 | 0.483 | 0.039 | 0.004 | 0.017 | 0.388 | 0.173 | 0.561 | 1.4% |
| 100 | 0.499 | 0.530 | 0.468 | 0.018 | 0.005 | 0.007 | 0.186 | 0.313 | 0.499 | 2.9% |
| 150 | 0.495 | 0.511 | 0.476 | 0.011 | 0.005 | 0.005 | 0.127 | 0.367 | 0.494 | 4.3% |
| 200 | 0.488 | 0.498 | 0.476 | 0.008 | 0.004 | 0.004 | 0.097 | 0.391 | 0.487 | 5.7% |
| 300 | 0.469 | 0.476 | 0.467 | 0.005 | 0.004 | 0.003 | 0.066 | 0.405 | 0.471 | 8.5% |
| 400 | 0.452 | 0.456 | 0.454 | 0.005 | 0.003 | 0.002 | 0.050 | 0.405 | 0.454 | 11.2% |
| 500 | 0.436 | 0.440 | 0.441 | 0.006 | 0.003 | 0.001 | 0.040 | 0.399 | 0.439 | 14.0% |
| 600 | 0.421 | 0.425 | 0.429 | 0.006 | 0.003 | 0.001 | 0.033 | 0.392 | 0.425 | 16.8% |
| 750 | 0.402 | 0.405 | 0.411 | 0.007 | 0.002 | 0.000 | 0.027 | 0.379 | 0.406 | 21.0% |
| 900 | 0.384 | 0.387 | 0.395 | 0.007 | 0.002 | 0.000 | 0.022 | 0.367 | 0.389 | 25.2% |

At 300 K the principal values are 0.463, 0.469 and 0.480, and the terms between branches give 86% of the mean. From 300 to 600 K the mean goes as T to the power −0.15, where particles with a classical heat capacity would give −1. The value at 50 K hangs on few modes, and is the least sure.

With the heat capacity C, the mean conductivity gives the diffusivity κ/C, which sets how fast a change of temperature spreads, and the effusivity √(κC), which sets how much heat a surface takes up.

| T (K) | κ (W/(m K)) | C (MJ/(m³ K)) | Diffusivity (mm²/s) | Effusivity (W √s/(m² K)) |
| --- | --- | --- | --- | --- |
| 100 | 0.499 | 1.06 | 0.473 | 730 |
| 300 | 0.471 | 1.35 | 0.350 | 800 |
| 600 | 0.425 | 1.39 | 0.307 | 770 |

#### Which phonons carry it

| Frequency (THz) | Particle conductivity at 300 K (mW/(m K)) |
| --- | --- |
| 0.00 to 0.45 | 15.3 |
| 0.45 to 0.90 | 20.8 |
| 0.90 to 1.35 | 5.5 |
| 1.35 to 1.80 | 3.8 |
| 1.80 to 2.25 | 2.7 |
| 2.25 to 2.70 | 2.0 |
| 2.70 to 3.15 | 2.0 |
| 3.15 to 3.60 | 1.3 |
| 3.60 to 4.05 | 0.8 |
| 4.05 to 4.49 | 1.1 |
| 4.49 to 4.94 | 1.3 |
| 4.94 to 5.39 | 0.7 |
| 5.39 to 5.84 | 0.9 |
| 5.84 to 6.29 | 1.4 |
| 6.29 to 6.74 | 0.9 |
| 6.74 to 7.19 | 0.6 |
| 7.19 to 7.64 | 0.6 |
| 7.64 to 8.09 | 1.0 |
| 8.09 to 8.54 | 1.6 |
| 8.54 to 8.99 | 1.2 |

| Mean free path up to (nm) | Share of the particle conductivity |
| --- | --- |
| 0.12 | 2.8% |
| 0.24 | 16.8% |
| 0.48 | 36.2% |
| 0.96 | 45.9% |
| 1.9 | 52.8% |
| 3.9 | 61.3% |
| 7.7 | 73.4% |
| 15 | 87.3% |

Walls a distance L apart add a rate of about v/L to each mode. This is the mean conductivity with them, taking the terms between branches as unchanged, beside that of an isotopically pure crystal.

| T (K) | Large crystal | L = 10 nm | L = 30 nm | L = 100 nm | L = 1,000 nm | No isotopes |
| --- | --- | --- | --- | --- | --- | --- |
| 100 | 0.499 | 0.414 | 0.445 | 0.472 | 0.495 | 0.501 |
| 300 | 0.471 | 0.454 | 0.462 | 0.467 | 0.470 | 0.471 |
| 600 | 0.425 | 0.420 | 0.422 | 0.424 | 0.425 | 0.425 |

#### Convergence

At 300 K, as means over directions in W/(m K):

| Run | Wave vectors | Range of the constants (Å) | As particles | Between branches | Total |
| --- | --- | --- | --- | --- | --- |
| Main | 72 | 6.65 | 0.066 | 0.405 | 0.471 |
| Coarser mesh | 24 | 6.65 | 0.049 | 0.408 | 0.457 |
| Coarser mesh and shorter range | 24 | 5.45 | 0.049 | 0.408 | 0.456 |

The bar below also uses the test against r²SCAN+rVV10 that was made for the thermal expansion, in which the potential's harmonic forces were 1.00 times DFT's, and its anharmonic ones 1.02 times.

The runs' differences give an error bar on the mean at 300 K. Where the finer mesh gives more, what a mesh misses is taken to go as its spacing. The particle part goes as the harmonic constants to the power 3.5, over the square of the cubic ones, and the coherence roughly as the root of the harmonic ones. Scaling each set to match DFT's forces gives the last two rows.

| Source | Arithmetic | Change (W/(m K)) |
| --- | --- | --- |
| Mesh, carried on to an endless one | (0.471 − 0.457)/(∛(72/24) − 1) | 0.032 |
| Range of the constants | 0.456 − 0.457 | −0.001 |
| The potential against DFT, in the particle part | 0.066 × (1.02²/1.00^3.5 − 1) | 0.003 |
| The potential against DFT, in the coherence | 0.405 × (1/√1.00 − 1) | 0.000 |

The root of the sum of their squares is 0.032 W/(m K).

A finite mesh misses the longest sound waves, and relaxation times treat collisions that keep the crystal momentum as if they resisted the flow. Both tend to make the value too low, and leaving out four-phonon scattering and defects makes it too high.

### Ordering F3-820

The structure (60 atoms in the primitive cell) is at rest in the potential, and its harmonic constants come from a supercell of 240 atoms.

#### How anharmonic it is

Six supercells were drawn at each temperature from the harmonic phonons' own distribution of displacements, with zero-point motion and without modes under 0.3 THz. The measure is the rms of the force that the harmonic constants miss, over the rms of the whole force. Perturbation theory is taken here to be rough where that passes 0.4.

| T (K) | All atoms | Cl | Sr | Ca | Cd | Rb |
| --- | --- | --- | --- | --- | --- | --- |
| 100 | 0.241 | 0.228 | 0.217 | 0.189 | 0.271 | 0.363 |
| 300 | 0.445 | 0.427 | 0.307 | 0.316 | 0.435 | 0.639 |
| 600 | 0.774 | 0.757 | 0.415 | 0.416 | 0.529 | 0.899 |

#### Third-order force constants

Each atom of the primitive cell was moved by ±0.03 Å along each axis, together with each atom within 6.81 Å of it, in a supercell of 120 atoms. That took 99,792 supercells. From the force F on a third atom, Φ = −[F(+,+) − F(+,−) − F(−,+) + F(−,−)]/(4h²), where h is the step. The constants were kept for the 68,964 ordered sets of three atoms, the first in the primitive cell, that all lie within that range of one another. They should not depend on the order of the three, and averaging over the orders changed them by 2.30%. They should also sum to zero over any one atom, since moving the whole crystal costs nothing. The cut-off breaks that rule slightly, and restoring it changed them by 0.97%.

#### Widths

A mode decays into two others, or merges with one, at a rate given by the golden rule, and its width is that rate over 2π. The sum runs over a mesh of 72 wave vectors, of which 38 are distinct, with tetrahedra for the conservation of energy. Natural isotopes add a width that doesn't depend on temperature. Widths here are full widths in THz, and a lifetime is τ = 1/(2π × width). These are the optical modes at Γ. The rule fails for a mode that is wider than its frequency, and overstates the isotopes' width in a flat branch. No separate long-range electric term is added to the phonons, so the splitting of longitudinal from transverse optical modes is missing at Γ and rough near it.

| Mode | THz | Width at 100 K | 300 K | 600 K | From isotopes | Lifetime at 300 K (ps) |
| --- | --- | --- | --- | --- | --- | --- |
| 4 | 0.54 | 0.0657 | 0.2088 | 0.4200 | 0.0000 | 0.762 |
| 5 | 0.59 | 0.0656 | 0.2074 | 0.4170 | 0.0000 | 0.767 |
| 6 | 0.68 | 0.0667 | 0.2126 | 0.4278 | 0.0000 | 0.749 |
| 7 | 0.73 | 0.0806 | 0.2528 | 0.5079 | 0.0001 | 0.629 |
| 8 | 0.76 | 0.0866 | 0.2710 | 0.5445 | 0.0001 | 0.587 |
| 9 | 0.86 | 0.0730 | 0.2295 | 0.4612 | 0.0001 | 0.693 |
| 10 | 0.88 | 0.0852 | 0.2665 | 0.5353 | 0.0001 | 0.597 |
| 11 | 0.93 | 0.0785 | 0.2479 | 0.4984 | 0.0002 | 0.642 |
| 12 | 0.96 | 0.0731 | 0.2307 | 0.4638 | 0.0001 | 0.690 |
| 13 | 1.01 | 0.0474 | 0.1504 | 0.3024 | 0.0001 | 1.06 |
| 14 | 1.04 | 0.0662 | 0.2101 | 0.4227 | 0.0001 | 0.757 |
| 15 | 1.09 | 0.1121 | 0.3466 | 0.6952 | 0.0001 | 0.459 |
| 16 | 1.13 | 0.0639 | 0.2031 | 0.4087 | 0.0002 | 0.783 |
| 17 | 1.21 | 0.0888 | 0.2777 | 0.5579 | 0.0002 | 0.573 |
| 18 | 1.23 | 0.0769 | 0.2397 | 0.4814 | 0.0002 | 0.663 |
| 19 | 1.28 | 0.1101 | 0.3428 | 0.6883 | 0.0003 | 0.464 |
| 20 | 1.32 | 0.0885 | 0.2757 | 0.5537 | 0.0002 | 0.577 |
| 21 | 1.32 | 0.1035 | 0.3209 | 0.6440 | 0.0002 | 0.496 |
| 22 | 1.37 | 0.0853 | 0.2693 | 0.5415 | 0.0002 | 0.590 |
| 23 | 1.40 | 0.1164 | 0.3630 | 0.7291 | 0.0002 | 0.438 |
| 24 | 1.41 | 0.0779 | 0.2450 | 0.4924 | 0.0002 | 0.649 |
| 25 | 1.43 | 0.0916 | 0.2890 | 0.5810 | 0.0003 | 0.550 |
| 26 | 1.44 | 0.1108 | 0.3439 | 0.6902 | 0.0003 | 0.462 |
| 27 | 1.47 | 0.0805 | 0.2533 | 0.5093 | 0.0003 | 0.628 |
| 28 | 1.48 | 0.1067 | 0.3309 | 0.6642 | 0.0003 | 0.481 |
| 29 | 1.52 | 0.0846 | 0.2649 | 0.5322 | 0.0003 | 0.600 |
| 30 | 1.55 | 0.0973 | 0.3041 | 0.6108 | 0.0003 | 0.523 |
| 31 | 1.57 | 0.1072 | 0.3328 | 0.6681 | 0.0004 | 0.478 |
| 32 | 1.58 | 0.1473 | 0.4526 | 0.9074 | 0.0006 | 0.351 |
| 33 | 1.60 | 0.0893 | 0.2789 | 0.5602 | 0.0003 | 0.570 |
| 34 | 1.63 | 0.1262 | 0.3939 | 0.7913 | 0.0004 | 0.404 |
| 35 | 1.64 | 0.1001 | 0.3128 | 0.6283 | 0.0004 | 0.508 |
| 36 | 1.72 | 0.0725 | 0.2284 | 0.4593 | 0.0003 | 0.696 |
| 37 | 1.73 | 0.1104 | 0.3434 | 0.6895 | 0.0004 | 0.463 |
| 38 | 1.77 | 0.0912 | 0.2851 | 0.5727 | 0.0003 | 0.558 |
| 39 | 1.80 | 0.1097 | 0.3416 | 0.6858 | 0.0007 | 0.465 |
| 40 | 1.82 | 0.0951 | 0.2974 | 0.5975 | 0.0005 | 0.534 |
| 41 | 1.84 | 0.1101 | 0.3432 | 0.6892 | 0.0009 | 0.463 |
| 42 | 1.86 | 0.1035 | 0.3236 | 0.6501 | 0.0007 | 0.491 |
| 43 | 1.88 | 0.1287 | 0.3968 | 0.7960 | 0.0010 | 0.400 |
| 44 | 1.90 | 0.1030 | 0.3227 | 0.6484 | 0.0005 | 0.492 |
| 45 | 1.97 | 0.1205 | 0.3731 | 0.7488 | 0.0005 | 0.426 |
| 46 | 1.98 | 0.1137 | 0.3514 | 0.7051 | 0.0007 | 0.452 |
| 47 | 2.01 | 0.1095 | 0.3376 | 0.6772 | 0.0006 | 0.471 |
| 48 | 2.05 | 0.1343 | 0.4143 | 0.8311 | 0.0011 | 0.383 |
| 49 | 2.07 | 0.0908 | 0.2843 | 0.5713 | 0.0011 | 0.558 |
| 50 | 2.09 | 0.1224 | 0.3776 | 0.7576 | 0.0010 | 0.420 |
| 51 | 2.11 | 0.0985 | 0.3071 | 0.6169 | 0.0007 | 0.517 |
| 52 | 2.13 | 0.0924 | 0.2880 | 0.5784 | 0.0009 | 0.551 |
| 53 | 2.14 | 0.0995 | 0.3076 | 0.6173 | 0.0009 | 0.516 |
| 54 | 2.18 | 0.1005 | 0.3133 | 0.6294 | 0.0010 | 0.506 |
| 55 | 2.19 | 0.1040 | 0.3202 | 0.6424 | 0.0007 | 0.496 |
| 56 | 2.23 | 0.0764 | 0.2397 | 0.4817 | 0.0013 | 0.660 |
| 57 | 2.24 | 0.0911 | 0.2838 | 0.5701 | 0.0009 | 0.559 |
| 58 | 2.27 | 0.0857 | 0.2664 | 0.5348 | 0.0013 | 0.595 |
| 59 | 2.28 | 0.1052 | 0.3246 | 0.6511 | 0.0015 | 0.488 |
| 60 | 2.31 | 0.1064 | 0.3285 | 0.6591 | 0.0011 | 0.483 |
| 61 | 2.33 | 0.1078 | 0.3327 | 0.6674 | 0.0016 | 0.476 |
| 62 | 2.37 | 0.1070 | 0.3293 | 0.6606 | 0.0013 | 0.481 |
| 63 | 2.38 | 0.1371 | 0.4214 | 0.8452 | 0.0017 | 0.376 |
| 64 | 2.41 | 0.1222 | 0.3775 | 0.7574 | 0.0011 | 0.420 |
| 65 | 2.44 | 0.1209 | 0.3705 | 0.7429 | 0.0015 | 0.428 |
| 66 | 2.46 | 0.1187 | 0.3647 | 0.7314 | 0.0021 | 0.434 |
| 67 | 2.48 | 0.1330 | 0.4081 | 0.8183 | 0.0019 | 0.388 |
| 68 | 2.51 | 0.1062 | 0.3282 | 0.6586 | 0.0019 | 0.482 |
| 69 | 2.55 | 0.1163 | 0.3573 | 0.7167 | 0.0014 | 0.444 |
| 70 | 2.61 | 0.1096 | 0.3372 | 0.6764 | 0.0016 | 0.470 |
| 71 | 2.63 | 0.1111 | 0.3408 | 0.6835 | 0.0016 | 0.465 |
| 72 | 2.69 | 0.1018 | 0.3134 | 0.6287 | 0.0031 | 0.503 |
| 73 | 2.71 | 0.1164 | 0.3570 | 0.7158 | 0.0027 | 0.443 |
| 74 | 2.75 | 0.0984 | 0.3040 | 0.6102 | 0.0024 | 0.519 |
| 75 | 2.76 | 0.1111 | 0.3416 | 0.6853 | 0.0019 | 0.463 |
| 76 | 2.78 | 0.1417 | 0.4306 | 0.8628 | 0.0015 | 0.368 |
| 77 | 2.83 | 0.1079 | 0.3306 | 0.6630 | 0.0032 | 0.477 |
| 78 | 2.84 | 0.1043 | 0.3197 | 0.6411 | 0.0038 | 0.492 |
| 79 | 2.86 | 0.1337 | 0.4121 | 0.8271 | 0.0022 | 0.384 |
| 80 | 2.89 | 0.0955 | 0.2935 | 0.5889 | 0.0025 | 0.538 |
| 81 | 2.90 | 0.1008 | 0.3093 | 0.6205 | 0.0019 | 0.511 |
| 82 | 2.96 | 0.1129 | 0.3436 | 0.6886 | 0.0014 | 0.461 |
| 83 | 2.97 | 0.0984 | 0.3012 | 0.6039 | 0.0032 | 0.523 |
| 84 | 3.02 | 0.1346 | 0.4063 | 0.8135 | 0.0020 | 0.390 |
| 85 | 3.02 | 0.1162 | 0.3526 | 0.7064 | 0.0017 | 0.449 |
| 86 | 3.04 | 0.1113 | 0.3411 | 0.6842 | 0.0023 | 0.463 |
| 87 | 3.08 | 0.1316 | 0.3980 | 0.7971 | 0.0037 | 0.396 |
| 88 | 3.13 | 0.1111 | 0.3418 | 0.6858 | 0.0021 | 0.463 |
| 89 | 3.16 | 0.0952 | 0.2922 | 0.5862 | 0.0018 | 0.541 |
| 90 | 3.21 | 0.1177 | 0.3547 | 0.7102 | 0.0021 | 0.446 |
| 91 | 3.24 | 0.1234 | 0.3787 | 0.7598 | 0.0021 | 0.418 |
| 92 | 3.26 | 0.1097 | 0.3332 | 0.6676 | 0.0019 | 0.475 |
| 93 | 3.29 | 0.0999 | 0.3027 | 0.6064 | 0.0022 | 0.522 |
| 94 | 3.33 | 0.0978 | 0.2973 | 0.5959 | 0.0019 | 0.532 |
| 95 | 3.35 | 0.1198 | 0.3583 | 0.7169 | 0.0026 | 0.441 |
| 96 | 3.35 | 0.1032 | 0.3130 | 0.6271 | 0.0019 | 0.505 |
| 97 | 3.37 | 0.0995 | 0.2988 | 0.5979 | 0.0024 | 0.528 |
| 98 | 3.45 | 0.1040 | 0.3138 | 0.6285 | 0.0037 | 0.501 |
| 99 | 3.47 | 0.0919 | 0.2778 | 0.5564 | 0.0029 | 0.567 |
| 100 | 3.52 | 0.1262 | 0.3781 | 0.7567 | 0.0026 | 0.418 |
| 101 | 3.52 | 0.1088 | 0.3258 | 0.6520 | 0.0028 | 0.484 |
| 102 | 3.54 | 0.1006 | 0.3025 | 0.6057 | 0.0044 | 0.518 |
| 103 | 3.56 | 0.1079 | 0.3236 | 0.6476 | 0.0065 | 0.482 |
| 104 | 3.60 | 0.1173 | 0.3504 | 0.7011 | 0.0061 | 0.446 |
| 105 | 3.63 | 0.0976 | 0.2913 | 0.5826 | 0.0050 | 0.537 |
| 106 | 3.66 | 0.1210 | 0.3626 | 0.7258 | 0.0060 | 0.432 |
| 107 | 3.68 | 0.0972 | 0.2929 | 0.5865 | 0.0115 | 0.523 |
| 108 | 3.70 | 0.1182 | 0.3508 | 0.7012 | 0.0043 | 0.448 |
| 109 | 3.74 | 0.1170 | 0.3474 | 0.6947 | 0.0057 | 0.451 |
| 110 | 3.77 | 0.0977 | 0.2908 | 0.5815 | 0.0071 | 0.534 |
| 111 | 3.79 | 0.1068 | 0.3157 | 0.6309 | 0.0040 | 0.498 |
| 112 | 3.84 | 0.1098 | 0.3249 | 0.6492 | 0.0075 | 0.479 |
| 113 | 3.85 | 0.1213 | 0.3607 | 0.7213 | 0.0021 | 0.439 |
| 114 | 3.92 | 0.1398 | 0.4140 | 0.8275 | 0.0087 | 0.377 |
| 115 | 3.94 | 0.1015 | 0.3051 | 0.6110 | 0.0030 | 0.517 |
| 116 | 3.95 | 0.1337 | 0.3929 | 0.7845 | 0.0041 | 0.401 |
| 117 | 4.03 | 0.1235 | 0.3665 | 0.7327 | 0.0071 | 0.426 |
| 118 | 4.07 | 0.1018 | 0.3016 | 0.6029 | 0.0086 | 0.513 |
| 119 | 4.12 | 0.1167 | 0.3465 | 0.6930 | 0.0124 | 0.443 |
| 120 | 4.15 | 0.1124 | 0.3322 | 0.6640 | 0.0092 | 0.466 |
| 121 | 4.17 | 0.1151 | 0.3394 | 0.6781 | 0.0057 | 0.461 |
| 122 | 4.20 | 0.1084 | 0.3228 | 0.6457 | 0.0126 | 0.474 |
| 123 | 4.21 | 0.1170 | 0.3463 | 0.6922 | 0.0075 | 0.450 |
| 124 | 4.27 | 0.1430 | 0.4220 | 0.8433 | 0.0063 | 0.372 |
| 125 | 4.32 | 0.1178 | 0.3467 | 0.6926 | 0.0103 | 0.446 |
| 126 | 4.33 | 0.1248 | 0.3692 | 0.7380 | 0.0025 | 0.428 |
| 127 | 4.39 | 0.1075 | 0.3236 | 0.6484 | 0.0072 | 0.481 |
| 128 | 4.41 | 0.1238 | 0.3692 | 0.7387 | 0.0034 | 0.427 |
| 129 | 4.47 | 0.1202 | 0.3602 | 0.7211 | 0.0067 | 0.434 |
| 130 | 4.54 | 0.1238 | 0.3700 | 0.7406 | 0.0049 | 0.424 |
| 131 | 4.65 | 0.1454 | 0.4341 | 0.8688 | 0.0060 | 0.362 |
| 132 | 4.74 | 0.1259 | 0.3757 | 0.7518 | 0.0026 | 0.421 |
| 133 | 4.80 | 0.1171 | 0.3492 | 0.6987 | 0.0015 | 0.454 |
| 134 | 4.83 | 0.1186 | 0.3513 | 0.7024 | 0.0050 | 0.447 |
| 135 | 4.86 | 0.1421 | 0.4254 | 0.8516 | 0.0031 | 0.371 |
| 136 | 4.93 | 0.1284 | 0.3760 | 0.7508 | 0.0058 | 0.417 |
| 137 | 5.05 | 0.1097 | 0.3207 | 0.6402 | 0.0087 | 0.483 |
| 138 | 5.11 | 0.1283 | 0.3804 | 0.7608 | 0.0095 | 0.408 |
| 139 | 5.20 | 0.1208 | 0.3587 | 0.7175 | 0.0025 | 0.441 |
| 140 | 5.31 | 0.1338 | 0.4039 | 0.8094 | 0.0017 | 0.392 |
| 141 | 5.45 | 0.1226 | 0.3712 | 0.7443 | 0.0033 | 0.425 |
| 142 | 5.58 | 0.1265 | 0.3745 | 0.7489 | 0.0023 | 0.422 |
| 143 | 5.63 | 0.1043 | 0.3060 | 0.6113 | 0.0084 | 0.506 |
| 144 | 5.72 | 0.1303 | 0.3884 | 0.7773 | 0.0076 | 0.402 |
| 145 | 5.79 | 0.1261 | 0.3668 | 0.7320 | 0.0051 | 0.428 |
| 146 | 5.91 | 0.1354 | 0.4058 | 0.8125 | 0.0104 | 0.382 |
| 147 | 5.99 | 0.1239 | 0.3783 | 0.7591 | 0.0112 | 0.409 |
| 148 | 6.03 | 0.1469 | 0.4313 | 0.8616 | 0.0089 | 0.362 |
| 149 | 6.25 | 0.1064 | 0.3179 | 0.6364 | 0.0279 | 0.460 |
| 150 | 6.38 | 0.1610 | 0.4605 | 0.9174 | 0.0070 | 0.340 |
| 151 | 6.43 | 0.1350 | 0.3941 | 0.7869 | 0.0302 | 0.375 |
| 152 | 6.57 | 0.1319 | 0.3803 | 0.7583 | 0.0343 | 0.384 |
| 153 | 6.72 | 0.1215 | 0.3512 | 0.7004 | 0.0077 | 0.443 |
| 154 | 6.74 | 0.1247 | 0.3595 | 0.7166 | 0.0133 | 0.427 |
| 155 | 6.80 | 0.1308 | 0.3775 | 0.7527 | 0.0064 | 0.415 |
| 156 | 6.91 | 0.1488 | 0.4179 | 0.8307 | 0.0107 | 0.371 |
| 157 | 7.00 | 0.1381 | 0.3946 | 0.7859 | 0.0132 | 0.390 |
| 158 | 7.02 | 0.0929 | 0.2647 | 0.5269 | 0.0119 | 0.576 |
| 159 | 7.14 | 0.1351 | 0.3855 | 0.7677 | 0.0453 | 0.369 |
| 160 | 7.16 | 0.0942 | 0.2686 | 0.5349 | 0.0386 | 0.518 |
| 161 | 7.19 | 0.0946 | 0.2759 | 0.5507 | 0.0267 | 0.526 |
| 162 | 7.25 | 0.1193 | 0.3377 | 0.6719 | 0.0190 | 0.446 |
| 163 | 7.34 | 0.1179 | 0.3326 | 0.6615 | 0.0308 | 0.438 |
| 164 | 7.37 | 0.1214 | 0.3392 | 0.6738 | 0.0000 | 0.469 |
| 165 | 7.48 | 0.1546 | 0.4354 | 0.8655 | 0.0130 | 0.355 |
| 166 | 7.59 | 0.0938 | 0.2625 | 0.5216 | 0.0394 | 0.527 |
| 167 | 7.72 | 0.1123 | 0.3072 | 0.6088 | 0.0691 | 0.423 |
| 168 | 7.76 | 0.1521 | 0.4164 | 0.8249 | 0.0145 | 0.369 |
| 169 | 7.89 | 0.1045 | 0.2906 | 0.5768 | 0.0157 | 0.520 |
| 170 | 7.91 | 0.1240 | 0.3440 | 0.6824 | 0.0230 | 0.434 |
| 171 | 7.96 | 0.1180 | 0.3171 | 0.6267 | 0.0204 | 0.472 |
| 172 | 8.01 | 0.1402 | 0.3717 | 0.7335 | 0.0277 | 0.398 |
| 173 | 8.19 | 0.0969 | 0.2592 | 0.5118 | 0.0114 | 0.588 |
| 174 | 8.33 | 0.1185 | 0.3086 | 0.6075 | 0.0500 | 0.444 |
| 175 | 8.41 | 0.1562 | 0.4009 | 0.7878 | 0.0170 | 0.381 |
| 176 | 8.46 | 0.1724 | 0.4366 | 0.8565 | 0.0545 | 0.324 |
| 177 | 8.60 | 0.1394 | 0.3584 | 0.7044 | 0.0001 | 0.444 |
| 178 | 8.70 | 0.1534 | 0.3911 | 0.7678 | 0.0220 | 0.385 |
| 179 | 8.80 | 0.1749 | 0.4386 | 0.8593 | 0.0132 | 0.352 |
| 180 | 9.12 | 0.1649 | 0.4230 | 0.8307 | 0.0000 | 0.376 |

Over the whole mesh at 300 K, with the branches numbered by frequency and the means weighted by heat capacity:

| Branch | Mean THz | Heat capacity (kJ/(m³ K)) | Mean speed (km/s) | Mean width (THz) | Particle conductivity (mW/(m K)) |
| --- | --- | --- | --- | --- | --- |
| 1 | 0.50 | 7.7 | 0.657 | 0.2258 | 4.3 |
| 2 | 0.58 | 7.7 | 0.694 | 0.1849 | 4.3 |
| 3 | 0.65 | 7.7 | 0.444 | 0.2096 | 0.7 |
| 4 | 0.70 | 7.8 | 0.493 | 0.1724 | 0.8 |
| 5 | 0.75 | 7.8 | 0.423 | 0.2008 | 0.6 |
| 6 | 0.79 | 7.8 | 0.396 | 0.1823 | 0.5 |
| 7 | 0.83 | 7.8 | 0.350 | 0.1843 | 0.4 |
| 8 | 0.87 | 7.8 | 0.327 | 0.1988 | 0.3 |
| 9 | 0.90 | 7.8 | 0.354 | 0.1877 | 0.4 |
| 10 | 0.94 | 7.8 | 0.294 | 0.1923 | 0.3 |
| 11 | 0.97 | 7.8 | 0.269 | 0.1869 | 0.2 |
| 12 | 1.00 | 7.8 | 0.272 | 0.1912 | 0.2 |
| 13 | 1.03 | 7.8 | 0.301 | 0.1922 | 0.3 |
| 14 | 1.07 | 7.8 | 0.285 | 0.1972 | 0.2 |
| 15 | 1.10 | 7.8 | 0.280 | 0.2222 | 0.2 |
| 16 | 1.13 | 7.7 | 0.284 | 0.2090 | 0.2 |
| 17 | 1.16 | 7.7 | 0.257 | 0.2203 | 0.2 |
| 18 | 1.18 | 7.7 | 0.271 | 0.2280 | 0.2 |
| 19 | 1.21 | 7.7 | 0.240 | 0.2353 | 0.1 |
| 20 | 1.24 | 7.7 | 0.262 | 0.2315 | 0.2 |
| 21 | 1.27 | 7.7 | 0.277 | 0.2303 | 0.2 |
| 22 | 1.30 | 7.7 | 0.248 | 0.2428 | 0.1 |
| 23 | 1.32 | 7.7 | 0.228 | 0.2508 | 0.1 |
| 24 | 1.35 | 7.7 | 0.255 | 0.2529 | 0.1 |
| 25 | 1.38 | 7.7 | 0.219 | 0.2589 | 0.1 |
| 26 | 1.40 | 7.7 | 0.230 | 0.2597 | 0.1 |
| 27 | 1.43 | 7.7 | 0.220 | 0.2746 | 0.1 |
| 28 | 1.46 | 7.7 | 0.211 | 0.2900 | 0.1 |
| 29 | 1.49 | 7.7 | 0.216 | 0.2969 | 0.1 |
| 30 | 1.52 | 7.7 | 0.251 | 0.2962 | 0.1 |
| 31 | 1.54 | 7.7 | 0.217 | 0.3032 | 0.1 |
| 32 | 1.57 | 7.7 | 0.249 | 0.3146 | 0.1 |
| 33 | 1.59 | 7.7 | 0.260 | 0.2922 | 0.1 |
| 34 | 1.62 | 7.7 | 0.249 | 0.2977 | 0.1 |
| 35 | 1.65 | 7.7 | 0.281 | 0.3090 | 0.1 |
| 36 | 1.68 | 7.7 | 0.248 | 0.3072 | 0.1 |
| 37 | 1.71 | 7.7 | 0.222 | 0.3066 | 0.1 |
| 38 | 1.74 | 7.7 | 0.239 | 0.3006 | 0.1 |
| 39 | 1.77 | 7.7 | 0.258 | 0.3054 | 0.1 |
| 40 | 1.80 | 7.7 | 0.245 | 0.3179 | 0.1 |
| 41 | 1.83 | 7.7 | 0.295 | 0.3261 | 0.1 |
| 42 | 1.86 | 7.7 | 0.261 | 0.3451 | 0.1 |
| 43 | 1.89 | 7.7 | 0.245 | 0.3512 | 0.1 |
| 44 | 1.91 | 7.7 | 0.253 | 0.3404 | 0.1 |
| 45 | 1.95 | 7.7 | 0.226 | 0.3450 | 0.1 |
| 46 | 1.98 | 7.7 | 0.286 | 0.3531 | 0.1 |
| 47 | 2.01 | 7.7 | 0.292 | 0.3536 | 0.1 |
| 48 | 2.03 | 7.7 | 0.256 | 0.3658 | 0.1 |
| 49 | 2.07 | 7.7 | 0.285 | 0.3529 | 0.1 |
| 50 | 2.09 | 7.7 | 0.256 | 0.3725 | 0.1 |
| 51 | 2.12 | 7.7 | 0.302 | 0.3452 | 0.1 |
| 52 | 2.15 | 7.7 | 0.278 | 0.3572 | 0.1 |
| 53 | 2.18 | 7.7 | 0.293 | 0.3569 | 0.1 |
| 54 | 2.20 | 7.7 | 0.284 | 0.3594 | 0.1 |
| 55 | 2.23 | 7.7 | 0.283 | 0.3579 | 0.1 |
| 56 | 2.26 | 7.7 | 0.274 | 0.3673 | 0.1 |
| 57 | 2.29 | 7.7 | 0.259 | 0.3612 | 0.1 |
| 58 | 2.31 | 7.7 | 0.287 | 0.3646 | 0.1 |
| 59 | 2.34 | 7.7 | 0.278 | 0.3693 | 0.1 |
| 60 | 2.37 | 7.7 | 0.267 | 0.3795 | 0.1 |
| 61 | 2.39 | 7.7 | 0.261 | 0.3621 | 0.1 |
| 62 | 2.42 | 7.7 | 0.242 | 0.3686 | 0.1 |
| 63 | 2.44 | 7.7 | 0.262 | 0.3767 | 0.1 |
| 64 | 2.47 | 7.7 | 0.264 | 0.3573 | 0.1 |
| 65 | 2.50 | 7.7 | 0.306 | 0.3573 | 0.1 |
| 66 | 2.53 | 7.7 | 0.304 | 0.3602 | 0.1 |
| 67 | 2.56 | 7.7 | 0.258 | 0.3556 | 0.1 |
| 68 | 2.59 | 7.7 | 0.285 | 0.3450 | 0.1 |
| 69 | 2.62 | 7.7 | 0.261 | 0.3479 | 0.1 |
| 70 | 2.65 | 7.7 | 0.255 | 0.3474 | 0.1 |
| 71 | 2.68 | 7.7 | 0.263 | 0.3470 | 0.1 |
| 72 | 2.70 | 7.7 | 0.271 | 0.3463 | 0.1 |
| 73 | 2.73 | 7.6 | 0.244 | 0.3454 | 0.1 |
| 74 | 2.76 | 7.6 | 0.250 | 0.3416 | 0.1 |
| 75 | 2.79 | 7.6 | 0.219 | 0.3445 | 0.1 |
| 76 | 2.82 | 7.6 | 0.256 | 0.3440 | 0.1 |
| 77 | 2.84 | 7.6 | 0.238 | 0.3430 | 0.1 |
| 78 | 2.87 | 7.6 | 0.235 | 0.3440 | 0.1 |
| 79 | 2.89 | 7.6 | 0.252 | 0.3363 | 0.1 |
| 80 | 2.92 | 7.6 | 0.241 | 0.3423 | 0.1 |
| 81 | 2.95 | 7.6 | 0.232 | 0.3346 | 0.1 |
| 82 | 2.98 | 7.6 | 0.246 | 0.3435 | 0.1 |
| 83 | 3.01 | 7.6 | 0.252 | 0.3460 | 0.1 |
| 84 | 3.04 | 7.6 | 0.232 | 0.3417 | 0.1 |
| 85 | 3.07 | 7.6 | 0.266 | 0.3384 | 0.1 |
| 86 | 3.10 | 7.6 | 0.240 | 0.3387 | 0.1 |
| 87 | 3.13 | 7.6 | 0.221 | 0.3389 | 0.1 |
| 88 | 3.16 | 7.6 | 0.217 | 0.3386 | 0.1 |
| 89 | 3.19 | 7.6 | 0.234 | 0.3374 | 0.1 |
| 90 | 3.22 | 7.6 | 0.193 | 0.3365 | 0.1 |
| 91 | 3.25 | 7.6 | 0.193 | 0.3320 | 0.1 |
| 92 | 3.28 | 7.6 | 0.181 | 0.3282 | 0.1 |
| 93 | 3.31 | 7.6 | 0.226 | 0.3197 | 0.1 |
| 94 | 3.33 | 7.6 | 0.190 | 0.3223 | 0.1 |
| 95 | 3.36 | 7.6 | 0.210 | 0.3232 | 0.1 |
| 96 | 3.39 | 7.6 | 0.183 | 0.3301 | 0.1 |
| 97 | 3.42 | 7.6 | 0.185 | 0.3199 | 0.1 |
| 98 | 3.45 | 7.6 | 0.205 | 0.3152 | 0.1 |
| 99 | 3.48 | 7.6 | 0.189 | 0.3175 | 0.1 |
| 100 | 3.51 | 7.6 | 0.167 | 0.3206 | 0.0 |
| 101 | 3.54 | 7.6 | 0.172 | 0.3274 | 0.0 |
| 102 | 3.56 | 7.6 | 0.174 | 0.3276 | 0.0 |
| 103 | 3.59 | 7.6 | 0.173 | 0.3307 | 0.0 |
| 104 | 3.61 | 7.6 | 0.163 | 0.3355 | 0.0 |
| 105 | 3.64 | 7.6 | 0.174 | 0.3316 | 0.0 |
| 106 | 3.66 | 7.6 | 0.167 | 0.3378 | 0.0 |
| 107 | 3.69 | 7.5 | 0.159 | 0.3317 | 0.0 |
| 108 | 3.72 | 7.5 | 0.178 | 0.3351 | 0.0 |
| 109 | 3.75 | 7.5 | 0.178 | 0.3404 | 0.0 |
| 110 | 3.77 | 7.5 | 0.173 | 0.3404 | 0.0 |
| 111 | 3.80 | 7.5 | 0.179 | 0.3367 | 0.0 |
| 112 | 3.83 | 7.5 | 0.160 | 0.3352 | 0.0 |
| 113 | 3.86 | 7.5 | 0.157 | 0.3316 | 0.0 |
| 114 | 3.90 | 7.5 | 0.180 | 0.3323 | 0.0 |
| 115 | 3.93 | 7.5 | 0.184 | 0.3420 | 0.1 |
| 116 | 3.97 | 7.5 | 0.210 | 0.3503 | 0.1 |
| 117 | 4.01 | 7.5 | 0.203 | 0.3509 | 0.1 |
| 118 | 4.04 | 7.5 | 0.189 | 0.3543 | 0.0 |
| 119 | 4.08 | 7.5 | 0.202 | 0.3565 | 0.1 |
| 120 | 4.12 | 7.5 | 0.146 | 0.3611 | 0.0 |
| 121 | 4.15 | 7.5 | 0.189 | 0.3570 | 0.1 |
| 122 | 4.19 | 7.5 | 0.165 | 0.3667 | 0.0 |
| 123 | 4.22 | 7.5 | 0.138 | 0.3787 | 0.0 |
| 124 | 4.24 | 7.5 | 0.154 | 0.3797 | 0.0 |
| 125 | 4.27 | 7.5 | 0.160 | 0.3579 | 0.0 |
| 126 | 4.31 | 7.5 | 0.243 | 0.3477 | 0.1 |
| 127 | 4.39 | 7.5 | 0.359 | 0.3355 | 0.2 |
| 128 | 4.45 | 7.5 | 0.317 | 0.3423 | 0.1 |
| 129 | 4.51 | 7.4 | 0.408 | 0.3497 | 0.2 |
| 130 | 4.58 | 7.4 | 0.419 | 0.3802 | 0.2 |
| 131 | 4.65 | 7.4 | 0.440 | 0.3786 | 0.3 |
| 132 | 4.71 | 7.4 | 0.443 | 0.3601 | 0.3 |
| 133 | 4.78 | 7.4 | 0.416 | 0.3919 | 0.2 |
| 134 | 4.85 | 7.4 | 0.354 | 0.4038 | 0.1 |
| 135 | 4.91 | 7.4 | 0.287 | 0.4071 | 0.1 |
| 136 | 4.99 | 7.4 | 0.347 | 0.3758 | 0.2 |
| 137 | 5.06 | 7.4 | 0.293 | 0.3753 | 0.1 |
| 138 | 5.13 | 7.3 | 0.297 | 0.4241 | 0.1 |
| 139 | 5.27 | 7.3 | 0.462 | 0.4054 | 0.2 |
| 140 | 5.39 | 7.3 | 0.448 | 0.4070 | 0.3 |
| 141 | 5.49 | 7.3 | 0.364 | 0.3647 | 0.2 |
| 142 | 5.56 | 7.3 | 0.476 | 0.3527 | 0.3 |
| 143 | 5.65 | 7.3 | 0.293 | 0.3800 | 0.1 |
| 144 | 5.75 | 7.2 | 0.414 | 0.4090 | 0.2 |
| 145 | 5.85 | 7.2 | 0.352 | 0.4141 | 0.2 |
| 146 | 5.93 | 7.2 | 0.336 | 0.4114 | 0.1 |
| 147 | 6.03 | 7.2 | 0.424 | 0.4061 | 0.2 |
| 148 | 6.16 | 7.2 | 0.423 | 0.4169 | 0.2 |
| 149 | 6.28 | 7.1 | 0.320 | 0.3883 | 0.1 |
| 150 | 6.37 | 7.1 | 0.359 | 0.4083 | 0.1 |
| 151 | 6.46 | 7.1 | 0.258 | 0.4300 | 0.1 |
| 152 | 6.58 | 7.1 | 0.448 | 0.3848 | 0.2 |
| 153 | 6.71 | 7.1 | 0.466 | 0.3945 | 0.3 |
| 154 | 6.81 | 7.0 | 0.304 | 0.3786 | 0.1 |
| 155 | 6.87 | 7.0 | 0.336 | 0.3994 | 0.1 |
| 156 | 6.95 | 7.0 | 0.285 | 0.3700 | 0.1 |
| 157 | 7.02 | 7.0 | 0.264 | 0.3816 | 0.1 |
| 158 | 7.08 | 7.0 | 0.220 | 0.3543 | 0.1 |
| 159 | 7.13 | 7.0 | 0.216 | 0.3898 | 0.1 |
| 160 | 7.18 | 7.0 | 0.210 | 0.3525 | 0.1 |
| 161 | 7.22 | 7.0 | 0.158 | 0.3710 | 0.0 |
| 162 | 7.27 | 7.0 | 0.206 | 0.3724 | 0.1 |
| 163 | 7.34 | 6.9 | 0.218 | 0.4040 | 0.1 |
| 164 | 7.44 | 6.9 | 0.274 | 0.3976 | 0.1 |
| 165 | 7.52 | 6.9 | 0.291 | 0.3708 | 0.1 |
| 166 | 7.61 | 6.9 | 0.241 | 0.3083 | 0.1 |
| 167 | 7.71 | 6.9 | 0.275 | 0.4321 | 0.1 |
| 168 | 7.79 | 6.8 | 0.340 | 0.4061 | 0.1 |
| 169 | 7.91 | 6.8 | 0.340 | 0.3568 | 0.2 |
| 170 | 7.98 | 6.8 | 0.291 | 0.3570 | 0.1 |
| 171 | 8.03 | 6.8 | 0.296 | 0.3576 | 0.1 |
| 172 | 8.12 | 6.8 | 0.337 | 0.3223 | 0.2 |
| 173 | 8.22 | 6.7 | 0.314 | 0.3297 | 0.1 |
| 174 | 8.31 | 6.7 | 0.365 | 0.3846 | 0.2 |
| 175 | 8.38 | 6.7 | 0.303 | 0.4165 | 0.1 |
| 176 | 8.47 | 6.7 | 0.400 | 0.4315 | 0.2 |
| 177 | 8.53 | 6.7 | 0.313 | 0.4133 | 0.1 |
| 178 | 8.68 | 6.6 | 0.536 | 0.4236 | 0.3 |
| 179 | 8.77 | 6.6 | 0.600 | 0.4327 | 0.4 |
| 180 | 8.90 | 6.6 | 0.809 | 0.3855 | 0.7 |

The heat capacity comes to 1.35 MJ/(m³ K), and the last column to 0.0326 W/(m K). The mean mode moves at 0.28 km/s and has a width of 0.33 THz, against a mean spacing between branches of 9.10/180 = 0.051 THz. Weighted by the particle conductivity, the median speed is 0.56 km/s, the median lifetime 0.54 ps and the median mean free path 0.30 nm.

#### The conductivity

Conductivities are in W/(m K). x, y and z are the Cartesian axes in which the conventional cell's unit vectors are a = (1.000, −0.002, 0.001), b = (−0.002, 1.000, 0.003), c = (−0.190, −0.328, 0.925).

| T (K) | xx | yy | zz | yz | xz | xy | Mean as particles | Mean between branches | Mean in total | Width ÷ frequency, capped at 100%, mean by heat capacity |
| --- | --- | --- | --- | --- | --- | --- | --- | --- | --- | --- |
| 50 | 0.360 | 0.350 | 0.316 | 0.014 | −0.003 | −0.014 | 0.144 | 0.198 | 0.342 | 2.4% |
| 100 | 0.424 | 0.405 | 0.401 | 0.013 | −0.001 | −0.008 | 0.083 | 0.327 | 0.410 | 4.4% |
| 150 | 0.447 | 0.429 | 0.433 | 0.010 | 0.000 | −0.006 | 0.060 | 0.376 | 0.436 | 6.4% |
| 200 | 0.450 | 0.435 | 0.442 | 0.009 | 0.000 | −0.005 | 0.047 | 0.395 | 0.442 | 8.3% |
| 300 | 0.439 | 0.430 | 0.440 | 0.008 | 0.000 | −0.005 | 0.033 | 0.404 | 0.437 | 12.3% |
| 400 | 0.424 | 0.418 | 0.430 | 0.008 | 0.000 | −0.005 | 0.025 | 0.399 | 0.424 | 16.3% |
| 500 | 0.408 | 0.405 | 0.417 | 0.009 | 0.000 | −0.005 | 0.020 | 0.390 | 0.410 | 20.3% |
| 600 | 0.394 | 0.391 | 0.404 | 0.009 | −0.001 | −0.005 | 0.017 | 0.380 | 0.396 | 24.3% |
| 750 | 0.373 | 0.373 | 0.386 | 0.009 | −0.001 | −0.005 | 0.013 | 0.364 | 0.377 | 30.2% |
| 900 | 0.355 | 0.355 | 0.368 | 0.009 | −0.001 | −0.004 | 0.011 | 0.348 | 0.360 | 36.1% |

At 300 K the principal values are 0.424, 0.439 and 0.446, and the terms between branches give 93% of the mean. From 300 to 600 K the mean goes as T to the power −0.14, where particles with a classical heat capacity would give −1. The value at 50 K hangs on few modes, and is the least sure.

With the heat capacity C, the mean conductivity gives the diffusivity κ/C, which sets how fast a change of temperature spreads, and the effusivity √(κC), which sets how much heat a surface takes up.

| T (K) | κ (W/(m K)) | C (MJ/(m³ K)) | Diffusivity (mm²/s) | Effusivity (W √s/(m² K)) |
| --- | --- | --- | --- | --- |
| 100 | 0.410 | 1.06 | 0.388 | 660 |
| 300 | 0.437 | 1.35 | 0.324 | 770 |
| 600 | 0.396 | 1.38 | 0.286 | 740 |

#### Which phonons carry it

| Frequency (THz) | Particle conductivity at 300 K (mW/(m K)) |
| --- | --- |
| 0.00 to 0.46 | 6.9 |
| 0.46 to 0.91 | 5.4 |
| 0.91 to 1.37 | 2.8 |
| 1.37 to 1.82 | 1.6 |
| 1.82 to 2.28 | 1.7 |
| 2.28 to 2.74 | 1.7 |
| 2.74 to 3.19 | 1.4 |
| 3.19 to 3.65 | 0.9 |
| 3.65 to 4.11 | 0.7 |
| 4.11 to 4.56 | 0.9 |
| 4.56 to 5.02 | 1.4 |
| 5.02 to 5.47 | 0.9 |
| 5.47 to 5.93 | 1.0 |
| 5.93 to 6.39 | 0.7 |
| 6.39 to 6.84 | 0.8 |
| 6.84 to 7.30 | 0.6 |
| 7.30 to 7.75 | 0.4 |
| 7.75 to 8.21 | 0.7 |
| 8.21 to 8.67 | 0.8 |
| 8.67 to 9.12 | 1.3 |

| Mean free path up to (nm) | Share of the particle conductivity |
| --- | --- |
| 0.060 | 0.7% |
| 0.12 | 9.1% |
| 0.24 | 40.1% |
| 0.48 | 64.1% |
| 0.96 | 73.5% |
| 1.9 | 78.2% |
| 3.9 | 83.2% |
| 7.7 | 87.0% |

Walls a distance L apart add a rate of about v/L to each mode. This is the mean conductivity with them, taking the terms between branches as unchanged, beside that of an isotopically pure crystal.

| T (K) | Large crystal | L = 10 nm | L = 30 nm | L = 100 nm | L = 1,000 nm | No isotopes |
| --- | --- | --- | --- | --- | --- | --- |
| 100 | 0.410 | 0.389 | 0.399 | 0.405 | 0.409 | 0.412 |
| 300 | 0.437 | 0.433 | 0.435 | 0.436 | 0.436 | 0.437 |
| 600 | 0.396 | 0.395 | 0.396 | 0.396 | 0.396 | 0.397 |

#### Convergence

At 300 K, as means over directions in W/(m K):

| Run | Wave vectors | Range of the constants (Å) | As particles | Between branches | Total |
| --- | --- | --- | --- | --- | --- |
| Main | 72 | 6.81 | 0.033 | 0.404 | 0.437 |
| Coarser mesh | 24 | 6.81 | 0.024 | 0.406 | 0.430 |
| Coarser mesh and shorter range | 24 | 5.58 | 0.024 | 0.406 | 0.430 |

The bar below also uses the test against r²SCAN+rVV10 that was made for the thermal expansion, in which the potential's harmonic forces were 0.99 times DFT's, and its anharmonic ones 1.01 times.

The runs' differences give an error bar on the mean at 300 K. Where the finer mesh gives more, what a mesh misses is taken to go as its spacing. The particle part goes as the harmonic constants to the power 3.5, over the square of the cubic ones, and the coherence roughly as the root of the harmonic ones. Scaling each set to match DFT's forces gives the last two rows.

| Source | Arithmetic | Change (W/(m K)) |
| --- | --- | --- |
| Mesh, carried on to an endless one | (0.437 − 0.430)/(∛(72/24) − 1) | 0.016 |
| Range of the constants | 0.430 − 0.430 | 0.000 |
| The potential against DFT, in the particle part | 0.033 × (1.01²/0.99^3.5 − 1) | 0.002 |
| The potential against DFT, in the coherence | 0.404 × (1/√0.99 − 1) | 0.002 |

The root of the sum of their squares is 0.016 W/(m K).

A finite mesh misses the longest sound waves, and relaxation times treat collisions that keep the crystal momentum as if they resisted the flow. Both tend to make the value too low, and leaving out four-phonon scattering and defects makes it too high.

### Ordering F3-1

The structure (60 atoms in the primitive cell) is at rest in the potential, and its harmonic constants come from a supercell of 240 atoms.

#### How anharmonic it is

Six supercells were drawn at each temperature from the harmonic phonons' own distribution of displacements, with zero-point motion and without modes under 0.3 THz. The measure is the rms of the force that the harmonic constants miss, over the rms of the whole force. Perturbation theory is taken here to be rough where that passes 0.4.

| T (K) | All atoms | Cl | Ca | Rb | Sr | Cd |
| --- | --- | --- | --- | --- | --- | --- |
| 100 | 0.215 | 0.203 | 0.174 | 0.311 | 0.199 | 0.246 |
| 300 | 0.372 | 0.357 | 0.264 | 0.513 | 0.308 | 0.393 |
| 600 | 0.579 | 0.571 | 0.347 | 0.734 | 0.370 | 0.482 |

#### Third-order force constants

Each atom of the primitive cell was moved by ±0.03 Å along each axis, together with each atom within 6.94 Å of it, in a supercell of 120 atoms. That took 102,240 supercells. From the force F on a third atom, Φ = −[F(+,+) − F(+,−) − F(−,+) + F(−,−)]/(4h²), where h is the step. The constants were kept for the 73,830 ordered sets of three atoms, the first in the primitive cell, that all lie within that range of one another. They should not depend on the order of the three, and averaging over the orders changed them by 1.83%. They should also sum to zero over any one atom, since moving the whole crystal costs nothing. The cut-off breaks that rule slightly, and restoring it changed them by 0.88%.

#### Widths

A mode decays into two others, or merges with one, at a rate given by the golden rule, and its width is that rate over 2π. The sum runs over a mesh of 56 wave vectors, of which 24 are distinct, with tetrahedra for the conservation of energy. Natural isotopes add a width that doesn't depend on temperature. Widths here are full widths in THz, and a lifetime is τ = 1/(2π × width). These are the optical modes at Γ. The rule fails for a mode that is wider than its frequency, and overstates the isotopes' width in a flat branch. No separate long-range electric term is added to the phonons, so the splitting of longitudinal from transverse optical modes is missing at Γ and rough near it.

| Mode | THz | Width at 100 K | 300 K | 600 K | From isotopes | Lifetime at 300 K (ps) |
| --- | --- | --- | --- | --- | --- | --- |
| 4 | 0.62 | 0.0244 | 0.0807 | 0.1630 | 0.0000 | 1.97 |
| 5 | 0.73 | 0.0224 | 0.0751 | 0.1521 | 0.0000 | 2.12 |
| 6 | 0.87 | 0.0262 | 0.0875 | 0.1771 | 0.0001 | 1.82 |
| 7 | 0.88 | 0.0265 | 0.0877 | 0.1771 | 0.0001 | 1.81 |
| 8 | 0.92 | 0.0434 | 0.1407 | 0.2837 | 0.0000 | 1.13 |
| 9 | 0.97 | 0.0504 | 0.1628 | 0.3282 | 0.0001 | 0.977 |
| 10 | 1.01 | 0.0427 | 0.1391 | 0.2806 | 0.0001 | 1.14 |
| 11 | 1.05 | 0.0235 | 0.0769 | 0.1553 | 0.0001 | 2.07 |
| 12 | 1.08 | 0.0413 | 0.1347 | 0.2718 | 0.0001 | 1.18 |
| 13 | 1.14 | 0.0294 | 0.0968 | 0.1956 | 0.0001 | 1.64 |
| 14 | 1.21 | 0.0328 | 0.1092 | 0.2209 | 0.0001 | 1.46 |
| 15 | 1.23 | 0.0374 | 0.1220 | 0.2461 | 0.0002 | 1.30 |
| 16 | 1.28 | 0.0333 | 0.1088 | 0.2197 | 0.0002 | 1.46 |
| 17 | 1.39 | 0.0436 | 0.1408 | 0.2837 | 0.0003 | 1.13 |
| 18 | 1.40 | 0.0386 | 0.1249 | 0.2519 | 0.0002 | 1.27 |
| 19 | 1.43 | 0.0359 | 0.1165 | 0.2350 | 0.0003 | 1.36 |
| 20 | 1.47 | 0.0443 | 0.1448 | 0.2922 | 0.0004 | 1.10 |
| 21 | 1.48 | 0.0379 | 0.1237 | 0.2496 | 0.0004 | 1.28 |
| 22 | 1.49 | 0.0418 | 0.1351 | 0.2722 | 0.0004 | 1.17 |
| 23 | 1.53 | 0.0424 | 0.1378 | 0.2779 | 0.0002 | 1.15 |
| 24 | 1.53 | 0.0406 | 0.1312 | 0.2645 | 0.0002 | 1.21 |
| 25 | 1.54 | 0.0455 | 0.1486 | 0.2999 | 0.0003 | 1.07 |
| 26 | 1.55 | 0.0360 | 0.1177 | 0.2376 | 0.0003 | 1.35 |
| 27 | 1.56 | 0.0380 | 0.1234 | 0.2489 | 0.0003 | 1.29 |
| 28 | 1.63 | 0.0411 | 0.1344 | 0.2712 | 0.0004 | 1.18 |
| 29 | 1.64 | 0.0372 | 0.1221 | 0.2466 | 0.0003 | 1.30 |
| 30 | 1.66 | 0.0658 | 0.2076 | 0.4173 | 0.0004 | 0.765 |
| 31 | 1.69 | 0.0509 | 0.1646 | 0.3319 | 0.0004 | 0.964 |
| 32 | 1.71 | 0.0504 | 0.1627 | 0.3279 | 0.0003 | 0.976 |
| 33 | 1.78 | 0.0670 | 0.2168 | 0.4370 | 0.0004 | 0.733 |
| 34 | 1.78 | 0.0572 | 0.1849 | 0.3727 | 0.0004 | 0.859 |
| 35 | 1.79 | 0.0466 | 0.1490 | 0.2999 | 0.0004 | 1.07 |
| 36 | 1.80 | 0.0690 | 0.2195 | 0.4418 | 0.0007 | 0.723 |
| 37 | 1.82 | 0.0980 | 0.3107 | 0.6249 | 0.0004 | 0.512 |
| 38 | 1.86 | 0.0653 | 0.2090 | 0.4209 | 0.0007 | 0.759 |
| 39 | 1.88 | 0.0568 | 0.1810 | 0.3642 | 0.0009 | 0.875 |
| 40 | 1.90 | 0.0577 | 0.1836 | 0.3694 | 0.0004 | 0.865 |
| 41 | 1.95 | 0.0665 | 0.2102 | 0.4229 | 0.0007 | 0.754 |
| 42 | 1.96 | 0.0577 | 0.1821 | 0.3661 | 0.0004 | 0.872 |
| 43 | 2.01 | 0.0731 | 0.2325 | 0.4678 | 0.0015 | 0.680 |
| 44 | 2.03 | 0.0429 | 0.1384 | 0.2789 | 0.0007 | 1.14 |
| 45 | 2.04 | 0.0836 | 0.2619 | 0.5262 | 0.0009 | 0.606 |
| 46 | 2.06 | 0.0617 | 0.1942 | 0.3905 | 0.0006 | 0.817 |
| 47 | 2.07 | 0.0604 | 0.1915 | 0.3853 | 0.0009 | 0.827 |
| 48 | 2.10 | 0.0883 | 0.2748 | 0.5518 | 0.0012 | 0.577 |
| 49 | 2.12 | 0.0671 | 0.2117 | 0.4256 | 0.0009 | 0.749 |
| 50 | 2.15 | 0.0746 | 0.2338 | 0.4699 | 0.0013 | 0.677 |
| 51 | 2.16 | 0.0632 | 0.1999 | 0.4022 | 0.0015 | 0.790 |
| 52 | 2.20 | 0.0555 | 0.1763 | 0.3547 | 0.0012 | 0.897 |
| 53 | 2.20 | 0.0578 | 0.1813 | 0.3645 | 0.0013 | 0.872 |
| 54 | 2.25 | 0.0755 | 0.2355 | 0.4732 | 0.0013 | 0.672 |
| 55 | 2.27 | 0.0662 | 0.2068 | 0.4156 | 0.0013 | 0.765 |
| 56 | 2.29 | 0.0736 | 0.2308 | 0.4638 | 0.0011 | 0.686 |
| 57 | 2.29 | 0.1077 | 0.3335 | 0.6693 | 0.0012 | 0.476 |
| 58 | 2.31 | 0.1042 | 0.3224 | 0.6470 | 0.0013 | 0.492 |
| 59 | 2.35 | 0.0650 | 0.2036 | 0.4093 | 0.0008 | 0.778 |
| 60 | 2.39 | 0.0988 | 0.3028 | 0.6071 | 0.0018 | 0.522 |
| 61 | 2.40 | 0.0674 | 0.2102 | 0.4222 | 0.0016 | 0.751 |
| 62 | 2.43 | 0.0720 | 0.2253 | 0.4528 | 0.0012 | 0.703 |
| 63 | 2.44 | 0.0588 | 0.1860 | 0.3744 | 0.0013 | 0.850 |
| 64 | 2.49 | 0.0918 | 0.2831 | 0.5681 | 0.0024 | 0.557 |
| 65 | 2.52 | 0.0960 | 0.2958 | 0.5935 | 0.0013 | 0.536 |
| 66 | 2.54 | 0.0722 | 0.2234 | 0.4483 | 0.0018 | 0.707 |
| 67 | 2.59 | 0.0879 | 0.2704 | 0.5424 | 0.0033 | 0.581 |
| 68 | 2.62 | 0.0765 | 0.2387 | 0.4798 | 0.0018 | 0.662 |
| 69 | 2.63 | 0.0784 | 0.2424 | 0.4864 | 0.0013 | 0.653 |
| 70 | 2.65 | 0.0862 | 0.2665 | 0.5349 | 0.0026 | 0.592 |
| 71 | 2.68 | 0.1015 | 0.3084 | 0.6178 | 0.0029 | 0.511 |
| 72 | 2.69 | 0.0825 | 0.2537 | 0.5089 | 0.0031 | 0.620 |
| 73 | 2.73 | 0.0770 | 0.2368 | 0.4751 | 0.0034 | 0.663 |
| 74 | 2.76 | 0.0838 | 0.2558 | 0.5127 | 0.0021 | 0.617 |
| 75 | 2.76 | 0.0858 | 0.2640 | 0.5298 | 0.0028 | 0.596 |
| 76 | 2.84 | 0.0600 | 0.1876 | 0.3770 | 0.0021 | 0.839 |
| 77 | 2.87 | 0.0818 | 0.2507 | 0.5028 | 0.0035 | 0.626 |
| 78 | 2.92 | 0.0757 | 0.2312 | 0.4634 | 0.0036 | 0.678 |
| 79 | 2.93 | 0.0821 | 0.2525 | 0.5067 | 0.0031 | 0.623 |
| 80 | 2.95 | 0.0628 | 0.1941 | 0.3897 | 0.0014 | 0.814 |
| 81 | 2.99 | 0.0751 | 0.2319 | 0.4654 | 0.0026 | 0.679 |
| 82 | 3.01 | 0.0833 | 0.2520 | 0.5048 | 0.0026 | 0.625 |
| 83 | 3.02 | 0.0770 | 0.2330 | 0.4667 | 0.0018 | 0.678 |
| 84 | 3.07 | 0.0639 | 0.1966 | 0.3947 | 0.0044 | 0.792 |
| 85 | 3.11 | 0.0688 | 0.2105 | 0.4221 | 0.0014 | 0.751 |
| 86 | 3.12 | 0.0911 | 0.2739 | 0.5483 | 0.0010 | 0.579 |
| 87 | 3.12 | 0.0733 | 0.2243 | 0.4498 | 0.0012 | 0.706 |
| 88 | 3.18 | 0.0782 | 0.2388 | 0.4788 | 0.0014 | 0.663 |
| 89 | 3.22 | 0.0774 | 0.2353 | 0.4716 | 0.0030 | 0.668 |
| 90 | 3.25 | 0.0846 | 0.2611 | 0.5242 | 0.0031 | 0.602 |
| 91 | 3.27 | 0.0823 | 0.2504 | 0.5019 | 0.0024 | 0.630 |
| 92 | 3.27 | 0.0898 | 0.2711 | 0.5430 | 0.0032 | 0.580 |
| 93 | 3.30 | 0.0570 | 0.1769 | 0.3554 | 0.0019 | 0.890 |
| 94 | 3.31 | 0.0686 | 0.2076 | 0.4159 | 0.0057 | 0.746 |
| 95 | 3.35 | 0.0610 | 0.1874 | 0.3761 | 0.0039 | 0.832 |
| 96 | 3.36 | 0.0765 | 0.2311 | 0.4628 | 0.0035 | 0.678 |
| 97 | 3.42 | 0.0869 | 0.2607 | 0.5218 | 0.0022 | 0.605 |
| 98 | 3.47 | 0.0896 | 0.2691 | 0.5388 | 0.0009 | 0.589 |
| 99 | 3.48 | 0.1022 | 0.3038 | 0.6074 | 0.0018 | 0.521 |
| 100 | 3.50 | 0.0831 | 0.2489 | 0.4980 | 0.0033 | 0.631 |
| 101 | 3.55 | 0.1203 | 0.3548 | 0.7088 | 0.0024 | 0.446 |
| 102 | 3.57 | 0.0658 | 0.1990 | 0.3987 | 0.0064 | 0.775 |
| 103 | 3.61 | 0.0804 | 0.2427 | 0.4862 | 0.0077 | 0.636 |
| 104 | 3.64 | 0.0736 | 0.2220 | 0.4446 | 0.0031 | 0.707 |
| 105 | 3.66 | 0.0809 | 0.2452 | 0.4914 | 0.0041 | 0.639 |
| 106 | 3.68 | 0.0739 | 0.2215 | 0.4434 | 0.0073 | 0.695 |
| 107 | 3.70 | 0.0996 | 0.2936 | 0.5866 | 0.0025 | 0.537 |
| 108 | 3.71 | 0.0748 | 0.2227 | 0.4455 | 0.0064 | 0.695 |
| 109 | 3.72 | 0.0954 | 0.2842 | 0.5685 | 0.0053 | 0.550 |
| 110 | 3.81 | 0.0933 | 0.2752 | 0.5498 | 0.0082 | 0.562 |
| 111 | 3.81 | 0.0997 | 0.2945 | 0.5885 | 0.0054 | 0.531 |
| 112 | 3.84 | 0.0738 | 0.2210 | 0.4423 | 0.0095 | 0.691 |
| 113 | 3.92 | 0.1145 | 0.3358 | 0.6706 | 0.0044 | 0.468 |
| 114 | 3.93 | 0.0801 | 0.2383 | 0.4767 | 0.0048 | 0.655 |
| 115 | 3.99 | 0.0768 | 0.2361 | 0.4740 | 0.0037 | 0.664 |
| 116 | 4.01 | 0.0944 | 0.2803 | 0.5607 | 0.0095 | 0.549 |
| 117 | 4.06 | 0.0988 | 0.2895 | 0.5780 | 0.0067 | 0.537 |
| 118 | 4.07 | 0.0887 | 0.2643 | 0.5289 | 0.0046 | 0.592 |
| 119 | 4.09 | 0.0809 | 0.2438 | 0.4883 | 0.0057 | 0.638 |
| 120 | 4.14 | 0.0816 | 0.2456 | 0.4921 | 0.0034 | 0.639 |
| 121 | 4.15 | 0.0809 | 0.2416 | 0.4835 | 0.0123 | 0.627 |
| 122 | 4.17 | 0.0866 | 0.2557 | 0.5110 | 0.0118 | 0.595 |
| 123 | 4.22 | 0.0851 | 0.2536 | 0.5074 | 0.0066 | 0.612 |
| 124 | 4.26 | 0.0746 | 0.2278 | 0.4572 | 0.0051 | 0.683 |
| 125 | 4.27 | 0.0891 | 0.2635 | 0.5268 | 0.0142 | 0.573 |
| 126 | 4.31 | 0.0932 | 0.2771 | 0.5543 | 0.0022 | 0.570 |
| 127 | 4.34 | 0.1042 | 0.3036 | 0.6060 | 0.0058 | 0.514 |
| 128 | 4.37 | 0.0933 | 0.2742 | 0.5479 | 0.0042 | 0.572 |
| 129 | 4.40 | 0.0922 | 0.2742 | 0.5486 | 0.0028 | 0.575 |
| 130 | 4.54 | 0.0923 | 0.2725 | 0.5446 | 0.0036 | 0.577 |
| 131 | 4.67 | 0.1041 | 0.3083 | 0.6167 | 0.0026 | 0.512 |
| 132 | 4.69 | 0.0932 | 0.2786 | 0.5577 | 0.0023 | 0.566 |
| 133 | 4.71 | 0.0993 | 0.2908 | 0.5807 | 0.0049 | 0.538 |
| 134 | 4.79 | 0.0912 | 0.2672 | 0.5338 | 0.0029 | 0.589 |
| 135 | 4.82 | 0.1138 | 0.3318 | 0.6623 | 0.0018 | 0.477 |
| 136 | 4.88 | 0.0888 | 0.2609 | 0.5213 | 0.0046 | 0.599 |
| 137 | 4.96 | 0.1018 | 0.2968 | 0.5923 | 0.0036 | 0.530 |
| 138 | 5.14 | 0.1271 | 0.3660 | 0.7295 | 0.0000 | 0.435 |
| 139 | 5.37 | 0.1101 | 0.3467 | 0.6980 | 0.0054 | 0.452 |
| 140 | 5.41 | 0.1100 | 0.3402 | 0.6835 | 0.0070 | 0.458 |
| 141 | 5.46 | 0.1253 | 0.3869 | 0.7773 | 0.0076 | 0.403 |
| 142 | 5.64 | 0.1265 | 0.3990 | 0.8036 | 0.0071 | 0.392 |
| 143 | 5.65 | 0.1171 | 0.3624 | 0.7283 | 0.0080 | 0.430 |
| 144 | 5.87 | 0.1168 | 0.3636 | 0.7311 | 0.0062 | 0.430 |
| 145 | 5.98 | 0.0949 | 0.2812 | 0.5624 | 0.0079 | 0.551 |
| 146 | 6.01 | 0.0911 | 0.2679 | 0.5354 | 0.0083 | 0.576 |
| 147 | 6.06 | 0.0944 | 0.2773 | 0.5542 | 0.0065 | 0.561 |
| 148 | 6.13 | 0.0959 | 0.2824 | 0.5645 | 0.0042 | 0.555 |
| 149 | 6.21 | 0.1022 | 0.2982 | 0.5954 | 0.0068 | 0.522 |
| 150 | 6.25 | 0.0819 | 0.2456 | 0.4918 | 0.0083 | 0.627 |
| 151 | 6.36 | 0.1004 | 0.2977 | 0.5955 | 0.0109 | 0.516 |
| 152 | 6.55 | 0.1195 | 0.3432 | 0.6839 | 0.0163 | 0.443 |
| 153 | 6.56 | 0.1224 | 0.3488 | 0.6945 | 0.0138 | 0.439 |
| 154 | 6.72 | 0.1211 | 0.3495 | 0.6970 | 0.0125 | 0.440 |
| 155 | 6.74 | 0.1183 | 0.3422 | 0.6825 | 0.0161 | 0.444 |
| 156 | 6.77 | 0.1082 | 0.3066 | 0.6101 | 0.0143 | 0.496 |
| 157 | 6.83 | 0.1289 | 0.3687 | 0.7346 | 0.0100 | 0.420 |
| 158 | 6.83 | 0.1214 | 0.3417 | 0.6794 | 0.0117 | 0.450 |
| 159 | 7.00 | 0.1330 | 0.3674 | 0.7289 | 0.0115 | 0.420 |
| 160 | 7.00 | 0.1134 | 0.3177 | 0.6314 | 0.0115 | 0.483 |
| 161 | 7.18 | 0.1195 | 0.3391 | 0.6747 | 0.0108 | 0.455 |
| 162 | 7.25 | 0.1146 | 0.3218 | 0.6396 | 0.0323 | 0.449 |
| 163 | 7.31 | 0.1325 | 0.3647 | 0.7231 | 0.0248 | 0.409 |
| 164 | 7.46 | 0.1110 | 0.3191 | 0.6360 | 0.0237 | 0.464 |
| 165 | 7.47 | 0.1589 | 0.4330 | 0.8576 | 0.0102 | 0.359 |
| 166 | 7.57 | 0.1124 | 0.3080 | 0.6103 | 0.0089 | 0.502 |
| 167 | 7.70 | 0.1019 | 0.2793 | 0.5535 | 0.0269 | 0.520 |
| 168 | 7.72 | 0.1014 | 0.2918 | 0.5815 | 0.0259 | 0.501 |
| 169 | 7.74 | 0.1505 | 0.4035 | 0.7973 | 0.0135 | 0.382 |
| 170 | 7.82 | 0.1338 | 0.3538 | 0.6981 | 0.0164 | 0.430 |
| 171 | 7.99 | 0.1104 | 0.2897 | 0.5709 | 0.0057 | 0.539 |
| 172 | 8.01 | 0.0703 | 0.1958 | 0.3886 | 0.0064 | 0.787 |
| 173 | 8.08 | 0.1467 | 0.3853 | 0.7595 | 0.0113 | 0.401 |
| 174 | 8.25 | 0.1144 | 0.2948 | 0.5796 | 0.0140 | 0.515 |
| 175 | 8.28 | 0.1632 | 0.4146 | 0.8137 | 0.0263 | 0.361 |
| 176 | 8.44 | 0.1535 | 0.3858 | 0.7562 | 0.0072 | 0.405 |
| 177 | 8.69 | 0.1469 | 0.3760 | 0.7385 | 0.0101 | 0.412 |
| 178 | 8.74 | 0.1297 | 0.3292 | 0.6460 | 0.0111 | 0.468 |
| 179 | 8.81 | 0.1312 | 0.3354 | 0.6587 | 0.0328 | 0.432 |
| 180 | 9.04 | 0.1418 | 0.3605 | 0.7072 | 0.0000 | 0.442 |

Over the whole mesh at 300 K, with the branches numbered by frequency and the means weighted by heat capacity:

| Branch | Mean THz | Heat capacity (kJ/(m³ K)) | Mean speed (km/s) | Mean width (THz) | Particle conductivity (mW/(m K)) |
| --- | --- | --- | --- | --- | --- |
| 1 | 0.59 | 7.6 | 1.016 | 0.0599 | 16.3 |
| 2 | 0.67 | 7.6 | 0.861 | 0.0713 | 14.6 |
| 3 | 0.75 | 7.6 | 0.673 | 0.0922 | 4.4 |
| 4 | 0.80 | 7.8 | 0.595 | 0.0991 | 2.9 |
| 5 | 0.86 | 7.8 | 0.492 | 0.0914 | 1.7 |
| 6 | 0.91 | 7.8 | 0.504 | 0.0903 | 4.9 |
| 7 | 0.95 | 7.8 | 0.311 | 0.0937 | 0.6 |
| 8 | 0.99 | 7.8 | 0.343 | 0.1022 | 0.8 |
| 9 | 1.03 | 7.8 | 0.364 | 0.1019 | 1.4 |
| 10 | 1.07 | 7.8 | 0.362 | 0.1087 | 0.7 |
| 11 | 1.11 | 7.8 | 0.273 | 0.1049 | 0.4 |
| 12 | 1.14 | 7.8 | 0.335 | 0.1068 | 0.7 |
| 13 | 1.17 | 7.8 | 0.214 | 0.1144 | 0.3 |
| 14 | 1.20 | 7.8 | 0.282 | 0.1191 | 0.4 |
| 15 | 1.23 | 7.8 | 0.247 | 0.1253 | 0.3 |
| 16 | 1.26 | 7.8 | 0.279 | 0.1230 | 0.4 |
| 17 | 1.29 | 7.8 | 0.285 | 0.1303 | 0.4 |
| 18 | 1.31 | 7.8 | 0.271 | 0.1226 | 0.4 |
| 19 | 1.34 | 7.8 | 0.275 | 0.1273 | 0.3 |
| 20 | 1.35 | 7.8 | 0.241 | 0.1272 | 0.3 |
| 21 | 1.38 | 7.8 | 0.269 | 0.1274 | 0.3 |
| 22 | 1.41 | 7.8 | 0.263 | 0.1254 | 0.3 |
| 23 | 1.44 | 7.8 | 0.268 | 0.1314 | 0.3 |
| 24 | 1.46 | 7.8 | 0.255 | 0.1303 | 0.3 |
| 25 | 1.48 | 7.8 | 0.259 | 0.1370 | 0.2 |
| 26 | 1.50 | 7.7 | 0.218 | 0.1309 | 0.2 |
| 27 | 1.54 | 7.7 | 0.265 | 0.1338 | 0.3 |
| 28 | 1.56 | 7.7 | 0.279 | 0.1294 | 0.3 |
| 29 | 1.60 | 7.7 | 0.238 | 0.1396 | 0.2 |
| 30 | 1.62 | 7.7 | 0.240 | 0.1470 | 0.2 |
| 31 | 1.65 | 7.7 | 0.293 | 0.1464 | 0.3 |
| 32 | 1.66 | 7.7 | 0.301 | 0.1424 | 0.3 |
| 33 | 1.70 | 7.7 | 0.288 | 0.1497 | 0.3 |
| 34 | 1.72 | 7.7 | 0.262 | 0.1401 | 0.3 |
| 35 | 1.75 | 7.7 | 0.289 | 0.1433 | 0.3 |
| 36 | 1.77 | 7.7 | 0.274 | 0.1446 | 0.3 |
| 37 | 1.81 | 7.7 | 0.251 | 0.1637 | 0.2 |
| 38 | 1.84 | 7.7 | 0.320 | 0.1453 | 0.5 |
| 39 | 1.87 | 7.7 | 0.264 | 0.1581 | 0.3 |
| 40 | 1.89 | 7.7 | 0.232 | 0.1615 | 0.3 |
| 41 | 1.93 | 7.7 | 0.188 | 0.1696 | 0.1 |
| 42 | 1.95 | 7.7 | 0.238 | 0.1702 | 0.2 |
| 43 | 1.99 | 7.7 | 0.238 | 0.1906 | 0.2 |
| 44 | 2.02 | 7.7 | 0.323 | 0.1994 | 0.3 |
| 45 | 2.04 | 7.7 | 0.276 | 0.2134 | 0.2 |
| 46 | 2.06 | 7.7 | 0.311 | 0.2114 | 0.3 |
| 47 | 2.09 | 7.7 | 0.260 | 0.2180 | 0.2 |
| 48 | 2.11 | 7.7 | 0.312 | 0.2215 | 0.2 |
| 49 | 2.14 | 7.7 | 0.267 | 0.2297 | 0.2 |
| 50 | 2.17 | 7.7 | 0.243 | 0.2335 | 0.1 |
| 51 | 2.19 | 7.7 | 0.312 | 0.2273 | 0.2 |
| 52 | 2.22 | 7.7 | 0.266 | 0.2314 | 0.2 |
| 53 | 2.24 | 7.7 | 0.283 | 0.2276 | 0.2 |
| 54 | 2.27 | 7.7 | 0.294 | 0.2368 | 0.2 |
| 55 | 2.31 | 7.7 | 0.271 | 0.2410 | 0.2 |
| 56 | 2.33 | 7.7 | 0.280 | 0.2477 | 0.2 |
| 57 | 2.36 | 7.7 | 0.285 | 0.2401 | 0.2 |
| 58 | 2.38 | 7.7 | 0.241 | 0.2524 | 0.1 |
| 59 | 2.41 | 7.7 | 0.223 | 0.2460 | 0.1 |
| 60 | 2.43 | 7.7 | 0.213 | 0.2517 | 0.1 |
| 61 | 2.46 | 7.7 | 0.211 | 0.2527 | 0.1 |
| 62 | 2.49 | 7.7 | 0.237 | 0.2608 | 0.1 |
| 63 | 2.52 | 7.7 | 0.191 | 0.2615 | 0.1 |
| 64 | 2.54 | 7.7 | 0.218 | 0.2644 | 0.1 |
| 65 | 2.57 | 7.7 | 0.238 | 0.2564 | 0.1 |
| 66 | 2.60 | 7.7 | 0.207 | 0.2614 | 0.1 |
| 67 | 2.62 | 7.7 | 0.162 | 0.2696 | 0.1 |
| 68 | 2.65 | 7.7 | 0.232 | 0.2598 | 0.1 |
| 69 | 2.68 | 7.7 | 0.186 | 0.2654 | 0.1 |
| 70 | 2.70 | 7.7 | 0.231 | 0.2699 | 0.1 |
| 71 | 2.73 | 7.7 | 0.195 | 0.2706 | 0.1 |
| 72 | 2.75 | 7.7 | 0.168 | 0.2595 | 0.1 |
| 73 | 2.78 | 7.7 | 0.224 | 0.2630 | 0.1 |
| 74 | 2.80 | 7.7 | 0.205 | 0.2629 | 0.1 |
| 75 | 2.84 | 7.7 | 0.238 | 0.2579 | 0.1 |
| 76 | 2.87 | 7.7 | 0.241 | 0.2526 | 0.1 |
| 77 | 2.89 | 7.6 | 0.247 | 0.2523 | 0.1 |
| 78 | 2.92 | 7.6 | 0.218 | 0.2468 | 0.1 |
| 79 | 2.95 | 7.6 | 0.209 | 0.2365 | 0.1 |
| 80 | 2.97 | 7.6 | 0.305 | 0.2326 | 0.2 |
| 81 | 3.00 | 7.6 | 0.280 | 0.2196 | 0.2 |
| 82 | 3.03 | 7.6 | 0.240 | 0.2258 | 0.1 |
| 83 | 3.07 | 7.6 | 0.197 | 0.2238 | 0.1 |
| 84 | 3.09 | 7.6 | 0.185 | 0.2235 | 0.1 |
| 85 | 3.13 | 7.6 | 0.197 | 0.2151 | 0.1 |
| 86 | 3.15 | 7.6 | 0.176 | 0.2243 | 0.1 |
| 87 | 3.18 | 7.6 | 0.223 | 0.2207 | 0.1 |
| 88 | 3.21 | 7.6 | 0.209 | 0.2192 | 0.1 |
| 89 | 3.24 | 7.6 | 0.208 | 0.2226 | 0.1 |
| 90 | 3.26 | 7.6 | 0.163 | 0.2327 | 0.1 |
| 91 | 3.29 | 7.6 | 0.162 | 0.2220 | 0.1 |
| 92 | 3.31 | 7.6 | 0.205 | 0.2291 | 0.1 |
| 93 | 3.34 | 7.6 | 0.202 | 0.2373 | 0.1 |
| 94 | 3.36 | 7.6 | 0.211 | 0.2417 | 0.1 |
| 95 | 3.38 | 7.6 | 0.205 | 0.2461 | 0.1 |
| 96 | 3.41 | 7.6 | 0.187 | 0.2560 | 0.1 |
| 97 | 3.44 | 7.6 | 0.169 | 0.2697 | 0.1 |
| 98 | 3.46 | 7.6 | 0.155 | 0.2864 | 0.1 |
| 99 | 3.50 | 7.6 | 0.183 | 0.2675 | 0.1 |
| 100 | 3.52 | 7.6 | 0.220 | 0.2576 | 0.1 |
| 101 | 3.56 | 7.6 | 0.186 | 0.2612 | 0.1 |
| 102 | 3.58 | 7.6 | 0.173 | 0.2629 | 0.1 |
| 103 | 3.61 | 7.6 | 0.172 | 0.2617 | 0.1 |
| 104 | 3.63 | 7.6 | 0.157 | 0.2604 | 0.1 |
| 105 | 3.66 | 7.6 | 0.147 | 0.2681 | 0.0 |
| 106 | 3.68 | 7.6 | 0.174 | 0.2606 | 0.1 |
| 107 | 3.72 | 7.6 | 0.129 | 0.2530 | 0.0 |
| 108 | 3.73 | 7.6 | 0.140 | 0.2581 | 0.0 |
| 109 | 3.77 | 7.6 | 0.163 | 0.2563 | 0.1 |
| 110 | 3.79 | 7.6 | 0.159 | 0.2600 | 0.1 |
| 111 | 3.82 | 7.5 | 0.137 | 0.2670 | 0.0 |
| 112 | 3.84 | 7.5 | 0.191 | 0.2636 | 0.1 |
| 113 | 3.88 | 7.5 | 0.164 | 0.2694 | 0.1 |
| 114 | 3.90 | 7.5 | 0.204 | 0.2557 | 0.1 |
| 115 | 3.95 | 7.5 | 0.233 | 0.2554 | 0.1 |
| 116 | 3.98 | 7.5 | 0.233 | 0.2626 | 0.1 |
| 117 | 4.03 | 7.5 | 0.283 | 0.2681 | 0.2 |
| 118 | 4.05 | 7.5 | 0.267 | 0.2711 | 0.2 |
| 119 | 4.10 | 7.5 | 0.134 | 0.2791 | 0.0 |
| 120 | 4.12 | 7.5 | 0.178 | 0.2765 | 0.1 |
| 121 | 4.15 | 7.5 | 0.215 | 0.2815 | 0.1 |
| 122 | 4.17 | 7.5 | 0.184 | 0.2816 | 0.1 |
| 123 | 4.20 | 7.5 | 0.166 | 0.2802 | 0.0 |
| 124 | 4.23 | 7.5 | 0.183 | 0.2749 | 0.1 |
| 125 | 4.26 | 7.5 | 0.170 | 0.2824 | 0.1 |
| 126 | 4.29 | 7.5 | 0.266 | 0.2744 | 0.2 |
| 127 | 4.35 | 7.5 | 0.325 | 0.2758 | 0.2 |
| 128 | 4.40 | 7.5 | 0.460 | 0.2694 | 0.4 |
| 129 | 4.49 | 7.5 | 0.620 | 0.2672 | 0.7 |
| 130 | 4.53 | 7.5 | 0.608 | 0.2737 | 0.7 |
| 131 | 4.60 | 7.4 | 0.465 | 0.2745 | 0.4 |
| 132 | 4.66 | 7.4 | 0.434 | 0.2854 | 0.3 |
| 133 | 4.72 | 7.4 | 0.354 | 0.2890 | 0.3 |
| 134 | 4.78 | 7.4 | 0.331 | 0.2940 | 0.2 |
| 135 | 4.84 | 7.4 | 0.414 | 0.2969 | 0.3 |
| 136 | 4.89 | 7.4 | 0.430 | 0.3001 | 0.3 |
| 137 | 4.96 | 7.4 | 0.434 | 0.3153 | 0.3 |
| 138 | 5.01 | 7.4 | 0.416 | 0.3199 | 0.3 |
| 139 | 5.44 | 7.3 | 0.588 | 0.3670 | 0.4 |
| 140 | 5.52 | 7.3 | 0.545 | 0.3609 | 0.4 |
| 141 | 5.64 | 7.3 | 0.509 | 0.3699 | 0.4 |
| 142 | 5.71 | 7.3 | 0.445 | 0.3705 | 0.3 |
| 143 | 5.80 | 7.3 | 0.404 | 0.3477 | 0.2 |
| 144 | 5.87 | 7.2 | 0.417 | 0.3380 | 0.3 |
| 145 | 5.99 | 7.2 | 0.432 | 0.3162 | 0.3 |
| 146 | 6.03 | 7.2 | 0.396 | 0.3115 | 0.3 |
| 147 | 6.12 | 7.2 | 0.373 | 0.3234 | 0.2 |
| 148 | 6.18 | 7.2 | 0.338 | 0.3059 | 0.2 |
| 149 | 6.27 | 7.2 | 0.411 | 0.2941 | 0.3 |
| 150 | 6.33 | 7.2 | 0.451 | 0.2926 | 0.4 |
| 151 | 6.44 | 7.1 | 0.536 | 0.3064 | 0.5 |
| 152 | 6.53 | 7.1 | 0.512 | 0.3221 | 0.4 |
| 153 | 6.64 | 7.1 | 0.229 | 0.3593 | 0.1 |
| 154 | 6.69 | 7.1 | 0.259 | 0.3684 | 0.1 |
| 155 | 6.75 | 7.1 | 0.254 | 0.3489 | 0.1 |
| 156 | 6.81 | 7.1 | 0.226 | 0.3649 | 0.1 |
| 157 | 6.89 | 7.0 | 0.278 | 0.3726 | 0.1 |
| 158 | 6.92 | 7.0 | 0.286 | 0.3948 | 0.1 |
| 159 | 7.05 | 7.0 | 0.322 | 0.3725 | 0.1 |
| 160 | 7.11 | 7.0 | 0.302 | 0.3686 | 0.1 |
| 161 | 7.20 | 7.0 | 0.336 | 0.3744 | 0.1 |
| 162 | 7.25 | 7.0 | 0.346 | 0.3748 | 0.2 |
| 163 | 7.31 | 7.0 | 0.227 | 0.3781 | 0.1 |
| 164 | 7.37 | 6.9 | 0.282 | 0.3759 | 0.1 |
| 165 | 7.45 | 6.9 | 0.275 | 0.3442 | 0.1 |
| 166 | 7.52 | 6.9 | 0.364 | 0.3474 | 0.2 |
| 167 | 7.68 | 6.9 | 0.139 | 0.4292 | 0.0 |
| 168 | 7.71 | 6.9 | 0.208 | 0.4130 | 0.1 |
| 169 | 7.79 | 6.9 | 0.307 | 0.3420 | 0.1 |
| 170 | 7.85 | 6.8 | 0.356 | 0.3283 | 0.2 |
| 171 | 8.08 | 6.8 | 0.650 | 0.3073 | 0.7 |
| 172 | 8.14 | 6.8 | 0.646 | 0.3103 | 0.6 |
| 173 | 8.21 | 6.8 | 0.709 | 0.3364 | 0.8 |
| 174 | 8.29 | 6.7 | 0.374 | 0.4061 | 0.3 |
| 175 | 8.35 | 6.7 | 0.205 | 0.4251 | 0.1 |
| 176 | 8.41 | 6.7 | 0.422 | 0.3538 | 0.3 |
| 177 | 8.59 | 6.7 | 0.518 | 0.3540 | 0.3 |
| 178 | 8.64 | 6.7 | 0.534 | 0.3527 | 0.4 |
| 179 | 8.79 | 6.6 | 0.561 | 0.3591 | 0.5 |
| 180 | 8.86 | 6.6 | 0.760 | 0.3584 | 0.7 |

The heat capacity comes to 1.35 MJ/(m³ K), and the last column to 0.0830 W/(m K). The mean mode moves at 0.30 km/s and has a width of 0.24 THz, against a mean spacing between branches of 9.02/180 = 0.050 THz. Weighted by the particle conductivity, the median speed is 1.10 km/s, the median lifetime 2.1 ps and the median mean free path 1.9 nm.

#### The conductivity

Conductivities are in W/(m K). x, y and z are the Cartesian axes in which the conventional cell's unit vectors are a = (−1.000, 0.000, 0.000), b = (0.000, 1.000, 0.000), c = (0.319, 0.000, −0.948).

| T (K) | xx | yy | zz | yz | xz | xy | Mean as particles | Mean between branches | Mean in total | Width ÷ frequency, capped at 100%, mean by heat capacity |
| --- | --- | --- | --- | --- | --- | --- | --- | --- | --- | --- |
| 50 | 0.436 | 0.738 | 0.871 | 0.000 | −0.116 | 0.000 | 0.498 | 0.183 | 0.681 | 1.3% |
| 100 | 0.459 | 0.571 | 0.631 | 0.000 | −0.056 | 0.000 | 0.236 | 0.318 | 0.554 | 2.6% |
| 150 | 0.471 | 0.540 | 0.582 | 0.000 | −0.041 | 0.000 | 0.161 | 0.370 | 0.531 | 3.9% |
| 200 | 0.470 | 0.520 | 0.554 | 0.000 | −0.032 | 0.000 | 0.122 | 0.392 | 0.515 | 5.1% |
| 300 | 0.459 | 0.490 | 0.515 | 0.000 | −0.022 | 0.000 | 0.083 | 0.405 | 0.488 | 7.6% |
| 400 | 0.447 | 0.467 | 0.487 | 0.000 | −0.017 | 0.000 | 0.063 | 0.404 | 0.467 | 10.1% |
| 500 | 0.435 | 0.448 | 0.465 | 0.000 | −0.013 | 0.000 | 0.050 | 0.399 | 0.449 | 12.6% |
| 600 | 0.424 | 0.432 | 0.446 | 0.000 | −0.011 | 0.000 | 0.042 | 0.392 | 0.434 | 15.2% |
| 750 | 0.409 | 0.412 | 0.422 | 0.000 | −0.009 | 0.000 | 0.034 | 0.380 | 0.414 | 18.9% |
| 900 | 0.395 | 0.394 | 0.402 | 0.000 | −0.007 | 0.000 | 0.028 | 0.368 | 0.397 | 22.7% |

At 300 K the principal values are 0.451, 0.490 and 0.523, and the terms between branches give 83% of the mean. From 300 to 600 K the mean goes as T to the power −0.17, where particles with a classical heat capacity would give −1. The value at 50 K hangs on few modes, and is the least sure.

With the heat capacity C, the mean conductivity gives the diffusivity κ/C, which sets how fast a change of temperature spreads, and the effusivity √(κC), which sets how much heat a surface takes up.

| T (K) | κ (W/(m K)) | C (MJ/(m³ K)) | Diffusivity (mm²/s) | Effusivity (W √s/(m² K)) |
| --- | --- | --- | --- | --- |
| 100 | 0.554 | 1.06 | 0.525 | 760 |
| 300 | 0.488 | 1.35 | 0.362 | 810 |
| 600 | 0.434 | 1.39 | 0.313 | 780 |

#### Which phonons carry it

| Frequency (THz) | Particle conductivity at 300 K (mW/(m K)) |
| --- | --- |
| 0.00 to 0.45 | 15.5 |
| 0.45 to 0.90 | 28.9 |
| 0.90 to 1.36 | 7.5 |
| 1.36 to 1.81 | 4.8 |
| 1.81 to 2.26 | 3.7 |
| 2.26 to 2.71 | 2.0 |
| 2.71 to 3.17 | 1.9 |
| 3.17 to 3.62 | 1.4 |
| 3.62 to 4.07 | 1.2 |
| 4.07 to 4.52 | 2.1 |
| 4.52 to 4.97 | 2.6 |
| 4.97 to 5.43 | 0.5 |
| 5.43 to 5.88 | 1.7 |
| 5.88 to 6.33 | 1.5 |
| 6.33 to 6.78 | 1.4 |
| 6.78 to 7.24 | 0.7 |
| 7.24 to 7.69 | 0.7 |
| 7.69 to 8.14 | 1.5 |
| 8.14 to 8.59 | 1.9 |
| 8.59 to 9.04 | 1.7 |

| Mean free path up to (nm) | Share of the particle conductivity |
| --- | --- |
| 0.12 | 1.7% |
| 0.24 | 10.6% |
| 0.48 | 31.2% |
| 0.96 | 43.8% |
| 1.9 | 49.8% |
| 3.9 | 56.4% |
| 7.7 | 75.6% |
| 15 | 86.9% |

Walls a distance L apart add a rate of about v/L to each mode. This is the mean conductivity with them, taking the terms between branches as unchanged, beside that of an isotopically pure crystal.

| T (K) | Large crystal | L = 10 nm | L = 30 nm | L = 100 nm | L = 1,000 nm | No isotopes |
| --- | --- | --- | --- | --- | --- | --- |
| 100 | 0.554 | 0.442 | 0.482 | 0.518 | 0.549 | 0.557 |
| 300 | 0.488 | 0.467 | 0.477 | 0.484 | 0.488 | 0.489 |
| 600 | 0.434 | 0.427 | 0.431 | 0.433 | 0.434 | 0.434 |

#### Convergence

At 300 K, as means over directions in W/(m K):

| Run | Wave vectors | Range of the constants (Å) | As particles | Between branches | Total |
| --- | --- | --- | --- | --- | --- |
| Main | 56 | 6.94 | 0.083 | 0.405 | 0.488 |
| Coarser mesh | 24 | 6.94 | 0.071 | 0.403 | 0.475 |
| Coarser mesh and shorter range | 24 | 5.70 | 0.070 | 0.403 | 0.473 |

The conductivity of ordering F3-1 by mesh, at 300 K in W/(m K):

| Run | Wave vectors | Of those, on the line through Γ along the cell's longest repeat | Along that repeat | Along a | Along b | Along c | Mean | Largest share of the particle part in one mode and its images |
| --- | --- | --- | --- | --- | --- | --- | --- | --- |
| Main | 56 | 2 | 0.451 | 0.459 | 0.490 | 0.523 | 0.488 | 6% |
| Second run | 108 | 6 | 0.529 | 0.525 | 0.489 | 0.504 | 0.507 | 12% |

The bar below also uses the test against r²SCAN+rVV10 that was made for the thermal expansion, in which the potential's harmonic forces were 0.99 times DFT's, and its anharmonic ones 1.01 times.

The runs' differences give an error bar on the mean at 300 K. Where the finer mesh gives more, what a mesh misses is taken to go as its spacing. The particle part goes as the harmonic constants to the power 3.5, over the square of the cubic ones, and the coherence roughly as the root of the harmonic ones. Scaling each set to match DFT's forces gives the last two rows.

| Source | Arithmetic | Change (W/(m K)) |
| --- | --- | --- |
| Mesh, carried on to an endless one | (0.488 − 0.475)/(∛(56/24) − 1) | 0.040 |
| Range of the constants | 0.473 − 0.475 | −0.002 |
| The potential against DFT, in the particle part | 0.083 × (1.01²/0.99^3.5 − 1) | 0.005 |
| The potential against DFT, in the coherence | 0.405 × (1/√0.99 − 1) | 0.002 |

The root of the sum of their squares is 0.040 W/(m K).

A finite mesh misses the longest sound waves, and relaxation times treat collisions that keep the crystal momentum as if they resisted the flow. Both tend to make the value too low, and leaving out four-phonon scattering and defects makes it too high.

### The polymorph's values

| T (K) | Mean over directions (W/(m K)) | Share from coherence between branches | Spread among orderings |
| --- | --- | --- | --- |
| 100 | 0.501 | 64% | 0.049 |
| 200 | 0.491 | 81% | 0.027 |
| 300 | 0.474 | 87% | 0.021 |
| 600 | 0.425 | 92% | 0.016 |
| 900 | 0.388 | 94% | 0.015 |

At 300 K the mean is 0.47 ± 0.03 W/(m K). That bar is the mean's alone, and covers the mesh and the range of the third-order constants, and the potential's difference from DFT. It doesn't cover the harmonic supercell's size, four-phonon scattering, the shift of frequencies with temperature or defects, which may matter more.

At 300 K ordering F3-23 conducts 0.499, 0.492 and 0.494 W/(m K) along its conventional axes a, b and c. Half of its particle part comes from mean free paths under 2.3 nm, and grains of 30 nm would bring the average over the orderings down to 0.466 W/(m K).

The error bar is the weighted mean of the orderings' own, which are 0.038 for ordering F3-23, 0.032 for ordering F3-145, 0.016 for ordering F3-820 and 0.040 for ordering F3-1. In ordering F3-23 the modes' widths at 300 K average 8% of their frequencies, counting none as over 100%, and modes wider than their frequency hold 0.0% of the heat capacity. The theory takes the widths to be small, so the value is far rougher than its bar. In ordering F3-145 the modes' widths at 300 K average 8% of their frequencies, counting none as over 100%, and modes wider than their frequency hold 0.0% of the heat capacity. The theory takes the widths to be small, so the value is far rougher than its bar. In ordering F3-820 the modes' widths at 300 K average 12% of their frequencies, counting none as over 100%, and modes wider than their frequency hold 0.0% of the heat capacity. The theory takes the widths to be small, so the value is far rougher than its bar. A screw axis or glide plane pairs bands on the zone's faces. Where the mesh has points there, their heat can be counted as coherence, so that share may be too high and the particle part too low. The total is hardly affected, but the figures for grains and free paths rest on the particle part. The main mesh of ordering F3-1 misses the sound waves that run straight along the cell's longest repeat. It gives 0.451 W/(m K) that way at 300 K, against 0.529 on 108 wave vectors, which include them, and the mean goes from 0.488 to 0.507. A mesh that is fine along that line and coarse across it can overstate those waves instead. The bar doesn't cover this, and the anisotropy and the course with temperature in that direction are no surer than these differences. In ordering F3-23 60% of the rms force at 600 K isn't harmonic, so its values at that temperature and above are rough. For Rb in ordering F3-23 52% of the rms force isn't harmonic at 300 K, so that element's motion is rough from there. In ordering F3-145 42% of the rms force at 300 K isn't harmonic, so its values at that temperature and above are rough. In ordering F3-820 45% of the rms force at 300 K isn't harmonic, so its values at that temperature and above are rough. In ordering F3-1 58% of the rms force at 600 K isn't harmonic, so its values at that temperature and above are rough. For Rb in ordering F3-1 51% of the rms force isn't harmonic at 300 K, so that element's motion is rough from there. No separate long-range electric term is added to the phonons, so the splitting of longitudinal from transverse optical modes is missing at Γ and rough near it. The values are for a perfect crystal, and assume that the phase survives at each temperature.

Further known sources of error: the mesh of k-points or wave vectors.

## Inelastic neutron scattering of polymorph F3

The phonons here are calculated in the learned interatomic potential that was used for the structure search.

A neutron that creates a phonon loses that phonon's energy, so the scattering at each momentum transfer Q maps the spectrum. For one mode of angular frequency ω and eigenvector e, the strength is |Σ b·exp(−Q·U·Q/2)·(Q·e)/√m|²·(n + 1)·ħ/(2ω). Σ runs over the primitive cell's N atoms, b is the natural element's coherent scattering length in pymatgen's table, U the atom's mean square displacement, m its mass and n the mode's occupation. The dynamical matrix is taken at Q with the atoms' positions in its phases, so e already holds the phase factor through which the atoms interfere. S(Q, E) is the sum of the strengths in an energy bin, averaged over the directions of Q, and divided by N and by the bin's width. Modes under 0.1 THz are left out.

Polymorph F3 is an ensemble of orderings. This covers ordering F3-23 (P1, 60 atoms), ordering F3-145 (P1, 60 atoms), ordering F3-820 (P1, 60 atoms) and ordering F3-1 (Cc, 60 atoms), which stand for 41%, 33%, 20% and 6% of its weight at 300 K, each for itself and for any uncalculated orderings that are assigned to it.

### Ordering F3-23

The phonons are the learned potential's, from a supercell of 240 atoms. In each of 40 shells of Q, 0.25 1/Å thick, 100 vectors were drawn at random. The table gives S(Q, E) in thousandths of fm² per meV and atom, averaged over ranges of Q in 1/Å. Empty rows are skipped. Below the optical modes the scattering comes from few of the vectors, and is the least sure. Warming fills the low modes, but its thermal factor also weakens every one-phonon line, so the warm spectrum can lie under the cold one at high energies.

| Energy (meV) | 20 K, Q 0 to 2 | 20 K, Q 2 to 4 | 20 K, Q 4 to 6 | 20 K, Q 6 to 8 | 20 K, Q 8 to 10 | 300 K, Q 2 to 10 |
| --- | --- | --- | --- | --- | --- | --- |
| 0.0 to 1.0 | 0.9 | 35.9 | 98.4 | 147.4 | 103.8 | 404.8 |
| 1.0 to 1.9 | 3.5 | 47.6 | 158.5 | 277.9 | 333.3 | 630.1 |
| 1.9 to 2.9 | 11.7 | 110.3 | 294.9 | 476.5 | 542.9 | 880.6 |
| 2.9 to 3.9 | 17.3 | 251.8 | 588.4 | 982.8 | 1418.8 | 1503.9 |
| 3.9 to 4.9 | 22.4 | 249.8 | 595.8 | 1022.0 | 1484.9 | 1275.7 |
| 4.9 to 5.8 | 21.7 | 234.5 | 542.0 | 964.5 | 1341.4 | 996.9 |
| 5.8 to 6.8 | 20.0 | 189.7 | 442.0 | 789.3 | 1097.8 | 713.0 |
| 6.8 to 7.8 | 18.0 | 156.4 | 366.2 | 625.5 | 873.2 | 528.3 |
| 7.8 to 8.7 | 22.7 | 167.9 | 424.4 | 705.8 | 955.9 | 527.6 |
| 8.7 to 9.7 | 24.5 | 174.3 | 435.2 | 721.4 | 1005.6 | 499.1 |
| 9.7 to 10.7 | 21.9 | 155.7 | 376.4 | 644.6 | 882.3 | 415.1 |
| 10.7 to 11.7 | 21.3 | 142.4 | 359.4 | 584.6 | 830.8 | 363.3 |
| 11.7 to 12.6 | 20.3 | 139.6 | 352.6 | 594.2 | 816.5 | 343.2 |
| 12.6 to 13.6 | 18.4 | 130.1 | 326.0 | 533.2 | 763.1 | 301.9 |
| 13.6 to 14.6 | 18.9 | 131.8 | 329.1 | 565.9 | 794.5 | 298.4 |
| 14.6 to 15.5 | 19.1 | 123.4 | 317.5 | 529.7 | 752.1 | 267.2 |
| 15.5 to 16.5 | 16.3 | 101.6 | 250.6 | 449.3 | 603.9 | 210.7 |
| 16.5 to 17.5 | 15.5 | 96.3 | 235.2 | 426.2 | 589.1 | 196.2 |
| 17.5 to 18.5 | 10.4 | 64.1 | 171.1 | 292.3 | 401.2 | 135.7 |
| 18.5 to 19.4 | 5.7 | 37.9 | 100.7 | 170.7 | 239.0 | 81.0 |
| 19.4 to 20.4 | 2.5 | 16.2 | 40.7 | 72.6 | 95.3 | 33.6 |
| 20.4 to 21.4 | 2.3 | 17.8 | 49.5 | 80.8 | 121.1 | 42.9 |
| 21.4 to 22.3 | 2.6 | 21.0 | 56.6 | 91.5 | 142.9 | 47.8 |
| 22.3 to 23.3 | 3.7 | 26.7 | 65.3 | 108.7 | 164.7 | 56.5 |
| 23.3 to 24.3 | 3.4 | 22.4 | 60.3 | 102.8 | 141.0 | 49.5 |
| 24.3 to 25.3 | 3.7 | 23.7 | 61.8 | 104.3 | 158.0 | 51.4 |
| 25.3 to 26.2 | 2.9 | 17.9 | 44.6 | 81.3 | 115.4 | 37.7 |
| 26.2 to 27.2 | 3.1 | 19.0 | 44.7 | 86.8 | 117.3 | 38.5 |
| 27.2 to 28.2 | 5.2 | 29.4 | 72.8 | 133.6 | 181.3 | 58.5 |
| 28.2 to 29.2 | 4.3 | 24.5 | 62.1 | 104.4 | 157.7 | 47.7 |
| 29.2 to 30.1 | 3.6 | 17.6 | 45.0 | 82.9 | 128.5 | 36.0 |
| 30.1 to 31.1 | 3.4 | 18.2 | 47.1 | 83.0 | 114.2 | 35.8 |
| 31.1 to 32.1 | 1.8 | 9.5 | 23.2 | 41.3 | 57.7 | 17.6 |
| 32.1 to 33.0 | 3.8 | 18.7 | 46.8 | 86.1 | 126.0 | 35.8 |
| 33.0 to 34.0 | 4.6 | 22.2 | 57.2 | 103.1 | 150.9 | 42.8 |
| 34.0 to 35.0 | 4.3 | 19.8 | 49.8 | 97.0 | 138.6 | 38.9 |
| 35.0 to 36.0 | 3.6 | 15.5 | 42.2 | 78.1 | 104.9 | 31.1 |
| 36.0 to 36.9 | 1.2 | 5.5 | 14.8 | 27.0 | 39.3 | 10.7 |
| 36.9 to 37.9 | 0.6 | 2.3 | 8.5 | 13.1 | 22.4 | 5.5 |

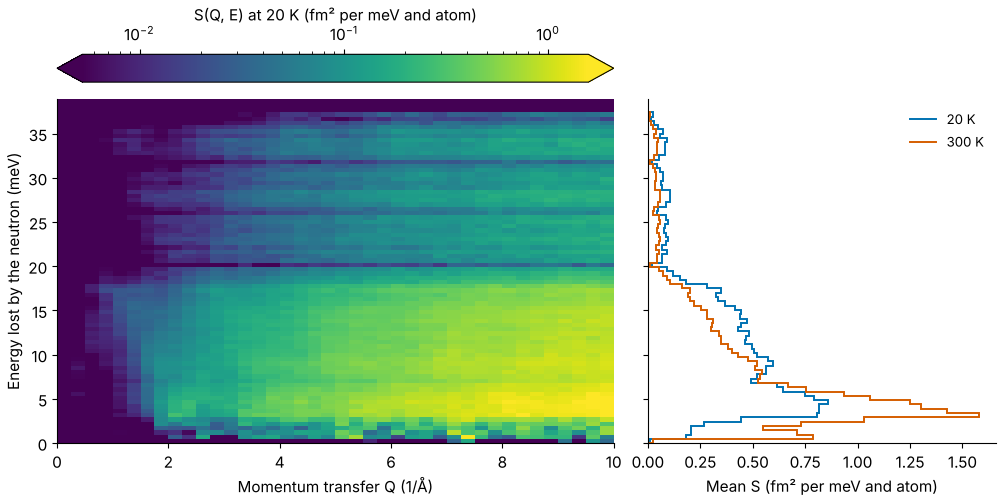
The coherent one-phonon scattering by a powder of ordering F3-23 at 20 K (left, on a logarithmic scale), and its mean over Q from 2 to 10 1/Å at two temperatures (right). The speckle comes from sampling 100 vectors in each shell of Q.

These are the peaks of the mean spectrum at 20 K. A peak is a bin, 0.49 meV wide, that stands over three combined standard errors above the dip between it and any higher one. The search starts after the first bin that lies wholly above 0.1 THz, and at most the ten highest are listed.

| Energy (meV) | THz | S (fm² per meV and atom) | Standard error of S over ten batches of directions |
| --- | --- | --- | --- |
| 4.6 | 1.12 | 0.8585 | ±0.0108 |
| 9.0 | 2.17 | 0.5970 | ±0.0069 |
| 13.8 | 3.35 | 0.4724 | ±0.0041 |
| 17.2 | 4.17 | 0.3494 | ±0.0044 |
| 21.6 | 5.23 | 0.0894 | ±0.0025 |
| 23.1 | 5.58 | 0.0947 | ±0.0020 |
| 25.0 | 6.05 | 0.0941 | ±0.0014 |
| 28.4 | 6.87 | 0.1073 | ±0.0019 |
| 34.3 | 8.28 | 0.0932 | ±0.0020 |
| 35.2 | 8.52 | 0.0740 | ±0.0014 |

### Ordering F3-145

The phonons are the learned potential's, from a supercell of 240 atoms. In each of 40 shells of Q, 0.25 1/Å thick, 100 vectors were drawn at random. The table gives S(Q, E) in thousandths of fm² per meV and atom, averaged over ranges of Q in 1/Å. Empty rows are skipped. Below the optical modes the scattering comes from few of the vectors, and is the least sure. Warming fills the low modes, but its thermal factor also weakens every one-phonon line, so the warm spectrum can lie under the cold one at high energies.

| Energy (meV) | 20 K, Q 0 to 2 | 20 K, Q 2 to 4 | 20 K, Q 4 to 6 | 20 K, Q 6 to 8 | 20 K, Q 8 to 10 | 300 K, Q 2 to 10 |
| --- | --- | --- | --- | --- | --- | --- |
| 0.0 to 1.0 | 0.7 | 34.0 | 69.3 | 59.1 | 28.3 | 248.9 |
| 1.0 to 1.9 | 4.5 | 41.6 | 141.9 | 196.7 | 259.0 | 525.2 |
| 1.9 to 2.9 | 10.6 | 115.9 | 304.6 | 546.1 | 604.7 | 953.8 |
| 2.9 to 3.9 | 18.8 | 276.6 | 632.8 | 1030.8 | 1501.7 | 1618.8 |
| 3.9 to 4.8 | 23.3 | 260.0 | 635.3 | 1084.2 | 1565.3 | 1346.5 |
| 4.8 to 5.8 | 22.8 | 240.4 | 551.1 | 988.1 | 1372.3 | 1016.5 |
| 5.8 to 6.8 | 19.9 | 186.4 | 437.4 | 769.4 | 1108.2 | 697.2 |
| 6.8 to 7.7 | 18.5 | 154.0 | 362.1 | 629.3 | 845.7 | 523.1 |
| 7.7 to 8.7 | 22.6 | 169.3 | 425.0 | 708.0 | 952.2 | 532.9 |
| 8.7 to 9.7 | 23.7 | 171.4 | 420.8 | 697.4 | 998.5 | 490.8 |
| 9.7 to 10.6 | 22.5 | 159.8 | 403.6 | 652.7 | 914.0 | 428.8 |
| 10.6 to 11.6 | 20.4 | 145.3 | 355.3 | 579.5 | 833.6 | 365.1 |
| 11.6 to 12.6 | 20.3 | 134.7 | 337.1 | 590.3 | 802.6 | 334.6 |
| 12.6 to 13.5 | 18.0 | 122.3 | 312.9 | 520.5 | 737.8 | 288.2 |
| 13.5 to 14.5 | 19.2 | 129.1 | 325.7 | 552.0 | 783.6 | 289.1 |
| 14.5 to 15.5 | 19.0 | 124.3 | 311.3 | 542.2 | 743.7 | 268.1 |
| 15.5 to 16.4 | 17.5 | 110.5 | 268.1 | 469.6 | 661.6 | 226.0 |
| 16.4 to 17.4 | 14.1 | 86.6 | 222.5 | 397.6 | 534.9 | 182.7 |
| 17.4 to 18.3 | 12.4 | 76.9 | 198.6 | 343.2 | 459.3 | 154.9 |
| 18.3 to 19.3 | 5.1 | 33.4 | 84.5 | 143.2 | 197.8 | 68.0 |
| 19.3 to 20.3 | 3.2 | 23.0 | 61.9 | 108.6 | 147.5 | 52.3 |
| 20.3 to 21.2 | 2.5 | 20.5 | 56.6 | 92.2 | 131.8 | 47.3 |
| 21.2 to 22.2 | 2.7 | 21.0 | 54.5 | 88.9 | 134.3 | 47.7 |
| 22.2 to 23.2 | 3.6 | 25.8 | 67.2 | 118.3 | 173.5 | 59.3 |
| 23.2 to 24.1 | 2.7 | 18.6 | 46.8 | 79.7 | 120.4 | 40.7 |
| 24.1 to 25.1 | 3.3 | 21.2 | 53.6 | 92.8 | 129.5 | 45.0 |
| 25.1 to 26.1 | 4.0 | 24.4 | 63.7 | 109.3 | 157.7 | 52.5 |
| 26.1 to 27.0 | 2.9 | 19.9 | 47.9 | 86.5 | 126.9 | 40.7 |
| 27.0 to 28.0 | 3.7 | 21.0 | 53.6 | 94.9 | 130.3 | 43.2 |
| 28.0 to 29.0 | 3.8 | 19.8 | 52.4 | 90.9 | 131.9 | 41.0 |
| 29.0 to 29.9 | 3.8 | 20.7 | 51.7 | 92.0 | 132.5 | 40.7 |
| 29.9 to 30.9 | 4.5 | 21.9 | 55.5 | 105.0 | 154.3 | 45.1 |
| 30.9 to 31.9 | 4.9 | 24.0 | 60.0 | 100.7 | 151.2 | 45.1 |
| 31.9 to 32.8 | 3.1 | 15.5 | 39.2 | 72.7 | 105.6 | 30.3 |
| 32.8 to 33.8 | 3.8 | 18.6 | 48.4 | 88.2 | 125.7 | 36.2 |
| 33.8 to 34.8 | 3.5 | 16.0 | 39.5 | 75.9 | 106.5 | 30.7 |
| 34.8 to 35.7 | 3.5 | 16.3 | 41.7 | 78.7 | 107.7 | 31.6 |
| 35.7 to 36.7 | 2.3 | 9.5 | 27.2 | 50.4 | 72.1 | 20.1 |
| 36.7 to 37.7 | 0.5 | 1.8 | 7.0 | 10.6 | 17.2 | 4.4 |

These are the peaks of the mean spectrum at 20 K. A peak is a bin, 0.48 meV wide, that stands over three combined standard errors above the dip between it and any higher one. The search starts after the first bin that lies wholly above 0.1 THz, and at most the ten highest are listed.

| Energy (meV) | THz | S (fm² per meV and atom) | Standard error of S over ten batches of directions |
| --- | --- | --- | --- |
| 3.1 | 0.76 | 0.9165 | ±0.0165 |
| 4.6 | 1.11 | 0.8911 | ±0.0148 |
| 8.0 | 1.93 | 0.5962 | ±0.0084 |
| 9.4 | 2.28 | 0.5726 | ±0.0063 |
| 13.8 | 3.33 | 0.4524 | ±0.0029 |
| 17.6 | 4.26 | 0.3471 | ±0.0047 |
| 22.9 | 5.55 | 0.1023 | ±0.0016 |
| 25.8 | 6.25 | 0.0889 | ±0.0020 |
| 29.7 | 7.18 | 0.0925 | ±0.0015 |
| 31.1 | 7.53 | 0.0980 | ±0.0015 |

### Ordering F3-820

The phonons are the learned potential's, from a supercell of 240 atoms. In each of 40 shells of Q, 0.25 1/Å thick, 100 vectors were drawn at random. The table gives S(Q, E) in thousandths of fm² per meV and atom, averaged over ranges of Q in 1/Å. Empty rows are skipped. Below the optical modes the scattering comes from few of the vectors, and is the least sure. Warming fills the low modes, but its thermal factor also weakens every one-phonon line, so the warm spectrum can lie under the cold one at high energies.

| Energy (meV) | 20 K, Q 0 to 2 | 20 K, Q 2 to 4 | 20 K, Q 4 to 6 | 20 K, Q 6 to 8 | 20 K, Q 8 to 10 | 300 K, Q 2 to 10 |
| --- | --- | --- | --- | --- | --- | --- |
| 0.0 to 1.0 | 0.7 | 27.1 | 62.7 | 97.4 | 52.4 | 263.9 |
| 1.0 to 2.0 | 4.3 | 55.9 | 174.6 | 255.8 | 322.1 | 551.6 |
| 2.0 to 2.9 | 26.0 | 273.8 | 616.1 | 1070.3 | 1407.5 | 1578.6 |
| 2.9 to 3.9 | 27.9 | 312.1 | 738.7 | 1192.6 | 1626.9 | 1508.1 |
| 3.9 to 4.9 | 26.4 | 274.1 | 661.1 | 1090.7 | 1506.6 | 1155.5 |
| 4.9 to 5.9 | 23.1 | 225.3 | 533.8 | 876.8 | 1288.2 | 809.8 |
| 5.9 to 6.8 | 20.6 | 187.2 | 433.4 | 736.3 | 1065.3 | 583.8 |
| 6.8 to 7.8 | 19.6 | 155.3 | 383.9 | 623.5 | 837.2 | 454.6 |
| 7.8 to 8.8 | 21.4 | 159.2 | 387.9 | 637.6 | 858.1 | 421.9 |
| 8.8 to 9.8 | 23.0 | 165.8 | 401.3 | 658.4 | 909.8 | 406.9 |
| 9.8 to 10.8 | 20.9 | 156.8 | 369.3 | 619.4 | 862.9 | 357.6 |
| 10.8 to 11.7 | 20.5 | 140.7 | 356.8 | 593.3 | 829.3 | 324.5 |
| 11.7 to 12.7 | 19.3 | 130.4 | 319.1 | 548.1 | 759.9 | 280.1 |
| 12.7 to 13.7 | 17.4 | 118.4 | 292.8 | 491.9 | 678.2 | 241.5 |
| 13.7 to 14.7 | 17.4 | 116.5 | 298.5 | 499.6 | 684.7 | 233.7 |
| 14.7 to 15.7 | 20.0 | 125.2 | 320.6 | 558.5 | 772.0 | 245.7 |
| 15.7 to 16.6 | 15.3 | 94.7 | 228.4 | 413.7 | 574.8 | 176.5 |
| 16.6 to 17.6 | 15.6 | 93.0 | 228.7 | 418.9 | 533.4 | 166.9 |
| 17.6 to 18.6 | 7.4 | 46.4 | 128.6 | 212.7 | 291.0 | 90.2 |
| 18.6 to 19.6 | 4.9 | 37.6 | 97.0 | 161.1 | 228.6 | 74.5 |
| 19.6 to 20.5 | 4.2 | 31.3 | 81.6 | 133.0 | 187.1 | 62.3 |
| 20.5 to 21.5 | 3.2 | 22.7 | 58.7 | 101.7 | 140.9 | 45.9 |
| 21.5 to 22.5 | 2.2 | 16.7 | 42.5 | 70.9 | 105.7 | 34.9 |
| 22.5 to 23.5 | 2.7 | 22.2 | 57.3 | 94.7 | 141.8 | 45.6 |
| 23.5 to 24.5 | 2.9 | 20.5 | 53.7 | 92.1 | 128.7 | 42.4 |
| 24.5 to 25.4 | 2.7 | 17.2 | 43.2 | 78.3 | 103.6 | 34.4 |
| 25.4 to 26.4 | 2.6 | 16.7 | 40.5 | 76.7 | 106.0 | 32.8 |
| 26.4 to 27.4 | 3.2 | 18.3 | 47.7 | 82.3 | 118.2 | 35.8 |
| 27.4 to 28.4 | 3.3 | 17.0 | 46.5 | 78.1 | 107.2 | 33.2 |
| 28.4 to 29.3 | 5.2 | 27.0 | 67.5 | 121.4 | 186.1 | 49.6 |
| 29.3 to 30.3 | 6.3 | 32.1 | 79.0 | 140.7 | 202.6 | 56.3 |
| 30.3 to 31.3 | 3.5 | 18.8 | 45.7 | 83.7 | 121.6 | 33.4 |
| 31.3 to 32.3 | 3.6 | 19.2 | 46.8 | 83.0 | 121.0 | 32.0 |
| 32.3 to 33.3 | 3.7 | 17.9 | 47.6 | 84.6 | 117.4 | 32.1 |
| 33.3 to 34.2 | 3.3 | 15.8 | 39.6 | 73.0 | 100.5 | 26.9 |
| 34.2 to 35.2 | 3.7 | 17.1 | 45.6 | 82.8 | 118.6 | 31.2 |
| 35.2 to 36.2 | 2.8 | 12.4 | 34.2 | 61.1 | 84.1 | 22.8 |
| 36.2 to 37.2 | 1.6 | 6.9 | 20.2 | 35.9 | 52.8 | 13.2 |
| 37.2 to 38.2 | 0.2 | 0.9 | 2.1 | 3.6 | 6.4 | 1.4 |

These are the peaks of the mean spectrum at 20 K. A peak is a bin, 0.49 meV wide, that stands over three combined standard errors above the dip between it and any higher one. The search starts after the first bin that lies wholly above 0.1 THz, and at most the ten highest are listed.

| Energy (meV) | THz | S (fm² per meV and atom) | Standard error of S over ten batches of directions |
| --- | --- | --- | --- |
| 3.7 | 0.89 | 0.9685 | ±0.0081 |
| 9.5 | 2.31 | 0.5526 | ±0.0055 |
| 11.0 | 2.66 | 0.4911 | ±0.0063 |
| 14.9 | 3.61 | 0.4528 | ±0.0051 |
| 17.4 | 4.20 | 0.3559 | ±0.0043 |
| 22.7 | 5.50 | 0.0851 | ±0.0017 |
| 24.2 | 5.85 | 0.0835 | ±0.0018 |
| 29.6 | 7.16 | 0.1244 | ±0.0021 |
| 32.0 | 7.75 | 0.0824 | ±0.0011 |
| 33.0 | 7.98 | 0.0887 | ±0.0019 |

### Ordering F3-1

The phonons are the learned potential's, from a supercell of 240 atoms. In each of 40 shells of Q, 0.25 1/Å thick, 100 vectors were drawn at random. The table gives S(Q, E) in thousandths of fm² per meV and atom, averaged over ranges of Q in 1/Å. Empty rows are skipped. Below the optical modes the scattering comes from few of the vectors, and is the least sure. Warming fills the low modes, but its thermal factor also weakens every one-phonon line, so the warm spectrum can lie under the cold one at high energies.

| Energy (meV) | 20 K, Q 0 to 2 | 20 K, Q 2 to 4 | 20 K, Q 4 to 6 | 20 K, Q 6 to 8 | 20 K, Q 8 to 10 | 300 K, Q 2 to 10 |
| --- | --- | --- | --- | --- | --- | --- |
| 0.0 to 1.0 | 1.9 | 40.1 | 47.0 | 125.1 | 157.4 | 356.4 |
| 1.0 to 1.9 | 2.5 | 73.5 | 183.5 | 208.3 | 281.7 | 637.7 |
| 1.9 to 2.9 | 6.5 | 93.0 | 249.3 | 370.2 | 589.1 | 787.6 |
| 2.9 to 3.9 | 18.1 | 221.2 | 567.8 | 867.8 | 1295.7 | 1421.1 |
| 3.9 to 4.9 | 16.5 | 229.4 | 610.9 | 992.3 | 1435.0 | 1295.4 |
| 4.9 to 5.8 | 21.9 | 220.2 | 568.2 | 959.8 | 1331.4 | 1033.6 |
| 5.8 to 6.8 | 17.8 | 162.9 | 441.4 | 763.5 | 1050.4 | 708.3 |
| 6.8 to 7.8 | 19.3 | 152.1 | 377.8 | 652.6 | 900.3 | 569.7 |
| 7.8 to 8.7 | 23.3 | 175.6 | 428.4 | 741.9 | 1028.5 | 580.3 |
| 8.7 to 9.7 | 23.9 | 173.8 | 416.0 | 715.3 | 1003.9 | 508.8 |
| 9.7 to 10.7 | 23.8 | 173.8 | 421.0 | 721.1 | 964.5 | 471.0 |
| 10.7 to 11.6 | 24.3 | 159.7 | 384.1 | 672.1 | 922.0 | 404.6 |
| 11.6 to 12.6 | 18.6 | 133.4 | 323.2 | 559.6 | 777.8 | 323.0 |
| 12.6 to 13.6 | 16.8 | 120.6 | 294.8 | 499.5 | 707.3 | 279.6 |
| 13.6 to 14.6 | 19.2 | 126.9 | 323.2 | 540.4 | 755.4 | 287.8 |
| 14.6 to 15.5 | 19.6 | 131.1 | 315.5 | 547.4 | 762.1 | 280.1 |
| 15.5 to 16.5 | 16.3 | 102.5 | 261.8 | 434.2 | 608.6 | 219.9 |
| 16.5 to 17.5 | 16.8 | 103.9 | 271.5 | 457.5 | 628.3 | 217.1 |
| 17.5 to 18.4 | 9.3 | 57.0 | 146.4 | 257.2 | 358.8 | 121.1 |
| 18.4 to 19.4 | 4.4 | 34.0 | 87.1 | 146.2 | 213.2 | 74.1 |
| 19.4 to 20.4 | 4.5 | 36.5 | 93.1 | 164.9 | 232.5 | 79.6 |
| 20.4 to 21.3 | 2.1 | 15.2 | 40.2 | 65.5 | 95.8 | 32.0 |
| 21.3 to 22.3 | 0.7 | 3.1 | 9.8 | 14.1 | 24.3 | 8.2 |
| 22.3 to 23.3 | 3.1 | 21.2 | 53.3 | 88.7 | 130.7 | 47.7 |
| 23.3 to 24.3 | 4.5 | 27.0 | 66.9 | 122.1 | 181.4 | 60.6 |
| 24.3 to 25.2 | 3.9 | 27.4 | 62.9 | 116.0 | 164.0 | 56.0 |
| 25.2 to 26.2 | 3.9 | 23.7 | 59.8 | 103.4 | 152.5 | 49.8 |
| 26.2 to 27.2 | 3.1 | 18.3 | 46.4 | 77.6 | 107.1 | 37.0 |
| 27.2 to 28.1 | 5.4 | 30.1 | 75.2 | 142.3 | 206.3 | 63.3 |
| 28.1 to 29.1 | 4.4 | 23.7 | 58.0 | 112.5 | 157.5 | 48.7 |
| 29.1 to 30.1 | 4.6 | 26.0 | 60.5 | 116.3 | 156.6 | 50.0 |
| 30.1 to 31.1 | 4.4 | 24.0 | 57.3 | 108.5 | 147.7 | 47.3 |
| 31.1 to 32.0 | 3.4 | 16.4 | 47.7 | 84.7 | 120.8 | 36.4 |
| 32.0 to 33.0 | 2.6 | 12.7 | 31.6 | 57.9 | 83.8 | 24.8 |
| 33.0 to 34.0 | 2.7 | 12.1 | 34.5 | 62.8 | 90.2 | 25.7 |
| 34.0 to 34.9 | 4.7 | 21.7 | 61.2 | 104.1 | 154.5 | 43.2 |
| 34.9 to 35.9 | 2.5 | 10.7 | 27.1 | 47.6 | 75.5 | 20.7 |
| 35.9 to 36.9 | 1.8 | 10.1 | 21.7 | 41.5 | 63.4 | 17.5 |
| 36.9 to 37.8 | 0.5 | 2.3 | 5.7 | 9.5 | 16.1 | 4.2 |

These are the peaks of the mean spectrum at 20 K. A peak is a bin, 0.49 meV wide, that stands over three combined standard errors above the dip between it and any higher one. The search starts after the first bin that lies wholly above 0.1 THz, and at most the ten highest are listed.

| Energy (meV) | THz | S (fm² per meV and atom) | Standard error of S over ten batches of directions |
| --- | --- | --- | --- |
| 4.6 | 1.11 | 0.8250 | ±0.0155 |
| 8.5 | 2.05 | 0.6541 | ±0.0069 |
| 9.9 | 2.40 | 0.5731 | ±0.0114 |
| 13.8 | 3.34 | 0.4649 | ±0.0040 |
| 15.3 | 3.70 | 0.4409 | ±0.0033 |
| 17.2 | 4.16 | 0.4278 | ±0.0080 |
| 19.6 | 4.75 | 0.1358 | ±0.0011 |
| 23.5 | 5.69 | 0.1165 | ±0.0023 |
| 27.9 | 6.75 | 0.1268 | ±0.0025 |
| 30.3 | 7.33 | 0.1044 | ±0.0014 |

### Limits

As a test, six supercells were drawn from the harmonic phonons' own distribution of displacements, with zero-point motion. This is the rms force that the harmonic constants miss in them, as a share of the whole, at the first of 100, 300 and 600 K where it passes 40%. A large share need not shift an element's mean frequency much.

| T (K) | All atoms of ordering F3-23 | Cl | Cd | Ca | Rb | Sr |
| --- | --- | --- | --- | --- | --- | --- |
| 300 | 38% | 36% | 42% | 33% | 52% | 28% |
| 600 | 60% | 59% | 58% | 38% | 75% | 39% |

| T (K) | All atoms of ordering F3-145 | Cl | Ca | Rb | Sr | Cd |
| --- | --- | --- | --- | --- | --- | --- |
| 300 | 42% | 40% | 31% | 59% | 28% | 38% |

| T (K) | All atoms of ordering F3-820 | Cl | Sr | Ca | Cd | Rb |
| --- | --- | --- | --- | --- | --- | --- |
| 300 | 45% | 43% | 31% | 32% | 44% | 64% |

| T (K) | All atoms of ordering F3-1 | Cl | Ca | Rb | Sr | Cd |
| --- | --- | --- | --- | --- | --- | --- |
| 300 | 37% | 36% | 26% | 51% | 31% | 39% |
| 600 | 58% | 57% | 35% | 73% | 37% | 48% |

The bars cover the sampling alone. Incoherent scattering, absorption, scattering by several phonons and the modes' widths are left out, as is which Q and E an instrument can reach. In ordering F3-23 60% of the rms force at 600 K isn't harmonic, so its values at that temperature and above are rough. For Rb in ordering F3-23 52% of the rms force isn't harmonic at 300 K, so that element's motion is rough from there. In ordering F3-145 42% of the rms force at 300 K isn't harmonic, so its values at that temperature and above are rough. In ordering F3-820 45% of the rms force at 300 K isn't harmonic, so its values at that temperature and above are rough. In ordering F3-1 58% of the rms force at 600 K isn't harmonic, so its values at that temperature and above are rough. For Rb in ordering F3-1 51% of the rms force isn't harmonic at 300 K, so that element's motion is rough from there. No separate long-range electric term is added to the phonons, so the splitting of longitudinal from transverse optical modes is missing at Γ and rough near it. Neutrons are strongly absorbed by natural Cd, and that absorption is left out. The scattering length of Cd is complex and depends on energy, and one real number is used for it.

## Powder patterns and thermal motion of polymorph F3

DFT here is VASP in r²SCAN+rVV10.

The phonons here are calculated in the learned interatomic potential that was used for the structure search.

A powder pattern is how a laboratory would recognise the phase. The lines' places follow from the cell by Bragg's law, λ = 2d sin θ, and their strengths from the structure factor F = Σ f·exp(−2π² g·U·g)·exp(2πi g·r), summed over the atoms. Here g is the reciprocal vector of length 1/d, r an atom's place, U its tensor of mean square displacements, and f its scattering strength. For X-rays f starts at the atomic number and falls with sin θ/λ, and for neutrons it's a fixed length, which doesn't grow with the atomic number. Both come from standard tables for neutral, natural atoms. The wavelength is set to λ = 1.5406 Å (copper Kα₁) throughout.

Polymorph F3 is an ensemble of orderings. Patterns were simulated for ordering F3-23 (P1, 60 atoms), ordering F3-145 (P1, 60 atoms), ordering F3-820 (P1, 60 atoms) and ordering F3-1 (Cc, 60 atoms), which stand for 41%, 33%, 20% and 6% of its weight at 300 K, each for itself and for any uncalculated orderings that are assigned to it. The drawn pattern is their sum with those weights. Each is a periodic ordering, so disorder within a crystal isn't included.

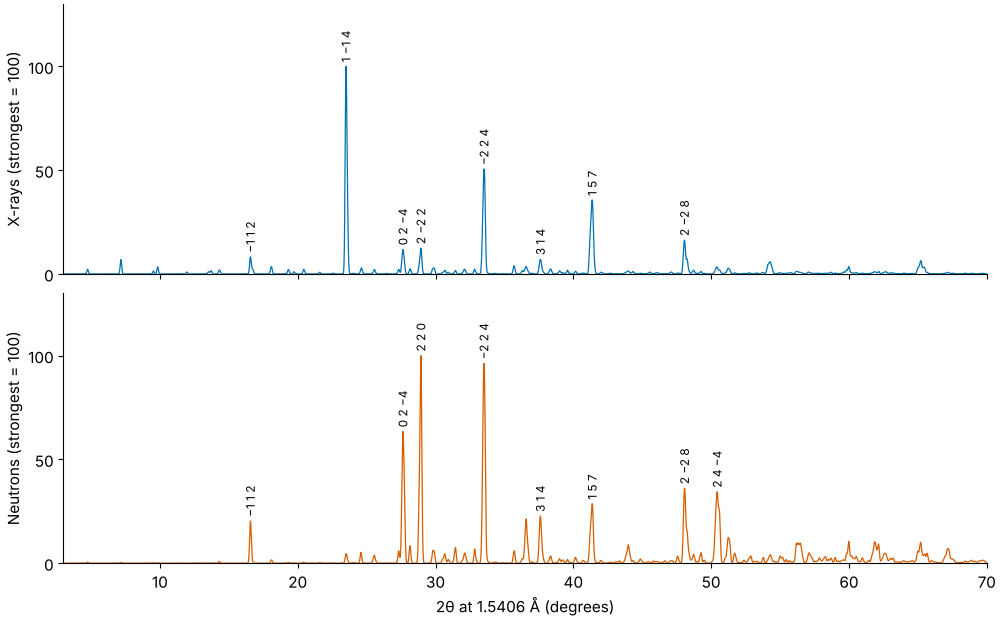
The calculated powder pattern of ordering F3-23, ordering F3-145, ordering F3-820 and ordering F3-1, added by their weights as separate crystallites, for X-rays (top) and neutrons (bottom). Lines are given a full width of 0.12°, and some strong peaks are labelled, in the conventional cell of ordering F3-23, by the reflection that adds the most at their top.

### Ordering F3-23

DFT's static cell, in P1, has a = 7.557, b = 12.850 and c = 19.859 Å, with α = 71.5°, β = 79.1° and γ = 90.0°. The thermal strain comes from the learned potential's phonons in twelve strained cells. To first order it is the elastic compliance times Σ E·γ/V, where E is a mode's energy with its zero-point part, γ its Grüneisen tensor and V the volume. At 300 K that gives −0.06%, 1.53% and 1.11% along a, b and c. The cell then has a = 7.552, b = 13.046 and c = 20.080 Å, with α = 70.9°, β = 79.1° and γ = 89.9°, which is 2.2% larger in volume. The fractional coordinates are left as DFT's.

#### Thermal motion

An atom of mass m has U = Σ E·e·e*/(m·ω²), averaged over the mesh's wave vectors and summed over the branches, where E is a mode's energy with its zero-point part and e the atom's part of its eigenvector. These come from the learned potential's harmonic phonons, on a mesh of 10×6×4. A finite mesh misses a little of the longest waves' motion. At 300 K the distinct sites have the following, in Å², with B = 8π²U for the mean.

| Element and Wyckoff letter | x | y | z | Least U | Middle | Greatest | Mean U | B |
| --- | --- | --- | --- | --- | --- | --- | --- | --- |
| Cl a | 0.8567 | 0.3957 | 0.7630 | 0.0149 | 0.0361 | 0.0537 | 0.0349 | 2.75 |
| Cl a | 0.0735 | 0.6596 | 0.7460 | 0.0153 | 0.0346 | 0.0506 | 0.0335 | 2.64 |
| Cl a | 0.6057 | 0.6475 | 0.7146 | 0.0152 | 0.0350 | 0.0368 | 0.0290 | 2.29 |
| Cl a | 0.4999 | 0.3232 | 0.0565 | 0.0152 | 0.0370 | 0.0430 | 0.0317 | 2.51 |
| Cl a | 0.6815 | 0.5695 | 0.1185 | 0.0144 | 0.0382 | 0.0552 | 0.0359 | 2.84 |
| Cl a | 0.0111 | 0.3478 | 0.0672 | 0.0156 | 0.0342 | 0.0471 | 0.0323 | 2.55 |
| Cl a | 0.9092 | 0.3299 | 0.2685 | 0.0148 | 0.0384 | 0.0468 | 0.0333 | 2.63 |
| Cl a | 0.3866 | 0.3493 | 0.2805 | 0.0158 | 0.0343 | 0.0427 | 0.0309 | 2.44 |
| Cl a | 0.1427 | 0.6020 | 0.2367 | 0.0152 | 0.0398 | 0.0423 | 0.0324 | 2.56 |
| Cl a | 0.2552 | 0.4908 | 0.4231 | 0.0162 | 0.0307 | 0.0345 | 0.0271 | 2.14 |
| Cl a | 0.0204 | 0.2253 | 0.4454 | 0.0138 | 0.0350 | 0.0526 | 0.0338 | 2.67 |
| Cl a | 0.7679 | 0.4797 | 0.3996 | 0.0165 | 0.0327 | 0.0331 | 0.0274 | 2.17 |
| Cl a | 0.7512 | 0.5119 | 0.5776 | 0.0155 | 0.0308 | 0.0327 | 0.0264 | 2.08 |
| Cl a | 0.2317 | 0.5255 | 0.6045 | 0.0162 | 0.0319 | 0.0344 | 0.0275 | 2.17 |
| Cl a | 0.9780 | 0.7811 | 0.5619 | 0.0138 | 0.0354 | 0.0481 | 0.0324 | 2.56 |
| Cl a | 0.2975 | 0.4230 | 0.8847 | 0.0146 | 0.0340 | 0.0561 | 0.0349 | 2.75 |
| Cl a | 0.0639 | 0.6697 | 0.9508 | 0.0148 | 0.0372 | 0.0642 | 0.0387 | 3.06 |
| Cl a | 0.5826 | 0.6500 | 0.9251 | 0.0153 | 0.0350 | 0.0638 | 0.0381 | 3.01 |
| Cl a | 0.3811 | 0.8888 | 0.7695 | 0.0143 | 0.0357 | 0.0575 | 0.0358 | 2.83 |
| Cl a | 0.6920 | 0.1498 | 0.7146 | 0.0141 | 0.0346 | 0.0554 | 0.0347 | 2.74 |
| Cl a | 0.1873 | 0.1656 | 0.7534 | 0.0149 | 0.0309 | 0.0656 | 0.0371 | 2.93 |
| Cl a | 0.9267 | 0.8560 | 0.0645 | 0.0148 | 0.0376 | 0.0455 | 0.0326 | 2.58 |
| Cl a | 0.2030 | 0.0707 | 0.1141 | 0.0151 | 0.0365 | 0.0444 | 0.0320 | 2.53 |
| Cl a | 0.4360 | 0.8224 | 0.0556 | 0.0146 | 0.0411 | 0.0512 | 0.0357 | 2.82 |
| Cl a | 0.3214 | 0.8501 | 0.2804 | 0.0141 | 0.0408 | 0.0540 | 0.0363 | 2.87 |
| Cl a | 0.8197 | 0.8211 | 0.2667 | 0.0146 | 0.0356 | 0.0573 | 0.0358 | 2.83 |
| Cl a | 0.6228 | 0.1062 | 0.2312 | 0.0141 | 0.0417 | 0.0514 | 0.0357 | 2.82 |
| Cl a | 0.8438 | 0.9811 | 0.3944 | 0.0136 | 0.0343 | 0.0568 | 0.0349 | 2.75 |
| Cl a | 0.5283 | 0.7141 | 0.4461 | 0.0134 | 0.0344 | 0.0542 | 0.0340 | 2.69 |
| Cl a | 0.3301 | 0.9983 | 0.4237 | 0.0147 | 0.0331 | 0.0437 | 0.0305 | 2.41 |
| Cl a | 0.1496 | 0.0255 | 0.6095 | 0.0136 | 0.0354 | 0.0507 | 0.0332 | 2.62 |
| Cl a | 0.6597 | 0.0066 | 0.5770 | 0.0144 | 0.0306 | 0.0421 | 0.0290 | 2.29 |
| Cl a | 0.4603 | 0.2907 | 0.5627 | 0.0135 | 0.0361 | 0.0462 | 0.0319 | 2.52 |
| Cl a | 0.8225 | 0.9308 | 0.8809 | 0.0146 | 0.0343 | 0.0680 | 0.0390 | 3.08 |
| Cl a | 0.4946 | 0.1587 | 0.9278 | 0.0155 | 0.0380 | 0.0483 | 0.0339 | 2.68 |
| Cl a | 0.9904 | 0.1755 | 0.9517 | 0.0150 | 0.0329 | 0.0417 | 0.0299 | 2.36 |
| Cd a | 0.0818 | 0.4147 | 0.3419 | 0.0158 | 0.0168 | 0.0191 | 0.0172 | 1.36 |
| Cd a | 0.5009 | 0.5025 | 0.5016 | 0.0147 | 0.0171 | 0.0199 | 0.0172 | 1.36 |
| Ca a | 0.5764 | 0.9141 | 0.3409 | 0.0145 | 0.0155 | 0.0173 | 0.0157 | 1.24 |
| Ca a | 0.9966 | 0.0035 | 0.5016 | 0.0141 | 0.0159 | 0.0172 | 0.0158 | 1.24 |
| Rb a | 0.5598 | 0.6162 | 0.2716 | 0.0296 | 0.0347 | 0.0461 | 0.0368 | 2.90 |
| Rb a | 0.8258 | 0.8712 | 0.7338 | 0.0320 | 0.0362 | 0.0414 | 0.0365 | 2.89 |
| Rb a | 0.3975 | 0.7931 | 0.5884 | 0.0293 | 0.0336 | 0.0437 | 0.0355 | 2.80 |
| Rb a | 0.2614 | 0.5413 | 0.0847 | 0.0309 | 0.0402 | 0.0455 | 0.0389 | 3.07 |
| Rb a | 0.8418 | 0.4484 | 0.9170 | 0.0310 | 0.0377 | 0.0445 | 0.0377 | 2.98 |
| Rb a | 0.5867 | 0.2140 | 0.4180 | 0.0309 | 0.0330 | 0.0466 | 0.0368 | 2.91 |
| Rb a | 0.1688 | 0.1255 | 0.2655 | 0.0330 | 0.0368 | 0.0447 | 0.0382 | 3.01 |
| Rb a | 0.4427 | 0.3819 | 0.7300 | 0.0271 | 0.0370 | 0.0413 | 0.0351 | 2.77 |
| Rb a | 0.0124 | 0.3048 | 0.5870 | 0.0284 | 0.0331 | 0.0490 | 0.0368 | 2.91 |
| Rb a | 0.6531 | 0.0461 | 0.0819 | 0.0304 | 0.0410 | 0.0432 | 0.0382 | 3.02 |
| Rb a | 0.2440 | 0.9589 | 0.9162 | 0.0334 | 0.0364 | 0.0428 | 0.0375 | 2.96 |
| Rb a | 0.9929 | 0.7010 | 0.4182 | 0.0310 | 0.0352 | 0.0395 | 0.0353 | 2.78 |
| Sr a | 0.6850 | 0.3375 | 0.1677 | 0.0160 | 0.0161 | 0.0207 | 0.0176 | 1.39 |
| Sr a | 0.3335 | 0.6561 | 0.8341 | 0.0165 | 0.0169 | 0.0196 | 0.0177 | 1.39 |
| Sr a | 0.1457 | 0.8360 | 0.1675 | 0.0156 | 0.0161 | 0.0205 | 0.0174 | 1.37 |
| Sr a | 0.8341 | 0.1634 | 0.8344 | 0.0161 | 0.0169 | 0.0194 | 0.0175 | 1.38 |
| Cd a | 0.2507 | 0.2489 | 0.0006 | 0.0163 | 0.0166 | 0.0188 | 0.0172 | 1.36 |
| Cd a | 0.9179 | 0.5866 | 0.6611 | 0.0155 | 0.0161 | 0.0187 | 0.0168 | 1.32 |
| Ca a | 0.7503 | 0.7493 | 0.9988 | 0.0153 | 0.0158 | 0.0178 | 0.0163 | 1.29 |
| Ca a | 0.4188 | 0.0863 | 0.6645 | 0.0142 | 0.0153 | 0.0171 | 0.0155 | 1.23 |

| T (K) | Mean U of Cl | Mean U of Cd | Mean U of Ca | Mean U of Rb | Mean U of Sr |
| --- | --- | --- | --- | --- | --- |
| 0 | 0.0048 | 0.0020 | 0.0028 | 0.0037 | 0.0021 |
| 100 | 0.0120 | 0.0060 | 0.0061 | 0.0127 | 0.0062 |
| 200 | 0.0224 | 0.0115 | 0.0108 | 0.0248 | 0.0118 |
| 300 | 0.0331 | 0.0171 | 0.0158 | 0.0370 | 0.0175 |
| 400 | 0.0439 | 0.0228 | 0.0209 | 0.0492 | 0.0233 |
| 600 | 0.0657 | 0.0341 | 0.0312 | 0.0737 | 0.0348 |
| 900 | 0.0984 | 0.0510 | 0.0467 | 0.1104 | 0.0522 |

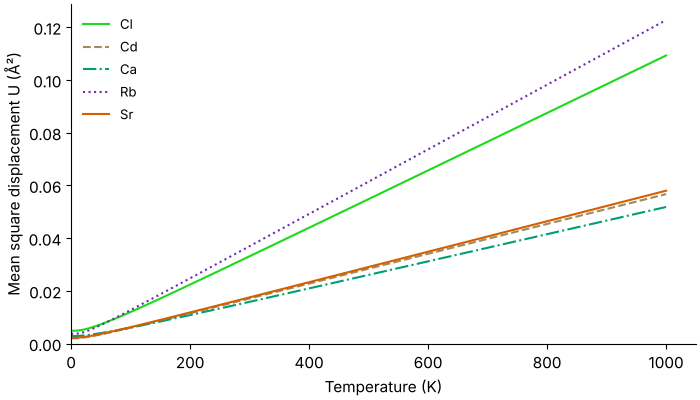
The harmonic mean square displacement along one direction in ordering F3-23, averaged over directions and over each element's atoms. What remains at 0 K is zero-point motion.

#### The strongest X-ray line, worked through

For 0 4 −2, d = 2.6670 Å, so 2θ = 33.58° and sin θ/λ = 0.1875 per Å. Each element's sum is over its atoms in the calculated cell of 60, and holds their phases and thermal factors.

| Element | f (electrons) | Sum, real part | Imaginary part |
| --- | --- | --- | --- |
| Cl | 12.38 | 20.366 | −0.365 |
| Cd | 39.68 | 3.803 | 0.003 |
| Ca | 14.65 | 3.812 | 0.007 |
| Rb | 29.96 | 10.526 | −0.074 |
| Sr | 30.54 | 3.769 | −0.210 |

Adding f times each sum gives |F| = 889.3 electrons. The line's strength is |F|² times the number of equivalent reflections, 2, times the Lorentz and polarisation factor (1 + cos²2θ)/(sin²θ·cos θ) = 21.2. Neutrons have the same form without the factor 1 + cos²2θ.

#### Lines

From 2θ = 3.1° to 70°, 455 distinct reflections reach 1% of the strongest for X-rays or for neutrons. These are the 150 strongest. Reflections that overlap are listed apart.

| h k l | d (Å) | 2θ (°) | Equivalents | X-ray F (electrons) | X-ray strength (strongest = 100) | Neutron F (fm) | Neutron strength (strongest = 100) |
| --- | --- | --- | --- | --- | --- | --- | --- |
| 0 0 1 | 18.5942 | 4.75 | 2 | 25.5 | 4.5 | 6.3 | 1.7 |
| 0 1 1 | 12.3194 | 7.17 | 2 | 50.3 | 7.7 | 3.5 | 0.2 |
| 0 1 0 | 12.3016 | 7.18 | 2 | 96.4 | 28.1 | 5.6 | 0.6 |
| 0 1 −1 | 8.9760 | 9.85 | 2 | 98.3 | 15.5 | 5.6 | 0.3 |
| 1 1 3 | 5.3523 | 16.55 | 2 | 141.2 | 11.1 | 68.5 | 16.5 |
| −1 1 2 | 5.3474 | 16.56 | 2 | 140.7 | 11.0 | 68.4 | 16.5 |
| 0 2 −1 | 5.3340 | 16.61 | 2 | 109.0 | 6.6 | 58.4 | 11.9 |
| 1 0 3 | 5.2999 | 16.71 | 2 | 121.8 | 8.1 | 13.8 | 0.7 |
| −1 2 1 | 4.8917 | 18.12 | 2 | 146.7 | 10.0 | 23.2 | 1.6 |
| −1 2 2 | 4.5864 | 19.34 | 2 | 125.3 | 6.4 | 5.7 | 0.1 |
| 1 0 4 | 4.3457 | 20.42 | 2 | 156.6 | 8.9 | 16.9 | 0.7 |
| 0 2 5 | 3.7898 | 23.45 | 2 | 504.6 | 69.1 | 4.0 | 0.0 |
| 1 1 −3 | 3.7864 | 23.48 | 2 | 533.6 | 77.1 | 29.5 | 1.5 |
| 1 −1 4 | 3.7858 | 23.48 | 2 | 543.7 | 80.0 | 33.6 | 2.0 |
| 2 0 1 | 3.7761 | 23.54 | 2 | 523.1 | 73.7 | 42.9 | 3.3 |
| 1 3 2 | 3.7705 | 23.58 | 2 | 539.3 | 78.1 | 30.4 | 1.6 |
| −1 3 1 | 3.7666 | 23.60 | 2 | 552.1 | 81.6 | 35.5 | 2.2 |
| 1 2 5 | 3.6209 | 24.57 | 2 | 59.7 | 0.9 | 53.1 | 4.6 |
| −1 2 4 | 3.6180 | 24.59 | 2 | 68.9 | 1.2 | 54.8 | 4.9 |
| 2 1 1 | 3.6109 | 24.63 | 2 | 164.1 | 6.6 | 6.2 | 0.1 |
| 2 1 3 | 3.4831 | 25.55 | 2 | 41.8 | 0.4 | 53.1 | 4.3 |
| 2 1 0 | 3.4814 | 25.57 | 2 | 180.7 | 7.4 | 17.8 | 0.5 |
| 2 1 4 | 3.2622 | 27.32 | 2 | 125.0 | 3.1 | 70.3 | 6.6 |
| −2 1 2 | 3.2598 | 27.34 | 2 | 133.2 | 3.5 | 72.3 | 7.0 |
| 1 1 6 | 3.2346 | 27.55 | 2 | 230.3 | 10.2 | 128.4 | 21.6 |
| −1 1 5 | 3.2332 | 27.57 | 2 | 212.4 | 8.7 | 117.1 | 17.9 |
| 0 2 −4 | 3.2275 | 27.62 | 2 | 199.5 | 7.7 | 172.5 | 38.8 |
| 2 0 4 | 3.2251 | 27.64 | 2 | 119.7 | 2.7 | 101.3 | 13.4 |
| 2 0 −2 | 3.2244 | 27.64 | 2 | 138.3 | 3.7 | 113.3 | 16.7 |
| 1 3 5 | 3.2243 | 27.64 | 2 | 156.9 | 4.7 | 86.2 | 9.7 |
| −1 3 4 | 3.2215 | 27.67 | 2 | 172.9 | 5.7 | 97.0 | 12.2 |
| 2 2 3 | 3.2211 | 27.67 | 2 | 111.8 | 2.4 | 87.6 | 10.0 |
| −2 2 1 | 3.2175 | 27.70 | 2 | 96.6 | 1.8 | 77.3 | 7.7 |
| 0 4 1 | 3.2112 | 27.76 | 2 | 287.9 | 15.8 | 209.9 | 56.9 |
| 1 2 6 | 3.1723 | 28.11 | 2 | 114.6 | 2.4 | 79.7 | 8.0 |
| −1 2 5 | 3.1703 | 28.12 | 2 | 116.7 | 2.5 | 83.6 | 8.8 |
| 0 0 6 | 3.0990 | 28.78 | 2 | 268.0 | 12.6 | 216.8 | 56.7 |
| 2 2 0 | 3.0832 | 28.94 | 2 | 280.2 | 13.7 | 254.7 | 77.5 |
| 2 −2 2 | 3.0807 | 28.96 | 2 | 300.6 | 15.7 | 262.6 | 82.2 |
| 0 4 4 | 3.0799 | 28.97 | 2 | 281.6 | 13.8 | 220.5 | 57.9 |
| 1 4 2 | 2.9853 | 29.91 | 2 | 212.8 | 7.4 | 62.4 | 4.4 |
| 1 4 4 | 2.9132 | 30.66 | 2 | 144.6 | 3.2 | 73.7 | 5.8 |
| −1 4 3 | 2.9106 | 30.69 | 2 | 110.9 | 1.9 | 64.9 | 4.5 |
| 2 3 2 | 2.8442 | 31.43 | 2 | 128.2 | 2.4 | 79.2 | 6.4 |
| 2 −3 0 | 2.8409 | 31.47 | 2 | 132.4 | 2.6 | 75.3 | 5.8 |
| 1 2 −4 | 2.7874 | 32.09 | 2 | 186.7 | 4.9 | 48.4 | 2.3 |
| −2 1 4 | 2.7260 | 32.83 | 2 | 183.2 | 4.5 | 50.4 | 2.4 |
| 2 1 −3 | 2.7252 | 32.84 | 2 | 115.0 | 1.8 | 75.6 | 5.4 |
| 2 −1 5 | 2.7249 | 32.84 | 2 | 98.7 | 1.3 | 79.9 | 6.0 |
| 2 2 6 | 2.6761 | 33.46 | 2 | 834.5 | 88.7 | 330.8 | 99.5 |
| −2 2 4 | 2.6737 | 33.49 | 2 | 837.5 | 89.2 | 331.9 | 100.0 |
| 0 4 −2 | 2.6670 | 33.58 | 2 | 889.3 | 100.0 | 332.6 | 100.0 |
| 2 3 0 | 2.6622 | 33.64 | 2 | 140.7 | 2.5 | 78.5 | 5.6 |
| 2 −3 2 | 2.6597 | 33.67 | 2 | 192.3 | 4.6 | 64.8 | 3.8 |
| 2 3 6 | 2.5152 | 35.67 | 2 | 272.2 | 8.2 | 78.5 | 5.0 |
| 2 3 −1 | 2.5116 | 35.72 | 2 | 173.6 | 3.3 | 79.3 | 5.1 |
| 2 −3 3 | 2.5097 | 35.75 | 2 | 209.4 | 4.8 | 58.3 | 2.7 |
| −2 1 5 | 2.4732 | 36.29 | 2 | 203.1 | 4.4 | 43.1 | 1.5 |
| 0 2 8 | 2.4621 | 36.46 | 2 | 119.6 | 1.5 | 141.2 | 15.5 |
| 0 4 7 | 2.4549 | 36.57 | 2 | 47.9 | 0.2 | 83.8 | 5.4 |
| 2 2 −3 | 2.4539 | 36.59 | 2 | 167.8 | 2.9 | 113.3 | 9.9 |
| 2 −2 5 | 2.4530 | 36.60 | 2 | 164.8 | 2.8 | 106.6 | 8.8 |
| 1 5 4 | 2.4464 | 36.71 | 2 | 135.2 | 1.9 | 91.0 | 6.4 |
| −1 5 3 | 2.4445 | 36.74 | 2 | 127.0 | 1.7 | 82.2 | 5.2 |
| 1 3 −4 | 2.3916 | 37.58 | 2 | 157.1 | 2.4 | 91.9 | 6.2 |
| 1 −3 5 | 2.3909 | 37.59 | 2 | 151.7 | 2.3 | 93.9 | 6.5 |
| 3 1 4 | 2.3897 | 37.61 | 2 | 292.5 | 8.4 | 144.1 | 15.2 |
| −3 1 1 | 2.3884 | 37.63 | 2 | 287.7 | 8.2 | 141.0 | 14.6 |
| 2 4 5 | 2.3881 | 37.64 | 2 | 195.3 | 3.8 | 100.8 | 7.4 |
| −2 4 3 | 2.3852 | 37.68 | 2 | 188.7 | 3.5 | 102.8 | 7.7 |
| 3 −2 0 | 2.3430 | 38.39 | 2 | 236.5 | 5.3 | 60.3 | 2.6 |
| −3 2 1 | 2.3069 | 39.01 | 2 | 226.6 | 4.7 | 59.3 | 2.4 |
| 3 0 5 | 2.2751 | 39.58 | 2 | 254.6 | 5.7 | 53.4 | 1.9 |
| 1 1 9 | 2.1910 | 41.17 | 2 | 536.3 | 23.2 | 130.7 | 10.7 |
| −1 1 8 | 2.1905 | 41.18 | 2 | 541.4 | 23.6 | 135.9 | 11.5 |
| 0 2 −7 | 2.1878 | 41.23 | 2 | 557.2 | 25.0 | 134.4 | 11.2 |
| 3 1 −2 | 2.1822 | 41.34 | 2 | 360.6 | 10.4 | 31.8 | 0.6 |
| 3 −1 5 | 2.1819 | 41.35 | 2 | 373.8 | 11.2 | 35.9 | 0.8 |
| 1 5 7 | 2.1813 | 41.36 | 2 | 586.3 | 27.5 | 166.7 | 17.2 |
| −1 5 6 | 2.1798 | 41.39 | 2 | 584.4 | 27.2 | 161.5 | 16.1 |
| 3 3 3 | 2.1798 | 41.39 | 2 | 400.2 | 12.8 | 65.2 | 2.6 |
| 2 4 −1 | 2.1793 | 41.40 | 2 | 538.5 | 23.1 | 144.9 | 13.0 |
| 2 −4 3 | 2.1776 | 41.43 | 2 | 546.4 | 23.7 | 139.2 | 11.9 |
| 3 −3 0 | 2.1775 | 41.43 | 2 | 417.1 | 13.8 | 69.8 | 3.0 |
| 0 6 3 | 2.1743 | 41.50 | 2 | 511.4 | 20.7 | 81.3 | 4.1 |
| 0 4 −5 | 2.0573 | 43.98 | 2 | 197.0 | 2.7 | 143.1 | 11.4 |
| 0 6 0 | 2.0503 | 44.14 | 2 | 111.5 | 0.9 | 102.6 | 5.8 |
| 0 4 10 | 1.8949 | 47.97 | 2 | 545.1 | 17.0 | 181.6 | 15.8 |
| 2 2 −6 | 1.8932 | 48.02 | 2 | 553.5 | 17.5 | 209.2 | 20.9 |
| 2 −2 8 | 1.8929 | 48.03 | 2 | 571.5 | 18.6 | 218.0 | 22.7 |
| 4 0 2 | 1.8880 | 48.16 | 2 | 527.8 | 15.8 | 260.5 | 32.2 |
| 2 6 4 | 1.8853 | 48.23 | 2 | 564.7 | 18.0 | 212.3 | 21.3 |
| −2 6 2 | 1.8833 | 48.29 | 2 | 590.0 | 19.6 | 222.5 | 23.4 |
| 4 1 2 | 1.8665 | 48.75 | 2 | 281.5 | 4.4 | 97.4 | 4.4 |
| 4 1 4 | 1.8482 | 49.26 | 2 | 197.8 | 2.1 | 128.0 | 7.5 |
| 4 −1 0 | 1.8474 | 49.29 | 2 | 187.1 | 1.9 | 122.7 | 6.9 |
| 4 1 5 | 1.8128 | 50.29 | 2 | 93.7 | 0.5 | 108.8 | 5.2 |
| 2 0 10 | 1.8127 | 50.30 | 2 | 115.4 | 0.7 | 160.0 | 11.3 |
| 2 0 −8 | 1.8123 | 50.31 | 2 | 128.5 | 0.8 | 164.1 | 11.9 |
| −4 1 1 | 1.8120 | 50.32 | 2 | 85.4 | 0.4 | 114.6 | 5.8 |
| 1 3 −7 | 1.8102 | 50.37 | 2 | 168.6 | 1.5 | 112.3 | 5.6 |
| 1 −3 8 | 1.8100 | 50.38 | 2 | 176.5 | 1.6 | 114.0 | 5.7 |
| 3 −1 8 | 1.8091 | 50.40 | 2 | 139.2 | 1.0 | 113.8 | 5.7 |
| 3 1 −5 | 1.8091 | 50.40 | 2 | 129.7 | 0.9 | 112.3 | 5.5 |
| 2 4 −4 | 1.8070 | 50.46 | 2 | 157.1 | 1.3 | 169.6 | 12.6 |
| 2 −4 6 | 1.8061 | 50.49 | 2 | 142.5 | 1.0 | 161.8 | 11.5 |
| 2 6 7 | 1.8047 | 50.53 | 2 | 133.6 | 0.9 | 148.1 | 9.6 |
| 3 5 5 | 1.8045 | 50.54 | 2 | 136.0 | 0.9 | 126.5 | 7.0 |
| −2 6 5 | 1.8029 | 50.59 | 2 | 126.0 | 0.8 | 147.0 | 9.4 |
| 2 6 1 | 1.8026 | 50.60 | 2 | 207.8 | 2.2 | 193.3 | 16.3 |
| −3 5 2 | 1.8023 | 50.61 | 2 | 140.0 | 1.0 | 124.8 | 6.8 |
| 1 7 3 | 1.8010 | 50.64 | 2 | 116.4 | 0.7 | 102.4 | 4.6 |
| 2 −6 1 | 1.8010 | 50.64 | 2 | 202.4 | 2.1 | 190.4 | 15.8 |
| −1 7 2 | 1.8000 | 50.67 | 2 | 126.0 | 0.8 | 108.7 | 5.1 |
| 0 2 11 | 1.7893 | 51.00 | 2 | 168.2 | 1.4 | 105.3 | 4.8 |
| 0 6 9 | 1.7819 | 51.23 | 2 | 178.2 | 1.6 | 126.0 | 6.8 |
| 3 3 −3 | 1.7818 | 51.23 | 2 | 239.3 | 2.8 | 118.2 | 6.0 |
| 3 −3 6 | 1.7809 | 51.26 | 2 | 214.2 | 2.3 | 110.9 | 5.3 |
| 3 5 2 | 1.7786 | 51.33 | 2 | 247.0 | 3.0 | 127.1 | 6.9 |
| 0 6 −3 | 1.7780 | 51.35 | 2 | 80.8 | 0.3 | 109.3 | 5.1 |
| 3 −5 1 | 1.7767 | 51.39 | 2 | 214.4 | 2.2 | 116.0 | 5.7 |
| 1 4 11 | 1.7685 | 51.64 | 2 | 136.6 | 0.9 | 120.1 | 6.1 |
| −1 4 10 | 1.7678 | 51.66 | 2 | 152.3 | 1.1 | 121.7 | 6.3 |
| 1 5 −5 | 1.6898 | 54.24 | 2 | 346.4 | 5.2 | 17.6 | 0.1 |
| 1 −5 6 | 1.6894 | 54.25 | 2 | 360.9 | 5.6 | 23.8 | 0.2 |
| −1 6 9 | 1.6887 | 54.28 | 2 | 113.5 | 0.6 | 108.6 | 4.6 |
| 1 7 0 | 1.6853 | 54.40 | 2 | 379.4 | 6.2 | 41.3 | 0.7 |
| 1 −7 1 | 1.6845 | 54.42 | 2 | 402.7 | 7.0 | 54.5 | 1.2 |
| 1 1 12 | 1.6371 | 56.14 | 2 | 159.7 | 1.0 | 116.0 | 5.0 |
| −1 1 11 | 1.6369 | 56.15 | 2 | 145.3 | 0.8 | 105.9 | 4.1 |
| 0 2 −10 | 1.6354 | 56.20 | 2 | 145.5 | 0.8 | 190.5 | 13.4 |
| 4 4 3 | 1.6284 | 56.46 | 2 | 119.7 | 0.6 | 118.1 | 5.1 |
| −1 7 8 | 1.6281 | 56.48 | 2 | 151.9 | 0.9 | 106.8 | 4.2 |
| 4 −4 1 | 1.6267 | 56.53 | 2 | 111.8 | 0.5 | 111.6 | 4.6 |
| 0 8 5 | 1.6248 | 56.60 | 2 | 135.1 | 0.7 | 164.3 | 9.8 |
| 0 0 12 | 1.5495 | 59.62 | 2 | 371.4 | 4.8 | 90.2 | 2.7 |
| 4 4 0 | 1.5416 | 59.96 | 2 | 370.3 | 4.7 | 175.8 | 10.3 |
| 4 −4 4 | 1.5404 | 60.01 | 2 | 404.7 | 5.6 | 192.4 | 12.3 |
| 0 8 8 | 1.5399 | 60.03 | 2 | 416.5 | 6.0 | 116.2 | 4.5 |
| 4 5 6 | 1.5192 | 60.93 | 2 | 160.3 | 0.9 | 113.1 | 4.2 |
| 3 3 12 | 1.5005 | 61.77 | 2 | 144.7 | 0.7 | 122.6 | 4.8 |
| −3 3 9 | 1.4995 | 61.82 | 2 | 140.3 | 0.6 | 122.8 | 4.8 |
| 4 2 10 | 1.4987 | 61.86 | 2 | 108.4 | 0.4 | 116.1 | 4.3 |
| −4 2 6 | 1.4977 | 61.90 | 2 | 110.2 | 0.4 | 114.6 | 4.2 |
| 0 6 −6 | 1.4960 | 61.98 | 2 | 69.5 | 0.2 | 118.7 | 4.5 |
| 0 8 −1 | 1.4922 | 62.16 | 2 | 202.3 | 1.3 | 201.5 | 12.8 |
| 4 1 −5 | 1.4920 | 62.17 | 2 | 202.9 | 1.3 | 114.8 | 4.2 |
| 1 9 5 | 1.4239 | 65.50 | 2 | 403.2 | 4.6 | 131.4 | 5.1 |
| −1 9 4 | 1.4233 | 65.53 | 2 | 401.6 | 4.6 | 121.0 | 4.3 |
| 4 5 −1 | 1.3934 | 67.12 | 2 | 235.5 | 1.5 | 125.3 | 4.5 |

### Ordering F3-145

DFT's static cell, in P1, has a = 7.564, b = 12.881 and c = 19.850 Å, with α = 108.8°, β = 101.0° and γ = 90.1°. The thermal strain comes from the learned potential's phonons in twelve strained cells. To first order it is the elastic compliance times Σ E·γ/V, where E is a mode's energy with its zero-point part, γ its Grüneisen tensor and V the volume. At 300 K that gives 0.02%, 1.43% and 0.89% along a, b and c. The cell then has a = 7.566, b = 13.065 and c = 20.028 Å, with α = 109.1°, β = 100.8° and γ = 90.2°, which is 2.2% larger in volume. The fractional coordinates are left as DFT's.

#### Thermal motion

An atom of mass m has U = Σ E·e·e*/(m·ω²), averaged over the mesh's wave vectors and summed over the branches, where E is a mode's energy with its zero-point part and e the atom's part of its eigenvector. These come from the learned potential's harmonic phonons, on a mesh of 10×6×4. A finite mesh misses a little of the longest waves' motion. At 300 K the distinct sites have the following, in Å², with B = 8π²U for the mean.

| Element and Wyckoff letter | x | y | z | Least U | Middle | Greatest | Mean U | B |
| --- | --- | --- | --- | --- | --- | --- | --- | --- |
| Cl a | 0.1555 | 0.6121 | 0.7805 | 0.0130 | 0.0352 | 0.0496 | 0.0326 | 2.58 |
| Cl a | 0.9117 | 0.3382 | 0.7560 | 0.0147 | 0.0335 | 0.0374 | 0.0285 | 2.25 |
| Cl a | 0.4071 | 0.3515 | 0.7301 | 0.0143 | 0.0328 | 0.0339 | 0.0270 | 2.13 |
| Cl a | 0.4939 | 0.6808 | 0.0582 | 0.0141 | 0.0416 | 0.0548 | 0.0368 | 2.91 |
| Cl a | 0.3121 | 0.4313 | 0.1018 | 0.0140 | 0.0407 | 0.0438 | 0.0328 | 2.59 |
| Cl a | 0.9910 | 0.6520 | 0.0694 | 0.0139 | 0.0373 | 0.0522 | 0.0345 | 2.72 |
| Cl a | 0.0800 | 0.6771 | 0.2656 | 0.0145 | 0.0378 | 0.0452 | 0.0325 | 2.56 |
| Cl a | 0.6050 | 0.6500 | 0.2805 | 0.0144 | 0.0377 | 0.0452 | 0.0324 | 2.56 |
| Cl a | 0.8511 | 0.4024 | 0.2245 | 0.0140 | 0.0402 | 0.0470 | 0.0338 | 2.66 |
| Cl a | 0.7606 | 0.4943 | 0.4118 | 0.0152 | 0.0311 | 0.0525 | 0.0329 | 2.60 |
| Cl a | 0.9762 | 0.7761 | 0.4445 | 0.0141 | 0.0322 | 0.0496 | 0.0320 | 2.52 |
| Cl a | 0.2224 | 0.5118 | 0.3845 | 0.0145 | 0.0375 | 0.0541 | 0.0354 | 2.79 |
| Cl a | 0.2474 | 0.4991 | 0.5886 | 0.0145 | 0.0360 | 0.0564 | 0.0356 | 2.81 |
| Cl a | 0.7706 | 0.4859 | 0.6175 | 0.0142 | 0.0349 | 0.0451 | 0.0314 | 2.48 |
| Cl a | 0.0172 | 0.2227 | 0.5622 | 0.0134 | 0.0347 | 0.0497 | 0.0326 | 2.57 |
| Cl a | 0.6976 | 0.5470 | 0.8907 | 0.0130 | 0.0327 | 0.0556 | 0.0338 | 2.67 |
| Cl a | 0.9368 | 0.3140 | 0.9390 | 0.0155 | 0.0326 | 0.0334 | 0.0272 | 2.14 |
| Cl a | 0.4233 | 0.3271 | 0.9165 | 0.0163 | 0.0333 | 0.0348 | 0.0281 | 2.22 |
| Cl a | 0.6263 | 0.1255 | 0.7809 | 0.0134 | 0.0357 | 0.0553 | 0.0348 | 2.75 |
| Cl a | 0.3080 | 0.8473 | 0.7244 | 0.0148 | 0.0359 | 0.0619 | 0.0375 | 2.96 |
| Cl a | 0.8345 | 0.8317 | 0.7579 | 0.0143 | 0.0338 | 0.0636 | 0.0372 | 2.94 |
| Cl a | 0.0786 | 0.1630 | 0.0687 | 0.0152 | 0.0367 | 0.0450 | 0.0323 | 2.55 |
| Cl a | 0.7933 | 0.9379 | 0.1095 | 0.0137 | 0.0418 | 0.0522 | 0.0359 | 2.83 |
| Cl a | 0.5557 | 0.1813 | 0.0570 | 0.0152 | 0.0360 | 0.0432 | 0.0315 | 2.48 |
| Cl a | 0.6655 | 0.1521 | 0.2781 | 0.0154 | 0.0389 | 0.0444 | 0.0329 | 2.60 |
| Cl a | 0.1818 | 0.1743 | 0.2656 | 0.0146 | 0.0337 | 0.0490 | 0.0325 | 2.56 |
| Cl a | 0.3718 | 0.8979 | 0.2291 | 0.0138 | 0.0405 | 0.0430 | 0.0324 | 2.56 |
| Cl a | 0.1551 | 0.0150 | 0.3886 | 0.0148 | 0.0315 | 0.0355 | 0.0273 | 2.15 |
| Cl a | 0.4640 | 0.2629 | 0.4464 | 0.0137 | 0.0357 | 0.0612 | 0.0369 | 2.91 |
| Cl a | 0.6677 | 0.0015 | 0.4155 | 0.0142 | 0.0351 | 0.0440 | 0.0311 | 2.45 |
| Cl a | 0.8654 | 0.9902 | 0.6132 | 0.0149 | 0.0326 | 0.0532 | 0.0336 | 2.65 |
| Cl a | 0.3320 | 0.0031 | 0.5776 | 0.0141 | 0.0348 | 0.0626 | 0.0372 | 2.93 |
| Cl a | 0.5518 | 0.7238 | 0.5519 | 0.0140 | 0.0377 | 0.0725 | 0.0414 | 3.27 |
| Cl a | 0.1897 | 0.0571 | 0.8904 | 0.0135 | 0.0337 | 0.0549 | 0.0340 | 2.69 |
| Cl a | 0.5011 | 0.8335 | 0.9165 | 0.0140 | 0.0330 | 0.0508 | 0.0326 | 2.58 |
| Cl a | 0.0137 | 0.8184 | 0.9460 | 0.0140 | 0.0352 | 0.0543 | 0.0345 | 2.72 |
| Ca a | 0.9994 | 0.0005 | 0.4986 | 0.0147 | 0.0156 | 0.0175 | 0.0159 | 1.26 |
| Ca a | 0.1674 | 0.8335 | 0.8369 | 0.0144 | 0.0155 | 0.0170 | 0.0156 | 1.24 |
| Ca a | 0.7463 | 0.7472 | 0.9976 | 0.0146 | 0.0154 | 0.0164 | 0.0155 | 1.22 |
| Ca a | 0.0859 | 0.4170 | 0.6725 | 0.0148 | 0.0150 | 0.0164 | 0.0154 | 1.22 |
| Rb a | 0.4316 | 0.3758 | 0.2546 | 0.0310 | 0.0397 | 0.0443 | 0.0383 | 3.03 |
| Rb a | 0.1787 | 0.1359 | 0.7498 | 0.0297 | 0.0327 | 0.0506 | 0.0377 | 2.97 |
| Rb a | 0.6047 | 0.2113 | 0.5968 | 0.0292 | 0.0383 | 0.0398 | 0.0358 | 2.83 |
| Rb a | 0.7333 | 0.4491 | 0.0699 | 0.0306 | 0.0386 | 0.0463 | 0.0385 | 3.04 |
| Rb a | 0.1600 | 0.5321 | 0.9209 | 0.0332 | 0.0356 | 0.0380 | 0.0356 | 2.81 |
| Rb a | 0.3981 | 0.7976 | 0.4118 | 0.0341 | 0.0348 | 0.0379 | 0.0356 | 2.81 |
| Rb a | 0.8216 | 0.8776 | 0.2597 | 0.0310 | 0.0395 | 0.0442 | 0.0382 | 3.02 |
| Rb a | 0.5694 | 0.6235 | 0.7491 | 0.0291 | 0.0352 | 0.0428 | 0.0357 | 2.82 |
| Rb a | 0.9934 | 0.7050 | 0.5890 | 0.0318 | 0.0394 | 0.0521 | 0.0411 | 3.25 |
| Rb a | 0.3391 | 0.9608 | 0.0785 | 0.0325 | 0.0391 | 0.0506 | 0.0407 | 3.21 |
| Rb a | 0.7617 | 0.0443 | 0.9211 | 0.0315 | 0.0346 | 0.0450 | 0.0371 | 2.93 |
| Rb a | 0.0075 | 0.2851 | 0.4142 | 0.0303 | 0.0369 | 0.0450 | 0.0374 | 2.95 |
| Sr a | 0.4994 | 0.4943 | 0.4982 | 0.0162 | 0.0169 | 0.0183 | 0.0171 | 1.35 |
| Sr a | 0.3146 | 0.6636 | 0.1686 | 0.0148 | 0.0156 | 0.0197 | 0.0167 | 1.32 |
| Sr a | 0.8531 | 0.1701 | 0.1687 | 0.0158 | 0.0160 | 0.0204 | 0.0174 | 1.38 |
| Sr a | 0.5852 | 0.9202 | 0.6687 | 0.0157 | 0.0170 | 0.0176 | 0.0168 | 1.32 |
| Cd a | 0.9154 | 0.5860 | 0.3369 | 0.0160 | 0.0164 | 0.0172 | 0.0166 | 1.31 |
| Cd a | 0.4197 | 0.0818 | 0.3372 | 0.0152 | 0.0163 | 0.0180 | 0.0165 | 1.30 |
| Cd a | 0.6700 | 0.3360 | 0.8366 | 0.0144 | 0.0171 | 0.0188 | 0.0168 | 1.32 |
| Cd a | 0.2512 | 0.2460 | 0.9943 | 0.0153 | 0.0171 | 0.0183 | 0.0169 | 1.34 |

| T (K) | Mean U of Cl | Mean U of Ca | Mean U of Rb | Mean U of Sr | Mean U of Cd |
| --- | --- | --- | --- | --- | --- |
| 0 | 0.0049 | 0.0028 | 0.0037 | 0.0021 | 0.0020 |
| 100 | 0.0120 | 0.0060 | 0.0130 | 0.0060 | 0.0059 |
| 200 | 0.0224 | 0.0107 | 0.0252 | 0.0115 | 0.0112 |
| 300 | 0.0332 | 0.0156 | 0.0376 | 0.0170 | 0.0167 |
| 400 | 0.0441 | 0.0206 | 0.0501 | 0.0226 | 0.0222 |
| 600 | 0.0658 | 0.0307 | 0.0750 | 0.0338 | 0.0332 |
| 900 | 0.0986 | 0.0460 | 0.1125 | 0.0506 | 0.0497 |

#### The strongest X-ray line, worked through

For 0 4 2, d = 2.6674 Å, so 2θ = 33.57° and sin θ/λ = 0.1874 per Å. Each element's sum is over its atoms in the calculated cell of 60, and holds their phases and thermal factors.

| Element | f (electrons) | Sum, real part | Imaginary part |
| --- | --- | --- | --- |
| Cl | 12.38 | 20.770 | 0.180 |
| Ca | 14.65 | 3.826 | 0.021 |
| Rb | 29.96 | 10.603 | 0.138 |
| Sr | 30.54 | 3.794 | 0.008 |
| Cd | 39.68 | 3.807 | 0.053 |

Adding f times each sum gives |F| = 897.8 electrons. The line's strength is |F|² times the number of equivalent reflections, 2, times the Lorentz and polarisation factor (1 + cos²2θ)/(sin²θ·cos θ) = 21.2. Neutrons have the same form without the factor 1 + cos²2θ.

#### Lines

From 2θ = 3.1° to 70°, 424 distinct reflections reach 1% of the strongest for X-rays or for neutrons. These are the 150 strongest. Reflections that overlap are listed apart.

| h k l | d (Å) | 2θ (°) | Equivalents | X-ray F (electrons) | X-ray strength (strongest = 100) | Neutron F (fm) | Neutron strength (strongest = 100) |
| --- | --- | --- | --- | --- | --- | --- | --- |
| 0 0 1 | 18.5425 | 4.76 | 2 | 31.2 | 6.6 | 1.1 | 0.0 |
| 0 1 −1 | 12.3304 | 7.16 | 2 | 50.9 | 7.7 | 3.8 | 0.3 |
| 0 1 0 | 12.3144 | 7.17 | 2 | 60.8 | 11.0 | 4.2 | 0.3 |
| 0 0 2 | 9.2713 | 9.53 | 2 | 64.5 | 7.0 | 8.0 | 0.6 |
| 0 1 1 | 8.9700 | 9.85 | 2 | 61.5 | 5.9 | 4.1 | 0.2 |
| 0 0 3 | 6.1808 | 14.32 | 2 | 83.2 | 5.1 | 16.2 | 1.2 |
| 1 −1 2 | 5.3562 | 16.54 | 2 | 142.1 | 11.1 | 69.7 | 16.6 |
| 1 1 −3 | 5.3450 | 16.57 | 2 | 137.9 | 10.4 | 67.9 | 15.7 |
| 0 2 1 | 5.3348 | 16.60 | 2 | 110.9 | 6.7 | 59.8 | 12.1 |
| 1 0 −3 | 5.2958 | 16.73 | 2 | 102.4 | 5.6 | 15.7 | 0.8 |
| 1 −2 1 | 4.9100 | 18.05 | 2 | 130.2 | 7.8 | 22.7 | 1.5 |
| 1 0 −4 | 4.3392 | 20.45 | 2 | 123.6 | 5.4 | 15.8 | 0.6 |
| 0 2 −5 | 3.7842 | 23.49 | 2 | 515.0 | 70.4 | 5.2 | 0.0 |
| −1 1 4 | 3.7829 | 23.50 | 2 | 551.9 | 80.8 | 36.1 | 2.2 |
| 2 0 −1 | 3.7827 | 23.50 | 2 | 521.9 | 72.2 | 42.4 | 3.1 |
| 1 1 3 | 3.7799 | 23.52 | 2 | 537.9 | 76.6 | 30.4 | 1.6 |
| 1 −3 1 | 3.7797 | 23.52 | 2 | 551.5 | 80.5 | 34.3 | 2.0 |
| 1 3 −2 | 3.7689 | 23.59 | 2 | 540.6 | 76.9 | 30.3 | 1.6 |
| 1 −2 4 | 3.6210 | 24.57 | 2 | 107.6 | 2.8 | 62.2 | 6.1 |
| 1 2 −5 | 3.6141 | 24.61 | 2 | 24.8 | 0.1 | 51.9 | 4.2 |
| 2 1 −1 | 3.6129 | 24.62 | 2 | 138.8 | 4.6 | 9.0 | 0.1 |
| 2 1 −3 | 3.4835 | 25.55 | 2 | 80.7 | 1.4 | 60.0 | 5.3 |
| 2 1 0 | 3.4828 | 25.56 | 2 | 147.4 | 4.8 | 14.4 | 0.3 |
| 2 −1 2 | 3.2663 | 27.28 | 2 | 73.6 | 1.0 | 59.6 | 4.6 |
| 2 1 −4 | 3.2611 | 27.33 | 2 | 163.0 | 5.1 | 74.9 | 7.2 |
| 1 −1 5 | 3.2296 | 27.60 | 2 | 182.7 | 6.3 | 115.1 | 16.7 |
| 2 −2 1 | 3.2288 | 27.60 | 2 | 127.7 | 3.1 | 84.6 | 9.0 |
| 1 −3 4 | 3.2273 | 27.62 | 2 | 213.6 | 8.6 | 106.6 | 14.3 |
| 1 1 −6 | 3.2268 | 27.62 | 2 | 193.5 | 7.1 | 123.9 | 19.4 |
| 2 0 2 | 3.2268 | 27.62 | 2 | 99.4 | 1.9 | 104.5 | 13.8 |
| 2 0 −4 | 3.2261 | 27.63 | 2 | 97.0 | 1.8 | 99.4 | 12.5 |
| 0 2 4 | 3.2222 | 27.66 | 2 | 252.1 | 11.9 | 186.1 | 43.6 |
| 1 3 −5 | 3.2202 | 27.68 | 2 | 201.0 | 7.6 | 99.6 | 12.5 |
| 2 2 −3 | 3.2196 | 27.68 | 2 | 148.0 | 4.1 | 94.6 | 11.2 |
| 0 4 −1 | 3.2155 | 27.72 | 2 | 252.5 | 11.9 | 206.3 | 53.3 |
| 1 −2 5 | 3.1702 | 28.13 | 2 | 146.0 | 3.9 | 84.1 | 8.6 |
| 1 2 −6 | 3.1655 | 28.17 | 2 | 73.9 | 1.0 | 74.3 | 6.7 |
| 0 0 6 | 3.0904 | 28.87 | 2 | 287.2 | 14.2 | 224.3 | 58.4 |
| −2 2 2 | 3.0895 | 28.88 | 2 | 300.9 | 15.5 | 263.1 | 80.3 |
| 0 4 −4 | 3.0826 | 28.94 | 2 | 291.8 | 14.5 | 225.5 | 58.7 |
| 2 2 0 | 3.0820 | 28.95 | 2 | 282.2 | 13.6 | 256.3 | 75.8 |
| 1 0 5 | 3.0797 | 28.97 | 2 | 161.0 | 4.4 | 65.7 | 5.0 |
| −2 1 4 | 2.9972 | 29.79 | 2 | 147.9 | 3.5 | 62.5 | 4.3 |
| 1 4 −2 | 2.9849 | 29.91 | 2 | 184.4 | 5.4 | 60.5 | 4.0 |
| 1 −4 3 | 2.9188 | 30.60 | 2 | 142.7 | 3.1 | 70.4 | 5.2 |
| 2 −3 0 | 2.8517 | 31.34 | 2 | 85.8 | 1.1 | 66.4 | 4.4 |
| 2 3 −2 | 2.8425 | 31.45 | 2 | 167.7 | 4.0 | 86.2 | 7.3 |
| 2 −1 4 | 2.7277 | 32.81 | 2 | 195.8 | 5.0 | 54.7 | 2.7 |
| −2 1 5 | 2.7256 | 32.83 | 2 | 137.5 | 2.5 | 88.9 | 7.2 |
| 2 −2 4 | 2.6781 | 33.43 | 2 | 848.5 | 90.1 | 336.9 | 100.0 |
| 2 2 −6 | 2.6725 | 33.50 | 2 | 843.8 | 88.7 | 332.8 | 97.2 |
| 0 4 2 | 2.6674 | 33.57 | 2 | 897.8 | 100.0 | 337.3 | 99.5 |
| 2 3 0 | 2.6602 | 33.66 | 2 | 151.5 | 2.8 | 79.9 | 5.6 |
| −2 3 3 | 2.5154 | 35.66 | 2 | 200.4 | 4.4 | 59.8 | 2.8 |
| 2 3 −6 | 2.5119 | 35.72 | 2 | 239.6 | 6.2 | 76.1 | 4.5 |
| 2 3 1 | 2.5094 | 35.75 | 2 | 181.5 | 3.6 | 78.8 | 4.8 |
| 0 2 −8 | 2.4566 | 36.55 | 2 | 90.8 | 0.8 | 139.2 | 14.5 |
| −2 2 5 | 2.4547 | 36.58 | 2 | 117.7 | 1.4 | 95.1 | 6.8 |
| 1 1 6 | 2.4543 | 36.58 | 2 | 170.1 | 3.0 | 83.4 | 5.2 |
| 0 4 −7 | 2.4536 | 36.59 | 2 | 93.4 | 0.9 | 103.4 | 8.0 |
| 1 −5 3 | 2.4513 | 36.63 | 2 | 117.0 | 1.4 | 87.8 | 5.7 |
| 2 2 3 | 2.4511 | 36.63 | 2 | 125.6 | 1.6 | 100.6 | 7.5 |
| 1 5 −4 | 2.4463 | 36.71 | 2 | 108.4 | 1.2 | 85.0 | 5.4 |
| 3 −1 1 | 2.3940 | 37.54 | 2 | 300.5 | 8.8 | 149.2 | 15.8 |
| 2 0 5 | 2.3935 | 37.55 | 2 | 171.2 | 2.8 | 79.2 | 4.5 |
| 2 −4 3 | 2.3934 | 37.55 | 2 | 184.5 | 3.3 | 98.1 | 6.8 |
| 2 0 −7 | 2.3930 | 37.56 | 2 | 159.1 | 2.5 | 78.7 | 4.4 |
| 3 1 −4 | 2.3910 | 37.59 | 2 | 279.1 | 7.5 | 134.1 | 12.8 |
| −1 3 5 | 2.3903 | 37.60 | 2 | 137.9 | 1.8 | 86.8 | 5.3 |
| 1 3 4 | 2.3878 | 37.64 | 2 | 147.1 | 2.1 | 87.0 | 5.4 |
| 2 4 −5 | 2.3859 | 37.67 | 2 | 185.9 | 3.3 | 96.2 | 6.6 |
| 3 −2 0 | 2.3506 | 38.26 | 2 | 238.7 | 5.3 | 65.3 | 2.9 |
| 3 0 −5 | 2.2768 | 39.55 | 2 | 235.1 | 4.8 | 54.5 | 1.9 |
| 1 −1 8 | 2.1861 | 41.26 | 2 | 562.6 | 24.9 | 141.1 | 12.0 |
| 3 −3 0 | 2.1855 | 41.28 | 2 | 415.8 | 13.6 | 68.6 | 2.8 |
| 1 1 −9 | 2.1852 | 41.28 | 2 | 577.2 | 26.2 | 149.9 | 13.5 |
| −3 1 5 | 2.1846 | 41.29 | 2 | 378.5 | 11.3 | 37.4 | 0.8 |
| 1 −5 6 | 2.1833 | 41.32 | 2 | 591.2 | 27.4 | 157.1 | 14.8 |
| 0 2 7 | 2.1830 | 41.33 | 2 | 557.4 | 24.4 | 123.9 | 9.2 |
| 3 1 2 | 2.1829 | 41.33 | 2 | 368.6 | 10.7 | 39.4 | 0.9 |
| −2 4 3 | 2.1826 | 41.33 | 2 | 548.3 | 23.6 | 138.5 | 11.5 |
| 1 5 −7 | 2.1797 | 41.39 | 2 | 608.2 | 28.9 | 174.8 | 18.3 |
| 3 3 −3 | 2.1792 | 41.40 | 2 | 389.7 | 11.9 | 56.0 | 1.9 |
| 0 6 −3 | 2.1774 | 41.44 | 2 | 527.7 | 21.7 | 91.0 | 4.9 |
| 2 4 1 | 2.1773 | 41.44 | 2 | 534.5 | 22.3 | 141.1 | 11.9 |
| 0 4 5 | 2.0553 | 44.02 | 2 | 213.0 | 3.1 | 144.4 | 11.2 |
| 0 6 0 | 2.0524 | 44.09 | 2 | 115.0 | 0.9 | 116.6 | 7.3 |
| 1 −4 9 | 1.9104 | 47.56 | 2 | 92.8 | 0.5 | 94.9 | 4.2 |
| 0 4 −10 | 1.8921 | 48.05 | 2 | 572.3 | 18.3 | 185.5 | 15.9 |
| −2 2 8 | 1.8915 | 48.06 | 2 | 588.9 | 19.4 | 223.4 | 23.0 |
| 4 0 −2 | 1.8914 | 48.07 | 2 | 524.3 | 15.3 | 258.0 | 30.7 |
| 2 2 6 | 1.8900 | 48.10 | 2 | 569.0 | 18.0 | 218.8 | 22.0 |
| 2 −6 2 | 1.8898 | 48.11 | 2 | 600.0 | 20.1 | 228.1 | 23.9 |
| 2 6 −4 | 1.8844 | 48.26 | 2 | 573.9 | 18.2 | 217.3 | 21.6 |
| 4 −1 0 | 1.8518 | 49.16 | 2 | 217.7 | 2.5 | 125.6 | 7.0 |
| 4 1 −4 | 1.8499 | 49.21 | 2 | 152.2 | 1.2 | 124.9 | 6.9 |
| 4 −1 1 | 1.8160 | 50.20 | 2 | 119.2 | 0.7 | 112.5 | 5.4 |
| 4 1 −5 | 1.8142 | 50.25 | 2 | 59.3 | 0.2 | 112.6 | 5.4 |
| 2 0 8 | 1.8095 | 50.39 | 2 | 157.4 | 1.2 | 171.9 | 12.6 |
| 3 −5 2 | 1.8092 | 50.40 | 2 | 131.2 | 0.9 | 130.5 | 7.3 |
| 2 0 −10 | 1.8092 | 50.40 | 2 | 153.2 | 1.2 | 170.5 | 12.4 |
| −3 1 8 | 1.8089 | 50.41 | 2 | 157.3 | 1.2 | 115.1 | 5.6 |
| 2 −6 5 | 1.8082 | 50.43 | 2 | 117.8 | 0.7 | 160.8 | 11.0 |
| 3 1 5 | 1.8081 | 50.43 | 2 | 169.7 | 1.4 | 125.1 | 6.7 |
| −1 3 8 | 1.8075 | 50.45 | 2 | 148.3 | 1.1 | 117.1 | 5.8 |
| −2 4 6 | 1.8074 | 50.45 | 2 | 150.0 | 1.1 | 179.2 | 13.6 |
| 1 3 7 | 1.8065 | 50.48 | 2 | 140.7 | 1.0 | 111.3 | 5.3 |
| −2 6 1 | 1.8063 | 50.49 | 2 | 217.6 | 2.4 | 194.9 | 16.1 |
| 1 −7 2 | 1.8045 | 50.54 | 2 | 155.3 | 1.2 | 111.7 | 5.3 |
| 2 4 4 | 1.8045 | 50.54 | 2 | 145.0 | 1.0 | 178.7 | 13.5 |
| 2 6 −7 | 1.8034 | 50.57 | 2 | 118.6 | 0.7 | 157.9 | 10.6 |
| 3 5 −5 | 1.8032 | 50.58 | 2 | 116.1 | 0.7 | 125.6 | 6.7 |
| 1 7 −3 | 1.8017 | 50.62 | 2 | 159.4 | 1.3 | 118.5 | 5.9 |
| 2 6 −1 | 1.8017 | 50.62 | 2 | 229.4 | 2.6 | 197.9 | 16.6 |
| 0 2 −11 | 1.7848 | 51.14 | 2 | 160.5 | 1.2 | 116.1 | 5.6 |
| −3 3 6 | 1.7833 | 51.18 | 2 | 205.7 | 2.0 | 104.8 | 4.6 |
| −3 5 1 | 1.7831 | 51.19 | 2 | 224.6 | 2.4 | 121.6 | 6.1 |
| 0 6 −9 | 1.7817 | 51.23 | 2 | 174.2 | 1.5 | 133.7 | 7.4 |
| 3 3 3 | 1.7802 | 51.28 | 2 | 243.0 | 2.8 | 121.1 | 6.1 |
| 0 6 3 | 1.7783 | 51.34 | 2 | 86.8 | 0.4 | 113.7 | 5.3 |
| 3 5 −2 | 1.7775 | 51.36 | 2 | 242.6 | 2.8 | 123.6 | 6.3 |
| 1 −4 10 | 1.7665 | 51.71 | 2 | 108.3 | 0.6 | 115.5 | 5.4 |
| 1 4 −11 | 1.7648 | 51.76 | 2 | 143.7 | 1.0 | 108.0 | 4.8 |
| −1 5 6 | 1.6892 | 54.26 | 2 | 379.3 | 6.1 | 33.4 | 0.4 |
| 1 5 5 | 1.6877 | 54.31 | 2 | 356.6 | 5.4 | 21.2 | 0.2 |
| −1 7 1 | 1.6876 | 54.31 | 2 | 396.0 | 6.6 | 44.8 | 0.8 |
| 1 7 0 | 1.6854 | 54.39 | 2 | 381.0 | 6.1 | 40.2 | 0.6 |
| 1 −1 11 | 1.6331 | 56.29 | 2 | 186.5 | 1.4 | 116.1 | 4.8 |
| 1 1 −12 | 1.6326 | 56.30 | 2 | 205.0 | 1.6 | 133.7 | 6.4 |
| −4 4 1 | 1.6326 | 56.31 | 2 | 88.2 | 0.3 | 109.6 | 4.3 |
| 0 2 10 | 1.6314 | 56.35 | 2 | 133.0 | 0.7 | 201.9 | 14.5 |
| 1 −7 8 | 1.6304 | 56.39 | 2 | 142.7 | 0.8 | 110.9 | 4.4 |
| 1 7 −9 | 1.6283 | 56.47 | 2 | 149.9 | 0.9 | 122.3 | 5.3 |
| 4 4 −3 | 1.6280 | 56.48 | 2 | 90.9 | 0.3 | 110.4 | 4.3 |
| 0 8 −5 | 1.6271 | 56.51 | 2 | 168.8 | 1.1 | 186.4 | 12.3 |
| 0 0 12 | 1.5452 | 59.80 | 2 | 403.6 | 5.5 | 99.0 | 3.2 |
| −4 4 4 | 1.5448 | 59.82 | 2 | 407.2 | 5.6 | 192.9 | 12.1 |
| 0 8 −8 | 1.5413 | 59.97 | 2 | 432.1 | 6.3 | 115.6 | 4.3 |
| 4 4 0 | 1.5410 | 59.98 | 2 | 371.9 | 4.7 | 179.5 | 10.4 |
| 4 5 −6 | 1.5183 | 60.97 | 2 | 167.5 | 0.9 | 117.7 | 4.4 |
| 3 −3 9 | 1.5001 | 61.80 | 2 | 122.9 | 0.5 | 121.6 | 4.6 |
| 3 3 −12 | 1.4977 | 61.90 | 2 | 120.9 | 0.5 | 117.2 | 4.2 |
| 0 6 6 | 1.4950 | 62.03 | 2 | 129.7 | 0.5 | 152.1 | 7.1 |
| 0 8 1 | 1.4934 | 62.10 | 2 | 173.9 | 0.9 | 200.1 | 12.3 |
| 1 −3 13 | 1.4313 | 65.12 | 2 | 408.0 | 4.7 | 144.3 | 6.0 |
| 1 3 −14 | 1.4306 | 65.16 | 2 | 394.2 | 4.4 | 127.0 | 4.6 |
| 1 −7 11 | 1.4297 | 65.20 | 2 | 417.7 | 4.9 | 145.1 | 6.0 |
| 1 7 −12 | 1.4282 | 65.28 | 2 | 388.0 | 4.2 | 115.5 | 3.8 |
| 1 −9 4 | 1.4265 | 65.37 | 2 | 411.8 | 4.7 | 123.5 | 4.3 |
| 1 9 −5 | 1.4247 | 65.46 | 2 | 402.9 | 4.5 | 122.8 | 4.3 |

### Ordering F3-820

DFT's static cell, in P1, has a = 7.543, b = 12.993 and c = 19.747 Å, with α = 109.0°, β = 100.7° and γ = 90.2°. The thermal strain comes from the learned potential's phonons in twelve strained cells. To first order it is the elastic compliance times Σ E·γ/V, where E is a mode's energy with its zero-point part, γ its Grüneisen tensor and V the volume. At 300 K that gives −0.32%, 1.16% and 1.44% along a, b and c. The cell then has a = 7.519, b = 13.144 and c = 20.031 Å, with α = 109.2°, β = 100.7° and γ = 90.2°, which is 2.1% larger in volume. The fractional coordinates are left as DFT's.

#### Thermal motion

An atom of mass m has U = Σ E·e·e*/(m·ω²), averaged over the mesh's wave vectors and summed over the branches, where E is a mode's energy with its zero-point part and e the atom's part of its eigenvector. These come from the learned potential's harmonic phonons, on a mesh of 10×6×4. A finite mesh misses a little of the longest waves' motion. At 300 K the distinct sites have the following, in Å², with B = 8π²U for the mean.

| Element and Wyckoff letter | x | y | z | Least U | Middle | Greatest | Mean U | B |
| --- | --- | --- | --- | --- | --- | --- | --- | --- |
| Cl a | 0.8575 | 0.8448 | 0.2246 | 0.0142 | 0.0369 | 0.0492 | 0.0334 | 2.64 |
| Cl a | 0.0881 | 0.5819 | 0.2460 | 0.0150 | 0.0319 | 0.0422 | 0.0297 | 2.34 |
| Cl a | 0.6011 | 0.6202 | 0.2692 | 0.0144 | 0.0378 | 0.0407 | 0.0309 | 2.44 |
| Cl a | 0.4993 | 0.6145 | 0.9350 | 0.0154 | 0.0576 | 0.0655 | 0.0462 | 3.65 |
| Cl a | 0.6849 | 0.3381 | 0.8894 | 0.0149 | 0.0414 | 0.0548 | 0.0371 | 2.93 |
| Cl a | 0.9929 | 0.5828 | 0.9254 | 0.0150 | 0.0402 | 0.0665 | 0.0406 | 3.20 |
| Cl a | 0.8909 | 0.4180 | 0.7339 | 0.0156 | 0.0396 | 0.0572 | 0.0375 | 2.96 |
| Cl a | 0.3930 | 0.3884 | 0.7296 | 0.0145 | 0.0518 | 0.0603 | 0.0422 | 3.33 |
| Cl a | 0.1482 | 0.1532 | 0.7773 | 0.0148 | 0.0430 | 0.0574 | 0.0384 | 3.03 |
| Cl a | 0.2497 | 0.0648 | 0.5785 | 0.0152 | 0.0383 | 0.1032 | 0.0522 | 4.12 |
| Cl a | 0.9921 | 0.3102 | 0.5391 | 0.0159 | 0.0377 | 0.0894 | 0.0477 | 3.76 |
| Cl a | 0.7518 | 0.1084 | 0.6124 | 0.0144 | 0.0386 | 0.0816 | 0.0449 | 3.54 |
| Cl a | 0.7478 | 0.9055 | 0.4147 | 0.0144 | 0.0385 | 0.0516 | 0.0348 | 2.75 |
| Cl a | 0.2426 | 0.8645 | 0.3849 | 0.0138 | 0.0315 | 0.0346 | 0.0267 | 2.11 |
| Cl a | 0.9893 | 0.6709 | 0.4405 | 0.0147 | 0.0411 | 0.0623 | 0.0394 | 3.11 |
| Cl a | 0.2970 | 0.6628 | 0.1174 | 0.0138 | 0.0357 | 0.0651 | 0.0382 | 3.01 |
| Cl a | 0.0625 | 0.3844 | 0.0605 | 0.0146 | 0.0371 | 0.0426 | 0.0314 | 2.48 |
| Cl a | 0.5660 | 0.4139 | 0.0798 | 0.0157 | 0.0368 | 0.0393 | 0.0306 | 2.41 |
| Cl a | 0.3732 | 0.3407 | 0.2153 | 0.0141 | 0.0400 | 0.0506 | 0.0349 | 2.76 |
| Cl a | 0.7073 | 0.1291 | 0.2733 | 0.0159 | 0.0342 | 0.0575 | 0.0358 | 2.83 |
| Cl a | 0.1666 | 0.0703 | 0.2347 | 0.0152 | 0.0351 | 0.0525 | 0.0343 | 2.71 |
| Cl a | 0.9447 | 0.1022 | 0.9224 | 0.0147 | 0.0420 | 0.0592 | 0.0386 | 3.05 |
| Cl a | 0.2057 | 0.8545 | 0.8946 | 0.0137 | 0.0437 | 0.0720 | 0.0431 | 3.40 |
| Cl a | 0.4432 | 0.1190 | 0.9307 | 0.0153 | 0.0359 | 0.0468 | 0.0326 | 2.58 |
| Cl a | 0.3434 | 0.8805 | 0.7344 | 0.0180 | 0.0332 | 0.0441 | 0.0318 | 2.51 |
| Cl a | 0.8443 | 0.9036 | 0.7463 | 0.0148 | 0.0428 | 0.0459 | 0.0345 | 2.73 |
| Cl a | 0.6285 | 0.6717 | 0.7793 | 0.0150 | 0.0372 | 0.0476 | 0.0333 | 2.63 |
| Cl a | 0.8386 | 0.6268 | 0.6187 | 0.0165 | 0.0370 | 0.0451 | 0.0329 | 2.59 |
| Cl a | 0.5400 | 0.8240 | 0.5609 | 0.0148 | 0.0357 | 0.0548 | 0.0351 | 2.77 |
| Cl a | 0.3366 | 0.5921 | 0.5960 | 0.0157 | 0.0425 | 0.0523 | 0.0368 | 2.91 |
| Cl a | 0.1348 | 0.3716 | 0.3789 | 0.0163 | 0.0418 | 0.1112 | 0.0564 | 4.46 |
| Cl a | 0.6450 | 0.4291 | 0.4198 | 0.0161 | 0.0321 | 0.1316 | 0.0599 | 4.73 |
| Cl a | 0.4589 | 0.1502 | 0.4411 | 0.0146 | 0.0369 | 0.0620 | 0.0378 | 2.99 |
| Cl a | 0.8147 | 0.1596 | 0.1044 | 0.0143 | 0.0410 | 0.0608 | 0.0387 | 3.06 |
| Cl a | 0.5080 | 0.9299 | 0.0942 | 0.0153 | 0.0397 | 0.0690 | 0.0413 | 3.26 |
| Cl a | 0.9595 | 0.8750 | 0.0544 | 0.0158 | 0.0380 | 0.0706 | 0.0415 | 3.27 |
| Sr a | 0.0796 | 0.2418 | 0.6618 | 0.0162 | 0.0180 | 0.0204 | 0.0182 | 1.44 |
| Ca a | 0.5017 | 0.9858 | 0.4994 | 0.0153 | 0.0159 | 0.0174 | 0.0162 | 1.28 |
| Cd a | 0.5861 | 0.7487 | 0.6707 | 0.0169 | 0.0175 | 0.0192 | 0.0179 | 1.41 |
| Sr a | 0.9984 | 0.5013 | 0.5009 | 0.0164 | 0.0195 | 0.0199 | 0.0186 | 1.47 |
| Rb a | 0.5840 | 0.1090 | 0.7531 | 0.0345 | 0.0378 | 0.0798 | 0.0507 | 4.01 |
| Rb a | 0.8208 | 0.3814 | 0.2442 | 0.0300 | 0.0349 | 0.0655 | 0.0435 | 3.43 |
| Rb a | 0.4012 | 0.6245 | 0.4050 | 0.0265 | 0.0410 | 0.0519 | 0.0398 | 3.14 |
| Rb a | 0.2513 | 0.3763 | 0.9210 | 0.0334 | 0.0429 | 0.0502 | 0.0422 | 3.33 |
| Rb a | 0.8312 | 0.6201 | 0.0811 | 0.0356 | 0.0409 | 0.0425 | 0.0397 | 3.13 |
| Rb a | 0.5803 | 0.3784 | 0.5836 | 0.0376 | 0.0422 | 0.0504 | 0.0434 | 3.43 |
| Rb a | 0.1701 | 0.6301 | 0.7538 | 0.0310 | 0.0456 | 0.0476 | 0.0414 | 3.27 |
| Rb a | 0.4435 | 0.8835 | 0.2554 | 0.0307 | 0.0318 | 0.0430 | 0.0351 | 2.77 |
| Rb a | 0.0139 | 0.0953 | 0.4013 | 0.0319 | 0.0407 | 0.0464 | 0.0397 | 3.14 |
| Rb a | 0.6711 | 0.8958 | 0.9149 | 0.0362 | 0.0399 | 0.1012 | 0.0591 | 4.67 |
| Rb a | 0.2420 | 0.1222 | 0.0732 | 0.0337 | 0.0394 | 0.0555 | 0.0429 | 3.38 |
| Rb a | 0.9986 | 0.8708 | 0.5936 | 0.0316 | 0.0402 | 0.0493 | 0.0404 | 3.19 |
| Ca a | 0.6815 | 0.5014 | 0.8313 | 0.0152 | 0.0166 | 0.0190 | 0.0169 | 1.34 |
| Cd a | 0.3310 | 0.5006 | 0.1653 | 0.0152 | 0.0166 | 0.0193 | 0.0171 | 1.35 |
| Cd a | 0.1539 | 0.9998 | 0.8323 | 0.0150 | 0.0171 | 0.0193 | 0.0171 | 1.35 |
| Cd a | 0.8366 | 0.0025 | 0.1641 | 0.0160 | 0.0173 | 0.0179 | 0.0171 | 1.35 |
| Sr a | 0.2536 | 0.7557 | 0.0051 | 0.0159 | 0.0186 | 0.0202 | 0.0182 | 1.44 |
| Ca a | 0.9182 | 0.7468 | 0.3280 | 0.0151 | 0.0163 | 0.0170 | 0.0161 | 1.27 |
| Ca a | 0.7498 | 0.2550 | 0.9997 | 0.0158 | 0.0166 | 0.0184 | 0.0169 | 1.34 |
| Sr a | 0.4165 | 0.2458 | 0.3284 | 0.0162 | 0.0184 | 0.0195 | 0.0180 | 1.42 |

| T (K) | Mean U of Cl | Mean U of Sr | Mean U of Ca | Mean U of Cd | Mean U of Rb |
| --- | --- | --- | --- | --- | --- |
| 0 | 0.0051 | 0.0022 | 0.0029 | 0.0020 | 0.0039 |
| 100 | 0.0137 | 0.0065 | 0.0063 | 0.0061 | 0.0148 |
| 200 | 0.0259 | 0.0123 | 0.0113 | 0.0116 | 0.0289 |
| 300 | 0.0384 | 0.0183 | 0.0165 | 0.0173 | 0.0432 |
| 400 | 0.0509 | 0.0243 | 0.0218 | 0.0230 | 0.0574 |
| 600 | 0.0762 | 0.0363 | 0.0326 | 0.0344 | 0.0861 |
| 900 | 0.1141 | 0.0544 | 0.0487 | 0.0515 | 0.1290 |

#### The strongest X-ray line, worked through

For 0 4 −6, d = 2.6827 Å, so 2θ = 33.37° and sin θ/λ = 0.1864 per Å. Each element's sum is over its atoms in the calculated cell of 60, and holds their phases and thermal factors.

| Element | f (electrons) | Sum, real part | Imaginary part |
| --- | --- | --- | --- |
| Cl | 12.41 | 20.943 | 0.336 |
| Sr | 30.58 | 3.811 | 0.011 |
| Ca | 14.68 | 3.747 | 0.042 |
| Cd | 39.75 | 3.794 | 0.073 |
| Rb | 30.01 | 10.026 | 0.347 |

Adding f times each sum gives |F| = 883.3 electrons. The line's strength is |F|² times the number of equivalent reflections, 2, times the Lorentz and polarisation factor (1 + cos²2θ)/(sin²θ·cos θ) = 21.5. Neutrons have the same form without the factor 1 + cos²2θ.

#### Lines

From 2θ = 3.1° to 70°, 401 distinct reflections reach 1% of the strongest for X-rays or for neutrons. These are the 150 strongest. Reflections that overlap are listed apart.

| h k l | d (Å) | 2θ (°) | Equivalents | X-ray F (electrons) | X-ray strength (strongest = 100) | Neutron F (fm) | Neutron strength (strongest = 100) |
| --- | --- | --- | --- | --- | --- | --- | --- |
| 0 0 1 | 18.5413 | 4.76 | 2 | 26.1 | 4.7 | 3.3 | 0.4 |
| 0 1 −1 | 12.3946 | 7.13 | 2 | 64.5 | 12.8 | 5.3 | 0.5 |
| 0 1 0 | 12.3823 | 7.13 | 2 | 36.5 | 4.1 | 4.5 | 0.4 |
| 0 0 2 | 9.2706 | 9.53 | 2 | 76.5 | 10.0 | 5.6 | 0.3 |
| 0 1 −2 | 9.0115 | 9.81 | 2 | 65.6 | 7.0 | 5.5 | 0.3 |
| 1 1 −1 | 6.5168 | 13.58 | 2 | 69.0 | 4.0 | 6.3 | 0.2 |
| 0 2 0 | 6.1912 | 14.29 | 2 | 74.0 | 4.1 | 13.7 | 0.8 |
| 0 2 −3 | 5.3653 | 16.51 | 2 | 116.7 | 7.6 | 61.0 | 12.7 |
| −1 1 2 | 5.3388 | 16.59 | 2 | 137.8 | 10.5 | 68.1 | 15.7 |
| 1 1 1 | 5.3305 | 16.62 | 2 | 134.8 | 10.1 | 66.9 | 15.1 |
| 1 0 2 | 5.2814 | 16.77 | 2 | 124.2 | 8.4 | 18.5 | 1.1 |
| 1 −2 0 | 4.9118 | 18.05 | 2 | 129.2 | 7.8 | 19.2 | 1.1 |
| −1 2 1 | 4.5980 | 19.29 | 2 | 103.7 | 4.4 | 6.6 | 0.1 |
| 1 0 3 | 4.3316 | 20.49 | 2 | 108.5 | 4.2 | 9.8 | 0.2 |
| 1 −3 1 | 3.7911 | 23.45 | 2 | 532.9 | 77.2 | 27.0 | 1.3 |
| 0 2 3 | 3.7851 | 23.48 | 2 | 517.1 | 72.4 | 8.5 | 0.1 |
| 1 −1 4 | 3.7832 | 23.50 | 2 | 536.1 | 77.7 | 29.7 | 1.5 |
| 1 3 −2 | 3.7798 | 23.52 | 2 | 549.3 | 81.4 | 34.9 | 2.1 |
| 1 1 −5 | 3.7779 | 23.53 | 2 | 547.4 | 80.8 | 35.1 | 2.1 |
| 2 0 −1 | 3.7594 | 23.65 | 2 | 531.9 | 75.5 | 44.0 | 3.3 |
| −1 2 3 | 3.6166 | 24.60 | 2 | 71.1 | 1.2 | 56.6 | 5.0 |
| 1 2 2 | 3.6112 | 24.63 | 2 | 96.2 | 2.3 | 59.6 | 5.6 |
| 2 1 −2 | 3.5942 | 24.75 | 2 | 153.9 | 5.7 | 7.4 | 0.1 |
| −2 1 2 | 3.4712 | 25.64 | 2 | 71.8 | 1.2 | 56.1 | 4.6 |
| −2 1 3 | 3.2503 | 27.42 | 2 | 123.8 | 3.0 | 61.9 | 4.9 |
| 2 1 1 | 3.2468 | 27.45 | 2 | 105.4 | 2.2 | 62.4 | 5.0 |
| 0 4 −3 | 3.2364 | 27.54 | 2 | 250.1 | 12.1 | 177.9 | 40.0 |
| 0 2 −6 | 3.2318 | 27.58 | 2 | 240.0 | 11.1 | 198.6 | 49.7 |
| −1 3 2 | 3.2292 | 27.60 | 2 | 156.5 | 4.7 | 103.7 | 13.5 |
| −1 1 5 | 3.2236 | 27.65 | 2 | 205.9 | 8.1 | 106.3 | 14.2 |
| 1 3 1 | 3.2230 | 27.66 | 2 | 184.3 | 6.5 | 122.3 | 18.7 |
| 1 1 4 | 3.2225 | 27.66 | 2 | 182.4 | 6.4 | 87.5 | 9.6 |
| −2 2 1 | 3.2177 | 27.70 | 2 | 112.8 | 2.4 | 108.4 | 14.7 |
| 2 0 2 | 3.2126 | 27.75 | 2 | 148.6 | 4.2 | 97.2 | 11.8 |
| 2 0 −4 | 3.2111 | 27.76 | 2 | 120.6 | 2.8 | 76.7 | 7.3 |
| 2 2 −1 | 3.2090 | 27.78 | 2 | 85.3 | 1.4 | 89.9 | 10.1 |
| −1 2 4 | 3.1661 | 28.16 | 2 | 78.1 | 1.1 | 68.8 | 5.7 |
| 1 2 −6 | 3.1654 | 28.17 | 2 | 146.4 | 4.0 | 39.6 | 1.9 |
| 1 2 3 | 3.1628 | 28.19 | 2 | 131.4 | 3.2 | 83.3 | 8.4 |
| 0 4 0 | 3.0956 | 28.82 | 2 | 283.6 | 14.1 | 223.8 | 58.1 |
| 0 0 6 | 3.0902 | 28.87 | 2 | 281.5 | 13.9 | 222.6 | 57.2 |
| 2 −2 2 | 3.0833 | 28.94 | 2 | 283.8 | 14.0 | 253.9 | 74.1 |
| 1 0 5 | 3.0767 | 29.00 | 2 | 135.7 | 3.2 | 60.0 | 4.1 |
| 1 0 −6 | 3.0755 | 29.01 | 2 | 99.0 | 1.7 | 60.3 | 4.2 |
| 2 2 −4 | 3.0744 | 29.02 | 2 | 306.3 | 16.2 | 264.2 | 79.9 |
| 1 4 −3 | 2.9976 | 29.78 | 2 | 167.8 | 4.6 | 57.1 | 3.6 |
| 2 −1 3 | 2.9888 | 29.87 | 2 | 112.9 | 2.1 | 69.5 | 5.2 |
| 2 1 −5 | 2.9838 | 29.92 | 2 | 133.7 | 2.9 | 70.9 | 5.4 |
| 2 −3 1 | 2.8497 | 31.37 | 2 | 144.0 | 3.0 | 72.6 | 5.2 |
| 2 3 −3 | 2.8400 | 31.48 | 2 | 107.2 | 1.7 | 69.9 | 4.8 |
| 2 3 −2 | 2.8397 | 31.48 | 2 | 86.7 | 1.1 | 70.4 | 4.9 |
| −2 1 5 | 2.7173 | 32.94 | 2 | 185.5 | 4.5 | 42.0 | 1.6 |
| 2 1 −6 | 2.7157 | 32.96 | 2 | 120.7 | 1.9 | 73.3 | 4.8 |
| 0 4 −6 | 2.6827 | 33.37 | 2 | 883.3 | 100.0 | 334.6 | 98.6 |
| −2 2 4 | 2.6694 | 33.54 | 2 | 854.9 | 92.6 | 338.6 | 100.0 |
| 2 −3 3 | 2.6680 | 33.56 | 2 | 241.5 | 7.4 | 90.6 | 7.1 |
| 2 2 2 | 2.6652 | 33.60 | 2 | 855.1 | 92.4 | 337.6 | 99.1 |
| 2 −3 4 | 2.5167 | 35.65 | 2 | 219.8 | 5.4 | 81.4 | 5.2 |
| 0 4 3 | 2.4574 | 36.54 | 2 | 83.8 | 0.7 | 126.2 | 11.9 |
| 2 −4 2 | 2.4569 | 36.54 | 2 | 119.2 | 1.5 | 100.9 | 7.6 |
| 1 −1 7 | 2.4559 | 36.56 | 2 | 119.3 | 1.5 | 94.0 | 6.6 |
| 0 2 6 | 2.4554 | 36.57 | 2 | 112.3 | 1.3 | 108.6 | 8.8 |
| 1 1 −8 | 2.4541 | 36.59 | 2 | 99.4 | 1.0 | 78.9 | 4.6 |
| 2 4 −4 | 2.4485 | 36.67 | 2 | 104.9 | 1.1 | 86.8 | 5.6 |
| 1 −5 4 | 2.4004 | 37.43 | 2 | 152.8 | 2.3 | 85.4 | 5.2 |
| 1 5 −5 | 2.3955 | 37.52 | 2 | 144.6 | 2.1 | 85.4 | 5.2 |
| 1 3 −8 | 2.3937 | 37.54 | 2 | 132.8 | 1.7 | 74.7 | 4.0 |
| 2 0 5 | 2.3878 | 37.64 | 2 | 183.2 | 3.3 | 94.6 | 6.3 |
| 2 0 −7 | 2.3866 | 37.66 | 2 | 174.7 | 3.0 | 92.6 | 6.0 |
| 2 4 −1 | 2.3861 | 37.67 | 2 | 158.2 | 2.5 | 80.3 | 4.5 |
| −3 1 3 | 2.3804 | 37.76 | 2 | 267.6 | 7.0 | 135.7 | 12.9 |
| 3 1 0 | 2.3781 | 37.80 | 2 | 263.7 | 6.8 | 133.3 | 12.4 |
| 3 0 1 | 2.3747 | 37.86 | 2 | 209.1 | 4.3 | 62.1 | 2.7 |
| −3 2 1 | 2.3396 | 38.45 | 2 | 221.4 | 4.6 | 58.1 | 2.3 |
| 3 0 2 | 2.2659 | 39.75 | 2 | 236.1 | 4.9 | 75.6 | 3.7 |
| 0 6 −3 | 2.1906 | 41.18 | 2 | 540.7 | 23.6 | 115.6 | 8.0 |
| −1 5 2 | 2.1880 | 41.23 | 2 | 568.0 | 26.0 | 146.4 | 12.9 |
| 2 −4 5 | 2.1869 | 41.25 | 2 | 534.7 | 23.0 | 142.3 | 12.1 |
| 0 2 −9 | 2.1868 | 41.25 | 2 | 506.6 | 20.6 | 89.1 | 4.8 |
| 1 5 1 | 2.1847 | 41.29 | 2 | 559.5 | 25.1 | 137.0 | 11.2 |
| −1 1 8 | 2.1836 | 41.31 | 2 | 575.5 | 26.5 | 153.5 | 14.1 |
| 1 1 7 | 2.1834 | 41.32 | 2 | 577.5 | 26.7 | 156.7 | 14.7 |
| 2 4 −7 | 2.1805 | 41.37 | 2 | 532.3 | 22.6 | 129.8 | 10.0 |
| 3 −3 0 | 2.1787 | 41.41 | 2 | 391.0 | 12.2 | 46.8 | 1.3 |
| 3 −1 3 | 2.1760 | 41.46 | 2 | 409.3 | 13.3 | 62.0 | 2.3 |
| 3 1 −6 | 2.1730 | 41.52 | 2 | 415.1 | 13.6 | 60.9 | 2.2 |
| 3 3 −3 | 2.1723 | 41.54 | 2 | 412.6 | 13.5 | 56.9 | 1.9 |
| 0 6 −6 | 2.0658 | 43.79 | 2 | 187.1 | 2.5 | 130.2 | 9.1 |
| 0 4 −9 | 2.0638 | 43.83 | 2 | 112.4 | 0.9 | 109.2 | 6.4 |
| 1 4 5 | 1.9085 | 47.61 | 2 | 111.2 | 0.7 | 94.7 | 4.2 |
| 2 −6 2 | 1.8955 | 47.95 | 2 | 570.2 | 18.6 | 218.5 | 22.0 |
| 0 4 6 | 1.8925 | 48.04 | 2 | 569.5 | 18.5 | 189.9 | 16.6 |
| 2 −2 8 | 1.8916 | 48.06 | 2 | 565.3 | 18.2 | 215.5 | 21.3 |
| 2 6 −4 | 1.8899 | 48.11 | 2 | 591.7 | 19.9 | 227.9 | 23.8 |
| 2 2 −10 | 1.8889 | 48.13 | 2 | 584.9 | 19.4 | 225.2 | 23.2 |
| 4 0 −2 | 1.8797 | 48.38 | 2 | 555.1 | 17.3 | 266.8 | 32.3 |
| −4 1 3 | 1.8407 | 49.48 | 2 | 170.3 | 1.5 | 122.7 | 6.6 |
| 4 1 −1 | 1.8392 | 49.52 | 2 | 187.4 | 1.9 | 119.5 | 6.2 |
| 1 −7 4 | 1.8147 | 50.23 | 2 | 118.4 | 0.7 | 103.4 | 4.6 |
| 2 −6 5 | 1.8130 | 50.28 | 2 | 152.0 | 1.2 | 172.7 | 12.7 |
| 1 7 −5 | 1.8118 | 50.32 | 2 | 131.5 | 0.9 | 112.1 | 5.3 |
| −2 6 1 | 1.8114 | 50.33 | 2 | 161.5 | 1.3 | 160.5 | 10.9 |
| 1 −3 10 | 1.8114 | 50.33 | 2 | 151.5 | 1.2 | 105.7 | 4.7 |
| 2 −4 8 | 1.8110 | 50.34 | 2 | 212.5 | 2.3 | 189.5 | 15.2 |
| 1 3 −11 | 1.8097 | 50.38 | 2 | 153.7 | 1.2 | 109.1 | 5.1 |
| 3 −5 0 | 1.8081 | 50.43 | 2 | 150.9 | 1.2 | 117.5 | 5.8 |
| 2 6 −7 | 1.8079 | 50.44 | 2 | 141.2 | 1.0 | 165.1 | 11.5 |
| 2 4 −10 | 1.8072 | 50.46 | 2 | 201.6 | 2.1 | 178.1 | 13.4 |
| 2 0 8 | 1.8070 | 50.46 | 2 | 116.2 | 0.7 | 156.2 | 10.3 |
| 2 6 −1 | 1.8067 | 50.47 | 2 | 142.3 | 1.0 | 153.5 | 10.0 |
| 2 0 −10 | 1.8063 | 50.49 | 2 | 128.8 | 0.8 | 163.3 | 11.3 |
| 3 −1 6 | 1.8046 | 50.54 | 2 | 111.6 | 0.6 | 115.6 | 5.6 |
| 4 1 0 | 1.8041 | 50.55 | 2 | 102.4 | 0.5 | 106.9 | 4.8 |
| 3 1 −9 | 1.8025 | 50.60 | 2 | 103.3 | 0.5 | 110.9 | 5.2 |
| 3 5 −3 | 1.8021 | 50.61 | 2 | 154.5 | 1.2 | 114.3 | 5.5 |
| 0 6 3 | 1.7858 | 51.11 | 2 | 157.2 | 1.2 | 109.4 | 5.0 |
| 0 2 9 | 1.7837 | 51.17 | 2 | 172.6 | 1.5 | 123.5 | 6.3 |
| 3 −5 3 | 1.7836 | 51.17 | 2 | 232.2 | 2.7 | 116.5 | 5.6 |
| 3 −3 6 | 1.7816 | 51.23 | 2 | 235.8 | 2.7 | 120.5 | 6.0 |
| 3 5 −6 | 1.7775 | 51.36 | 2 | 205.1 | 2.1 | 107.9 | 4.8 |
| 3 3 −9 | 1.7774 | 51.37 | 2 | 207.3 | 2.1 | 109.4 | 4.9 |
| −1 4 7 | 1.7659 | 51.73 | 2 | 139.9 | 0.9 | 102.0 | 4.2 |
| 1 −7 7 | 1.6976 | 53.97 | 2 | 341.3 | 5.1 | 19.3 | 0.1 |
| 1 −5 10 | 1.6960 | 54.02 | 2 | 346.0 | 5.2 | 25.7 | 0.2 |
| 1 7 −8 | 1.6951 | 54.06 | 2 | 361.9 | 5.7 | 31.5 | 0.4 |
| 1 5 −11 | 1.6940 | 54.09 | 2 | 366.1 | 5.8 | 38.0 | 0.5 |
| 3 5 0 | 1.6863 | 54.36 | 2 | 304.9 | 4.0 | 16.7 | 0.1 |
| 0 8 −3 | 1.6363 | 56.17 | 2 | 125.1 | 0.6 | 180.6 | 11.6 |
| −1 7 2 | 1.6351 | 56.21 | 2 | 164.7 | 1.1 | 108.1 | 4.1 |
| 0 2 −12 | 1.6333 | 56.28 | 2 | 169.9 | 1.1 | 182.0 | 11.7 |
| 1 7 1 | 1.6331 | 56.29 | 2 | 183.5 | 1.3 | 119.6 | 5.1 |
| −1 1 11 | 1.6317 | 56.34 | 2 | 120.6 | 0.6 | 106.2 | 4.0 |
| 4 −2 4 | 1.6263 | 56.54 | 2 | 100.9 | 0.4 | 116.4 | 4.8 |
| 4 2 −8 | 1.6233 | 56.66 | 2 | 92.3 | 0.3 | 105.9 | 3.9 |
| 4 −1 5 | 1.5595 | 59.20 | 2 | 221.3 | 1.7 | 111.9 | 4.1 |
| 0 8 0 | 1.5478 | 59.69 | 2 | 416.9 | 6.1 | 118.3 | 4.5 |
| 0 0 12 | 1.5451 | 59.81 | 2 | 400.9 | 5.6 | 107.4 | 3.7 |
| 4 −4 4 | 1.5416 | 59.96 | 2 | 387.2 | 5.2 | 179.2 | 10.3 |
| 4 4 −8 | 1.5372 | 60.15 | 2 | 415.3 | 5.9 | 191.9 | 11.8 |
| −4 5 1 | 1.5196 | 60.92 | 2 | 216.9 | 1.6 | 114.2 | 4.1 |
| 0 8 −9 | 1.5030 | 61.66 | 2 | 135.4 | 0.6 | 141.9 | 6.2 |
| 0 6 −12 | 1.5019 | 61.71 | 2 | 149.0 | 0.7 | 183.4 | 10.4 |
| −3 5 6 | 1.4974 | 61.92 | 2 | 103.7 | 0.3 | 113.5 | 3.9 |
| 4 −5 5 | 1.4361 | 64.87 | 2 | 196.2 | 1.1 | 125.2 | 4.5 |
| −1 7 5 | 1.4318 | 65.09 | 2 | 385.0 | 4.3 | 122.2 | 4.3 |
| 1 −3 13 | 1.4316 | 65.10 | 2 | 368.5 | 3.9 | 112.6 | 3.6 |
| 1 3 −14 | 1.4308 | 65.15 | 2 | 371.3 | 4.0 | 109.3 | 3.4 |
| 1 7 4 | 1.4305 | 65.16 | 2 | 383.1 | 4.2 | 120.5 | 4.1 |
| −1 3 11 | 1.4300 | 65.19 | 2 | 383.2 | 4.2 | 121.6 | 4.2 |
| 1 3 10 | 1.4297 | 65.20 | 2 | 378.5 | 4.1 | 121.5 | 4.2 |

### Ordering F3-1

DFT's static cell, in Cc, has a = 38.931, b = 7.561 and c = 12.847 Å, with α = 90.0°, β = 108.7° and γ = 90.0°. The thermal strain comes from the learned potential's phonons in twelve strained cells. To first order it is the elastic compliance times Σ E·γ/V, where E is a mode's energy with its zero-point part, γ its Grüneisen tensor and V the volume. At 300 K that gives 1.20%, −0.13% and 1.55% along a, b and c. The cell then has a = 39.399, b = 7.551 and c = 13.045 Å, with α = 90.0°, β = 109.3° and γ = 90.0°, which is 2.2% larger in volume. The fractional coordinates are left as DFT's.

#### Thermal motion

An atom of mass m has U = Σ E·e·e*/(m·ω²), averaged over the mesh's wave vectors and summed over the branches, where E is a mode's energy with its zero-point part and e the atom's part of its eigenvector. These come from the learned potential's harmonic phonons, on a mesh of 10×6×4. A finite mesh misses a little of the longest waves' motion. At 300 K the distinct sites have the following, in Å², with B = 8π²U for the mean.

| Element and Wyckoff letter | x | y | z | Least U | Middle | Greatest | Mean U | B |
| --- | --- | --- | --- | --- | --- | --- | --- | --- |
| Cl a | 0.6169 | 0.7594 | 0.3929 | 0.0144 | 0.0351 | 0.0532 | 0.0343 | 2.71 |
| Cl a | 0.6245 | 0.5611 | 0.6603 | 0.0148 | 0.0311 | 0.0453 | 0.0304 | 2.40 |
| Cl a | 0.6417 | 0.0397 | 0.6455 | 0.0145 | 0.0356 | 0.0416 | 0.0306 | 2.41 |
| Cl a | 0.9731 | 0.4681 | 0.3197 | 0.0151 | 0.0371 | 0.0429 | 0.0317 | 2.50 |
| Cl a | 0.9449 | 0.2582 | 0.5684 | 0.0146 | 0.0375 | 0.0444 | 0.0322 | 2.54 |
| Cl a | 0.9664 | 0.9501 | 0.3469 | 0.0149 | 0.0348 | 0.0482 | 0.0326 | 2.58 |
| Cl a | 0.8652 | 0.9633 | 0.3192 | 0.0145 | 0.0372 | 0.0497 | 0.0338 | 2.67 |
| Cl a | 0.8608 | 0.4683 | 0.3459 | 0.0143 | 0.0395 | 0.0458 | 0.0332 | 2.62 |
| Cl a | 0.8867 | 0.7368 | 0.6026 | 0.0142 | 0.0388 | 0.0500 | 0.0344 | 2.71 |
| Cl a | 0.7895 | 0.5329 | 0.4991 | 0.0144 | 0.0358 | 0.0437 | 0.0313 | 2.47 |
| Cl a | 0.7747 | 0.7599 | 0.2244 | 0.0133 | 0.0334 | 0.0587 | 0.0351 | 2.77 |
| Cl a | 0.8023 | 0.0376 | 0.4871 | 0.0140 | 0.0326 | 0.0456 | 0.0307 | 2.43 |
| Cl a | 0.7096 | 0.9463 | 0.5084 | 0.0143 | 0.0292 | 0.0376 | 0.0270 | 2.13 |
| Cl a | 0.6942 | 0.4617 | 0.5254 | 0.0141 | 0.0347 | 0.0367 | 0.0285 | 2.25 |
| Cl a | 0.7169 | 0.7429 | 0.7827 | 0.0137 | 0.0331 | 0.0461 | 0.0310 | 2.44 |
| Cl a | 0.5567 | 0.2574 | 0.4288 | 0.0144 | 0.0353 | 0.0589 | 0.0362 | 2.86 |
| Cl a | 0.5253 | 0.4659 | 0.6776 | 0.0149 | 0.0345 | 0.0480 | 0.0325 | 2.56 |
| Cl a | 0.5389 | 0.9504 | 0.6610 | 0.0151 | 0.0351 | 0.0483 | 0.0328 | 2.59 |
| Ca a | 0.8298 | 0.7486 | 0.4154 | 0.0148 | 0.0154 | 0.0172 | 0.0158 | 1.25 |
| Ca a | 0.7480 | 0.2467 | 0.5046 | 0.0146 | 0.0154 | 0.0172 | 0.0157 | 1.24 |
| Rb a | 0.8687 | 0.3006 | 0.6213 | 0.0303 | 0.0394 | 0.0425 | 0.0374 | 2.95 |
| Rb a | 0.6319 | 0.8102 | 0.8742 | 0.0298 | 0.0357 | 0.0412 | 0.0356 | 2.81 |
| Rb a | 0.7032 | 0.3121 | 0.7977 | 0.0296 | 0.0326 | 0.0399 | 0.0340 | 2.69 |
| Rb a | 0.9618 | 0.6898 | 0.5447 | 0.0304 | 0.0389 | 0.0412 | 0.0369 | 2.91 |
| Rb a | 0.5413 | 0.6979 | 0.4545 | 0.0338 | 0.0349 | 0.0426 | 0.0371 | 2.93 |
| Rb a | 0.7899 | 0.2068 | 0.2086 | 0.0326 | 0.0340 | 0.0409 | 0.0359 | 2.83 |
| Sr a | 0.9171 | 0.2303 | 0.3344 | 0.0156 | 0.0159 | 0.0202 | 0.0172 | 1.36 |
| Sr a | 0.5830 | 0.2507 | 0.6612 | 0.0160 | 0.0169 | 0.0191 | 0.0173 | 1.37 |
| Cd a | 0.5006 | 0.2487 | 0.2493 | 0.0163 | 0.0164 | 0.0180 | 0.0169 | 1.33 |
| Cd a | 0.6676 | 0.7509 | 0.5858 | 0.0151 | 0.0153 | 0.0178 | 0.0161 | 1.27 |

| T (K) | Mean U of Cl | Mean U of Ca | Mean U of Rb | Mean U of Sr | Mean U of Cd |
| --- | --- | --- | --- | --- | --- |
| 0 | 0.0048 | 0.0028 | 0.0037 | 0.0021 | 0.0020 |
| 100 | 0.0116 | 0.0060 | 0.0125 | 0.0061 | 0.0058 |
| 200 | 0.0217 | 0.0108 | 0.0242 | 0.0117 | 0.0111 |
| 300 | 0.0321 | 0.0158 | 0.0361 | 0.0173 | 0.0165 |
| 400 | 0.0426 | 0.0208 | 0.0481 | 0.0230 | 0.0219 |
| 600 | 0.0637 | 0.0310 | 0.0720 | 0.0343 | 0.0328 |
| 900 | 0.0954 | 0.0464 | 0.1080 | 0.0515 | 0.0491 |

#### The strongest X-ray line, worked through

For 10 2 −2, d = 2.6730 Å, so 2θ = 33.50° and sin θ/λ = 0.1871 per Å. Each element's sum is over its atoms in the calculated cell of 60, and holds their phases and thermal factors.

| Element | f (electrons) | Sum, real part | Imaginary part |
| --- | --- | --- | --- |
| Cl | 12.39 | 22.058 | −1.015 |
| Ca | 14.66 | 3.754 | −0.737 |
| Rb | 29.98 | 8.025 | −0.338 |
| Sr | 30.55 | 3.751 | 0.121 |
| Cd | 39.71 | 3.816 | 0.148 |

Adding f times each sum gives |F| = 835.4 electrons. The line's strength is |F|² times the number of equivalent reflections, 4, times the Lorentz and polarisation factor (1 + cos²2θ)/(sin²θ·cos θ) = 21.3. Neutrons have the same form without the factor 1 + cos²2θ.

#### Lines

From 2θ = 3.1° to 70°, 246 distinct reflections reach 1% of the strongest for X-rays or for neutrons. These are the 150 strongest. Reflections that overlap are listed apart.

| h k l | d (Å) | 2θ (°) | Equivalents | X-ray F (electrons) | X-ray strength (strongest = 100) | Neutron F (fm) | Neutron strength (strongest = 100) |
| --- | --- | --- | --- | --- | --- | --- | --- |
| 2 0 0 | 18.5883 | 4.75 | 2 | 80.0 | 25.0 | 6.4 | 0.9 |
| 4 0 0 | 9.2941 | 9.51 | 2 | 54.5 | 2.9 | 4.5 | 0.1 |
| 1 1 −1 | 6.5353 | 13.54 | 4 | 55.3 | 2.9 | 2.4 | 0.0 |
| 6 0 0 | 6.1961 | 14.28 | 2 | 125.8 | 6.7 | 21.9 | 1.1 |
| 3 1 −1 | 6.1654 | 14.35 | 4 | 77.3 | 5.0 | 3.8 | 0.1 |
| 1 1 1 | 6.1653 | 14.35 | 4 | 53.2 | 2.4 | 2.5 | 0.0 |
| 0 0 2 | 6.1547 | 14.38 | 2 | 78.4 | 2.6 | 5.7 | 0.1 |
| 5 1 −1 | 5.3460 | 16.57 | 4 | 142.6 | 12.8 | 69.0 | 16.8 |
| 2 0 2 | 5.3390 | 16.59 | 2 | 108.7 | 3.7 | 58.8 | 6.1 |
| 5 1 0 | 5.2981 | 16.72 | 4 | 64.8 | 2.6 | 12.5 | 0.5 |
| 3 1 −2 | 4.8932 | 18.11 | 4 | 95.2 | 4.7 | 21.9 | 1.4 |
| 7 1 −1 | 4.4965 | 19.73 | 4 | 79.9 | 2.8 | 3.5 | 0.0 |
| 5 1 1 | 4.4964 | 19.73 | 4 | 84.4 | 3.1 | 6.9 | 0.1 |
| 7 1 0 | 4.3441 | 20.43 | 4 | 91.3 | 3.4 | 13.7 | 0.4 |
| 7 1 1 | 3.7872 | 23.47 | 4 | 541.5 | 89.6 | 31.8 | 1.8 |
| 10 0 −2 | 3.7848 | 23.49 | 2 | 509.3 | 39.6 | 4.8 | 0.0 |
| 0 2 0 | 3.7756 | 23.54 | 2 | 519.0 | 40.9 | 42.4 | 1.6 |
| 3 1 −3 | 3.7683 | 23.59 | 4 | 545.6 | 90.0 | 32.5 | 1.9 |
| 9 1 −2 | 3.6157 | 24.60 | 4 | 53.6 | 0.8 | 53.1 | 4.6 |
| 0 2 1 | 3.6096 | 24.64 | 4 | 111.0 | 3.4 | 3.4 | 0.0 |
| 4 2 −1 | 3.4808 | 25.57 | 4 | 20.6 | 0.1 | 51.0 | 4.0 |
| 2 2 1 | 3.4808 | 25.57 | 4 | 121.9 | 3.8 | 19.4 | 0.6 |
| 6 2 −1 | 3.2597 | 27.34 | 4 | 131.1 | 3.8 | 74.4 | 7.4 |
| 11 1 −1 | 3.2314 | 27.58 | 4 | 178.3 | 6.9 | 126.5 | 21.1 |
| 8 0 2 | 3.2298 | 27.60 | 2 | 249.4 | 6.8 | 173.4 | 19.7 |
| 6 2 0 | 3.2242 | 27.64 | 4 | 79.9 | 1.4 | 108.5 | 15.4 |
| 9 1 −3 | 3.2197 | 27.68 | 4 | 219.1 | 10.4 | 93.0 | 11.3 |
| 4 2 −2 | 3.2183 | 27.70 | 4 | 153.6 | 5.1 | 82.2 | 8.8 |
| 2 0 −4 | 3.2123 | 27.75 | 2 | 242.2 | 6.3 | 213.2 | 29.5 |
| 11 1 −2 | 3.1679 | 28.15 | 4 | 112.1 | 2.6 | 83.3 | 8.8 |
| 12 0 0 | 3.0980 | 28.79 | 2 | 277.3 | 7.6 | 220.9 | 29.6 |
| 11 1 0 | 3.0848 | 28.92 | 4 | 114.3 | 2.6 | 58.8 | 4.2 |
| 2 2 2 | 3.0827 | 28.94 | 4 | 287.9 | 16.3 | 258.9 | 80.5 |
| 8 0 −4 | 3.0774 | 28.99 | 2 | 285.0 | 7.9 | 221.8 | 29.4 |
| 6 2 1 | 2.9950 | 29.81 | 4 | 114.7 | 2.4 | 59.5 | 4.0 |
| 3 1 −4 | 2.9844 | 29.92 | 4 | 142.8 | 3.7 | 60.8 | 4.2 |
| 7 1 −4 | 2.9103 | 30.70 | 4 | 127.4 | 2.8 | 71.5 | 5.5 |
| 4 2 −3 | 2.8426 | 31.45 | 4 | 65.7 | 0.7 | 56.9 | 3.3 |
| 2 2 −3 | 2.8426 | 31.45 | 4 | 133.4 | 2.9 | 79.4 | 6.5 |
| 9 1 2 | 2.7886 | 32.07 | 4 | 117.8 | 2.2 | 49.0 | 2.4 |
| 9 1 −4 | 2.7774 | 32.20 | 4 | 69.5 | 0.8 | 58.9 | 3.4 |
| 10 2 −1 | 2.7254 | 32.84 | 4 | 145.9 | 3.2 | 50.2 | 2.4 |
| 8 2 1 | 2.7254 | 32.84 | 4 | 101.2 | 1.5 | 78.3 | 5.8 |
| 13 1 0 | 2.6744 | 33.48 | 4 | 68.4 | 0.7 | 55.0 | 2.8 |
| 10 2 −2 | 2.6730 | 33.50 | 4 | 835.4 | 100.0 | 331.0 | 100.0 |
| 4 0 4 | 2.6695 | 33.54 | 2 | 901.3 | 58.0 | 337.3 | 51.8 |
| 2 2 3 | 2.6619 | 33.64 | 4 | 171.3 | 4.2 | 73.3 | 4.9 |
| 10 2 −3 | 2.5119 | 35.72 | 4 | 201.1 | 5.0 | 67.9 | 3.7 |
| 4 2 3 | 2.5119 | 35.72 | 4 | 199.8 | 5.0 | 71.0 | 4.1 |
| 12 2 −1 | 2.4726 | 36.30 | 4 | 140.4 | 2.4 | 36.0 | 1.0 |
| 13 1 1 | 2.4601 | 36.49 | 4 | 181.7 | 3.9 | 67.8 | 3.6 |
| 16 0 −2 | 2.4595 | 36.50 | 2 | 68.8 | 0.3 | 144.1 | 8.1 |
| 8 2 2 | 2.4543 | 36.58 | 4 | 125.9 | 1.9 | 114.4 | 10.2 |
| 14 0 −4 | 2.4517 | 36.62 | 2 | 91.5 | 0.5 | 85.1 | 2.8 |
| 7 1 −5 | 2.4446 | 36.73 | 4 | 95.2 | 1.1 | 93.3 | 6.7 |
| 12 2 0 | 2.3950 | 37.52 | 4 | 160.5 | 2.9 | 70.0 | 3.6 |
| 9 1 3 | 2.3931 | 37.55 | 4 | 153.8 | 2.6 | 95.0 | 6.7 |
| 5 3 −1 | 2.3885 | 37.63 | 4 | 299.7 | 10.0 | 145.2 | 15.6 |
| 8 2 −4 | 2.3854 | 37.68 | 4 | 197.8 | 4.3 | 104.6 | 8.0 |
| 1 1 −5 | 2.3835 | 37.71 | 4 | 98.8 | 1.1 | 55.6 | 2.3 |
| 3 3 −2 | 2.3436 | 38.38 | 4 | 208.6 | 4.6 | 67.4 | 3.2 |
| 5 3 −2 | 2.3072 | 39.01 | 4 | 191.3 | 3.8 | 66.5 | 3.1 |
| 7 3 0 | 2.2745 | 39.59 | 4 | 214.1 | 4.6 | 55.5 | 2.1 |
| 17 1 −1 | 2.1893 | 41.20 | 4 | 548.5 | 27.3 | 134.4 | 11.3 |
| 14 0 2 | 2.1888 | 41.21 | 2 | 574.7 | 15.0 | 140.2 | 6.2 |
| 7 3 1 | 2.1821 | 41.34 | 4 | 359.4 | 11.6 | 30.0 | 0.6 |
| 4 2 4 | 2.1797 | 41.39 | 4 | 544.7 | 26.7 | 142.3 | 12.6 |
| 14 2 −3 | 2.1792 | 41.40 | 4 | 135.0 | 1.6 | 65.2 | 2.6 |
| 3 3 −3 | 2.1784 | 41.42 | 4 | 403.5 | 14.6 | 66.8 | 2.8 |
| 13 1 −5 | 2.1784 | 41.42 | 4 | 597.0 | 32.0 | 170.0 | 17.9 |
| 6 0 −6 | 2.1742 | 41.50 | 2 | 512.7 | 11.8 | 78.2 | 1.9 |
| 10 0 4 | 2.0592 | 43.94 | 2 | 257.8 | 2.6 | 154.7 | 6.7 |
| 9 3 −3 | 2.0551 | 44.03 | 4 | 140.6 | 1.5 | 76.8 | 3.3 |
| 0 0 6 | 2.0516 | 44.11 | 2 | 69.4 | 0.2 | 101.8 | 2.9 |
| 19 1 −4 | 1.9092 | 47.59 | 4 | 116.0 | 0.9 | 86.4 | 3.6 |
| 14 2 2 | 1.8936 | 48.01 | 4 | 573.2 | 21.1 | 217.9 | 22.8 |
| 20 0 −4 | 1.8924 | 48.04 | 2 | 552.5 | 9.8 | 179.9 | 7.8 |
| 0 4 0 | 1.8878 | 48.16 | 2 | 517.2 | 8.5 | 257.5 | 15.8 |
| 6 2 −6 | 1.8842 | 48.26 | 4 | 580.1 | 21.4 | 218.3 | 22.7 |
| 0 4 1 | 1.8660 | 48.76 | 4 | 229.4 | 3.3 | 88.0 | 3.6 |
| 4 4 −1 | 1.8475 | 49.28 | 4 | 195.8 | 2.3 | 127.5 | 7.5 |
| 6 4 −1 | 1.8120 | 50.31 | 4 | 84.9 | 0.4 | 111.6 | 5.5 |
| 18 2 0 | 1.8120 | 50.32 | 4 | 167.0 | 1.6 | 168.3 | 12.6 |
| 21 1 −3 | 1.8112 | 50.34 | 4 | 115.1 | 0.8 | 82.5 | 3.0 |
| 15 1 3 | 1.8111 | 50.34 | 4 | 138.9 | 1.1 | 115.6 | 5.9 |
| 13 3 1 | 1.8091 | 50.40 | 4 | 181.0 | 1.9 | 117.9 | 6.1 |
| 10 2 4 | 1.8078 | 50.44 | 4 | 110.2 | 0.7 | 167.8 | 12.4 |
| 19 1 −5 | 1.8070 | 50.46 | 4 | 181.1 | 1.9 | 83.0 | 3.0 |
| 7 3 −5 | 1.8030 | 50.59 | 4 | 97.3 | 0.5 | 125.6 | 6.9 |
| 12 2 −6 | 1.8027 | 50.59 | 4 | 91.1 | 0.5 | 149.7 | 9.8 |
| 0 2 6 | 1.8026 | 50.59 | 4 | 253.0 | 3.7 | 200.1 | 17.6 |
| 5 1 −7 | 1.8008 | 50.65 | 4 | 167.5 | 1.6 | 111.4 | 5.4 |
| 22 0 −2 | 1.7877 | 51.05 | 2 | 165.1 | 0.8 | 106.1 | 2.4 |
| 9 3 3 | 1.7820 | 51.22 | 4 | 232.4 | 3.0 | 116.3 | 5.8 |
| 2 4 2 | 1.7798 | 51.29 | 4 | 207.1 | 2.4 | 41.2 | 0.7 |
| 18 0 −6 | 1.7797 | 51.29 | 2 | 183.2 | 0.9 | 132.7 | 3.8 |
| 6 0 6 | 1.7797 | 51.30 | 2 | 92.3 | 0.2 | 114.5 | 2.8 |
| 1 3 −5 | 1.7780 | 51.35 | 4 | 239.5 | 3.2 | 126.1 | 6.8 |
| 17 1 −6 | 1.7772 | 51.37 | 4 | 52.1 | 0.1 | 78.7 | 2.7 |
| 21 1 −4 | 1.7660 | 51.72 | 4 | 145.8 | 1.2 | 126.8 | 6.8 |
| 4 4 −3 | 1.7298 | 52.89 | 4 | 78.6 | 0.3 | 71.5 | 2.1 |
| 2 4 −3 | 1.7298 | 52.89 | 4 | 71.7 | 0.3 | 92.7 | 3.5 |
| 8 4 1 | 1.7023 | 53.81 | 4 | 91.0 | 0.4 | 94.8 | 3.6 |
| 17 3 −1 | 1.6929 | 54.13 | 4 | 284.8 | 4.0 | 15.6 | 0.1 |
| 20 2 −4 | 1.6918 | 54.17 | 4 | 277.3 | 3.8 | 23.4 | 0.2 |
| 11 1 5 | 1.6911 | 54.19 | 4 | 366.3 | 6.6 | 22.2 | 0.2 |
| 10 4 −2 | 1.6893 | 54.26 | 4 | 248.6 | 3.0 | 25.7 | 0.3 |
| 13 3 −5 | 1.6878 | 54.31 | 4 | 270.5 | 3.6 | 2.3 | 0.0 |
| 19 1 −6 | 1.6871 | 54.33 | 4 | 104.3 | 0.5 | 107.8 | 4.5 |
| 1 1 7 | 1.6860 | 54.37 | 4 | 399.4 | 7.7 | 48.7 | 0.9 |
| 6 2 −7 | 1.6695 | 54.96 | 4 | 163.2 | 1.3 | 79.2 | 2.4 |
| 23 1 −2 | 1.6664 | 55.07 | 4 | 84.2 | 0.3 | 92.8 | 3.3 |
| 23 1 −1 | 1.6360 | 56.18 | 4 | 217.8 | 2.1 | 123.8 | 5.7 |
| 20 0 2 | 1.6358 | 56.18 | 2 | 100.3 | 0.2 | 194.8 | 7.0 |
| 8 4 2 | 1.6298 | 56.41 | 4 | 130.2 | 0.8 | 96.5 | 3.4 |
| 2 4 −4 | 1.6276 | 56.50 | 4 | 80.4 | 0.3 | 116.2 | 5.0 |
| 17 1 −7 | 1.6269 | 56.52 | 4 | 113.6 | 0.6 | 104.4 | 4.0 |
| 10 0 −8 | 1.6245 | 56.61 | 2 | 176.9 | 0.7 | 172.1 | 5.4 |
| 16 2 3 | 1.6132 | 57.04 | 4 | 152.1 | 1.0 | 79.9 | 2.3 |
| 11 1 −8 | 1.5809 | 58.32 | 4 | 128.7 | 0.7 | 96.5 | 3.3 |
| 13 3 −6 | 1.5717 | 58.70 | 4 | 199.8 | 1.6 | 88.0 | 2.7 |
| 1 3 6 | 1.5717 | 58.70 | 4 | 182.2 | 1.4 | 79.7 | 2.2 |
| 24 0 0 | 1.5490 | 59.64 | 2 | 389.5 | 3.0 | 95.1 | 1.5 |
| 4 4 4 | 1.5413 | 59.97 | 4 | 383.1 | 5.7 | 183.6 | 11.3 |
| 16 0 −8 | 1.5387 | 60.08 | 2 | 418.1 | 3.4 | 109.7 | 2.0 |
| 21 1 2 | 1.5361 | 60.19 | 4 | 134.8 | 0.7 | 92.7 | 2.9 |
| 15 1 −8 | 1.5267 | 60.60 | 4 | 94.5 | 0.3 | 79.9 | 2.1 |
| 8 4 −5 | 1.5179 | 60.99 | 4 | 190.1 | 1.4 | 105.1 | 3.6 |
| 21 3 −3 | 1.4988 | 61.85 | 4 | 113.3 | 0.5 | 131.4 | 5.5 |
| 0 4 5 | 1.4981 | 61.89 | 4 | 129.9 | 0.6 | 91.2 | 2.7 |
| 16 4 −2 | 1.4975 | 61.91 | 4 | 84.5 | 0.3 | 125.1 | 5.0 |
| 12 0 6 | 1.4974 | 61.92 | 2 | 105.2 | 0.2 | 122.3 | 2.4 |
| 2 0 8 | 1.4933 | 62.11 | 2 | 181.5 | 0.6 | 215.6 | 7.4 |
| 14 4 1 | 1.4919 | 62.17 | 4 | 234.9 | 2.0 | 110.0 | 3.8 |
| 16 2 4 | 1.4848 | 62.50 | 4 | 11.3 | 0.0 | 82.6 | 2.2 |
| 25 1 −5 | 1.4844 | 62.52 | 4 | 26.7 | 0.0 | 84.4 | 2.2 |
| 5 5 −1 | 1.4811 | 62.68 | 4 | 272.2 | 2.6 | 84.4 | 2.2 |
| 12 4 −5 | 1.4697 | 63.22 | 4 | 117.2 | 0.5 | 86.5 | 2.3 |
| 4 4 5 | 1.4343 | 64.97 | 4 | 201.4 | 1.3 | 113.2 | 3.8 |
| 24 2 0 | 1.4331 | 65.03 | 4 | 312.1 | 3.2 | 63.9 | 1.2 |
| 27 1 −3 | 1.4327 | 65.05 | 4 | 373.1 | 4.5 | 120.8 | 4.3 |
| 21 1 3 | 1.4327 | 65.05 | 4 | 343.5 | 3.8 | 70.4 | 1.5 |
| 14 4 2 | 1.4295 | 65.21 | 4 | 289.8 | 2.7 | 105.1 | 3.3 |
| 23 1 −7 | 1.4276 | 65.31 | 4 | 372.5 | 4.5 | 112.3 | 3.7 |
| 1 3 7 | 1.4256 | 65.41 | 4 | 272.4 | 2.4 | 36.0 | 0.4 |
| 16 2 −8 | 1.4249 | 65.45 | 4 | 269.8 | 2.3 | 8.6 | 0.0 |
| 9 1 −9 | 1.4235 | 65.52 | 4 | 420.8 | 5.7 | 138.4 | 5.6 |
| 18 4 −1 | 1.4205 | 65.68 | 4 | 122.6 | 0.5 | 101.0 | 3.0 |
| 6 4 5 | 1.3934 | 67.12 | 4 | 186.8 | 1.1 | 114.8 | 3.8 |
| 12 2 6 | 1.3919 | 67.20 | 4 | 101.1 | 0.3 | 112.6 | 3.6 |

### Limits

As a test, six supercells were drawn from the harmonic phonons' own distribution of displacements, with zero-point motion. This is the rms force that the harmonic constants miss in them, as a share of the whole, at the first of 100, 300 and 600 K where it passes 40%. A large share need not shift an element's mean frequency much.

| T (K) | All atoms of ordering F3-23 | Cl | Cd | Ca | Rb | Sr |
| --- | --- | --- | --- | --- | --- | --- |
| 300 | 38% | 36% | 42% | 33% | 52% | 28% |
| 600 | 60% | 59% | 58% | 38% | 75% | 39% |

| T (K) | All atoms of ordering F3-145 | Cl | Ca | Rb | Sr | Cd |
| --- | --- | --- | --- | --- | --- | --- |
| 300 | 42% | 40% | 31% | 59% | 28% | 38% |

| T (K) | All atoms of ordering F3-820 | Cl | Sr | Ca | Cd | Rb |
| --- | --- | --- | --- | --- | --- | --- |
| 300 | 45% | 43% | 31% | 32% | 44% | 64% |

| T (K) | All atoms of ordering F3-1 | Cl | Ca | Rb | Sr | Cd |
| --- | --- | --- | --- | --- | --- | --- |
| 300 | 37% | 36% | 26% | 51% | 31% | 39% |
| 600 | 58% | 57% | 35% | 73% | 37% | 48% |

Texture, absorption, anomalous scattering and diffuse scattering are left out. Each ordering is periodic, so lines that come only from its order would be weaker, broader or absent in a disordered sample. Neutrons are strongly absorbed by natural Cd, and that absorption is left out. In ordering F3-23 60% of the rms force at 600 K isn't harmonic, so its values at that temperature and above are rough. For Rb in ordering F3-23 52% of the rms force isn't harmonic at 300 K, so that element's motion is rough from there. In ordering F3-145 42% of the rms force at 300 K isn't harmonic, so its values at that temperature and above are rough. In ordering F3-820 45% of the rms force at 300 K isn't harmonic, so its values at that temperature and above are rough. In ordering F3-1 58% of the rms force at 600 K isn't harmonic, so its values at that temperature and above are rough. For Rb in ordering F3-1 51% of the rms force isn't harmonic at 300 K, so that element's motion is rough from there. No separate long-range electric term is added to the phonons, so the splitting of longitudinal from transverse optical modes is missing at Γ and rough near it.

## Local structure and the atoms' vibrations of polymorph F3

The phonons here are calculated in the learned interatomic potential that was used for the structure search.

Total scattering and X-ray absorption fine structure see distances between atoms, blurred by vibration. Neighbours tend to move together, so the blur is less than their separate motions would give. For two atoms joined by the unit vector d, the mean square relative displacement is σ² = d·U₁·d + d·U₂·d − 2⟨(d·u₁)(d·u₂)⟩, where U is an atom's own mean square displacement and the last term is summed over all the phonons with their phases.

Polymorph F3 is an ensemble of orderings. This covers ordering F3-23 (P1, 60 atoms), ordering F3-145 (P1, 60 atoms), ordering F3-820 (P1, 60 atoms) and ordering F3-1 (Cc, 60 atoms), which stand for 41%, 33%, 20% and 6% of its weight at 300 K, each for itself and for any uncalculated orderings that are assigned to it.

### Ordering F3-23

The phonons are the learned potential's, from a supercell of 240 atoms and a mesh of 10×6×4 wave vectors. Distances are those of its static structure, with no thermal expansion.

#### Near contacts

Each row is a set of contacts that symmetry makes equal, in the first shell of its two elements. Two elements are listed if their shortest distance is within 1.25 times the larger of their nearest-neighbour distances. A shell ends at the widest gap in their distances that begins within 1.35 times the shortest. σ² is in Å². The last column is the share of the two atoms' separate motion at 300 K that their moving together removes.

| Pair | Length (Å) | In the primitive cell | σ² at 20 K | σ² at 100 K | σ² at 200 K | σ² at 300 K | σ² at 450 K | σ² at 600 K | Correlation |
| --- | --- | --- | --- | --- | --- | --- | --- | --- | --- |
| Ca–Cl | 2.659 | 1 | 0.0034 | 0.0038 | 0.0051 | 0.0068 | 0.0096 | 0.0126 | 80% |
| Ca–Cl | 2.674 | 1 | 0.0035 | 0.0039 | 0.0053 | 0.0072 | 0.0102 | 0.0133 | 79% |
| Ca–Cl | 2.680 | 1 | 0.0036 | 0.0040 | 0.0055 | 0.0074 | 0.0105 | 0.0137 | 78% |
| Ca–Cl | 2.687 | 1 | 0.0036 | 0.0040 | 0.0055 | 0.0075 | 0.0107 | 0.0140 | 74% |
| Ca–Cl | 2.695 | 1 | 0.0037 | 0.0041 | 0.0057 | 0.0077 | 0.0110 | 0.0144 | 78% |
| Ca–Cl | 2.697 | 1 | 0.0037 | 0.0042 | 0.0058 | 0.0078 | 0.0111 | 0.0146 | 74% |
| Ca–Cl | 2.697 | 1 | 0.0037 | 0.0042 | 0.0058 | 0.0079 | 0.0112 | 0.0147 | 75% |
| Ca–Cl | 2.700 | 1 | 0.0037 | 0.0042 | 0.0058 | 0.0079 | 0.0113 | 0.0148 | 75% |
| Ca–Cl | 2.700 | 1 | 0.0037 | 0.0042 | 0.0058 | 0.0079 | 0.0112 | 0.0147 | 75% |
| Ca–Cl | 2.702 | 1 | 0.0037 | 0.0042 | 0.0058 | 0.0079 | 0.0113 | 0.0148 | 77% |
| Ca–Cl | 2.704 | 1 | 0.0037 | 0.0042 | 0.0059 | 0.0080 | 0.0114 | 0.0150 | 75% |
| Ca–Cl | 2.705 | 1 | 0.0037 | 0.0042 | 0.0059 | 0.0080 | 0.0114 | 0.0149 | 74% |
| Ca–Cl | 2.706 | 1 | 0.0038 | 0.0043 | 0.0059 | 0.0081 | 0.0116 | 0.0151 | 73% |
| Ca–Cl | 2.707 | 1 | 0.0038 | 0.0042 | 0.0059 | 0.0080 | 0.0115 | 0.0150 | 74% |
| Ca–Cl | 2.707 | 1 | 0.0038 | 0.0042 | 0.0059 | 0.0080 | 0.0115 | 0.0150 | 72% |
| Ca–Cl | 2.708 | 1 | 0.0039 | 0.0044 | 0.0062 | 0.0085 | 0.0122 | 0.0160 | 73% |
| Ca–Cl | 2.708 | 1 | 0.0038 | 0.0043 | 0.0060 | 0.0081 | 0.0116 | 0.0152 | 73% |
| Ca–Cl | 2.708 | 1 | 0.0037 | 0.0042 | 0.0059 | 0.0080 | 0.0115 | 0.0150 | 72% |
| Ca–Cl | 2.709 | 1 | 0.0038 | 0.0043 | 0.0060 | 0.0082 | 0.0117 | 0.0154 | 74% |
| Ca–Cl | 2.713 | 1 | 0.0038 | 0.0043 | 0.0060 | 0.0082 | 0.0118 | 0.0154 | 72% |
| Ca–Cl | 2.720 | 1 | 0.0039 | 0.0045 | 0.0065 | 0.0089 | 0.0127 | 0.0167 | 71% |
| Ca–Cl | 2.727 | 1 | 0.0039 | 0.0044 | 0.0063 | 0.0086 | 0.0123 | 0.0161 | 72% |
| Ca–Cl | 2.728 | 1 | 0.0039 | 0.0046 | 0.0065 | 0.0089 | 0.0128 | 0.0168 | 70% |
| Ca–Cl | 2.737 | 1 | 0.0040 | 0.0047 | 0.0068 | 0.0094 | 0.0134 | 0.0177 | 69% |
| Rb–Cl | 3.222 | 1 | 0.0056 | 0.0086 | 0.0150 | 0.0218 | 0.0323 | 0.0428 | 71% |
| Rb–Cl | 3.223 | 1 | 0.0055 | 0.0083 | 0.0143 | 0.0208 | 0.0308 | 0.0409 | 64% |
| Rb–Cl | 3.224 | 1 | 0.0057 | 0.0087 | 0.0151 | 0.0220 | 0.0326 | 0.0432 | 66% |
| Rb–Cl | 3.233 | 1 | 0.0056 | 0.0087 | 0.0152 | 0.0222 | 0.0328 | 0.0436 | 71% |
| Rb–Cl | 3.239 | 1 | 0.0057 | 0.0089 | 0.0155 | 0.0226 | 0.0335 | 0.0445 | 68% |
| Rb–Cl | 3.240 | 1 | 0.0059 | 0.0092 | 0.0162 | 0.0236 | 0.0350 | 0.0464 | 67% |
| Rb–Cl | 3.240 | 1 | 0.0058 | 0.0089 | 0.0156 | 0.0227 | 0.0336 | 0.0446 | 71% |
| Rb–Cl | 3.243 | 1 | 0.0058 | 0.0093 | 0.0163 | 0.0238 | 0.0352 | 0.0467 | 70% |
| Rb–Cl | 3.244 | 1 | 0.0059 | 0.0094 | 0.0165 | 0.0241 | 0.0357 | 0.0473 | 70% |
| Rb–Cl | 3.246 | 1 | 0.0058 | 0.0091 | 0.0159 | 0.0232 | 0.0343 | 0.0455 | 66% |
| Rb–Cl | 3.247 | 1 | 0.0058 | 0.0091 | 0.0160 | 0.0234 | 0.0346 | 0.0460 | 69% |
| Rb–Cl | 3.250 | 1 | 0.0059 | 0.0094 | 0.0165 | 0.0241 | 0.0357 | 0.0474 | 65% |
| Rb–Cl | 3.250 | 1 | 0.0058 | 0.0091 | 0.0160 | 0.0233 | 0.0345 | 0.0457 | 66% |
| Rb–Cl | 3.250 | 1 | 0.0058 | 0.0092 | 0.0162 | 0.0236 | 0.0349 | 0.0464 | 67% |
| Rb–Cl | 3.252 | 1 | 0.0059 | 0.0094 | 0.0165 | 0.0241 | 0.0357 | 0.0474 | 63% |
| Rb–Cl | 3.253 | 1 | 0.0060 | 0.0097 | 0.0171 | 0.0250 | 0.0370 | 0.0492 | 66% |
| Rb–Cl | 3.253 | 1 | 0.0058 | 0.0094 | 0.0166 | 0.0243 | 0.0359 | 0.0477 | 64% |
| Rb–Cl | 3.254 | 1 | 0.0058 | 0.0091 | 0.0160 | 0.0233 | 0.0345 | 0.0458 | 63% |
| Rb–Cl | 3.257 | 1 | 0.0059 | 0.0094 | 0.0165 | 0.0241 | 0.0357 | 0.0474 | 65% |
| Rb–Cl | 3.258 | 1 | 0.0059 | 0.0094 | 0.0165 | 0.0241 | 0.0357 | 0.0473 | 66% |
| Rb–Cl | 3.261 | 1 | 0.0061 | 0.0099 | 0.0175 | 0.0255 | 0.0379 | 0.0503 | 67% |
| Rb–Cl | 3.263 | 1 | 0.0059 | 0.0094 | 0.0165 | 0.0241 | 0.0356 | 0.0473 | 64% |
| Rb–Cl | 3.266 | 1 | 0.0059 | 0.0094 | 0.0166 | 0.0242 | 0.0359 | 0.0477 | 64% |
| Rb–Cl | 3.272 | 1 | 0.0062 | 0.0101 | 0.0179 | 0.0262 | 0.0389 | 0.0517 | 67% |
| Rb–Cl | 3.274 | 1 | 0.0062 | 0.0102 | 0.0181 | 0.0265 | 0.0392 | 0.0521 | 67% |
| Rb–Cl | 3.275 | 1 | 0.0063 | 0.0103 | 0.0182 | 0.0267 | 0.0396 | 0.0526 | 65% |
| Rb–Cl | 3.280 | 1 | 0.0062 | 0.0103 | 0.0183 | 0.0269 | 0.0398 | 0.0529 | 66% |
| Rb–Cl | 3.292 | 1 | 0.0061 | 0.0100 | 0.0177 | 0.0259 | 0.0384 | 0.0510 | 57% |
| Rb–Cl | 3.293 | 1 | 0.0064 | 0.0107 | 0.0191 | 0.0279 | 0.0414 | 0.0550 | 65% |
| Rb–Cl | 3.294 | 1 | 0.0064 | 0.0105 | 0.0188 | 0.0276 | 0.0409 | 0.0543 | 65% |
| Rb–Cl | 3.294 | 1 | 0.0065 | 0.0109 | 0.0195 | 0.0285 | 0.0424 | 0.0563 | 59% |
| Rb–Cl | 3.294 | 1 | 0.0067 | 0.0115 | 0.0207 | 0.0304 | 0.0451 | 0.0599 | 61% |
| Rb–Cl | 3.295 | 1 | 0.0066 | 0.0111 | 0.0198 | 0.0291 | 0.0432 | 0.0574 | 61% |
| Rb–Cl | 3.304 | 1 | 0.0063 | 0.0105 | 0.0187 | 0.0273 | 0.0406 | 0.0539 | 60% |
| Rb–Cl | 3.306 | 1 | 0.0067 | 0.0114 | 0.0204 | 0.0300 | 0.0446 | 0.0592 | 59% |
| Rb–Cl | 3.309 | 1 | 0.0066 | 0.0113 | 0.0203 | 0.0298 | 0.0443 | 0.0588 | 59% |
| Rb–Cl | 3.317 | 1 | 0.0065 | 0.0113 | 0.0203 | 0.0298 | 0.0442 | 0.0587 | 56% |
| Rb–Cl | 3.318 | 1 | 0.0065 | 0.0109 | 0.0196 | 0.0287 | 0.0426 | 0.0566 | 55% |
| Rb–Cl | 3.327 | 1 | 0.0071 | 0.0128 | 0.0233 | 0.0343 | 0.0510 | 0.0678 | 57% |
| Rb–Cl | 3.338 | 1 | 0.0070 | 0.0125 | 0.0227 | 0.0334 | 0.0496 | 0.0659 | 55% |
| Rb–Cl | 3.341 | 1 | 0.0073 | 0.0133 | 0.0243 | 0.0357 | 0.0531 | 0.0706 | 55% |
| Rb–Cl | 3.342 | 1 | 0.0075 | 0.0139 | 0.0256 | 0.0377 | 0.0561 | 0.0746 | 57% |
| Rb–Cl | 3.343 | 1 | 0.0074 | 0.0137 | 0.0251 | 0.0370 | 0.0550 | 0.0731 | 53% |
| Rb–Cl | 3.345 | 1 | 0.0073 | 0.0133 | 0.0242 | 0.0356 | 0.0530 | 0.0704 | 53% |
| Rb–Cl | 3.349 | 1 | 0.0070 | 0.0127 | 0.0231 | 0.0339 | 0.0504 | 0.0670 | 55% |
| Rb–Cl | 3.357 | 1 | 0.0072 | 0.0134 | 0.0245 | 0.0361 | 0.0537 | 0.0714 | 55% |
| Rb–Cl | 3.361 | 1 | 0.0073 | 0.0134 | 0.0244 | 0.0360 | 0.0535 | 0.0711 | 51% |
| Rb–Cl | 3.362 | 1 | 0.0070 | 0.0128 | 0.0232 | 0.0342 | 0.0509 | 0.0676 | 47% |
| Rb–Cl | 3.369 | 1 | 0.0080 | 0.0153 | 0.0283 | 0.0418 | 0.0623 | 0.0828 | 51% |
| Rb–Cl | 3.370 | 1 | 0.0081 | 0.0159 | 0.0295 | 0.0436 | 0.0649 | 0.0864 | 51% |
| Rb–Cl | 3.378 | 1 | 0.0082 | 0.0163 | 0.0304 | 0.0449 | 0.0669 | 0.0890 | 51% |
| Rb–Cl | 3.379 | 1 | 0.0079 | 0.0157 | 0.0290 | 0.0429 | 0.0638 | 0.0849 | 50% |
| Rb–Cl | 3.390 | 1 | 0.0080 | 0.0159 | 0.0294 | 0.0434 | 0.0647 | 0.0860 | 45% |
| Rb–Cl | 3.393 | 1 | 0.0074 | 0.0140 | 0.0256 | 0.0378 | 0.0562 | 0.0747 | 42% |
| Rb–Cl | 3.395 | 1 | 0.0084 | 0.0171 | 0.0318 | 0.0470 | 0.0701 | 0.0932 | 48% |
| Rb–Cl | 3.397 | 1 | 0.0078 | 0.0152 | 0.0282 | 0.0416 | 0.0619 | 0.0823 | 43% |
| Rb–Cl | 3.421 | 1 | 0.0084 | 0.0175 | 0.0326 | 0.0482 | 0.0719 | 0.0957 | 39% |
| Rb–Cl | 3.426 | 1 | 0.0079 | 0.0156 | 0.0289 | 0.0426 | 0.0635 | 0.0845 | 38% |
| Rb–Cl | 3.438 | 1 | 0.0082 | 0.0167 | 0.0311 | 0.0460 | 0.0685 | 0.0911 | 37% |
| Rb–Cl | 3.441 | 1 | 0.0086 | 0.0182 | 0.0341 | 0.0505 | 0.0752 | 0.1001 | 36% |
| Rb–Cl | 3.449 | 1 | 0.0100 | 0.0231 | 0.0438 | 0.0650 | 0.0970 | 0.1292 | 39% |
| Rb–Cl | 3.467 | 1 | 0.0093 | 0.0205 | 0.0387 | 0.0575 | 0.0857 | 0.1141 | 34% |
| Rb–Cl | 3.481 | 1 | 0.0081 | 0.0167 | 0.0311 | 0.0459 | 0.0685 | 0.0911 | 26% |
| Rb–Cl | 3.481 | 1 | 0.0095 | 0.0215 | 0.0406 | 0.0603 | 0.0900 | 0.1198 | 31% |
| Rb–Cl | 3.496 | 1 | 0.0094 | 0.0208 | 0.0393 | 0.0583 | 0.0869 | 0.1157 | 28% |
| Rb–Cl | 3.507 | 1 | 0.0098 | 0.0230 | 0.0436 | 0.0647 | 0.0966 | 0.1286 | 23% |
| Rb–Cl | 3.512 | 1 | 0.0105 | 0.0252 | 0.0481 | 0.0715 | 0.1068 | 0.1422 | 24% |
| Rb–Cl | 3.513 | 1 | 0.0083 | 0.0181 | 0.0339 | 0.0501 | 0.0747 | 0.0994 | 22% |
| Rb–Cl | 3.517 | 1 | 0.0087 | 0.0187 | 0.0351 | 0.0520 | 0.0776 | 0.1032 | 21% |
| Rb–Cl | 3.518 | 1 | 0.0107 | 0.0259 | 0.0495 | 0.0736 | 0.1099 | 0.1464 | 24% |
| Rb–Cl | 3.547 | 1 | 0.0090 | 0.0200 | 0.0377 | 0.0558 | 0.0833 | 0.1109 | 16% |
| Rb–Cl | 3.551 | 1 | 0.0088 | 0.0195 | 0.0367 | 0.0544 | 0.0812 | 0.1080 | 15% |
| Rb–Cl | 3.554 | 1 | 0.0097 | 0.0223 | 0.0423 | 0.0628 | 0.0938 | 0.1248 | 16% |
| Rb–Cl | 3.555 | 1 | 0.0120 | 0.0316 | 0.0609 | 0.0907 | 0.1355 | 0.1805 | 13% |
| Rb–Cl | 3.561 | 1 | 0.0114 | 0.0288 | 0.0552 | 0.0822 | 0.1228 | 0.1636 | 14% |
| Rb–Cl | 3.569 | 1 | 0.0098 | 0.0224 | 0.0425 | 0.0631 | 0.0943 | 0.1255 | 17% |
| Rb–Cl | 3.573 | 1 | 0.0091 | 0.0206 | 0.0388 | 0.0575 | 0.0858 | 0.1142 | 15% |
| Rb–Cl | 3.596 | 1 | 0.0112 | 0.0282 | 0.0541 | 0.0805 | 0.1203 | 0.1602 | 12% |
| Rb–Cl | 3.598 | 1 | 0.0119 | 0.0311 | 0.0598 | 0.0890 | 0.1330 | 0.1772 | 8% |
| Rb–Cl | 3.616 | 1 | 0.0100 | 0.0241 | 0.0459 | 0.0682 | 0.1018 | 0.1356 | 9% |
| Rb–Cl | 3.621 | 1 | 0.0102 | 0.0244 | 0.0464 | 0.0689 | 0.1029 | 0.1370 | 10% |
| Rb–Cl | 3.642 | 1 | 0.0125 | 0.0337 | 0.0651 | 0.0970 | 0.1450 | 0.1931 | 4% |
| Rb–Cl | 3.654 | 1 | 0.0111 | 0.0279 | 0.0535 | 0.0796 | 0.1189 | 0.1584 | 5% |
| Rb–Cl | 3.664 | 1 | 0.0115 | 0.0295 | 0.0567 | 0.0844 | 0.1261 | 0.1680 | 2% |
| Rb–Cl | 3.668 | 1 | 0.0118 | 0.0309 | 0.0594 | 0.0884 | 0.1322 | 0.1760 | 1% |
| Rb–Cl | 3.677 | 1 | 0.0115 | 0.0296 | 0.0567 | 0.0845 | 0.1262 | 0.1681 | 2% |
| Rb–Cl | 3.680 | 1 | 0.0140 | 0.0401 | 0.0778 | 0.1161 | 0.1736 | 0.2313 | −2% |
| Rb–Cl | 3.683 | 1 | 0.0122 | 0.0323 | 0.0622 | 0.0927 | 0.1386 | 0.1845 | −2% |
| Rb–Cl | 3.763 | 1 | 0.0124 | 0.0342 | 0.0660 | 0.0983 | 0.1471 | 0.1959 | −8% |
| Rb–Cl | 3.777 | 1 | 0.0139 | 0.0401 | 0.0779 | 0.1161 | 0.1738 | 0.2315 | −12% |
| Sr–Cl | 2.800 | 1 | 0.0030 | 0.0035 | 0.0051 | 0.0070 | 0.0100 | 0.0132 | 79% |
| Sr–Cl | 2.809 | 1 | 0.0031 | 0.0036 | 0.0052 | 0.0072 | 0.0104 | 0.0136 | 79% |
| Sr–Cl | 2.819 | 1 | 0.0032 | 0.0037 | 0.0054 | 0.0075 | 0.0107 | 0.0141 | 79% |
| Sr–Cl | 2.822 | 1 | 0.0032 | 0.0038 | 0.0055 | 0.0076 | 0.0110 | 0.0145 | 80% |
| Sr–Cl | 2.823 | 1 | 0.0032 | 0.0037 | 0.0055 | 0.0076 | 0.0110 | 0.0145 | 79% |
| Sr–Cl | 2.824 | 1 | 0.0032 | 0.0037 | 0.0055 | 0.0076 | 0.0110 | 0.0144 | 78% |
| Sr–Cl | 2.826 | 1 | 0.0032 | 0.0038 | 0.0056 | 0.0077 | 0.0111 | 0.0147 | 76% |
| Sr–Cl | 2.828 | 1 | 0.0032 | 0.0039 | 0.0057 | 0.0080 | 0.0116 | 0.0152 | 77% |
| Sr–Cl | 2.828 | 1 | 0.0032 | 0.0039 | 0.0057 | 0.0080 | 0.0115 | 0.0151 | 76% |
| Sr–Cl | 2.828 | 1 | 0.0032 | 0.0038 | 0.0057 | 0.0079 | 0.0114 | 0.0151 | 78% |
| Sr–Cl | 2.828 | 1 | 0.0032 | 0.0038 | 0.0056 | 0.0077 | 0.0112 | 0.0147 | 78% |
| Sr–Cl | 2.828 | 1 | 0.0032 | 0.0037 | 0.0055 | 0.0076 | 0.0110 | 0.0145 | 78% |
| Sr–Cl | 2.838 | 1 | 0.0032 | 0.0039 | 0.0057 | 0.0079 | 0.0115 | 0.0151 | 76% |
| Sr–Cl | 2.846 | 1 | 0.0034 | 0.0040 | 0.0061 | 0.0085 | 0.0123 | 0.0161 | 76% |
| Sr–Cl | 2.848 | 1 | 0.0033 | 0.0040 | 0.0061 | 0.0085 | 0.0124 | 0.0163 | 75% |
| Sr–Cl | 2.850 | 1 | 0.0033 | 0.0040 | 0.0061 | 0.0085 | 0.0122 | 0.0161 | 75% |
| Sr–Cl | 2.852 | 1 | 0.0033 | 0.0040 | 0.0060 | 0.0084 | 0.0121 | 0.0160 | 76% |
| Sr–Cl | 2.853 | 1 | 0.0033 | 0.0041 | 0.0061 | 0.0086 | 0.0124 | 0.0164 | 74% |
| Sr–Cl | 2.853 | 1 | 0.0033 | 0.0040 | 0.0060 | 0.0084 | 0.0121 | 0.0160 | 76% |
| Sr–Cl | 2.854 | 1 | 0.0034 | 0.0041 | 0.0062 | 0.0087 | 0.0126 | 0.0166 | 76% |
| Sr–Cl | 2.862 | 1 | 0.0035 | 0.0043 | 0.0065 | 0.0091 | 0.0132 | 0.0174 | 75% |
| Sr–Cl | 2.876 | 1 | 0.0036 | 0.0045 | 0.0069 | 0.0097 | 0.0141 | 0.0185 | 73% |
| Sr–Cl | 2.881 | 1 | 0.0035 | 0.0045 | 0.0069 | 0.0097 | 0.0141 | 0.0187 | 72% |
| Sr–Cl | 2.892 | 1 | 0.0037 | 0.0046 | 0.0072 | 0.0102 | 0.0149 | 0.0196 | 72% |
| Cd–Cl | 2.560 | 1 | 0.0030 | 0.0036 | 0.0054 | 0.0075 | 0.0108 | 0.0142 | 75% |
| Cd–Cl | 2.572 | 1 | 0.0031 | 0.0038 | 0.0057 | 0.0080 | 0.0115 | 0.0152 | 73% |
| Cd–Cl | 2.583 | 1 | 0.0031 | 0.0038 | 0.0057 | 0.0080 | 0.0116 | 0.0153 | 76% |
| Cd–Cl | 2.591 | 1 | 0.0031 | 0.0039 | 0.0059 | 0.0082 | 0.0120 | 0.0157 | 77% |
| Cd–Cl | 2.594 | 1 | 0.0032 | 0.0040 | 0.0062 | 0.0087 | 0.0126 | 0.0166 | 73% |
| Cd–Cl | 2.595 | 1 | 0.0032 | 0.0040 | 0.0061 | 0.0085 | 0.0123 | 0.0162 | 73% |
| Cd–Cl | 2.600 | 1 | 0.0032 | 0.0041 | 0.0063 | 0.0089 | 0.0129 | 0.0171 | 72% |
| Cd–Cl | 2.604 | 1 | 0.0032 | 0.0041 | 0.0064 | 0.0090 | 0.0131 | 0.0173 | 71% |
| Cd–Cl | 2.608 | 1 | 0.0033 | 0.0042 | 0.0064 | 0.0091 | 0.0132 | 0.0174 | 73% |
| Cd–Cl | 2.608 | 1 | 0.0033 | 0.0041 | 0.0064 | 0.0090 | 0.0131 | 0.0172 | 72% |
| Cd–Cl | 2.608 | 1 | 0.0033 | 0.0042 | 0.0064 | 0.0091 | 0.0132 | 0.0174 | 74% |
| Cd–Cl | 2.611 | 1 | 0.0033 | 0.0042 | 0.0065 | 0.0092 | 0.0134 | 0.0176 | 72% |
| Cd–Cl | 2.617 | 1 | 0.0033 | 0.0042 | 0.0066 | 0.0093 | 0.0135 | 0.0178 | 71% |
| Cd–Cl | 2.635 | 1 | 0.0038 | 0.0052 | 0.0084 | 0.0121 | 0.0177 | 0.0234 | 65% |
| Cd–Cl | 2.636 | 1 | 0.0035 | 0.0045 | 0.0072 | 0.0101 | 0.0148 | 0.0195 | 68% |
| Cd–Cl | 2.640 | 1 | 0.0038 | 0.0053 | 0.0087 | 0.0125 | 0.0183 | 0.0242 | 66% |
| Cd–Cl | 2.643 | 1 | 0.0038 | 0.0052 | 0.0085 | 0.0121 | 0.0178 | 0.0235 | 64% |
| Cd–Cl | 2.653 | 1 | 0.0037 | 0.0050 | 0.0080 | 0.0115 | 0.0168 | 0.0222 | 67% |
| Cd–Cl | 2.658 | 1 | 0.0039 | 0.0055 | 0.0091 | 0.0131 | 0.0192 | 0.0254 | 61% |
| Cd–Cl | 2.665 | 1 | 0.0037 | 0.0051 | 0.0083 | 0.0118 | 0.0173 | 0.0229 | 64% |
| Cd–Cl | 2.665 | 1 | 0.0040 | 0.0057 | 0.0094 | 0.0135 | 0.0198 | 0.0262 | 61% |
| Cd–Cl | 2.669 | 1 | 0.0041 | 0.0059 | 0.0098 | 0.0142 | 0.0208 | 0.0276 | 61% |
| Cd–Cl | 2.689 | 1 | 0.0042 | 0.0063 | 0.0106 | 0.0153 | 0.0225 | 0.0298 | 56% |
| Cd–Cl | 2.695 | 1 | 0.0042 | 0.0064 | 0.0107 | 0.0155 | 0.0229 | 0.0303 | 56% |

Where a shell is narrow, a measurement sees its thermal σ² and the static variance of its lengths added together. By kind, and split at any gap of over 0.2 Å, these are:

| Pair | Contacts in the primitive cell | Mean length (Å) | Static variance (Å²) | Thermal σ² at 20 K (Å²) | At 300 K | Range of lengths (Å) | Range of σ² at 300 K |
| --- | --- | --- | --- | --- | --- | --- | --- |
| Ca–Cl | 24 | 2.703 | 0.0003 | 0.0037 | 0.0080 | 2.659 to 2.737 | 0.0068 to 0.0094 |
| Rb–Cl | 90 | 3.398 | 0.0219 | 0.0080 | 0.0453 | 3.222 to 3.777 | 0.0208 to 0.1161 |
| Sr–Cl | 24 | 2.840 | 0.0005 | 0.0033 | 0.0082 | 2.800 to 2.892 | 0.0070 to 0.0102 |
| Cd–Cl | 24 | 2.625 | 0.0013 | 0.0035 | 0.0106 | 2.560 to 2.695 | 0.0075 to 0.0155 |

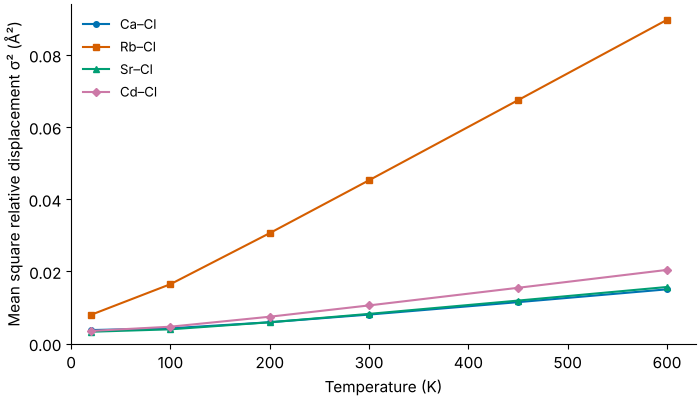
The mean σ² of each kind of near contact in ordering F3-23. A stiff bond has a small value that rises slowly.

#### Pair distribution

Every pair within 13.5 Å adds a Gaussian of variance σ² at its distance. With ρᵢⱼ(r) the pairs of two elements per Å and per atom, each counted from both of its atoms, ρ the atoms per Å³ and w an element's weight, G(r) = Σ wᵢ·wⱼ·ρᵢⱼ(r)/(⟨w⟩²·r) − 4πr·ρ. Here ρ = 1/29.561. For X-rays w is taken as the atomic number, and for neutrons it is the natural element's scattering length in pymatgen's table. At 300 K, in 1/Å²:

| r (Å) | X-rays | neutrons |
| --- | --- | --- |
| 1.20 | −0.51 | −0.51 |
| 1.30 | −0.55 | −0.55 |
| 1.40 | −0.60 | −0.60 |
| 1.50 | −0.64 | −0.64 |
| 1.60 | −0.68 | −0.68 |
| 1.70 | −0.72 | −0.72 |
| 1.80 | −0.77 | −0.77 |
| 1.90 | −0.81 | −0.81 |
| 2.00 | −0.85 | −0.85 |
| 2.10 | −0.89 | −0.89 |
| 2.20 | −0.93 | −0.94 |
| 2.30 | −0.97 | −0.97 |
| 2.40 | −0.85 | −0.93 |
| 2.50 | −0.14 | −0.55 |
| 2.60 | 0.87 | 0.19 |
| 2.70 | 1.10 | 0.67 |
| 2.80 | 0.80 | 0.60 |
| 2.90 | 0.05 | −0.06 |
| 3.00 | −0.57 | −0.61 |
| 3.10 | −0.36 | −0.40 |
| 3.20 | 0.11 | 0.07 |
| 3.30 | 0.32 | 0.33 |
| 3.40 | 0.19 | 0.42 |
| 3.50 | 0.01 | 0.68 |
| 3.60 | −0.02 | 1.25 |
| 3.70 | 0.01 | 1.80 |
| 3.80 | −0.02 | 1.90 |
| 3.90 | −0.12 | 1.48 |
| 4.00 | −0.16 | 0.82 |
| 4.10 | −0.03 | 0.26 |
| 4.20 | 0.20 | −0.07 |
| 4.30 | 0.40 | −0.24 |
| 4.40 | 0.48 | −0.34 |
| 4.50 | 0.44 | −0.46 |
| 4.60 | 0.30 | −0.63 |
| 4.70 | 0.09 | −0.84 |
| 4.80 | −0.10 | −1.04 |
| 4.90 | −0.21 | −1.16 |
| 5.00 | −0.16 | −1.14 |
| 5.10 | 0.18 | −0.91 |
| 5.20 | 0.66 | −0.53 |
| 5.30 | 0.92 | −0.15 |
| 5.40 | 0.73 | 0.04 |
| 5.50 | 0.29 | −0.01 |
| 5.60 | −0.11 | −0.09 |
| 5.70 | −0.42 | −0.18 |
| 5.80 | −0.64 | −0.27 |
| 5.90 | −0.63 | −0.16 |
| 6.00 | −0.36 | 0.20 |
| 6.10 | 0.03 | 0.64 |
| 6.20 | 0.37 | 0.98 |
| 6.30 | 0.50 | 1.09 |
| 6.40 | 0.38 | 0.95 |
| 6.50 | 0.06 | 0.63 |
| 6.60 | −0.34 | 0.22 |
| 6.70 | −0.71 | −0.15 |
| 6.80 | −0.98 | −0.43 |
| 6.90 | −1.10 | −0.58 |
| 7.00 | −1.07 | −0.58 |
| 7.10 | −0.86 | −0.43 |
| 7.20 | −0.48 | −0.15 |
| 7.30 | 0.03 | 0.21 |
| 7.40 | 0.52 | 0.57 |
| 7.50 | 0.77 | 0.81 |
| 7.60 | 0.73 | 0.91 |
| 7.70 | 0.53 | 0.90 |
| 7.80 | 0.33 | 0.81 |
| 7.90 | 0.16 | 0.58 |
| 8.00 | −0.05 | 0.18 |

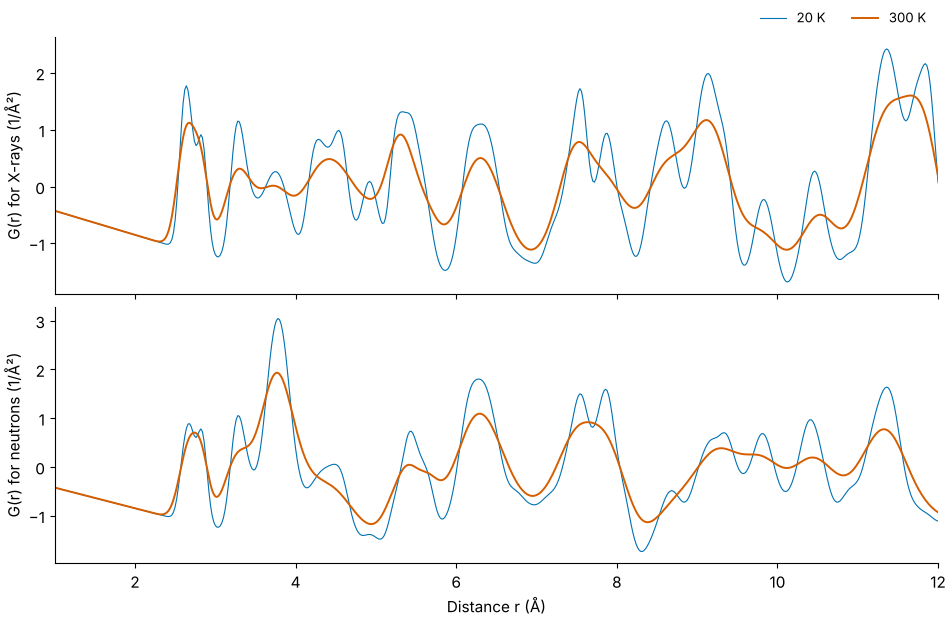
The reduced pair distribution function of ordering F3-23 at 20 and 300 K, weighted for X-rays and for neutrons. The peaks' widths come from harmonic vibration alone, with no instrument's blur.

#### Kinetic energies and isotopes

An atom's kinetic energy K is half of its share of every mode's energy, and its mean force constant is its mass times its mean square angular frequency. K exceeds the classical 3kT/2 by an amount that, when hot, goes as the force constant over the mass, so among one element's sites the stiffest draws the heavy isotopes most. Modes too soft to count elsewhere are given their classical energy here. For a nominal isotope one unit heavier than the element's mean mass m, whether or not it has one, ln β = (K/kT − 3/2)/(m + 1), to first order in the mass. For the first site below at 300 K that is (40.562/25.852 − 1.5)/(35.45 + 1) = 1.89×10⁻³. Between two phases at equilibrium the difference of their 1000 ln β is the vibrational part of the fractionation, per thousand. In the heaviest elements the nucleus's size matters more.

| Element | Atoms | Nearest neighbour (Å) | K at 20 K (meV) | K at 300 K | K at 600 K | Force constant (N/m) | 1000 ln β at 300 K | At 600 K |
| --- | --- | --- | --- | --- | --- | --- | --- | --- |
| Cl | 1 | 2.595 | 12.982 | 40.562 | 78.460 | 51 | 1.89 | 0.48 |
| Cl | 1 | 2.608 | 12.763 | 40.507 | 78.431 | 49 | 1.83 | 0.46 |
| Cl | 1 | 2.617 | 13.138 | 40.553 | 78.454 | 51 | 1.88 | 0.48 |
| Cl | 1 | 2.665 | 12.140 | 40.288 | 78.319 | 43 | 1.60 | 0.40 |
| Cl | 1 | 2.705 | 12.975 | 40.583 | 78.471 | 52 | 1.92 | 0.49 |
| Cl | 1 | 2.591 | 13.409 | 40.654 | 78.507 | 54 | 1.99 | 0.50 |
| Cl | 1 | 2.583 | 13.303 | 40.663 | 78.511 | 54 | 2.00 | 0.51 |
| Cl | 1 | 2.653 | 12.372 | 40.336 | 78.343 | 44 | 1.65 | 0.42 |
| Cl | 1 | 2.594 | 12.780 | 40.478 | 78.416 | 49 | 1.80 | 0.46 |
| Cl | 1 | 2.635 | 12.775 | 40.381 | 78.366 | 46 | 1.70 | 0.43 |
| Cl | 1 | 2.600 | 13.161 | 40.615 | 78.487 | 53 | 1.95 | 0.49 |
| Cl | 1 | 2.640 | 12.570 | 40.344 | 78.347 | 45 | 1.66 | 0.42 |
| Cl | 1 | 2.643 | 13.018 | 40.448 | 78.400 | 48 | 1.77 | 0.45 |
| Cl | 1 | 2.658 | 12.652 | 40.361 | 78.356 | 45 | 1.68 | 0.42 |
| Cl | 1 | 2.604 | 13.213 | 40.594 | 78.476 | 52 | 1.93 | 0.49 |
| Cl | 1 | 2.608 | 13.126 | 40.591 | 78.474 | 52 | 1.92 | 0.49 |
| Cl | 1 | 2.707 | 12.530 | 40.512 | 78.435 | 50 | 1.84 | 0.47 |
| Cl | 1 | 2.695 | 12.656 | 40.542 | 78.450 | 50 | 1.87 | 0.47 |
| Cl | 1 | 2.700 | 12.856 | 40.547 | 78.452 | 51 | 1.88 | 0.48 |
| Cl | 1 | 2.687 | 12.779 | 40.574 | 78.467 | 51 | 1.91 | 0.48 |
| Cl | 1 | 2.680 | 12.775 | 40.596 | 78.478 | 52 | 1.93 | 0.49 |
| Cl | 1 | 2.674 | 13.603 | 40.740 | 78.551 | 56 | 2.08 | 0.53 |
| Cl | 1 | 2.611 | 13.052 | 40.521 | 78.437 | 50 | 1.85 | 0.47 |
| Cl | 1 | 2.727 | 12.095 | 40.376 | 78.365 | 46 | 1.70 | 0.43 |
| Cl | 1 | 2.707 | 12.186 | 40.422 | 78.389 | 47 | 1.74 | 0.44 |
| Cl | 1 | 2.659 | 13.449 | 40.771 | 78.568 | 57 | 2.11 | 0.54 |
| Cl | 1 | 2.697 | 12.840 | 40.562 | 78.460 | 51 | 1.89 | 0.48 |
| Cl | 1 | 2.697 | 12.593 | 40.530 | 78.444 | 50 | 1.86 | 0.47 |
| Cl | 1 | 2.560 | 13.214 | 40.661 | 78.511 | 54 | 2.00 | 0.51 |
| Cl | 1 | 2.702 | 12.715 | 40.534 | 78.446 | 50 | 1.86 | 0.47 |
| Cl | 1 | 2.708 | 12.655 | 40.524 | 78.441 | 50 | 1.85 | 0.47 |
| Cl | 1 | 2.704 | 12.896 | 40.564 | 78.461 | 51 | 1.90 | 0.48 |
| Cl | 1 | 2.572 | 13.269 | 40.626 | 78.493 | 53 | 1.96 | 0.50 |
| Cl | 1 | 2.700 | 12.929 | 40.584 | 78.471 | 52 | 1.92 | 0.49 |
| Cl | 1 | 2.608 | 12.934 | 40.517 | 78.436 | 50 | 1.85 | 0.47 |
| Cl | 1 | 2.636 | 12.910 | 40.497 | 78.426 | 49 | 1.82 | 0.46 |
| Ca | 1 | 2.659 | 18.744 | 42.127 | 79.260 | 109 | 3.15 | 0.80 |
| Ca | 1 | 2.697 | 18.464 | 42.014 | 79.201 | 105 | 3.05 | 0.77 |
| Ca | 1 | 2.674 | 18.815 | 42.162 | 79.278 | 110 | 3.19 | 0.81 |
| Ca | 1 | 2.680 | 18.690 | 42.105 | 79.248 | 108 | 3.13 | 0.80 |
| Rb | 1 | 3.224 | 6.556 | 39.201 | 77.768 | 29 | 0.19 | 0.05 |
| Rb | 1 | 3.222 | 6.505 | 39.193 | 77.764 | 28 | 0.19 | 0.05 |
| Rb | 1 | 3.243 | 6.375 | 39.170 | 77.753 | 27 | 0.18 | 0.04 |
| Rb | 1 | 3.250 | 6.251 | 39.155 | 77.745 | 26 | 0.17 | 0.04 |
| Rb | 1 | 3.252 | 6.245 | 39.149 | 77.742 | 25 | 0.17 | 0.04 |
| Rb | 1 | 3.272 | 6.162 | 39.137 | 77.736 | 24 | 0.16 | 0.04 |
| Rb | 1 | 3.246 | 6.304 | 39.163 | 77.749 | 26 | 0.17 | 0.04 |
| Rb | 1 | 3.223 | 6.570 | 39.199 | 77.767 | 29 | 0.19 | 0.05 |
| Rb | 1 | 3.244 | 6.429 | 39.180 | 77.758 | 27 | 0.18 | 0.05 |
| Rb | 1 | 3.240 | 6.483 | 39.190 | 77.763 | 28 | 0.18 | 0.05 |
| Rb | 1 | 3.261 | 6.350 | 39.164 | 77.750 | 26 | 0.17 | 0.04 |
| Rb | 1 | 3.280 | 6.255 | 39.144 | 77.740 | 25 | 0.16 | 0.04 |
| Sr | 1 | 2.819 | 11.883 | 40.233 | 78.291 | 102 | 0.64 | 0.16 |
| Sr | 1 | 2.823 | 12.026 | 40.281 | 78.315 | 106 | 0.66 | 0.17 |
| Sr | 1 | 2.800 | 11.900 | 40.252 | 78.301 | 104 | 0.64 | 0.16 |
| Sr | 1 | 2.822 | 12.013 | 40.277 | 78.313 | 106 | 0.65 | 0.17 |
| Cd | 1 | 2.583 | 9.590 | 39.743 | 78.042 | 87 | 0.33 | 0.08 |
| Cd | 1 | 2.560 | 9.441 | 39.716 | 78.029 | 84 | 0.32 | 0.08 |
| Cd | 1 | 2.591 | 9.735 | 39.776 | 78.059 | 90 | 0.34 | 0.09 |
| Cd | 1 | 2.595 | 9.710 | 39.761 | 78.051 | 89 | 0.34 | 0.08 |

### Ordering F3-145

The phonons are the learned potential's, from a supercell of 240 atoms and a mesh of 10×6×4 wave vectors. Distances are those of its static structure, with no thermal expansion.

#### Near contacts

Each row is a set of contacts that symmetry makes equal, in the first shell of its two elements. Two elements are listed if their shortest distance is within 1.25 times the larger of their nearest-neighbour distances. A shell ends at the widest gap in their distances that begins within 1.35 times the shortest. σ² is in Å². The last column is the share of the two atoms' separate motion at 300 K that their moving together removes.

| Pair | Length (Å) | In the primitive cell | σ² at 20 K | σ² at 100 K | σ² at 200 K | σ² at 300 K | σ² at 450 K | σ² at 600 K | Correlation |
| --- | --- | --- | --- | --- | --- | --- | --- | --- | --- |
| Ca–Cl | 2.662 | 1 | 0.0035 | 0.0038 | 0.0051 | 0.0069 | 0.0098 | 0.0127 | 79% |
| Ca–Cl | 2.695 | 1 | 0.0037 | 0.0042 | 0.0058 | 0.0078 | 0.0111 | 0.0146 | 74% |
| Ca–Cl | 2.696 | 1 | 0.0037 | 0.0041 | 0.0057 | 0.0078 | 0.0111 | 0.0145 | 74% |
| Ca–Cl | 2.697 | 1 | 0.0037 | 0.0042 | 0.0058 | 0.0079 | 0.0112 | 0.0147 | 74% |
| Ca–Cl | 2.699 | 1 | 0.0037 | 0.0042 | 0.0058 | 0.0079 | 0.0112 | 0.0147 | 76% |
| Ca–Cl | 2.700 | 1 | 0.0037 | 0.0042 | 0.0058 | 0.0079 | 0.0113 | 0.0148 | 73% |
| Ca–Cl | 2.701 | 1 | 0.0037 | 0.0042 | 0.0059 | 0.0081 | 0.0115 | 0.0151 | 75% |
| Ca–Cl | 2.701 | 1 | 0.0037 | 0.0042 | 0.0059 | 0.0080 | 0.0114 | 0.0150 | 73% |
| Ca–Cl | 2.701 | 1 | 0.0038 | 0.0042 | 0.0059 | 0.0080 | 0.0115 | 0.0150 | 76% |
| Ca–Cl | 2.702 | 1 | 0.0037 | 0.0042 | 0.0059 | 0.0080 | 0.0114 | 0.0150 | 76% |
| Ca–Cl | 2.703 | 1 | 0.0037 | 0.0042 | 0.0059 | 0.0080 | 0.0114 | 0.0150 | 76% |
| Ca–Cl | 2.706 | 1 | 0.0038 | 0.0043 | 0.0059 | 0.0081 | 0.0116 | 0.0151 | 73% |
| Ca–Cl | 2.710 | 1 | 0.0038 | 0.0043 | 0.0061 | 0.0083 | 0.0118 | 0.0155 | 72% |
| Ca–Cl | 2.710 | 1 | 0.0038 | 0.0043 | 0.0060 | 0.0082 | 0.0117 | 0.0153 | 73% |
| Ca–Cl | 2.711 | 1 | 0.0038 | 0.0043 | 0.0060 | 0.0082 | 0.0117 | 0.0153 | 72% |
| Ca–Cl | 2.713 | 1 | 0.0038 | 0.0043 | 0.0061 | 0.0083 | 0.0118 | 0.0155 | 72% |
| Ca–Cl | 2.720 | 1 | 0.0039 | 0.0045 | 0.0063 | 0.0087 | 0.0124 | 0.0163 | 72% |
| Ca–Cl | 2.723 | 1 | 0.0040 | 0.0046 | 0.0065 | 0.0089 | 0.0128 | 0.0168 | 70% |
| Ca–Cl | 2.726 | 1 | 0.0040 | 0.0046 | 0.0066 | 0.0091 | 0.0131 | 0.0171 | 72% |
| Ca–Cl | 2.726 | 1 | 0.0040 | 0.0046 | 0.0066 | 0.0091 | 0.0131 | 0.0172 | 73% |
| Ca–Cl | 2.733 | 1 | 0.0041 | 0.0048 | 0.0069 | 0.0095 | 0.0136 | 0.0179 | 71% |
| Ca–Cl | 2.734 | 1 | 0.0040 | 0.0047 | 0.0067 | 0.0092 | 0.0132 | 0.0174 | 70% |
| Ca–Cl | 2.736 | 1 | 0.0040 | 0.0047 | 0.0067 | 0.0093 | 0.0133 | 0.0175 | 68% |
| Ca–Cl | 2.738 | 1 | 0.0041 | 0.0047 | 0.0069 | 0.0094 | 0.0136 | 0.0179 | 69% |
| Rb–Cl | 3.212 | 1 | 0.0056 | 0.0085 | 0.0148 | 0.0215 | 0.0318 | 0.0422 | 73% |
| Rb–Cl | 3.224 | 1 | 0.0056 | 0.0087 | 0.0152 | 0.0222 | 0.0329 | 0.0436 | 71% |
| Rb–Cl | 3.228 | 1 | 0.0056 | 0.0088 | 0.0153 | 0.0223 | 0.0330 | 0.0438 | 71% |
| Rb–Cl | 3.229 | 1 | 0.0057 | 0.0088 | 0.0153 | 0.0224 | 0.0331 | 0.0439 | 70% |
| Rb–Cl | 3.236 | 1 | 0.0057 | 0.0088 | 0.0153 | 0.0222 | 0.0329 | 0.0437 | 64% |
| Rb–Cl | 3.237 | 1 | 0.0059 | 0.0092 | 0.0160 | 0.0234 | 0.0347 | 0.0460 | 66% |
| Rb–Cl | 3.237 | 1 | 0.0058 | 0.0092 | 0.0162 | 0.0237 | 0.0351 | 0.0466 | 69% |
| Rb–Cl | 3.238 | 1 | 0.0057 | 0.0089 | 0.0156 | 0.0227 | 0.0337 | 0.0447 | 69% |
| Rb–Cl | 3.239 | 1 | 0.0058 | 0.0091 | 0.0160 | 0.0233 | 0.0345 | 0.0458 | 68% |
| Rb–Cl | 3.241 | 1 | 0.0058 | 0.0092 | 0.0161 | 0.0234 | 0.0347 | 0.0460 | 70% |
| Rb–Cl | 3.243 | 1 | 0.0057 | 0.0090 | 0.0158 | 0.0231 | 0.0342 | 0.0453 | 65% |
| Rb–Cl | 3.244 | 1 | 0.0059 | 0.0093 | 0.0163 | 0.0238 | 0.0353 | 0.0469 | 67% |
| Rb–Cl | 3.249 | 1 | 0.0059 | 0.0092 | 0.0162 | 0.0237 | 0.0351 | 0.0465 | 68% |
| Rb–Cl | 3.253 | 1 | 0.0060 | 0.0095 | 0.0168 | 0.0245 | 0.0364 | 0.0483 | 66% |
| Rb–Cl | 3.255 | 1 | 0.0059 | 0.0094 | 0.0165 | 0.0241 | 0.0357 | 0.0474 | 70% |
| Rb–Cl | 3.257 | 1 | 0.0060 | 0.0096 | 0.0169 | 0.0248 | 0.0367 | 0.0487 | 65% |
| Rb–Cl | 3.258 | 1 | 0.0060 | 0.0096 | 0.0169 | 0.0246 | 0.0365 | 0.0484 | 70% |
| Rb–Cl | 3.259 | 1 | 0.0059 | 0.0095 | 0.0167 | 0.0244 | 0.0361 | 0.0480 | 65% |
| Rb–Cl | 3.261 | 1 | 0.0059 | 0.0094 | 0.0166 | 0.0242 | 0.0359 | 0.0476 | 63% |
| Rb–Cl | 3.262 | 1 | 0.0060 | 0.0095 | 0.0167 | 0.0243 | 0.0360 | 0.0479 | 62% |
| Rb–Cl | 3.263 | 1 | 0.0059 | 0.0096 | 0.0169 | 0.0247 | 0.0366 | 0.0485 | 65% |
| Rb–Cl | 3.269 | 1 | 0.0061 | 0.0098 | 0.0173 | 0.0253 | 0.0375 | 0.0498 | 63% |
| Rb–Cl | 3.272 | 1 | 0.0060 | 0.0096 | 0.0170 | 0.0249 | 0.0368 | 0.0489 | 60% |
| Rb–Cl | 3.274 | 1 | 0.0061 | 0.0100 | 0.0177 | 0.0258 | 0.0383 | 0.0508 | 64% |
| Rb–Cl | 3.275 | 1 | 0.0062 | 0.0102 | 0.0181 | 0.0265 | 0.0393 | 0.0521 | 63% |
| Rb–Cl | 3.277 | 1 | 0.0062 | 0.0101 | 0.0180 | 0.0263 | 0.0390 | 0.0518 | 61% |
| Rb–Cl | 3.278 | 1 | 0.0060 | 0.0098 | 0.0173 | 0.0254 | 0.0376 | 0.0499 | 64% |
| Rb–Cl | 3.278 | 1 | 0.0067 | 0.0113 | 0.0204 | 0.0299 | 0.0444 | 0.0590 | 66% |
| Rb–Cl | 3.281 | 1 | 0.0062 | 0.0102 | 0.0182 | 0.0266 | 0.0395 | 0.0525 | 66% |
| Rb–Cl | 3.282 | 1 | 0.0064 | 0.0106 | 0.0189 | 0.0277 | 0.0412 | 0.0547 | 64% |
| Rb–Cl | 3.284 | 1 | 0.0063 | 0.0104 | 0.0185 | 0.0272 | 0.0403 | 0.0535 | 67% |
| Rb–Cl | 3.286 | 1 | 0.0062 | 0.0104 | 0.0184 | 0.0270 | 0.0400 | 0.0532 | 62% |
| Rb–Cl | 3.291 | 1 | 0.0066 | 0.0110 | 0.0198 | 0.0290 | 0.0431 | 0.0573 | 61% |
| Rb–Cl | 3.295 | 1 | 0.0062 | 0.0103 | 0.0184 | 0.0269 | 0.0399 | 0.0529 | 58% |
| Rb–Cl | 3.298 | 1 | 0.0067 | 0.0116 | 0.0209 | 0.0308 | 0.0457 | 0.0607 | 61% |
| Rb–Cl | 3.303 | 1 | 0.0066 | 0.0113 | 0.0204 | 0.0299 | 0.0444 | 0.0589 | 59% |
| Rb–Cl | 3.306 | 1 | 0.0068 | 0.0116 | 0.0210 | 0.0308 | 0.0458 | 0.0608 | 60% |
| Rb–Cl | 3.306 | 1 | 0.0068 | 0.0117 | 0.0211 | 0.0310 | 0.0461 | 0.0613 | 58% |
| Rb–Cl | 3.326 | 1 | 0.0072 | 0.0130 | 0.0237 | 0.0348 | 0.0518 | 0.0689 | 56% |
| Rb–Cl | 3.327 | 1 | 0.0073 | 0.0134 | 0.0244 | 0.0360 | 0.0535 | 0.0712 | 58% |
| Rb–Cl | 3.332 | 1 | 0.0070 | 0.0125 | 0.0226 | 0.0333 | 0.0495 | 0.0658 | 60% |
| Rb–Cl | 3.333 | 1 | 0.0068 | 0.0119 | 0.0215 | 0.0316 | 0.0470 | 0.0624 | 56% |
| Rb–Cl | 3.340 | 1 | 0.0073 | 0.0132 | 0.0242 | 0.0356 | 0.0529 | 0.0703 | 53% |
| Rb–Cl | 3.344 | 1 | 0.0070 | 0.0126 | 0.0229 | 0.0337 | 0.0501 | 0.0666 | 57% |
| Rb–Cl | 3.345 | 1 | 0.0075 | 0.0140 | 0.0256 | 0.0377 | 0.0561 | 0.0747 | 54% |
| Rb–Cl | 3.349 | 1 | 0.0071 | 0.0131 | 0.0240 | 0.0353 | 0.0525 | 0.0698 | 53% |
| Rb–Cl | 3.353 | 1 | 0.0074 | 0.0138 | 0.0254 | 0.0374 | 0.0556 | 0.0740 | 52% |
| Rb–Cl | 3.363 | 1 | 0.0074 | 0.0137 | 0.0251 | 0.0370 | 0.0551 | 0.0732 | 51% |
| Rb–Cl | 3.370 | 1 | 0.0075 | 0.0143 | 0.0263 | 0.0388 | 0.0577 | 0.0767 | 49% |
| Rb–Cl | 3.373 | 1 | 0.0079 | 0.0154 | 0.0284 | 0.0420 | 0.0625 | 0.0832 | 51% |
| Rb–Cl | 3.374 | 1 | 0.0081 | 0.0157 | 0.0290 | 0.0429 | 0.0638 | 0.0849 | 51% |
| Rb–Cl | 3.377 | 1 | 0.0079 | 0.0155 | 0.0287 | 0.0424 | 0.0631 | 0.0840 | 50% |
| Rb–Cl | 3.383 | 1 | 0.0080 | 0.0160 | 0.0296 | 0.0438 | 0.0652 | 0.0867 | 49% |
| Rb–Cl | 3.393 | 1 | 0.0076 | 0.0144 | 0.0265 | 0.0391 | 0.0583 | 0.0775 | 43% |
| Rb–Cl | 3.405 | 1 | 0.0077 | 0.0149 | 0.0275 | 0.0406 | 0.0605 | 0.0804 | 39% |
| Rb–Cl | 3.410 | 1 | 0.0083 | 0.0170 | 0.0317 | 0.0469 | 0.0699 | 0.0930 | 44% |
| Rb–Cl | 3.425 | 1 | 0.0081 | 0.0162 | 0.0301 | 0.0445 | 0.0663 | 0.0882 | 39% |
| Rb–Cl | 3.428 | 1 | 0.0082 | 0.0165 | 0.0307 | 0.0454 | 0.0677 | 0.0901 | 37% |
| Rb–Cl | 3.430 | 1 | 0.0084 | 0.0174 | 0.0324 | 0.0479 | 0.0714 | 0.0951 | 38% |
| Rb–Cl | 3.455 | 1 | 0.0097 | 0.0219 | 0.0414 | 0.0615 | 0.0917 | 0.1221 | 36% |
| Rb–Cl | 3.466 | 1 | 0.0091 | 0.0197 | 0.0371 | 0.0550 | 0.0821 | 0.1093 | 32% |
| Rb–Cl | 3.481 | 1 | 0.0099 | 0.0224 | 0.0425 | 0.0631 | 0.0943 | 0.1255 | 30% |
| Rb–Cl | 3.503 | 1 | 0.0099 | 0.0229 | 0.0435 | 0.0646 | 0.0965 | 0.1284 | 25% |
| Rb–Cl | 3.507 | 1 | 0.0099 | 0.0228 | 0.0433 | 0.0643 | 0.0959 | 0.1277 | 24% |
| Rb–Cl | 3.509 | 1 | 0.0105 | 0.0249 | 0.0474 | 0.0704 | 0.1052 | 0.1400 | 23% |
| Rb–Cl | 3.525 | 1 | 0.0110 | 0.0271 | 0.0518 | 0.0770 | 0.1150 | 0.1531 | 22% |
| Rb–Cl | 3.527 | 1 | 0.0111 | 0.0276 | 0.0528 | 0.0785 | 0.1173 | 0.1561 | 22% |
| Rb–Cl | 3.555 | 1 | 0.0112 | 0.0281 | 0.0539 | 0.0802 | 0.1198 | 0.1596 | 16% |
| Rb–Cl | 3.558 | 1 | 0.0093 | 0.0210 | 0.0397 | 0.0589 | 0.0879 | 0.1169 | 14% |
| Rb–Cl | 3.572 | 1 | 0.0115 | 0.0294 | 0.0564 | 0.0839 | 0.1254 | 0.1670 | 14% |
| Rb–Cl | 3.573 | 1 | 0.0093 | 0.0216 | 0.0409 | 0.0607 | 0.0906 | 0.1206 | 14% |
| Rb–Cl | 3.586 | 1 | 0.0122 | 0.0322 | 0.0621 | 0.0925 | 0.1383 | 0.1842 | 10% |
| Rb–Cl | 3.586 | 1 | 0.0095 | 0.0220 | 0.0416 | 0.0618 | 0.0922 | 0.1227 | 13% |
| Rb–Cl | 3.587 | 1 | 0.0097 | 0.0226 | 0.0429 | 0.0637 | 0.0951 | 0.1266 | 9% |
| Rb–Cl | 3.587 | 1 | 0.0092 | 0.0210 | 0.0396 | 0.0588 | 0.0877 | 0.1168 | 11% |
| Rb–Cl | 3.587 | 1 | 0.0093 | 0.0215 | 0.0406 | 0.0603 | 0.0899 | 0.1197 | 9% |
| Rb–Cl | 3.594 | 1 | 0.0101 | 0.0241 | 0.0459 | 0.0682 | 0.1019 | 0.1357 | 11% |
| Rb–Cl | 3.602 | 1 | 0.0103 | 0.0245 | 0.0466 | 0.0692 | 0.1034 | 0.1376 | 9% |
| Rb–Cl | 3.628 | 1 | 0.0135 | 0.0383 | 0.0742 | 0.1107 | 0.1656 | 0.2206 | 3% |
| Rb–Cl | 3.629 | 1 | 0.0122 | 0.0325 | 0.0626 | 0.0932 | 0.1393 | 0.1855 | 2% |
| Rb–Cl | 3.646 | 1 | 0.0126 | 0.0338 | 0.0653 | 0.0973 | 0.1455 | 0.1938 | 2% |
| Rb–Cl | 3.649 | 1 | 0.0105 | 0.0262 | 0.0500 | 0.0743 | 0.1110 | 0.1477 | 3% |
| Rb–Cl | 3.671 | 1 | 0.0138 | 0.0394 | 0.0764 | 0.1139 | 0.1705 | 0.2271 | −1% |
| Rb–Cl | 3.676 | 1 | 0.0116 | 0.0299 | 0.0574 | 0.0854 | 0.1277 | 0.1700 | 0% |
| Rb–Cl | 3.702 | 1 | 0.0121 | 0.0322 | 0.0621 | 0.0925 | 0.1383 | 0.1842 | −3% |
| Rb–Cl | 3.705 | 1 | 0.0121 | 0.0321 | 0.0619 | 0.0921 | 0.1378 | 0.1835 | −2% |
| Rb–Cl | 3.724 | 1 | 0.0128 | 0.0351 | 0.0677 | 0.1010 | 0.1510 | 0.2011 | −5% |
| Rb–Cl | 3.752 | 1 | 0.0126 | 0.0341 | 0.0659 | 0.0982 | 0.1468 | 0.1956 | −10% |
| Rb–Cl | 3.753 | 1 | 0.0126 | 0.0345 | 0.0666 | 0.0993 | 0.1485 | 0.1978 | −10% |
| Rb–Cl | 3.786 | 1 | 0.0129 | 0.0362 | 0.0701 | 0.1045 | 0.1563 | 0.2082 | −11% |
| Rb–Cl | 3.807 | 1 | 0.0133 | 0.0378 | 0.0733 | 0.1093 | 0.1636 | 0.2179 | −13% |
| Rb–Cl | 3.870 | 1 | 0.0119 | 0.0324 | 0.0624 | 0.0929 | 0.1389 | 0.1850 | −12% |
| Sr–Cl | 2.794 | 1 | 0.0030 | 0.0034 | 0.0049 | 0.0068 | 0.0098 | 0.0128 | 80% |
| Sr–Cl | 2.796 | 1 | 0.0030 | 0.0035 | 0.0050 | 0.0068 | 0.0098 | 0.0129 | 80% |
| Sr–Cl | 2.798 | 1 | 0.0030 | 0.0035 | 0.0050 | 0.0069 | 0.0100 | 0.0131 | 78% |
| Sr–Cl | 2.814 | 1 | 0.0031 | 0.0037 | 0.0054 | 0.0074 | 0.0107 | 0.0141 | 79% |
| Sr–Cl | 2.819 | 1 | 0.0032 | 0.0037 | 0.0055 | 0.0077 | 0.0111 | 0.0145 | 77% |
| Sr–Cl | 2.823 | 1 | 0.0031 | 0.0038 | 0.0056 | 0.0077 | 0.0111 | 0.0147 | 77% |
| Sr–Cl | 2.823 | 1 | 0.0032 | 0.0038 | 0.0056 | 0.0078 | 0.0113 | 0.0149 | 77% |
| Sr–Cl | 2.823 | 1 | 0.0032 | 0.0037 | 0.0055 | 0.0076 | 0.0109 | 0.0143 | 78% |
| Sr–Cl | 2.827 | 1 | 0.0032 | 0.0037 | 0.0055 | 0.0076 | 0.0110 | 0.0145 | 78% |
| Sr–Cl | 2.828 | 1 | 0.0032 | 0.0037 | 0.0055 | 0.0076 | 0.0110 | 0.0145 | 76% |
| Sr–Cl | 2.830 | 1 | 0.0032 | 0.0037 | 0.0055 | 0.0076 | 0.0110 | 0.0145 | 76% |
| Sr–Cl | 2.830 | 1 | 0.0032 | 0.0039 | 0.0058 | 0.0081 | 0.0117 | 0.0153 | 76% |
| Sr–Cl | 2.833 | 1 | 0.0032 | 0.0038 | 0.0057 | 0.0079 | 0.0114 | 0.0150 | 77% |
| Sr–Cl | 2.835 | 1 | 0.0033 | 0.0039 | 0.0059 | 0.0082 | 0.0118 | 0.0156 | 77% |
| Sr–Cl | 2.835 | 1 | 0.0033 | 0.0039 | 0.0059 | 0.0082 | 0.0118 | 0.0155 | 77% |
| Sr–Cl | 2.838 | 1 | 0.0032 | 0.0039 | 0.0057 | 0.0080 | 0.0115 | 0.0151 | 75% |
| Sr–Cl | 2.846 | 1 | 0.0033 | 0.0040 | 0.0059 | 0.0083 | 0.0120 | 0.0158 | 76% |
| Sr–Cl | 2.847 | 1 | 0.0033 | 0.0040 | 0.0060 | 0.0083 | 0.0120 | 0.0158 | 76% |
| Sr–Cl | 2.848 | 1 | 0.0033 | 0.0040 | 0.0061 | 0.0085 | 0.0123 | 0.0162 | 74% |
| Sr–Cl | 2.854 | 1 | 0.0034 | 0.0042 | 0.0063 | 0.0088 | 0.0128 | 0.0169 | 73% |
| Sr–Cl | 2.858 | 1 | 0.0034 | 0.0042 | 0.0063 | 0.0088 | 0.0128 | 0.0169 | 74% |
| Sr–Cl | 2.861 | 1 | 0.0034 | 0.0042 | 0.0064 | 0.0090 | 0.0131 | 0.0172 | 73% |
| Sr–Cl | 2.874 | 1 | 0.0036 | 0.0044 | 0.0068 | 0.0096 | 0.0140 | 0.0184 | 74% |
| Sr–Cl | 2.880 | 1 | 0.0036 | 0.0045 | 0.0069 | 0.0098 | 0.0142 | 0.0187 | 73% |
| Cd–Cl | 2.557 | 1 | 0.0029 | 0.0035 | 0.0052 | 0.0072 | 0.0104 | 0.0137 | 75% |
| Cd–Cl | 2.560 | 1 | 0.0030 | 0.0036 | 0.0054 | 0.0075 | 0.0109 | 0.0143 | 74% |
| Cd–Cl | 2.570 | 1 | 0.0030 | 0.0036 | 0.0054 | 0.0075 | 0.0108 | 0.0142 | 77% |
| Cd–Cl | 2.582 | 1 | 0.0031 | 0.0038 | 0.0057 | 0.0079 | 0.0115 | 0.0151 | 74% |
| Cd–Cl | 2.589 | 1 | 0.0032 | 0.0039 | 0.0060 | 0.0084 | 0.0121 | 0.0160 | 75% |
| Cd–Cl | 2.590 | 1 | 0.0031 | 0.0039 | 0.0059 | 0.0083 | 0.0120 | 0.0158 | 75% |
| Cd–Cl | 2.593 | 1 | 0.0032 | 0.0040 | 0.0062 | 0.0087 | 0.0126 | 0.0166 | 72% |
| Cd–Cl | 2.594 | 1 | 0.0031 | 0.0039 | 0.0059 | 0.0083 | 0.0121 | 0.0159 | 74% |
| Cd–Cl | 2.594 | 1 | 0.0032 | 0.0040 | 0.0061 | 0.0085 | 0.0124 | 0.0164 | 71% |
| Cd–Cl | 2.598 | 1 | 0.0032 | 0.0041 | 0.0063 | 0.0088 | 0.0128 | 0.0169 | 71% |
| Cd–Cl | 2.622 | 1 | 0.0034 | 0.0044 | 0.0069 | 0.0098 | 0.0143 | 0.0189 | 69% |
| Cd–Cl | 2.627 | 1 | 0.0034 | 0.0044 | 0.0068 | 0.0096 | 0.0141 | 0.0185 | 69% |
| Cd–Cl | 2.629 | 1 | 0.0037 | 0.0050 | 0.0081 | 0.0116 | 0.0170 | 0.0225 | 67% |
| Cd–Cl | 2.635 | 1 | 0.0035 | 0.0046 | 0.0072 | 0.0102 | 0.0149 | 0.0197 | 67% |
| Cd–Cl | 2.642 | 1 | 0.0036 | 0.0047 | 0.0076 | 0.0107 | 0.0157 | 0.0207 | 66% |
| Cd–Cl | 2.643 | 1 | 0.0036 | 0.0048 | 0.0076 | 0.0108 | 0.0159 | 0.0210 | 67% |
| Cd–Cl | 2.646 | 1 | 0.0035 | 0.0047 | 0.0075 | 0.0107 | 0.0156 | 0.0206 | 65% |
| Cd–Cl | 2.652 | 1 | 0.0039 | 0.0055 | 0.0091 | 0.0131 | 0.0192 | 0.0254 | 62% |
| Cd–Cl | 2.660 | 1 | 0.0037 | 0.0052 | 0.0084 | 0.0120 | 0.0175 | 0.0232 | 64% |
| Cd–Cl | 2.661 | 1 | 0.0037 | 0.0051 | 0.0083 | 0.0119 | 0.0174 | 0.0231 | 65% |
| Cd–Cl | 2.661 | 1 | 0.0037 | 0.0050 | 0.0081 | 0.0116 | 0.0170 | 0.0224 | 65% |
| Cd–Cl | 2.666 | 1 | 0.0037 | 0.0051 | 0.0083 | 0.0119 | 0.0175 | 0.0231 | 64% |
| Cd–Cl | 2.692 | 1 | 0.0042 | 0.0063 | 0.0106 | 0.0153 | 0.0226 | 0.0300 | 55% |
| Cd–Cl | 2.693 | 1 | 0.0042 | 0.0063 | 0.0107 | 0.0154 | 0.0228 | 0.0302 | 56% |

Where a shell is narrow, a measurement sees its thermal σ² and the static variance of its lengths added together. By kind, and split at any gap of over 0.2 Å, these are:

| Pair | Contacts in the primitive cell | Mean length (Å) | Static variance (Å²) | Thermal σ² at 20 K (Å²) | At 300 K | Range of lengths (Å) | Range of σ² at 300 K |
| --- | --- | --- | --- | --- | --- | --- | --- |
| Ca–Cl | 24 | 2.710 | 0.0003 | 0.0038 | 0.0084 | 2.662 to 2.738 | 0.0069 to 0.0095 |
| Rb–Cl | 92 | 3.414 | 0.0288 | 0.0082 | 0.0483 | 3.212 to 3.870 | 0.0215 to 0.1139 |
| Sr–Cl | 24 | 2.834 | 0.0005 | 0.0032 | 0.0080 | 2.794 to 2.880 | 0.0068 to 0.0098 |
| Cd–Cl | 24 | 2.623 | 0.0015 | 0.0034 | 0.0102 | 2.557 to 2.693 | 0.0072 to 0.0154 |

#### Pair distribution

Every pair within 13.5 Å adds a Gaussian of variance σ² at its distance. With ρᵢⱼ(r) the pairs of two elements per Å and per atom, each counted from both of its atoms, ρ the atoms per Å³ and w an element's weight, G(r) = Σ wᵢ·wⱼ·ρᵢⱼ(r)/(⟨w⟩²·r) − 4πr·ρ. Here ρ = 1/29.597. For X-rays w is taken as the atomic number, and for neutrons it is the natural element's scattering length in pymatgen's table. At 300 K, in 1/Å²:

| r (Å) | X-rays | neutrons |
| --- | --- | --- |
| 1.20 | −0.51 | −0.51 |
| 1.30 | −0.55 | −0.55 |
| 1.40 | −0.59 | −0.59 |
| 1.50 | −0.64 | −0.64 |
| 1.60 | −0.68 | −0.68 |
| 1.70 | −0.72 | −0.72 |
| 1.80 | −0.76 | −0.76 |
| 1.90 | −0.81 | −0.81 |
| 2.00 | −0.85 | −0.85 |
| 2.10 | −0.89 | −0.89 |
| 2.20 | −0.93 | −0.93 |
| 2.30 | −0.96 | −0.97 |
| 2.40 | −0.84 | −0.93 |
| 2.50 | −0.13 | −0.55 |
| 2.60 | 0.85 | 0.16 |
| 2.70 | 1.12 | 0.68 |
| 2.80 | 0.87 | 0.68 |
| 2.90 | 0.02 | −0.07 |
| 3.00 | −0.59 | −0.63 |
| 3.10 | −0.36 | −0.40 |
| 3.20 | 0.10 | 0.07 |
| 3.30 | 0.29 | 0.32 |
| 3.40 | 0.16 | 0.39 |
| 3.50 | −0.03 | 0.63 |
| 3.60 | −0.06 | 1.18 |
| 3.70 | −0.02 | 1.71 |
| 3.80 | −0.04 | 1.86 |
| 3.90 | −0.12 | 1.52 |
| 4.00 | −0.16 | 0.92 |
| 4.10 | −0.05 | 0.36 |
| 4.20 | 0.18 | 0.00 |
| 4.30 | 0.41 | −0.19 |
| 4.40 | 0.54 | −0.31 |
| 4.50 | 0.50 | −0.45 |
| 4.60 | 0.34 | −0.64 |
| 4.70 | 0.12 | −0.86 |
| 4.80 | −0.08 | −1.06 |
| 4.90 | −0.21 | −1.19 |
| 5.00 | −0.19 | −1.17 |
| 5.10 | 0.11 | −0.95 |
| 5.20 | 0.59 | −0.57 |
| 5.30 | 0.87 | −0.18 |
| 5.40 | 0.74 | 0.06 |
| 5.50 | 0.35 | 0.06 |
| 5.60 | −0.06 | −0.04 |
| 5.70 | −0.43 | −0.20 |
| 5.80 | −0.70 | −0.35 |
| 5.90 | −0.72 | −0.26 |
| 6.00 | −0.46 | 0.12 |
| 6.10 | −0.02 | 0.61 |
| 6.20 | 0.39 | 1.02 |
| 6.30 | 0.58 | 1.18 |
| 6.40 | 0.48 | 1.05 |
| 6.50 | 0.14 | 0.70 |
| 6.60 | −0.30 | 0.26 |
| 6.70 | −0.72 | −0.15 |
| 6.80 | −1.02 | −0.46 |
| 6.90 | −1.17 | −0.63 |
| 7.00 | −1.14 | −0.64 |
| 7.10 | −0.91 | −0.49 |
| 7.20 | −0.47 | −0.18 |
| 7.30 | 0.12 | 0.23 |
| 7.40 | 0.65 | 0.63 |
| 7.50 | 0.89 | 0.90 |
| 7.60 | 0.79 | 0.99 |
| 7.70 | 0.52 | 0.95 |
| 7.80 | 0.29 | 0.81 |
| 7.90 | 0.11 | 0.55 |
| 8.00 | −0.11 | 0.15 |

#### Kinetic energies and isotopes

An atom's kinetic energy K is half of its share of every mode's energy, and its mean force constant is its mass times its mean square angular frequency. K exceeds the classical 3kT/2 by an amount that, when hot, goes as the force constant over the mass, so among one element's sites the stiffest draws the heavy isotopes most. Modes too soft to count elsewhere are given their classical energy here. For a nominal isotope one unit heavier than the element's mean mass m, whether or not it has one, ln β = (K/kT − 3/2)/(m + 1), to first order in the mass. For the first site below at 300 K that is (40.660/25.852 − 1.5)/(35.45 + 1) = 2.00×10⁻³. Between two phases at equilibrium the difference of their 1000 ln β is the vibrational part of the fractionation, per thousand. In the heaviest elements the nucleus's size matters more.

| Element | Atoms | Nearest neighbour (Å) | K at 20 K (meV) | K at 300 K | K at 600 K | Force constant (N/m) | 1000 ln β at 300 K | At 600 K |
| --- | --- | --- | --- | --- | --- | --- | --- | --- |
| Cl | 1 | 2.697 | 13.327 | 40.660 | 78.510 | 54 | 2.00 | 0.51 |
| Cl | 1 | 2.643 | 12.902 | 40.484 | 78.419 | 49 | 1.81 | 0.46 |
| Cl | 1 | 2.660 | 12.731 | 40.414 | 78.383 | 47 | 1.74 | 0.44 |
| Cl | 1 | 2.711 | 12.098 | 40.409 | 78.383 | 47 | 1.73 | 0.44 |
| Cl | 1 | 2.598 | 12.907 | 40.526 | 78.441 | 50 | 1.86 | 0.47 |
| Cl | 1 | 2.662 | 13.567 | 40.785 | 78.575 | 58 | 2.13 | 0.54 |
| Cl | 1 | 2.570 | 13.784 | 40.774 | 78.568 | 57 | 2.12 | 0.54 |
| Cl | 1 | 2.646 | 12.274 | 40.361 | 78.357 | 45 | 1.68 | 0.42 |
| Cl | 1 | 2.635 | 12.967 | 40.518 | 78.436 | 50 | 1.85 | 0.47 |
| Cl | 1 | 2.589 | 12.892 | 40.550 | 78.454 | 51 | 1.88 | 0.48 |
| Cl | 1 | 2.642 | 12.820 | 40.464 | 78.408 | 48 | 1.79 | 0.45 |
| Cl | 1 | 2.627 | 12.520 | 40.461 | 78.408 | 48 | 1.79 | 0.45 |
| Cl | 1 | 2.701 | 12.553 | 40.501 | 78.429 | 49 | 1.83 | 0.46 |
| Cl | 1 | 2.706 | 12.658 | 40.496 | 78.426 | 49 | 1.82 | 0.46 |
| Cl | 1 | 2.710 | 13.039 | 40.563 | 78.460 | 51 | 1.89 | 0.48 |
| Cl | 1 | 2.560 | 13.207 | 40.648 | 78.504 | 54 | 1.98 | 0.50 |
| Cl | 1 | 2.652 | 12.561 | 40.333 | 78.341 | 44 | 1.65 | 0.42 |
| Cl | 1 | 2.629 | 12.720 | 40.377 | 78.364 | 46 | 1.70 | 0.43 |
| Cl | 1 | 2.557 | 13.622 | 40.765 | 78.564 | 57 | 2.11 | 0.53 |
| Cl | 1 | 2.703 | 12.508 | 40.512 | 78.435 | 50 | 1.84 | 0.47 |
| Cl | 1 | 2.696 | 12.513 | 40.523 | 78.441 | 50 | 1.85 | 0.47 |
| Cl | 1 | 2.590 | 13.349 | 40.654 | 78.507 | 54 | 1.99 | 0.50 |
| Cl | 1 | 2.701 | 12.765 | 40.535 | 78.446 | 50 | 1.86 | 0.47 |
| Cl | 1 | 2.661 | 12.262 | 40.319 | 78.335 | 44 | 1.64 | 0.41 |
| Cl | 1 | 2.666 | 12.107 | 40.293 | 78.322 | 43 | 1.61 | 0.41 |
| Cl | 1 | 2.594 | 13.324 | 40.651 | 78.505 | 54 | 1.99 | 0.50 |
| Cl | 1 | 2.594 | 12.972 | 40.530 | 78.443 | 50 | 1.86 | 0.47 |
| Cl | 1 | 2.661 | 12.970 | 40.478 | 78.416 | 49 | 1.80 | 0.46 |
| Cl | 1 | 2.582 | 13.369 | 40.700 | 78.530 | 55 | 2.04 | 0.52 |
| Cl | 1 | 2.622 | 12.810 | 40.472 | 78.413 | 48 | 1.80 | 0.45 |
| Cl | 1 | 2.701 | 12.705 | 40.541 | 78.449 | 50 | 1.87 | 0.47 |
| Cl | 1 | 2.695 | 12.612 | 40.550 | 78.455 | 51 | 1.88 | 0.48 |
| Cl | 1 | 2.794 | 13.403 | 40.731 | 78.547 | 56 | 2.07 | 0.53 |
| Cl | 1 | 2.593 | 13.182 | 40.608 | 78.483 | 52 | 1.94 | 0.49 |
| Cl | 1 | 2.699 | 12.607 | 40.522 | 78.440 | 50 | 1.85 | 0.47 |
| Cl | 1 | 2.702 | 12.585 | 40.517 | 78.438 | 50 | 1.85 | 0.47 |
| Ca | 1 | 2.695 | 18.173 | 41.901 | 79.142 | 101 | 2.94 | 0.75 |
| Ca | 1 | 2.696 | 18.590 | 42.068 | 79.229 | 107 | 3.10 | 0.79 |
| Ca | 1 | 2.662 | 18.648 | 42.092 | 79.242 | 108 | 3.12 | 0.79 |
| Ca | 1 | 2.697 | 18.382 | 41.981 | 79.184 | 104 | 3.02 | 0.77 |
| Rb | 1 | 3.275 | 6.216 | 39.148 | 77.741 | 25 | 0.17 | 0.04 |
| Rb | 1 | 3.224 | 6.388 | 39.177 | 77.756 | 27 | 0.18 | 0.04 |
| Rb | 1 | 3.228 | 6.467 | 39.186 | 77.761 | 28 | 0.18 | 0.05 |
| Rb | 1 | 3.237 | 6.383 | 39.175 | 77.755 | 27 | 0.18 | 0.04 |
| Rb | 1 | 3.238 | 6.376 | 39.167 | 77.751 | 26 | 0.17 | 0.04 |
| Rb | 1 | 3.212 | 6.540 | 39.192 | 77.763 | 28 | 0.18 | 0.05 |
| Rb | 1 | 3.243 | 6.386 | 39.176 | 77.756 | 27 | 0.18 | 0.04 |
| Rb | 1 | 3.229 | 6.402 | 39.178 | 77.757 | 27 | 0.18 | 0.04 |
| Rb | 1 | 3.237 | 6.293 | 39.171 | 77.753 | 27 | 0.18 | 0.04 |
| Rb | 1 | 3.257 | 6.077 | 39.133 | 77.734 | 24 | 0.16 | 0.04 |
| Rb | 1 | 3.241 | 6.294 | 39.158 | 77.747 | 26 | 0.17 | 0.04 |
| Rb | 1 | 3.249 | 6.293 | 39.157 | 77.746 | 26 | 0.17 | 0.04 |
| Sr | 1 | 2.794 | 12.169 | 40.322 | 78.336 | 109 | 0.67 | 0.17 |
| Sr | 1 | 2.798 | 11.974 | 40.255 | 78.302 | 104 | 0.64 | 0.16 |
| Sr | 1 | 2.823 | 11.885 | 40.223 | 78.285 | 102 | 0.63 | 0.16 |
| Sr | 1 | 2.796 | 12.316 | 40.374 | 78.363 | 113 | 0.70 | 0.18 |
| Cd | 1 | 2.570 | 9.755 | 39.785 | 78.064 | 91 | 0.34 | 0.09 |
| Cd | 1 | 2.582 | 9.727 | 39.780 | 78.061 | 90 | 0.34 | 0.09 |
| Cd | 1 | 2.557 | 9.545 | 39.749 | 78.045 | 87 | 0.33 | 0.08 |
| Cd | 1 | 2.590 | 9.583 | 39.741 | 78.041 | 87 | 0.33 | 0.08 |

### Ordering F3-820

The phonons are the learned potential's, from a supercell of 240 atoms and a mesh of 10×6×4 wave vectors. Distances are those of its static structure, with no thermal expansion.

#### Near contacts

Each row is a set of contacts that symmetry makes equal, in the first shell of its two elements. Two elements are listed if their shortest distance is within 1.25 times the larger of their nearest-neighbour distances. A shell ends at the widest gap in their distances that begins within 1.35 times the shortest. σ² is in Å². The last column is the share of the two atoms' separate motion at 300 K that their moving together removes.

| Pair | Length (Å) | In the primitive cell | σ² at 20 K | σ² at 100 K | σ² at 200 K | σ² at 300 K | σ² at 450 K | σ² at 600 K | Correlation |
| --- | --- | --- | --- | --- | --- | --- | --- | --- | --- |
| Ca–Cl | 2.676 | 1 | 0.0036 | 0.0040 | 0.0054 | 0.0073 | 0.0104 | 0.0135 | 79% |
| Ca–Cl | 2.679 | 1 | 0.0036 | 0.0040 | 0.0055 | 0.0074 | 0.0105 | 0.0138 | 77% |
| Ca–Cl | 2.679 | 1 | 0.0036 | 0.0040 | 0.0055 | 0.0074 | 0.0105 | 0.0137 | 77% |
| Ca–Cl | 2.680 | 1 | 0.0036 | 0.0040 | 0.0055 | 0.0075 | 0.0106 | 0.0139 | 77% |
| Ca–Cl | 2.681 | 1 | 0.0036 | 0.0040 | 0.0055 | 0.0075 | 0.0106 | 0.0139 | 76% |
| Ca–Cl | 2.698 | 1 | 0.0038 | 0.0043 | 0.0060 | 0.0082 | 0.0117 | 0.0153 | 77% |
| Ca–Cl | 2.708 | 1 | 0.0039 | 0.0045 | 0.0063 | 0.0087 | 0.0124 | 0.0163 | 74% |
| Ca–Cl | 2.709 | 1 | 0.0039 | 0.0044 | 0.0063 | 0.0086 | 0.0123 | 0.0162 | 74% |
| Ca–Cl | 2.712 | 1 | 0.0038 | 0.0043 | 0.0060 | 0.0082 | 0.0118 | 0.0155 | 77% |
| Ca–Cl | 2.712 | 1 | 0.0038 | 0.0043 | 0.0061 | 0.0083 | 0.0119 | 0.0156 | 75% |
| Ca–Cl | 2.712 | 1 | 0.0039 | 0.0045 | 0.0064 | 0.0087 | 0.0125 | 0.0164 | 75% |
| Ca–Cl | 2.715 | 1 | 0.0038 | 0.0043 | 0.0061 | 0.0083 | 0.0119 | 0.0155 | 73% |
| Ca–Cl | 2.719 | 1 | 0.0039 | 0.0045 | 0.0063 | 0.0087 | 0.0124 | 0.0163 | 74% |
| Ca–Cl | 2.720 | 1 | 0.0039 | 0.0045 | 0.0063 | 0.0087 | 0.0124 | 0.0163 | 73% |
| Ca–Cl | 2.723 | 1 | 0.0039 | 0.0045 | 0.0063 | 0.0087 | 0.0124 | 0.0163 | 71% |
| Ca–Cl | 2.724 | 1 | 0.0040 | 0.0046 | 0.0066 | 0.0091 | 0.0131 | 0.0172 | 73% |
| Ca–Cl | 2.724 | 1 | 0.0039 | 0.0045 | 0.0064 | 0.0088 | 0.0126 | 0.0165 | 72% |
| Ca–Cl | 2.726 | 1 | 0.0040 | 0.0047 | 0.0068 | 0.0093 | 0.0134 | 0.0176 | 73% |
| Ca–Cl | 2.727 | 1 | 0.0041 | 0.0047 | 0.0067 | 0.0093 | 0.0133 | 0.0175 | 70% |
| Ca–Cl | 2.730 | 1 | 0.0040 | 0.0046 | 0.0066 | 0.0091 | 0.0131 | 0.0172 | 72% |
| Ca–Cl | 2.732 | 1 | 0.0041 | 0.0047 | 0.0068 | 0.0094 | 0.0135 | 0.0178 | 72% |
| Ca–Cl | 2.734 | 1 | 0.0041 | 0.0047 | 0.0068 | 0.0093 | 0.0134 | 0.0176 | 69% |
| Ca–Cl | 2.748 | 1 | 0.0043 | 0.0050 | 0.0074 | 0.0103 | 0.0148 | 0.0195 | 68% |
| Ca–Cl | 2.748 | 1 | 0.0042 | 0.0050 | 0.0073 | 0.0101 | 0.0146 | 0.0191 | 70% |
| Rb–Cl | 3.190 | 1 | 0.0052 | 0.0077 | 0.0131 | 0.0190 | 0.0281 | 0.0372 | 68% |
| Rb–Cl | 3.200 | 1 | 0.0054 | 0.0082 | 0.0142 | 0.0206 | 0.0305 | 0.0404 | 75% |
| Rb–Cl | 3.219 | 1 | 0.0056 | 0.0087 | 0.0151 | 0.0219 | 0.0325 | 0.0431 | 73% |
| Rb–Cl | 3.228 | 1 | 0.0056 | 0.0088 | 0.0153 | 0.0223 | 0.0330 | 0.0438 | 68% |
| Rb–Cl | 3.233 | 1 | 0.0058 | 0.0091 | 0.0160 | 0.0233 | 0.0345 | 0.0458 | 71% |
| Rb–Cl | 3.233 | 1 | 0.0057 | 0.0090 | 0.0158 | 0.0230 | 0.0340 | 0.0451 | 70% |
| Rb–Cl | 3.234 | 1 | 0.0058 | 0.0093 | 0.0162 | 0.0237 | 0.0351 | 0.0466 | 70% |
| Rb–Cl | 3.240 | 1 | 0.0058 | 0.0092 | 0.0161 | 0.0235 | 0.0348 | 0.0462 | 72% |
| Rb–Cl | 3.241 | 1 | 0.0058 | 0.0092 | 0.0162 | 0.0236 | 0.0349 | 0.0464 | 65% |
| Rb–Cl | 3.242 | 1 | 0.0059 | 0.0093 | 0.0163 | 0.0237 | 0.0352 | 0.0467 | 71% |
| Rb–Cl | 3.243 | 1 | 0.0059 | 0.0094 | 0.0166 | 0.0242 | 0.0359 | 0.0476 | 71% |
| Rb–Cl | 3.245 | 1 | 0.0060 | 0.0097 | 0.0171 | 0.0250 | 0.0371 | 0.0493 | 73% |
| Rb–Cl | 3.249 | 1 | 0.0059 | 0.0097 | 0.0171 | 0.0250 | 0.0370 | 0.0491 | 71% |
| Rb–Cl | 3.258 | 1 | 0.0058 | 0.0092 | 0.0162 | 0.0237 | 0.0351 | 0.0465 | 62% |
| Rb–Cl | 3.259 | 1 | 0.0059 | 0.0094 | 0.0166 | 0.0242 | 0.0359 | 0.0477 | 65% |
| Rb–Cl | 3.259 | 1 | 0.0061 | 0.0099 | 0.0175 | 0.0256 | 0.0379 | 0.0503 | 68% |
| Rb–Cl | 3.259 | 1 | 0.0060 | 0.0096 | 0.0170 | 0.0249 | 0.0369 | 0.0489 | 69% |
| Rb–Cl | 3.267 | 1 | 0.0061 | 0.0102 | 0.0181 | 0.0265 | 0.0393 | 0.0522 | 65% |
| Rb–Cl | 3.268 | 1 | 0.0059 | 0.0096 | 0.0169 | 0.0247 | 0.0366 | 0.0486 | 63% |
| Rb–Cl | 3.274 | 1 | 0.0063 | 0.0103 | 0.0183 | 0.0267 | 0.0397 | 0.0527 | 62% |
| Rb–Cl | 3.274 | 1 | 0.0063 | 0.0107 | 0.0192 | 0.0282 | 0.0418 | 0.0555 | 71% |
| Rb–Cl | 3.274 | 1 | 0.0061 | 0.0100 | 0.0177 | 0.0259 | 0.0385 | 0.0511 | 65% |
| Rb–Cl | 3.279 | 1 | 0.0063 | 0.0104 | 0.0186 | 0.0272 | 0.0404 | 0.0537 | 65% |
| Rb–Cl | 3.281 | 1 | 0.0063 | 0.0104 | 0.0185 | 0.0270 | 0.0401 | 0.0533 | 67% |
| Rb–Cl | 3.281 | 1 | 0.0064 | 0.0108 | 0.0193 | 0.0283 | 0.0420 | 0.0559 | 68% |
| Rb–Cl | 3.282 | 1 | 0.0063 | 0.0108 | 0.0192 | 0.0282 | 0.0418 | 0.0555 | 66% |
| Rb–Cl | 3.282 | 1 | 0.0062 | 0.0105 | 0.0187 | 0.0274 | 0.0406 | 0.0540 | 65% |
| Rb–Cl | 3.283 | 1 | 0.0063 | 0.0105 | 0.0188 | 0.0275 | 0.0409 | 0.0543 | 67% |
| Rb–Cl | 3.286 | 1 | 0.0065 | 0.0112 | 0.0202 | 0.0296 | 0.0439 | 0.0584 | 62% |
| Rb–Cl | 3.295 | 1 | 0.0066 | 0.0112 | 0.0202 | 0.0296 | 0.0440 | 0.0584 | 62% |
| Rb–Cl | 3.296 | 1 | 0.0066 | 0.0110 | 0.0198 | 0.0290 | 0.0430 | 0.0572 | 62% |
| Rb–Cl | 3.298 | 1 | 0.0070 | 0.0125 | 0.0228 | 0.0335 | 0.0498 | 0.0662 | 63% |
| Rb–Cl | 3.298 | 1 | 0.0066 | 0.0116 | 0.0209 | 0.0307 | 0.0456 | 0.0606 | 62% |
| Rb–Cl | 3.300 | 1 | 0.0067 | 0.0115 | 0.0207 | 0.0304 | 0.0451 | 0.0599 | 63% |
| Rb–Cl | 3.301 | 1 | 0.0066 | 0.0114 | 0.0206 | 0.0302 | 0.0449 | 0.0597 | 59% |
| Rb–Cl | 3.304 | 1 | 0.0069 | 0.0121 | 0.0218 | 0.0321 | 0.0477 | 0.0634 | 64% |
| Rb–Cl | 3.305 | 1 | 0.0064 | 0.0108 | 0.0192 | 0.0282 | 0.0418 | 0.0556 | 61% |
| Rb–Cl | 3.310 | 1 | 0.0067 | 0.0117 | 0.0210 | 0.0309 | 0.0459 | 0.0610 | 60% |
| Rb–Cl | 3.310 | 1 | 0.0069 | 0.0126 | 0.0229 | 0.0336 | 0.0500 | 0.0664 | 72% |
| Rb–Cl | 3.310 | 1 | 0.0067 | 0.0116 | 0.0209 | 0.0307 | 0.0456 | 0.0605 | 65% |
| Rb–Cl | 3.312 | 1 | 0.0067 | 0.0117 | 0.0210 | 0.0309 | 0.0459 | 0.0610 | 56% |
| Rb–Cl | 3.353 | 1 | 0.0079 | 0.0158 | 0.0292 | 0.0432 | 0.0644 | 0.0856 | 58% |
| Rb–Cl | 3.359 | 1 | 0.0077 | 0.0149 | 0.0275 | 0.0406 | 0.0604 | 0.0804 | 56% |
| Rb–Cl | 3.375 | 1 | 0.0079 | 0.0157 | 0.0291 | 0.0430 | 0.0640 | 0.0851 | 54% |
| Rb–Cl | 3.376 | 1 | 0.0078 | 0.0155 | 0.0287 | 0.0423 | 0.0630 | 0.0839 | 53% |
| Rb–Cl | 3.379 | 1 | 0.0076 | 0.0149 | 0.0275 | 0.0405 | 0.0604 | 0.0803 | 55% |
| Rb–Cl | 3.380 | 1 | 0.0080 | 0.0159 | 0.0294 | 0.0434 | 0.0647 | 0.0861 | 50% |
| Rb–Cl | 3.384 | 1 | 0.0087 | 0.0185 | 0.0347 | 0.0515 | 0.0767 | 0.1021 | 55% |
| Rb–Cl | 3.395 | 1 | 0.0083 | 0.0169 | 0.0315 | 0.0466 | 0.0695 | 0.0924 | 55% |
| Rb–Cl | 3.398 | 1 | 0.0080 | 0.0158 | 0.0293 | 0.0433 | 0.0645 | 0.0857 | 48% |
| Rb–Cl | 3.402 | 1 | 0.0080 | 0.0160 | 0.0297 | 0.0439 | 0.0655 | 0.0871 | 44% |
| Rb–Cl | 3.402 | 1 | 0.0077 | 0.0151 | 0.0278 | 0.0410 | 0.0611 | 0.0813 | 43% |
| Rb–Cl | 3.405 | 1 | 0.0087 | 0.0182 | 0.0341 | 0.0505 | 0.0754 | 0.1003 | 47% |
| Rb–Cl | 3.412 | 1 | 0.0082 | 0.0167 | 0.0310 | 0.0459 | 0.0684 | 0.0910 | 48% |
| Rb–Cl | 3.421 | 1 | 0.0091 | 0.0197 | 0.0370 | 0.0549 | 0.0819 | 0.1090 | 46% |
| Rb–Cl | 3.422 | 1 | 0.0082 | 0.0167 | 0.0311 | 0.0460 | 0.0685 | 0.0911 | 40% |
| Rb–Cl | 3.428 | 1 | 0.0090 | 0.0196 | 0.0369 | 0.0547 | 0.0816 | 0.1085 | 42% |
| Rb–Cl | 3.430 | 1 | 0.0090 | 0.0195 | 0.0367 | 0.0544 | 0.0812 | 0.1080 | 43% |
| Rb–Cl | 3.435 | 1 | 0.0087 | 0.0184 | 0.0344 | 0.0509 | 0.0759 | 0.1010 | 37% |
| Rb–Cl | 3.440 | 1 | 0.0087 | 0.0185 | 0.0346 | 0.0512 | 0.0764 | 0.1016 | 38% |
| Rb–Cl | 3.458 | 1 | 0.0080 | 0.0162 | 0.0301 | 0.0445 | 0.0663 | 0.0881 | 31% |
| Rb–Cl | 3.468 | 1 | 0.0103 | 0.0246 | 0.0468 | 0.0695 | 0.1038 | 0.1382 | 47% |
| Rb–Cl | 3.470 | 1 | 0.0102 | 0.0239 | 0.0455 | 0.0675 | 0.1008 | 0.1342 | 36% |
| Rb–Cl | 3.483 | 1 | 0.0109 | 0.0270 | 0.0517 | 0.0768 | 0.1148 | 0.1528 | 31% |
| Rb–Cl | 3.513 | 1 | 0.0104 | 0.0257 | 0.0491 | 0.0730 | 0.1090 | 0.1452 | 23% |
| Rb–Cl | 3.538 | 1 | 0.0130 | 0.0359 | 0.0695 | 0.1036 | 0.1550 | 0.2064 | 18% |
| Rb–Cl | 3.538 | 1 | 0.0110 | 0.0279 | 0.0534 | 0.0794 | 0.1187 | 0.1581 | 17% |
| Rb–Cl | 3.555 | 1 | 0.0112 | 0.0287 | 0.0550 | 0.0819 | 0.1224 | 0.1629 | 17% |
| Rb–Cl | 3.579 | 1 | 0.0102 | 0.0245 | 0.0466 | 0.0693 | 0.1035 | 0.1378 | 11% |
| Rb–Cl | 3.582 | 1 | 0.0118 | 0.0310 | 0.0597 | 0.0889 | 0.1329 | 0.1769 | 10% |
| Rb–Cl | 3.603 | 1 | 0.0102 | 0.0252 | 0.0481 | 0.0714 | 0.1067 | 0.1421 | 12% |
| Rb–Cl | 3.612 | 1 | 0.0114 | 0.0294 | 0.0564 | 0.0839 | 0.1255 | 0.1671 | 10% |
| Rb–Cl | 3.617 | 1 | 0.0097 | 0.0239 | 0.0456 | 0.0677 | 0.1011 | 0.1346 | 7% |
| Rb–Cl | 3.624 | 1 | 0.0175 | 0.0566 | 0.1109 | 0.1656 | 0.2480 | 0.3304 | −1% |
| Rb–Cl | 3.638 | 1 | 0.0179 | 0.0582 | 0.1141 | 0.1705 | 0.2553 | 0.3401 | −8% |
| Rb–Cl | 3.643 | 1 | 0.0115 | 0.0299 | 0.0574 | 0.0855 | 0.1277 | 0.1701 | 8% |
| Rb–Cl | 3.647 | 1 | 0.0145 | 0.0430 | 0.0837 | 0.1248 | 0.1868 | 0.2489 | 0% |
| Rb–Cl | 3.654 | 1 | 0.0110 | 0.0281 | 0.0539 | 0.0802 | 0.1198 | 0.1595 | 3% |
| Rb–Cl | 3.685 | 1 | 0.0101 | 0.0258 | 0.0494 | 0.0734 | 0.1096 | 0.1460 | 3% |
| Rb–Cl | 3.692 | 1 | 0.0133 | 0.0377 | 0.0730 | 0.1088 | 0.1627 | 0.2168 | −5% |
| Rb–Cl | 3.708 | 1 | 0.0210 | 0.0731 | 0.1438 | 0.2151 | 0.3222 | 0.4294 | −19% |
| Rb–Cl | 3.731 | 1 | 0.0109 | 0.0279 | 0.0534 | 0.0795 | 0.1188 | 0.1581 | −5% |
| Rb–Cl | 3.753 | 1 | 0.0174 | 0.0565 | 0.1106 | 0.1652 | 0.2473 | 0.3296 | −19% |
| Rb–Cl | 3.762 | 1 | 0.0116 | 0.0312 | 0.0601 | 0.0895 | 0.1337 | 0.1781 | −8% |
| Rb–Cl | 3.777 | 1 | 0.0238 | 0.0867 | 0.1710 | 0.2559 | 0.3833 | 0.5109 | −31% |
| Rb–Cl | 3.794 | 1 | 0.0198 | 0.0688 | 0.1353 | 0.2022 | 0.3029 | 0.4036 | −23% |
| Rb–Cl | 3.826 | 1 | 0.0171 | 0.0588 | 0.1152 | 0.1722 | 0.2579 | 0.3436 | −21% |
| Rb–Cl | 3.837 | 1 | 0.0120 | 0.0336 | 0.0649 | 0.0967 | 0.1446 | 0.1926 | −5% |
| Rb–Cl | 3.878 | 1 | 0.0131 | 0.0378 | 0.0733 | 0.1092 | 0.1634 | 0.2177 | −15% |
| Rb–Cl | 3.893 | 1 | 0.0123 | 0.0351 | 0.0680 | 0.1013 | 0.1515 | 0.2017 | −9% |
| Rb–Cl | 3.911 | 1 | 0.0192 | 0.0647 | 0.1271 | 0.1900 | 0.2845 | 0.3791 | −27% |
| Rb–Cl | 3.912 | 1 | 0.0168 | 0.0538 | 0.1053 | 0.1573 | 0.2354 | 0.3137 | −24% |
| Rb–Cl | 3.925 | 1 | 0.0124 | 0.0366 | 0.0709 | 0.1057 | 0.1581 | 0.2106 | −20% |
| Rb–Cl | 3.956 | 1 | 0.0154 | 0.0504 | 0.0985 | 0.1471 | 0.2203 | 0.2935 | −19% |
| Sr–Cl | 2.803 | 1 | 0.0031 | 0.0036 | 0.0052 | 0.0072 | 0.0104 | 0.0136 | 82% |
| Sr–Cl | 2.806 | 1 | 0.0031 | 0.0036 | 0.0052 | 0.0072 | 0.0104 | 0.0137 | 80% |
| Sr–Cl | 2.808 | 1 | 0.0031 | 0.0036 | 0.0053 | 0.0073 | 0.0105 | 0.0138 | 81% |
| Sr–Cl | 2.809 | 1 | 0.0031 | 0.0036 | 0.0053 | 0.0073 | 0.0106 | 0.0139 | 80% |
| Sr–Cl | 2.812 | 1 | 0.0031 | 0.0036 | 0.0053 | 0.0073 | 0.0105 | 0.0138 | 81% |
| Sr–Cl | 2.812 | 1 | 0.0031 | 0.0036 | 0.0053 | 0.0073 | 0.0105 | 0.0138 | 81% |
| Sr–Cl | 2.814 | 1 | 0.0031 | 0.0037 | 0.0054 | 0.0074 | 0.0107 | 0.0141 | 78% |
| Sr–Cl | 2.815 | 1 | 0.0031 | 0.0037 | 0.0054 | 0.0074 | 0.0107 | 0.0141 | 81% |
| Sr–Cl | 2.818 | 1 | 0.0031 | 0.0037 | 0.0055 | 0.0076 | 0.0110 | 0.0145 | 77% |
| Sr–Cl | 2.818 | 1 | 0.0031 | 0.0037 | 0.0054 | 0.0075 | 0.0108 | 0.0142 | 80% |
| Sr–Cl | 2.819 | 1 | 0.0031 | 0.0037 | 0.0054 | 0.0075 | 0.0108 | 0.0142 | 80% |
| Sr–Cl | 2.826 | 1 | 0.0032 | 0.0038 | 0.0056 | 0.0078 | 0.0112 | 0.0148 | 78% |
| Sr–Cl | 2.828 | 1 | 0.0032 | 0.0038 | 0.0056 | 0.0078 | 0.0112 | 0.0147 | 77% |
| Sr–Cl | 2.828 | 1 | 0.0032 | 0.0038 | 0.0057 | 0.0079 | 0.0115 | 0.0151 | 80% |
| Sr–Cl | 2.835 | 1 | 0.0032 | 0.0039 | 0.0059 | 0.0082 | 0.0118 | 0.0156 | 74% |
| Sr–Cl | 2.841 | 1 | 0.0033 | 0.0040 | 0.0060 | 0.0083 | 0.0120 | 0.0158 | 78% |
| Sr–Cl | 2.842 | 1 | 0.0032 | 0.0039 | 0.0058 | 0.0080 | 0.0116 | 0.0153 | 75% |
| Sr–Cl | 2.843 | 1 | 0.0033 | 0.0040 | 0.0061 | 0.0085 | 0.0123 | 0.0161 | 77% |
| Sr–Cl | 2.844 | 1 | 0.0032 | 0.0040 | 0.0060 | 0.0084 | 0.0121 | 0.0159 | 76% |
| Sr–Cl | 2.845 | 1 | 0.0033 | 0.0040 | 0.0061 | 0.0085 | 0.0122 | 0.0161 | 76% |
| Sr–Cl | 2.845 | 1 | 0.0033 | 0.0040 | 0.0060 | 0.0083 | 0.0121 | 0.0159 | 76% |
| Sr–Cl | 2.846 | 1 | 0.0033 | 0.0041 | 0.0061 | 0.0085 | 0.0124 | 0.0163 | 78% |
| Sr–Cl | 2.848 | 1 | 0.0033 | 0.0040 | 0.0060 | 0.0084 | 0.0122 | 0.0160 | 76% |
| Sr–Cl | 2.855 | 1 | 0.0033 | 0.0041 | 0.0061 | 0.0086 | 0.0124 | 0.0164 | 75% |
| Cd–Cl | 2.549 | 1 | 0.0029 | 0.0035 | 0.0051 | 0.0071 | 0.0102 | 0.0135 | 77% |
| Cd–Cl | 2.555 | 1 | 0.0029 | 0.0036 | 0.0053 | 0.0074 | 0.0108 | 0.0141 | 75% |
| Cd–Cl | 2.560 | 1 | 0.0029 | 0.0036 | 0.0053 | 0.0073 | 0.0106 | 0.0139 | 76% |
| Cd–Cl | 2.561 | 1 | 0.0030 | 0.0036 | 0.0053 | 0.0073 | 0.0106 | 0.0139 | 76% |
| Cd–Cl | 2.583 | 1 | 0.0031 | 0.0038 | 0.0058 | 0.0081 | 0.0117 | 0.0155 | 76% |
| Cd–Cl | 2.598 | 1 | 0.0032 | 0.0040 | 0.0061 | 0.0086 | 0.0125 | 0.0165 | 73% |
| Cd–Cl | 2.599 | 1 | 0.0032 | 0.0041 | 0.0063 | 0.0089 | 0.0129 | 0.0170 | 75% |
| Cd–Cl | 2.600 | 1 | 0.0032 | 0.0041 | 0.0063 | 0.0088 | 0.0129 | 0.0169 | 75% |
| Cd–Cl | 2.600 | 1 | 0.0032 | 0.0041 | 0.0063 | 0.0088 | 0.0128 | 0.0169 | 72% |
| Cd–Cl | 2.603 | 1 | 0.0033 | 0.0042 | 0.0065 | 0.0092 | 0.0134 | 0.0177 | 73% |
| Cd–Cl | 2.611 | 1 | 0.0033 | 0.0042 | 0.0066 | 0.0093 | 0.0135 | 0.0178 | 74% |
| Cd–Cl | 2.611 | 1 | 0.0034 | 0.0044 | 0.0069 | 0.0097 | 0.0142 | 0.0187 | 70% |
| Cd–Cl | 2.621 | 1 | 0.0034 | 0.0044 | 0.0070 | 0.0099 | 0.0145 | 0.0191 | 70% |
| Cd–Cl | 2.637 | 1 | 0.0037 | 0.0051 | 0.0083 | 0.0118 | 0.0173 | 0.0229 | 65% |
| Cd–Cl | 2.640 | 1 | 0.0038 | 0.0052 | 0.0085 | 0.0121 | 0.0178 | 0.0235 | 64% |
| Cd–Cl | 2.641 | 1 | 0.0035 | 0.0047 | 0.0075 | 0.0106 | 0.0155 | 0.0205 | 68% |
| Cd–Cl | 2.643 | 1 | 0.0036 | 0.0048 | 0.0077 | 0.0110 | 0.0161 | 0.0212 | 67% |
| Cd–Cl | 2.644 | 1 | 0.0035 | 0.0048 | 0.0076 | 0.0108 | 0.0158 | 0.0209 | 66% |
| Cd–Cl | 2.658 | 1 | 0.0037 | 0.0051 | 0.0082 | 0.0117 | 0.0172 | 0.0227 | 65% |
| Cd–Cl | 2.663 | 1 | 0.0037 | 0.0051 | 0.0082 | 0.0117 | 0.0171 | 0.0227 | 63% |
| Cd–Cl | 2.669 | 1 | 0.0038 | 0.0053 | 0.0086 | 0.0123 | 0.0180 | 0.0238 | 64% |
| Cd–Cl | 2.689 | 1 | 0.0045 | 0.0070 | 0.0121 | 0.0175 | 0.0259 | 0.0343 | 54% |
| Cd–Cl | 2.703 | 1 | 0.0041 | 0.0063 | 0.0107 | 0.0154 | 0.0227 | 0.0300 | 56% |
| Cd–Cl | 2.710 | 1 | 0.0046 | 0.0075 | 0.0129 | 0.0188 | 0.0277 | 0.0368 | 50% |

Where a shell is narrow, a measurement sees its thermal σ² and the static variance of its lengths added together. By kind, and split at any gap of over 0.2 Å, these are:

| Pair | Contacts in the primitive cell | Mean length (Å) | Static variance (Å²) | Thermal σ² at 20 K (Å²) | At 300 K | Range of lengths (Å) | Range of σ² at 300 K |
| --- | --- | --- | --- | --- | --- | --- | --- |
| Ca–Cl | 24 | 2.713 | 0.0004 | 0.0039 | 0.0086 | 2.676 to 2.748 | 0.0073 to 0.0103 |
| Rb–Cl | 94 | 3.445 | 0.0429 | 0.0092 | 0.0623 | 3.190 to 3.956 | 0.0190 to 0.2559 |
| Sr–Cl | 24 | 2.828 | 0.0002 | 0.0032 | 0.0078 | 2.803 to 2.855 | 0.0072 to 0.0086 |
| Cd–Cl | 24 | 2.623 | 0.0020 | 0.0035 | 0.0106 | 2.549 to 2.710 | 0.0071 to 0.0188 |

#### Pair distribution

Every pair within 13.5 Å adds a Gaussian of variance σ² at its distance. With ρᵢⱼ(r) the pairs of two elements per Å and per atom, each counted from both of its atoms, ρ the atoms per Å³ and w an element's weight, G(r) = Σ wᵢ·wⱼ·ρᵢⱼ(r)/(⟨w⟩²·r) − 4πr·ρ. Here ρ = 1/29.611. For X-rays w is taken as the atomic number, and for neutrons it is the natural element's scattering length in pymatgen's table. At 300 K, in 1/Å²:

| r (Å) | X-rays | neutrons |
| --- | --- | --- |
| 1.20 | −0.51 | −0.51 |
| 1.30 | −0.55 | −0.55 |
| 1.40 | −0.59 | −0.59 |
| 1.50 | −0.64 | −0.64 |
| 1.60 | −0.68 | −0.68 |
| 1.70 | −0.72 | −0.72 |
| 1.80 | −0.76 | −0.76 |
| 1.90 | −0.81 | −0.81 |
| 2.00 | −0.85 | −0.85 |
| 2.10 | −0.89 | −0.89 |
| 2.20 | −0.93 | −0.93 |
| 2.30 | −0.96 | −0.97 |
| 2.40 | −0.83 | −0.92 |
| 2.50 | −0.10 | −0.53 |
| 2.60 | 0.82 | 0.14 |
| 2.70 | 1.11 | 0.68 |
| 2.80 | 0.95 | 0.75 |
| 2.90 | 0.03 | −0.07 |
| 3.00 | −0.61 | −0.65 |
| 3.10 | −0.37 | −0.40 |
| 3.20 | 0.07 | 0.04 |
| 3.30 | 0.25 | 0.30 |
| 3.40 | 0.14 | 0.43 |
| 3.50 | −0.01 | 0.72 |
| 3.60 | −0.03 | 1.24 |
| 3.70 | 0.00 | 1.70 |
| 3.80 | −0.03 | 1.77 |
| 3.90 | −0.11 | 1.44 |
| 4.00 | −0.13 | 0.92 |
| 4.10 | −0.02 | 0.43 |
| 4.20 | 0.21 | 0.06 |
| 4.30 | 0.42 | −0.19 |
| 4.40 | 0.52 | −0.38 |
| 4.50 | 0.48 | −0.55 |
| 4.60 | 0.34 | −0.72 |
| 4.70 | 0.15 | −0.88 |
| 4.80 | −0.05 | −1.02 |
| 4.90 | −0.21 | −1.11 |
| 5.00 | −0.21 | −1.08 |
| 5.10 | 0.09 | −0.89 |
| 5.20 | 0.55 | −0.57 |
| 5.30 | 0.79 | −0.24 |
| 5.40 | 0.60 | −0.05 |
| 5.50 | 0.22 | −0.01 |
| 5.60 | −0.08 | −0.01 |
| 5.70 | −0.34 | −0.09 |
| 5.80 | −0.53 | −0.21 |
| 5.90 | −0.55 | −0.13 |
| 6.00 | −0.34 | 0.18 |
| 6.10 | 0.01 | 0.58 |
| 6.20 | 0.34 | 0.91 |
| 6.30 | 0.48 | 1.04 |
| 6.40 | 0.38 | 0.94 |
| 6.50 | 0.08 | 0.65 |
| 6.60 | −0.32 | 0.28 |
| 6.70 | −0.69 | −0.09 |
| 6.80 | −0.98 | −0.38 |
| 6.90 | −1.14 | −0.56 |
| 7.00 | −1.12 | −0.58 |
| 7.10 | −0.91 | −0.44 |
| 7.20 | −0.47 | −0.15 |
| 7.30 | 0.13 | 0.23 |
| 7.40 | 0.69 | 0.58 |
| 7.50 | 0.92 | 0.78 |
| 7.60 | 0.74 | 0.83 |
| 7.70 | 0.40 | 0.77 |
| 7.80 | 0.16 | 0.66 |
| 7.90 | 0.05 | 0.49 |
| 8.00 | −0.08 | 0.19 |

#### Kinetic energies and isotopes

An atom's kinetic energy K is half of its share of every mode's energy, and its mean force constant is its mass times its mean square angular frequency. K exceeds the classical 3kT/2 by an amount that, when hot, goes as the force constant over the mass, so among one element's sites the stiffest draws the heavy isotopes most. Modes too soft to count elsewhere are given their classical energy here. For a nominal isotope one unit heavier than the element's mean mass m, whether or not it has one, ln β = (K/kT − 3/2)/(m + 1), to first order in the mass. For the first site below at 300 K that is (40.500/25.852 − 1.5)/(35.45 + 1) = 1.83×10⁻³. Between two phases at equilibrium the difference of their 1000 ln β is the vibrational part of the fractionation, per thousand. In the heaviest elements the nucleus's size matters more.

| Element | Atoms | Nearest neighbour (Å) | K at 20 K (meV) | K at 300 K | K at 600 K | Force constant (N/m) | 1000 ln β at 300 K | At 600 K |
| --- | --- | --- | --- | --- | --- | --- | --- | --- |
| Cl | 1 | 2.663 | 12.963 | 40.500 | 78.427 | 49 | 1.83 | 0.46 |
| Cl | 1 | 2.641 | 12.968 | 40.502 | 78.428 | 49 | 1.83 | 0.46 |
| Cl | 1 | 2.658 | 12.520 | 40.387 | 78.370 | 46 | 1.71 | 0.43 |
| Cl | 1 | 2.712 | 11.865 | 40.405 | 78.381 | 47 | 1.73 | 0.44 |
| Cl | 1 | 2.698 | 12.852 | 40.557 | 78.458 | 51 | 1.89 | 0.48 |
| Cl | 1 | 2.679 | 13.137 | 40.681 | 78.522 | 55 | 2.02 | 0.51 |
| Cl | 1 | 2.676 | 13.260 | 40.684 | 78.523 | 55 | 2.02 | 0.51 |
| Cl | 1 | 2.712 | 11.998 | 40.397 | 78.377 | 46 | 1.72 | 0.44 |
| Cl | 1 | 2.549 | 13.215 | 40.684 | 78.523 | 55 | 2.02 | 0.51 |
| Cl | 1 | 2.681 | 12.461 | 40.565 | 78.463 | 51 | 1.90 | 0.48 |
| Cl | 1 | 2.808 | 12.945 | 40.607 | 78.483 | 52 | 1.94 | 0.49 |
| Cl | 1 | 2.679 | 12.673 | 40.584 | 78.472 | 52 | 1.92 | 0.49 |
| Cl | 1 | 2.715 | 12.653 | 40.496 | 78.426 | 49 | 1.82 | 0.46 |
| Cl | 1 | 2.723 | 13.284 | 40.584 | 78.470 | 52 | 1.92 | 0.49 |
| Cl | 1 | 2.680 | 13.268 | 40.684 | 78.523 | 55 | 2.02 | 0.51 |
| Cl | 1 | 2.560 | 13.331 | 40.723 | 78.543 | 56 | 2.06 | 0.52 |
| Cl | 1 | 2.643 | 12.659 | 40.441 | 78.397 | 47 | 1.76 | 0.45 |
| Cl | 1 | 2.669 | 12.599 | 40.398 | 78.375 | 46 | 1.72 | 0.43 |
| Cl | 1 | 2.561 | 13.580 | 40.718 | 78.539 | 56 | 2.06 | 0.52 |
| Cl | 1 | 2.600 | 12.857 | 40.538 | 78.447 | 50 | 1.87 | 0.47 |
| Cl | 1 | 2.598 | 12.880 | 40.549 | 78.453 | 51 | 1.88 | 0.48 |
| Cl | 1 | 2.621 | 13.154 | 40.597 | 78.478 | 52 | 1.93 | 0.49 |
| Cl | 1 | 2.555 | 12.967 | 40.649 | 78.506 | 54 | 1.99 | 0.50 |
| Cl | 1 | 2.703 | 12.293 | 40.309 | 78.330 | 44 | 1.62 | 0.41 |
| Cl | 1 | 2.689 | 11.890 | 40.168 | 78.257 | 40 | 1.48 | 0.37 |
| Cl | 1 | 2.637 | 12.980 | 40.489 | 78.421 | 49 | 1.82 | 0.46 |
| Cl | 1 | 2.603 | 13.391 | 40.623 | 78.490 | 53 | 1.96 | 0.50 |
| Cl | 1 | 2.611 | 12.958 | 40.541 | 78.449 | 50 | 1.87 | 0.47 |
| Cl | 1 | 2.611 | 12.684 | 40.453 | 78.403 | 48 | 1.78 | 0.45 |
| Cl | 1 | 2.599 | 12.687 | 40.491 | 78.423 | 49 | 1.82 | 0.46 |
| Cl | 1 | 2.809 | 12.349 | 40.520 | 78.439 | 50 | 1.85 | 0.47 |
| Cl | 1 | 2.806 | 12.599 | 40.588 | 78.474 | 52 | 1.92 | 0.49 |
| Cl | 1 | 2.730 | 12.567 | 40.445 | 78.400 | 48 | 1.77 | 0.45 |
| Cl | 1 | 2.644 | 12.761 | 40.487 | 78.421 | 49 | 1.81 | 0.46 |
| Cl | 1 | 2.600 | 12.720 | 40.546 | 78.452 | 51 | 1.88 | 0.48 |
| Cl | 1 | 2.583 | 12.865 | 40.586 | 78.472 | 52 | 1.92 | 0.49 |
| Ca | 1 | 2.679 | 18.395 | 42.000 | 79.194 | 105 | 3.03 | 0.77 |
| Ca | 1 | 2.676 | 18.631 | 42.081 | 79.236 | 107 | 3.11 | 0.79 |
| Ca | 1 | 2.680 | 18.297 | 41.946 | 79.166 | 103 | 2.98 | 0.76 |
| Ca | 1 | 2.698 | 18.046 | 41.840 | 79.111 | 99 | 2.88 | 0.73 |
| Rb | 1 | 3.233 | 6.143 | 39.154 | 77.744 | 26 | 0.17 | 0.04 |
| Rb | 1 | 3.234 | 6.368 | 39.177 | 77.756 | 27 | 0.18 | 0.04 |
| Rb | 1 | 3.190 | 6.454 | 39.189 | 77.762 | 28 | 0.18 | 0.05 |
| Rb | 1 | 3.279 | 6.010 | 39.123 | 77.729 | 23 | 0.15 | 0.04 |
| Rb | 1 | 3.283 | 6.049 | 39.121 | 77.728 | 23 | 0.15 | 0.04 |
| Rb | 1 | 3.281 | 6.159 | 39.139 | 77.737 | 25 | 0.16 | 0.04 |
| Rb | 1 | 3.259 | 6.178 | 39.145 | 77.740 | 25 | 0.16 | 0.04 |
| Rb | 1 | 3.233 | 6.535 | 39.193 | 77.764 | 28 | 0.19 | 0.05 |
| Rb | 1 | 3.219 | 6.497 | 39.194 | 77.765 | 28 | 0.19 | 0.05 |
| Rb | 1 | 3.200 | 5.980 | 39.136 | 77.736 | 24 | 0.16 | 0.04 |
| Rb | 1 | 3.243 | 6.108 | 39.139 | 77.737 | 25 | 0.16 | 0.04 |
| Rb | 1 | 3.241 | 6.280 | 39.161 | 77.748 | 26 | 0.17 | 0.04 |
| Sr | 1 | 2.808 | 12.212 | 40.349 | 78.350 | 111 | 0.69 | 0.17 |
| Sr | 1 | 2.812 | 12.212 | 40.342 | 78.347 | 110 | 0.68 | 0.17 |
| Sr | 1 | 2.803 | 12.204 | 40.320 | 78.335 | 109 | 0.67 | 0.17 |
| Sr | 1 | 2.806 | 12.100 | 40.301 | 78.326 | 107 | 0.66 | 0.17 |
| Cd | 1 | 2.599 | 9.543 | 39.732 | 78.037 | 86 | 0.33 | 0.08 |
| Cd | 1 | 2.560 | 9.674 | 39.778 | 78.061 | 90 | 0.34 | 0.09 |
| Cd | 1 | 2.549 | 9.619 | 39.762 | 78.052 | 89 | 0.34 | 0.08 |
| Cd | 1 | 2.583 | 9.819 | 39.800 | 78.071 | 92 | 0.35 | 0.09 |

### Ordering F3-1

The phonons are the learned potential's, from a supercell of 240 atoms and a mesh of 10×6×4 wave vectors. Distances are those of its static structure, with no thermal expansion.

#### Near contacts

Each row is a set of contacts that symmetry makes equal, in the first shell of its two elements. Two elements are listed if their shortest distance is within 1.25 times the larger of their nearest-neighbour distances. A shell ends at the widest gap in their distances that begins within 1.35 times the shortest. σ² is in Å². The last column is the share of the two atoms' separate motion at 300 K that their moving together removes.

| Pair | Length (Å) | In the primitive cell | σ² at 20 K | σ² at 100 K | σ² at 200 K | σ² at 300 K | σ² at 450 K | σ² at 600 K | Correlation |
| --- | --- | --- | --- | --- | --- | --- | --- | --- | --- |
| Ca–Cl | 2.675 | 2 | 0.0036 | 0.0039 | 0.0054 | 0.0072 | 0.0103 | 0.0134 | 79% |
| Ca–Cl | 2.678 | 2 | 0.0036 | 0.0040 | 0.0054 | 0.0073 | 0.0104 | 0.0136 | 76% |
| Ca–Cl | 2.696 | 2 | 0.0037 | 0.0041 | 0.0057 | 0.0077 | 0.0110 | 0.0144 | 75% |
| Ca–Cl | 2.699 | 2 | 0.0037 | 0.0042 | 0.0058 | 0.0079 | 0.0112 | 0.0147 | 74% |
| Ca–Cl | 2.706 | 2 | 0.0038 | 0.0043 | 0.0060 | 0.0082 | 0.0118 | 0.0154 | 75% |
| Ca–Cl | 2.714 | 2 | 0.0038 | 0.0044 | 0.0061 | 0.0084 | 0.0120 | 0.0157 | 72% |
| Ca–Cl | 2.715 | 2 | 0.0038 | 0.0043 | 0.0061 | 0.0083 | 0.0119 | 0.0156 | 75% |
| Ca–Cl | 2.719 | 2 | 0.0039 | 0.0045 | 0.0064 | 0.0087 | 0.0125 | 0.0164 | 71% |
| Ca–Cl | 2.722 | 2 | 0.0039 | 0.0044 | 0.0062 | 0.0085 | 0.0122 | 0.0160 | 71% |
| Ca–Cl | 2.727 | 2 | 0.0039 | 0.0045 | 0.0063 | 0.0087 | 0.0124 | 0.0163 | 71% |
| Ca–Cl | 2.731 | 2 | 0.0040 | 0.0046 | 0.0067 | 0.0092 | 0.0132 | 0.0173 | 70% |
| Ca–Cl | 2.732 | 2 | 0.0040 | 0.0047 | 0.0067 | 0.0093 | 0.0133 | 0.0175 | 72% |
| Rb–Cl | 3.227 | 2 | 0.0057 | 0.0088 | 0.0153 | 0.0223 | 0.0330 | 0.0438 | 70% |
| Rb–Cl | 3.234 | 2 | 0.0057 | 0.0087 | 0.0152 | 0.0222 | 0.0328 | 0.0436 | 71% |
| Rb–Cl | 3.241 | 2 | 0.0057 | 0.0091 | 0.0160 | 0.0233 | 0.0345 | 0.0458 | 70% |
| Rb–Cl | 3.245 | 2 | 0.0059 | 0.0094 | 0.0165 | 0.0241 | 0.0357 | 0.0474 | 66% |
| Rb–Cl | 3.246 | 2 | 0.0058 | 0.0091 | 0.0159 | 0.0233 | 0.0344 | 0.0457 | 66% |
| Rb–Cl | 3.247 | 2 | 0.0058 | 0.0090 | 0.0158 | 0.0230 | 0.0341 | 0.0453 | 69% |
| Rb–Cl | 3.248 | 2 | 0.0059 | 0.0093 | 0.0162 | 0.0237 | 0.0351 | 0.0466 | 65% |
| Rb–Cl | 3.251 | 2 | 0.0058 | 0.0090 | 0.0157 | 0.0228 | 0.0338 | 0.0449 | 63% |
| Rb–Cl | 3.259 | 2 | 0.0059 | 0.0095 | 0.0167 | 0.0244 | 0.0361 | 0.0479 | 64% |
| Rb–Cl | 3.263 | 2 | 0.0058 | 0.0091 | 0.0159 | 0.0232 | 0.0344 | 0.0457 | 60% |
| Rb–Cl | 3.264 | 2 | 0.0059 | 0.0094 | 0.0165 | 0.0240 | 0.0356 | 0.0473 | 64% |
| Rb–Cl | 3.270 | 2 | 0.0060 | 0.0096 | 0.0170 | 0.0248 | 0.0367 | 0.0488 | 64% |
| Rb–Cl | 3.270 | 2 | 0.0061 | 0.0099 | 0.0176 | 0.0257 | 0.0381 | 0.0505 | 66% |
| Rb–Cl | 3.277 | 2 | 0.0062 | 0.0101 | 0.0179 | 0.0262 | 0.0389 | 0.0516 | 62% |
| Rb–Cl | 3.286 | 2 | 0.0063 | 0.0104 | 0.0185 | 0.0271 | 0.0401 | 0.0533 | 59% |
| Rb–Cl | 3.291 | 2 | 0.0064 | 0.0107 | 0.0192 | 0.0281 | 0.0417 | 0.0554 | 65% |
| Rb–Cl | 3.297 | 2 | 0.0065 | 0.0110 | 0.0197 | 0.0289 | 0.0428 | 0.0569 | 59% |
| Rb–Cl | 3.302 | 2 | 0.0064 | 0.0107 | 0.0191 | 0.0280 | 0.0416 | 0.0552 | 59% |
| Rb–Cl | 3.337 | 2 | 0.0073 | 0.0133 | 0.0243 | 0.0358 | 0.0532 | 0.0707 | 53% |
| Rb–Cl | 3.339 | 2 | 0.0073 | 0.0135 | 0.0247 | 0.0364 | 0.0541 | 0.0719 | 56% |
| Rb–Cl | 3.340 | 2 | 0.0069 | 0.0123 | 0.0222 | 0.0327 | 0.0486 | 0.0645 | 56% |
| Rb–Cl | 3.344 | 2 | 0.0074 | 0.0137 | 0.0251 | 0.0370 | 0.0551 | 0.0733 | 55% |
| Rb–Cl | 3.362 | 2 | 0.0079 | 0.0151 | 0.0278 | 0.0410 | 0.0611 | 0.0812 | 51% |
| Rb–Cl | 3.368 | 2 | 0.0079 | 0.0152 | 0.0282 | 0.0416 | 0.0619 | 0.0824 | 52% |
| Rb–Cl | 3.374 | 2 | 0.0074 | 0.0138 | 0.0254 | 0.0374 | 0.0556 | 0.0740 | 50% |
| Rb–Cl | 3.387 | 2 | 0.0081 | 0.0162 | 0.0300 | 0.0444 | 0.0661 | 0.0879 | 47% |
| Rb–Cl | 3.402 | 2 | 0.0084 | 0.0171 | 0.0318 | 0.0471 | 0.0702 | 0.0934 | 44% |
| Rb–Cl | 3.428 | 2 | 0.0086 | 0.0180 | 0.0337 | 0.0499 | 0.0744 | 0.0990 | 41% |
| Rb–Cl | 3.447 | 2 | 0.0091 | 0.0195 | 0.0366 | 0.0543 | 0.0810 | 0.1077 | 36% |
| Rb–Cl | 3.455 | 2 | 0.0089 | 0.0190 | 0.0356 | 0.0528 | 0.0787 | 0.1047 | 34% |
| Rb–Cl | 3.465 | 2 | 0.0087 | 0.0183 | 0.0342 | 0.0507 | 0.0756 | 0.1006 | 33% |
| Rb–Cl | 3.467 | 2 | 0.0085 | 0.0175 | 0.0327 | 0.0484 | 0.0721 | 0.0960 | 32% |
| Rb–Cl | 3.503 | 2 | 0.0094 | 0.0208 | 0.0392 | 0.0581 | 0.0868 | 0.1155 | 26% |
| Rb–Cl | 3.505 | 2 | 0.0096 | 0.0216 | 0.0409 | 0.0607 | 0.0907 | 0.1207 | 27% |
| Rb–Cl | 3.529 | 2 | 0.0102 | 0.0239 | 0.0455 | 0.0676 | 0.1010 | 0.1345 | 20% |
| Rb–Cl | 3.542 | 2 | 0.0092 | 0.0205 | 0.0386 | 0.0573 | 0.0854 | 0.1137 | 19% |
| Rb–Cl | 3.543 | 2 | 0.0106 | 0.0259 | 0.0494 | 0.0734 | 0.1096 | 0.1459 | 18% |
| Rb–Cl | 3.568 | 2 | 0.0097 | 0.0223 | 0.0422 | 0.0626 | 0.0934 | 0.1244 | 14% |
| Rb–Cl | 3.586 | 2 | 0.0094 | 0.0214 | 0.0404 | 0.0599 | 0.0894 | 0.1190 | 11% |
| Rb–Cl | 3.615 | 2 | 0.0104 | 0.0255 | 0.0486 | 0.0722 | 0.1078 | 0.1435 | 10% |
| Rb–Cl | 3.615 | 2 | 0.0100 | 0.0240 | 0.0457 | 0.0679 | 0.1013 | 0.1349 | 8% |
| Rb–Cl | 3.626 | 2 | 0.0111 | 0.0277 | 0.0531 | 0.0790 | 0.1180 | 0.1571 | 5% |
| Rb–Cl | 3.658 | 2 | 0.0106 | 0.0262 | 0.0501 | 0.0744 | 0.1112 | 0.1480 | 5% |
| Rb–Cl | 3.662 | 2 | 0.0110 | 0.0273 | 0.0523 | 0.0778 | 0.1163 | 0.1548 | 2% |
| Rb–Cl | 3.730 | 2 | 0.0110 | 0.0278 | 0.0533 | 0.0792 | 0.1184 | 0.1576 | −1% |
| Rb–Cl | 3.885 | 2 | 0.0112 | 0.0307 | 0.0591 | 0.0880 | 0.1316 | 0.1752 | −10% |
| Rb–Cl | 3.917 | 2 | 0.0121 | 0.0334 | 0.0644 | 0.0960 | 0.1435 | 0.1911 | −12% |
| Rb–Cl | 3.955 | 2 | 0.0118 | 0.0329 | 0.0636 | 0.0947 | 0.1415 | 0.1885 | −12% |
| Sr–Cl | 2.812 | 2 | 0.0031 | 0.0036 | 0.0053 | 0.0073 | 0.0105 | 0.0138 | 78% |
| Sr–Cl | 2.824 | 2 | 0.0032 | 0.0038 | 0.0057 | 0.0079 | 0.0114 | 0.0149 | 78% |
| Sr–Cl | 2.825 | 2 | 0.0032 | 0.0038 | 0.0056 | 0.0078 | 0.0112 | 0.0148 | 77% |
| Sr–Cl | 2.831 | 2 | 0.0033 | 0.0039 | 0.0058 | 0.0081 | 0.0117 | 0.0153 | 78% |
| Sr–Cl | 2.835 | 2 | 0.0032 | 0.0038 | 0.0057 | 0.0079 | 0.0114 | 0.0150 | 77% |
| Sr–Cl | 2.839 | 2 | 0.0033 | 0.0040 | 0.0059 | 0.0083 | 0.0120 | 0.0158 | 76% |
| Sr–Cl | 2.840 | 2 | 0.0033 | 0.0040 | 0.0059 | 0.0083 | 0.0120 | 0.0158 | 77% |
| Sr–Cl | 2.843 | 2 | 0.0033 | 0.0040 | 0.0060 | 0.0083 | 0.0120 | 0.0159 | 75% |
| Sr–Cl | 2.845 | 2 | 0.0033 | 0.0040 | 0.0060 | 0.0084 | 0.0122 | 0.0161 | 74% |
| Sr–Cl | 2.853 | 2 | 0.0034 | 0.0041 | 0.0062 | 0.0086 | 0.0125 | 0.0165 | 76% |
| Sr–Cl | 2.871 | 2 | 0.0034 | 0.0042 | 0.0064 | 0.0090 | 0.0131 | 0.0173 | 74% |
| Sr–Cl | 2.877 | 2 | 0.0035 | 0.0044 | 0.0068 | 0.0095 | 0.0138 | 0.0182 | 74% |
| Cd–Cl | 2.581 | 2 | 0.0031 | 0.0037 | 0.0056 | 0.0078 | 0.0113 | 0.0149 | 77% |
| Cd–Cl | 2.600 | 2 | 0.0032 | 0.0040 | 0.0061 | 0.0086 | 0.0125 | 0.0165 | 73% |
| Cd–Cl | 2.607 | 2 | 0.0033 | 0.0041 | 0.0064 | 0.0090 | 0.0131 | 0.0173 | 73% |
| Cd–Cl | 2.609 | 2 | 0.0032 | 0.0041 | 0.0063 | 0.0088 | 0.0129 | 0.0170 | 71% |
| Cd–Cl | 2.609 | 2 | 0.0033 | 0.0041 | 0.0063 | 0.0089 | 0.0129 | 0.0171 | 72% |
| Cd–Cl | 2.611 | 2 | 0.0033 | 0.0042 | 0.0065 | 0.0091 | 0.0132 | 0.0175 | 71% |
| Cd–Cl | 2.612 | 2 | 0.0033 | 0.0042 | 0.0065 | 0.0092 | 0.0134 | 0.0177 | 71% |
| Cd–Cl | 2.617 | 2 | 0.0033 | 0.0042 | 0.0065 | 0.0092 | 0.0133 | 0.0176 | 70% |
| Cd–Cl | 2.628 | 2 | 0.0034 | 0.0044 | 0.0070 | 0.0098 | 0.0143 | 0.0189 | 67% |
| Cd–Cl | 2.630 | 2 | 0.0034 | 0.0044 | 0.0070 | 0.0099 | 0.0144 | 0.0190 | 67% |
| Cd–Cl | 2.635 | 2 | 0.0034 | 0.0045 | 0.0071 | 0.0100 | 0.0146 | 0.0193 | 69% |
| Cd–Cl | 2.653 | 2 | 0.0036 | 0.0048 | 0.0077 | 0.0110 | 0.0161 | 0.0213 | 66% |

Where a shell is narrow, a measurement sees its thermal σ² and the static variance of its lengths added together. By kind, and split at any gap of over 0.2 Å, these are:

| Pair | Contacts in the primitive cell | Mean length (Å) | Static variance (Å²) | Thermal σ² at 20 K (Å²) | At 300 K | Range of lengths (Å) | Range of σ² at 300 K |
| --- | --- | --- | --- | --- | --- | --- | --- |
| Ca–Cl | 24 | 2.710 | 0.0003 | 0.0038 | 0.0083 | 2.675 to 2.732 | 0.0072 to 0.0093 |
| Rb–Cl | 96 | 3.431 | 0.0350 | 0.0081 | 0.0463 | 3.227 to 3.955 | 0.0222 to 0.0960 |
| Sr–Cl | 24 | 2.841 | 0.0003 | 0.0033 | 0.0083 | 2.812 to 2.877 | 0.0073 to 0.0095 |
| Cd–Cl | 24 | 2.616 | 0.0003 | 0.0033 | 0.0093 | 2.581 to 2.653 | 0.0078 to 0.0110 |

#### Pair distribution

Every pair within 13.5 Å adds a Gaussian of variance σ² at its distance. With ρᵢⱼ(r) the pairs of two elements per Å and per atom, each counted from both of its atoms, ρ the atoms per Å³ and w an element's weight, G(r) = Σ wᵢ·wⱼ·ρᵢⱼ(r)/(⟨w⟩²·r) − 4πr·ρ. Here ρ = 1/29.552. For X-rays w is taken as the atomic number, and for neutrons it is the natural element's scattering length in pymatgen's table. At 300 K, in 1/Å²:

| r (Å) | X-rays | neutrons |
| --- | --- | --- |
| 1.20 | −0.51 | −0.51 |
| 1.30 | −0.55 | −0.55 |
| 1.40 | −0.60 | −0.60 |
| 1.50 | −0.64 | −0.64 |
| 1.60 | −0.68 | −0.68 |
| 1.70 | −0.72 | −0.72 |
| 1.80 | −0.77 | −0.77 |
| 1.90 | −0.81 | −0.81 |
| 2.00 | −0.85 | −0.85 |
| 2.10 | −0.89 | −0.89 |
| 2.20 | −0.94 | −0.94 |
| 2.30 | −0.97 | −0.97 |
| 2.40 | −0.86 | −0.94 |
| 2.50 | −0.13 | −0.55 |
| 2.60 | 0.98 | 0.22 |
| 2.70 | 1.10 | 0.65 |
| 2.80 | 0.72 | 0.58 |
| 2.90 | 0.03 | −0.05 |
| 3.00 | −0.58 | −0.62 |
| 3.10 | −0.38 | −0.41 |
| 3.20 | 0.09 | 0.05 |
| 3.30 | 0.31 | 0.32 |
| 3.40 | 0.20 | 0.42 |
| 3.50 | 0.03 | 0.70 |
| 3.60 | 0.01 | 1.28 |
| 3.70 | 0.03 | 1.80 |
| 3.80 | −0.04 | 1.87 |
| 3.90 | −0.17 | 1.45 |
| 4.00 | −0.23 | 0.82 |
| 4.10 | −0.11 | 0.28 |
| 4.20 | 0.16 | −0.05 |
| 4.30 | 0.41 | −0.21 |
| 4.40 | 0.54 | −0.30 |
| 4.50 | 0.48 | −0.43 |
| 4.60 | 0.30 | −0.62 |
| 4.70 | 0.07 | −0.85 |
| 4.80 | −0.13 | −1.05 |
| 4.90 | −0.24 | −1.18 |
| 5.00 | −0.20 | −1.17 |
| 5.10 | 0.14 | −0.91 |
| 5.20 | 0.69 | −0.50 |
| 5.30 | 0.98 | −0.14 |
| 5.40 | 0.78 | 0.01 |
| 5.50 | 0.33 | −0.04 |
| 5.60 | −0.09 | −0.11 |
| 5.70 | −0.44 | −0.22 |
| 5.80 | −0.70 | −0.34 |
| 5.90 | −0.72 | −0.23 |
| 6.00 | −0.45 | 0.16 |
| 6.10 | −0.02 | 0.66 |
| 6.20 | 0.39 | 1.06 |
| 6.30 | 0.59 | 1.20 |
| 6.40 | 0.49 | 1.05 |
| 6.50 | 0.15 | 0.69 |
| 6.60 | −0.29 | 0.24 |
| 6.70 | −0.70 | −0.18 |
| 6.80 | −0.99 | −0.48 |
| 6.90 | −1.13 | −0.64 |
| 7.00 | −1.10 | −0.65 |
| 7.10 | −0.89 | −0.48 |
| 7.20 | −0.47 | −0.18 |
| 7.30 | 0.12 | 0.23 |
| 7.40 | 0.68 | 0.64 |
| 7.50 | 0.92 | 0.92 |
| 7.60 | 0.80 | 1.01 |
| 7.70 | 0.53 | 0.98 |
| 7.80 | 0.32 | 0.84 |
| 7.90 | 0.16 | 0.57 |
| 8.00 | −0.03 | 0.13 |

#### Kinetic energies and isotopes

An atom's kinetic energy K is half of its share of every mode's energy, and its mean force constant is its mass times its mean square angular frequency. K exceeds the classical 3kT/2 by an amount that, when hot, goes as the force constant over the mass, so among one element's sites the stiffest draws the heavy isotopes most. Modes too soft to count elsewhere are given their classical energy here. For a nominal isotope one unit heavier than the element's mean mass m, whether or not it has one, ln β = (K/kT − 3/2)/(m + 1), to first order in the mass. For the first site below at 300 K that is (40.543/25.852 − 1.5)/(35.45 + 1) = 1.87×10⁻³. Between two phases at equilibrium the difference of their 1000 ln β is the vibrational part of the fractionation, per thousand. In the heaviest elements the nucleus's size matters more.

| Element | Atoms | Nearest neighbour (Å) | K at 20 K (meV) | K at 300 K | K at 600 K | Force constant (N/m) | 1000 ln β at 300 K | At 600 K |
| --- | --- | --- | --- | --- | --- | --- | --- | --- |
| Cl | 2 | 2.617 | 12.969 | 40.543 | 78.449 | 50 | 1.87 | 0.47 |
| Cl | 2 | 2.600 | 13.006 | 40.564 | 78.461 | 51 | 1.90 | 0.48 |
| Cl | 2 | 2.609 | 12.999 | 40.556 | 78.456 | 51 | 1.89 | 0.48 |
| Cl | 2 | 2.653 | 12.227 | 40.322 | 78.336 | 44 | 1.64 | 0.41 |
| Cl | 2 | 2.611 | 13.041 | 40.530 | 78.442 | 50 | 1.86 | 0.47 |
| Cl | 2 | 2.581 | 13.499 | 40.695 | 78.528 | 55 | 2.03 | 0.52 |
| Cl | 2 | 2.675 | 13.311 | 40.694 | 78.528 | 55 | 2.03 | 0.52 |
| Cl | 2 | 2.727 | 12.145 | 40.360 | 78.357 | 45 | 1.68 | 0.42 |
| Cl | 2 | 2.699 | 12.892 | 40.555 | 78.456 | 51 | 1.89 | 0.48 |
| Cl | 2 | 2.714 | 12.628 | 40.490 | 78.424 | 49 | 1.82 | 0.46 |
| Cl | 2 | 2.678 | 13.166 | 40.676 | 78.520 | 54 | 2.01 | 0.51 |
| Cl | 2 | 2.706 | 12.691 | 40.509 | 78.433 | 50 | 1.84 | 0.47 |
| Cl | 2 | 2.612 | 13.147 | 40.557 | 78.457 | 51 | 1.89 | 0.48 |
| Cl | 2 | 2.628 | 12.855 | 40.483 | 78.419 | 49 | 1.81 | 0.46 |
| Cl | 2 | 2.630 | 13.091 | 40.543 | 78.450 | 50 | 1.87 | 0.47 |
| Cl | 2 | 2.609 | 13.102 | 40.596 | 78.477 | 52 | 1.93 | 0.49 |
| Cl | 2 | 2.635 | 12.759 | 40.495 | 78.425 | 49 | 1.82 | 0.46 |
| Cl | 2 | 2.607 | 12.904 | 40.522 | 78.439 | 50 | 1.85 | 0.47 |
| Ca | 2 | 2.675 | 18.646 | 42.095 | 79.244 | 108 | 3.12 | 0.79 |
| Ca | 2 | 2.678 | 18.289 | 41.947 | 79.167 | 103 | 2.98 | 0.76 |
| Rb | 2 | 3.245 | 6.362 | 39.172 | 77.754 | 27 | 0.18 | 0.04 |
| Rb | 2 | 3.241 | 6.442 | 39.179 | 77.757 | 27 | 0.18 | 0.05 |
| Rb | 2 | 3.227 | 6.494 | 39.187 | 77.761 | 28 | 0.18 | 0.05 |
| Rb | 2 | 3.234 | 6.525 | 39.194 | 77.764 | 28 | 0.19 | 0.05 |
| Rb | 2 | 3.277 | 6.228 | 39.144 | 77.739 | 25 | 0.16 | 0.04 |
| Rb | 2 | 3.270 | 6.178 | 39.138 | 77.737 | 25 | 0.16 | 0.04 |
| Sr | 2 | 2.812 | 11.881 | 40.237 | 78.293 | 103 | 0.64 | 0.16 |
| Sr | 2 | 2.824 | 12.019 | 40.257 | 78.303 | 104 | 0.65 | 0.16 |
| Cd | 2 | 2.581 | 9.807 | 39.793 | 78.068 | 91 | 0.35 | 0.09 |
| Cd | 2 | 2.600 | 9.808 | 39.789 | 78.065 | 91 | 0.34 | 0.09 |

### Limits

As a test, six supercells were drawn from the harmonic phonons' own distribution of displacements, with zero-point motion. This is the rms force that the harmonic constants miss in them, as a share of the whole, at the first of 100, 300 and 600 K where it passes 40%. A large share need not shift an element's mean frequency much.

| T (K) | All atoms of ordering F3-23 | Cl | Cd | Ca | Rb | Sr |
| --- | --- | --- | --- | --- | --- | --- |
| 300 | 38% | 36% | 42% | 33% | 52% | 28% |
| 600 | 60% | 59% | 58% | 38% | 75% | 39% |

| T (K) | All atoms of ordering F3-145 | Cl | Ca | Rb | Sr | Cd |
| --- | --- | --- | --- | --- | --- | --- |
| 300 | 42% | 40% | 31% | 59% | 28% | 38% |

| T (K) | All atoms of ordering F3-820 | Cl | Sr | Ca | Cd | Rb |
| --- | --- | --- | --- | --- | --- | --- |
| 300 | 45% | 43% | 31% | 32% | 44% | 64% |

| T (K) | All atoms of ordering F3-1 | Cl | Ca | Rb | Sr | Cd |
| --- | --- | --- | --- | --- | --- | --- |
| 300 | 37% | 36% | 26% | 51% | 31% | 39% |
| 600 | 58% | 57% | 35% | 73% | 37% | 48% |

The motion is harmonic, so the peaks are symmetric. These values have no error bar of their own. In ordering F3-23 60% of the rms force at 600 K isn't harmonic, so its values at that temperature and above are rough. For Rb in ordering F3-23 52% of the rms force isn't harmonic at 300 K, so that element's motion is rough from there. In ordering F3-145 42% of the rms force at 300 K isn't harmonic, so its values at that temperature and above are rough. In ordering F3-820 45% of the rms force at 300 K isn't harmonic, so its values at that temperature and above are rough. In ordering F3-1 58% of the rms force at 600 K isn't harmonic, so its values at that temperature and above are rough. For Rb in ordering F3-1 51% of the rms force isn't harmonic at 300 K, so that element's motion is rough from there. No separate long-range electric term is added to the phonons, so the splitting of longitudinal from transverse optical modes is missing at Γ and rough near it. The Rb–Cl shell has no clear end, as the next distance after 3.777 Å is 3.884 Å. Neutrons are strongly absorbed by natural Cd, and that absorption is left out.

## Optical properties of Rb3SrCaCdCl9 in polymorph F3

Values are weighted means over 3 orderings of this polymorph, ordering F3-23 (P1) (41%), ordering F3-145 (P1) (33%) and ordering F3-820 (P1) (20%), which together stand for 94% of its weight at 300 K. Each one's share includes the orderings that it stands for, which have no DFT of their own.

### Ordering F3-23 (P1)

#### Set-up

The cell has 60 atoms, and these vectors in Å, which fix the axes x, y and z and all fractional coordinates: a₁ = (7.5570, -0.0026, 0.0030); a₂ = (-0.0005, 12.8496, -0.0295); a₃ = (3.7803, 6.3411, 18.4390). The ground state is that of r²SCAN+rVV10 in VASP, at 600 eV on a 3×2×1 mesh, with 488 valence electrons.

```
       N       E                     dE             d eps       ncg     rms          rms(c)
DAV:   1    -0.742334677204E+03   -0.74233E+03   -0.19293E+01  2820   0.109E+01    0.166E+01
DAV:   2    -0.742186578571E+03    0.14810E+00   -0.31181E+00  3645   0.518E+00    0.202E+01
DAV:   3    -0.742179733304E+03    0.68453E-02   -0.25832E-01  4335   0.143E+00    0.173E+01
DAV:   4    -0.742007094192E+03    0.17264E+00   -0.41006E-01  3045   0.172E+00    0.340E+00
DAV:   5    -0.742037297886E+03   -0.30204E-01   -0.44525E-01  3750   0.115E+00    0.731E+00
DAV:   6    -0.742032356452E+03    0.49414E-02   -0.34625E-02  4035   0.546E-01    0.535E+00
DAV:   7    -0.742034138609E+03   -0.17822E-02   -0.42957E-02  3780   0.357E-01    0.253E+00
DAV:   8    -0.742029962742E+03    0.41759E-02   -0.96951E-03  3720   0.304E-01    0.165E+00
DAV:   9    -0.742029739235E+03    0.22351E-03   -0.80318E-03  4080   0.169E-01    0.166E+00
DAV:  10    -0.742029647412E+03    0.91823E-04   -0.10103E-03  3930   0.857E-02    0.163E+00
DAV:  11    -0.742029478159E+03    0.16925E-03   -0.23875E-04  3735   0.439E-02    0.133E+00
DAV:  12    -0.742029298130E+03    0.18003E-03   -0.10334E-04  2895   0.405E-02    0.912E-01
DAV:  13    -0.742029131324E+03    0.16681E-03   -0.17734E-04  3165   0.472E-02    0.535E-01
DAV:  14    -0.742029131982E+03   -0.65825E-06   -0.21816E-04  2955   0.262E-02    0.510E-01
DAV:  15    -0.742029122002E+03    0.99801E-05   -0.95848E-06  1905   0.150E-02
   1 F= -.74202912E+03 E0= -.74202912E+03  d E =-.225796E-27
```

Its density was then held while many empty bands were found on other meshes. ε₂ is the sum of the squared dipoles of all the vertical transitions at each energy, broadened by Gaussians of 0.1 eV, since tetrahedra need too much memory in so large a cell. This treats electrons and holes as independent, so it has no excitons, no local fields and no transitions that need a phonon. These are the optical run's main settings.

```
ENCUT = 600
NBANDS = 730
ISMEAR = 0
SIGMA = 0.1
METAGGA = R2SCAN
LUSE_VDW = True
BPARAM = 11.95
CPARAM = 0.0093
ICHARG = 11
LOPTICS = True
OMEGAMAX = 120
NEDOS = 12001
CSHIFT = 1e-06
```

#### Convergence

Both meshes are moved off Γ by half a step, along each axis that has more than one point. A point that lies right on a light band's edge gives that edge too much weight, and here the edge is at Γ.

On the 2×1×1 mesh VASP's real part begins with the static tensor:

```
  frequency dependent      REAL DIELECTRIC FUNCTION (independent particle, no local field effects) density-density
     E(ev)        X           Y           Z
    0.000000    2.831316    2.854007    2.855809
```

On the 3×2×2 mesh VASP's real part begins with the static tensor:

```
  frequency dependent      REAL DIELECTRIC FUNCTION (independent particle, no local field effects) density-density
     E(ev)        X           Y           Z
    0.000000    2.848487    2.847382    2.858378
```

| Mesh | Distinct points | Bands | Complete to (eV) | Least direct gap (eV) | ε₁(0) along x | Along y | Along z | Mean |
| --- | --- | --- | --- | --- | --- | --- | --- | --- |
| 2×1×1 | 1 | 750 | 24.27 | 4.684 | 2.831 | 2.854 | 2.856 | 2.847 |
| 3×2×2 | 6 | 780 | 25.17 | 4.536 | 2.848 | 2.847 | 2.858 | 2.851 |

A run is complete up to its top band's lowest level, measured from the valence top. VASP rounds the number of bands up to suit its processors, so two meshes can have unlike numbers. The finer mesh is the one used from here on. As a check, the static limit was also summed directly from the dipoles at the mesh's points, as ε = 1 + (8π e²/V) Σ w r²/ΔE, where r² is the squared dipole as a mean over x, y and z, with e² = 14.400 eV Å, V = 1791.77 Å³ and w each point's weight with its spins. That gives 2.851, against 2.851 from VASP. Up to 22 eV, where both runs are complete, this sum is 2.753 on the coarser mesh and 2.755 on the finer. The table shows how this sum and the oscillator strengths build up with the transitions' energy.

| Up to (eV) | ε₁(0) so far | Electrons' worth of strength |
| --- | --- | --- |
| 5 | 1.024 | 0.72 |
| 6 | 1.078 | 2.95 |
| 7 | 1.147 | 6.88 |
| 8 | 1.426 | 27.41 |
| 9 | 1.687 | 51.96 |
| 10 | 1.890 | 75.61 |
| 11 | 2.054 | 99.06 |
| 12 | 2.184 | 121.40 |
| 14 | 2.372 | 162.39 |
| 16 | 2.496 | 198.27 |
| 18 | 2.612 | 241.95 |
| 20 | 2.709 | 286.85 |
| 22 | 2.755 | 313.23 |
| 24 | 2.791 | 337.83 |
| 26 | 2.813 | 355.70 |
| 28 | 2.832 | 373.65 |
| 30 | 2.843 | 384.75 |
| all | 2.851 | 396.81 |

A complete set of bands would give about the cell's 488 electrons, so 91 are missing, all in transitions above 25.17 eV. One electron's strength at the energy ΔE adds (4π e² ħ²/mV)/ΔE² = 0.77 eV²/ΔE² to the static permittivity. So the permittivity here is too low, by at most 91 × 0.77/25.17² = 0.11, and by less as far as those transitions lie higher.

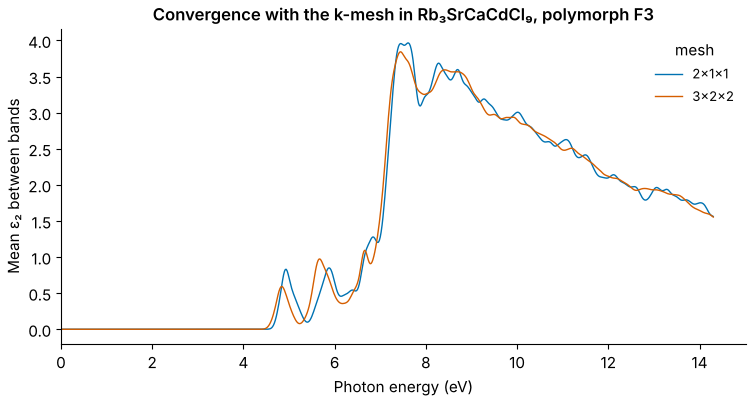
Ordering F3-23 (P1). The mean ε₂ of transitions between bands on each k-mesh, as calculated, with no shift and no further smoothing.

#### The gap

The band edges were sought on the finer mesh and in a further run at the held density, at Γ and at the band edges' own points. These are VASP's levels in eV round the gap, where the edges and the least direct gap lie.

```
 k-point     2 :       0.0000    0.5000    0.0000
  band No.  band energies     occupation
    243      -0.3850      2.00000
    244      -0.3027      2.00000
    245       4.0911      0.00000
    246       4.9010      0.00000
 k-point     3 :       0.0000    0.0000    0.0000
  band No.  band energies     occupation
    243      -0.3852      2.00000
    244      -0.3034      2.00000
    245       4.0073      0.00000
    246       4.9493      0.00000
```

So r²SCAN+rVV10 has the valence top at (0, 0.5, 0) and the conduction bottom at Γ, and its gap is 4.0073 − (-0.3027) = 4.310 eV. The least direct gap is 4.311 eV, at Γ.

A semilocal functional tends to make gaps too narrow, so the levels were calculated again in the hybrid HSE06. A gap needs fewer k-points than a spectrum does. It was run at 500 eV on a 2×1×1 mesh, with the band edges' own points added at no weight where the mesh lacks them. r²SCAN was run first with the same settings and no rVV10, to give the starting orbitals and a gap to compare with.

```
 k-point     3 :       0.0000    0.5000    0.0000
  band No.  band energies     occupation
    243      -0.3710      2.00000
    244      -0.2879      2.00000
    245       4.1214      0.00000
    246       4.9328      0.00000
 k-point     1 :       0.0000    0.0000    0.0000
  band No.  band energies     occupation
    243      -0.3711      2.00000
    244      -0.2886      2.00000
    245       4.0411      0.00000
    246       4.9839      0.00000
```

Its gap is 4.0411 − (-0.2879) = 4.329 eV, and its least direct gap among these few points 4.330 eV. The hybrid then took these settings and cycles.

```
ENCUT = 500
NBANDS = 256
GGA = PE
LHFCALC = True
HFSCREEN = 0.20787
PRECFOCK = Fast
```

```
       N       E                     dE             d eps       ncg     rms          rms(c)
DAV:   1    -0.322945682610E+03   -0.32295E+03   -0.61107E+00  2080   0.932E+00    0.218E+01
DAV:   2    -0.323005175221E+03   -0.59493E-01   -0.37312E-01  2416   0.199E+00    0.179E+01
DAV:   3    -0.323003533091E+03    0.16421E-02   -0.39899E-02  2416   0.527E-01    0.147E+01
DAV:   4    -0.323001715970E+03    0.18171E-02   -0.85124E-03  1696   0.248E-01    0.111E+01
DAV:   5    -0.323000990838E+03    0.72513E-03   -0.25251E-03  1040   0.179E-01    0.837E+00
DAV:   6    -0.323000765609E+03    0.22523E-03   -0.15523E-03   912   0.220E-01    0.629E+00
DAV:   7    -0.323000755774E+03    0.98348E-05   -0.16238E-03   912   0.196E-01
   1 F= -.32300076E+03 E0= -.32300076E+03  d E =-.540968E-17
```

These are its levels at every point that was run.

```
 k-point     1 :       0.0000    0.0000    0.0000
  band No.  band energies     occupation
    243      -0.9375      2.00000
    244      -0.8123      2.00000
    245       4.2609      0.00000
    246       5.2357      0.00000
 k-point     2 :       0.5000    0.0000    0.0000
  band No.  band energies     occupation
    243      -0.9578      2.00000
    244      -0.9415      2.00000
    245       5.2776      0.00000
    246       5.4035      0.00000
 k-point     3 :       0.0000    0.5000    0.0000
  band No.  band energies     occupation
    243      -0.9363      2.00000
    244      -0.8115      2.00000
    245       4.3517      0.00000
    246       5.1922      0.00000
```

The valence top lies at (0, 0.5, 0) and the conduction bottom at Γ, so the gap is 4.2609 − (-0.8115) = 5.072 eV. Among these points the least direct gap is 5.073 eV, at Γ. At the same settings the hybrid thus changes the gap by +0.743 eV. Those settings, with no rVV10, a lower cutoff and fewer points, take the gap from r²SCAN+rVV10's 4.310 to 4.329 eV, which no error bar here covers. Against the gap of the spectrum's own bands, HSE06's lies 5.0724 − 4.3100 = 0.7624 eV higher. Moving all their empty levels up by that puts their least direct gap at 4.311 + 0.762 = 5.07 eV.

For an error bar both were run again on a 1×1×1 mesh. First r²SCAN, then HSE06:

```
 k-point     2 :       0.0000    0.5000    0.0000
  band No.  band energies     occupation
    243      -0.3388      2.00000
    244      -0.2361      2.00000
    245       4.1385      0.00000
    246       4.9518      0.00000
 k-point     1 :       0.0000    0.0000    0.0000
  band No.  band energies     occupation
    243      -0.3386      2.00000
    244      -0.2369      2.00000
    245       4.0576      0.00000
    246       5.0005      0.00000
```

```
 k-point     1 :       0.0000    0.0000    0.0000
  band No.  band energies     occupation
    243      -0.9286      2.00000
    244      -0.7952      2.00000
    245       4.2942      0.00000
    246       5.2639      0.00000
```

Here the gaps are 4.0576 − (-0.2361) = 4.294 eV and 4.2942 − (-0.7952) = 5.089 eV, so the hybrid's change is +0.796 eV. HSE06's gaps on the two meshes differ by |5.0724 − 5.0894| = 0.0170 eV.

Heavy atoms' orbitals make up part of the band edges, so r²SCAN was also run with spinors and spin–orbit coupling, self-consistently on a 2×1×1 mesh with the band edges' own points added. These are the edges without the coupling, and then with it, where each level holds one electron.

```
 k-point     3 :       0.0000    0.5000    0.0000
  band No.  band energies     occupation
    243      -0.7068      2.00000
    244      -0.6243      2.00000
    245       3.7850      0.00000
    246       4.5967      0.00000
 k-point     1 :       0.0000    0.0000    0.0000
  band No.  band energies     occupation
    243      -0.7070      2.00000
    244      -0.6250      2.00000
    245       3.7049      0.00000
    246       4.6478      0.00000
```

```
 k-point     3 :       0.0000    0.5000    0.0000
  band No.  band energies     occupation
    485      -0.6968      1.00000
    486      -0.6968      1.00000
    487      -0.6181      1.00000
    488      -0.6181      1.00000
    489       3.7856      0.00000
    490       3.7856      0.00000
    491       4.5964      0.00000
    492       4.5964      0.00000
 k-point     1 :       0.0000    0.0000    0.0000
  band No.  band energies     occupation
    485      -0.6979      1.00000
    486      -0.6979      1.00000
    487      -0.6182      1.00000
    488      -0.6182      1.00000
    489       3.7054      0.00000
    490       3.7054      0.00000
    491       4.6477      0.00000
    492       4.6477      0.00000
```

The gap goes from 3.7049 − (-0.6243) = 4.329 eV to 3.7054 − (-0.6181) = 4.324 eV, a change of -0.006 eV. Added to HSE06's gap, that gives 5.07 eV. The spectrum below leaves the coupling out.

#### Which transitions are allowed

A transition's oscillator strength along an axis is f = ΔE |r|² / (ħ²/2m), with r the dipole between its two states, read from VASP's file WAVEDER. It is added up over degenerate levels, for one spin. ħ²/2m is 3.810 eV Å². Here and below, physical constants are CODATA's. V1 is the highest filled band and C1 the lowest empty one. Here a transition counts as allowed if f reaches 0.05 along some axis, as forbidden if it stays under 0.001, and as weak in between. These are the lowest at the points of the further run, among those from at most the 11 highest filled bands to at most the 7 lowest empty ones, with r²SCAN+rVV10's own energies.

At (0.167, 0.25, 0.25):

| ΔE (eV) | From | To | r² along x, y, z (Å²) | f along x | f along y | f along z | Kind |
| --- | --- | --- | --- | --- | --- | --- | --- |
| 4.537 | V1 (Cl p 80% and Cd d 17%) | C1 (Cd s 67% and Cl p 15%) | 0.0001, 0.0015, 0.0010 | 0.0001 | 0.0018 | 0.0013 | weak |
| 4.602 | V2 (Cl p 90%) | C1 (Cd s 67% and Cl p 15%) | 0.0057, 0.0015, 0.0197 | 0.0068 | 0.0018 | 0.0238 | weak |
| 4.615 | V3 (Cl p 88%) | C1 (Cd s 67% and Cl p 15%) | 0.0016, 0.0001, 0.0090 | 0.0020 | 0.0002 | 0.0109 | weak |
| 4.629 | V4 (Cl p 93%) | C1 (Cd s 67% and Cl p 15%) | 0.0017, 0.0018, 0.0072 | 0.0020 | 0.0022 | 0.0088 | weak |
| 4.643 | V5 (Cl p 94%) | C1 (Cd s 67% and Cl p 15%) | 0.0118, 0.0002, 0.0023 | 0.0143 | 0.0002 | 0.0028 | weak |
| 4.668 | V6 (Cl p 94%) | C1 (Cd s 67% and Cl p 15%) | 0.0003, 0.0101, 0.0127 | 0.0004 | 0.0123 | 0.0156 | weak |
| 4.677 | V7 (Cl p 93%) | C1 (Cd s 67% and Cl p 15%) | 0.0095, 0.0012, 0.0036 | 0.0117 | 0.0015 | 0.0044 | weak |
| 4.699 | V8 (Cl p 95%) | C1 (Cd s 67% and Cl p 15%) | 0.0084, 0.0078, 0.0009 | 0.0103 | 0.0096 | 0.0011 | weak |
| 4.704 | V9 (Cl p 94%) | C1 (Cd s 67% and Cl p 15%) | 0.0040, 0.0185, 0.0074 | 0.0050 | 0.0228 | 0.0092 | weak |
| 4.714 | V10 (Cl p 94%) | C1 (Cd s 67% and Cl p 15%) | 0.0334, 0.0120, 0.0211 | 0.0413 | 0.0149 | 0.0261 | weak |
| 4.724 | V11 (Cl p 93%) | C1 (Cd s 67% and Cl p 15%) | 0.0012, 0.0043, 0.0081 | 0.0015 | 0.0053 | 0.0101 | weak |
| 5.362 | V1 (Cl p 80% and Cd d 17%) | C2 (Cd s 62% and Cl p 18%) | 0.0421, 0.0042, 0.0008 | 0.0593 | 0.0060 | 0.0011 | allowed |

At (0, 0.5, 0):

| ΔE (eV) | From | To | r² along x, y, z (Å²) | f along x | f along y | f along z | Kind |
| --- | --- | --- | --- | --- | --- | --- | --- |
| 4.394 | V1 (Cl p 78% and Cd d 21%) | C1 (Cd s 68% and Cl p 16%) | 0.0001, 0.0002, 0.0009 | 0.0001 | 0.0002 | 0.0010 | weak |
| 4.476 | V2 (Cl p 91%) | C1 (Cd s 68% and Cl p 16%) | 0.0000, 0.0000, 0.0037 | 0.0000 | 0.0001 | 0.0044 | weak |
| 4.495 | V3 (Cl p 90%) | C1 (Cd s 68% and Cl p 16%) | 0.0025, 0.0003, 0.0159 | 0.0030 | 0.0004 | 0.0188 | weak |
| 4.509 | V4 (Cl p 97%) | C1 (Cd s 68% and Cl p 16%) | 0.0059, 0.0000, 0.0025 | 0.0069 | 0.0000 | 0.0029 | weak |
| 4.534 | V5 (Cl p 90%) | C1 (Cd s 68% and Cl p 16%) | 0.0005, 0.0044, 0.0001 | 0.0006 | 0.0052 | 0.0001 | weak |
| 4.580 | V6 (Cl p 93%) | C1 (Cd s 68% and Cl p 16%) | 0.0060, 0.0008, 0.0000 | 0.0072 | 0.0010 | 0.0000 | weak |
| 4.593 | V7 (Cl p 95%) | C1 (Cd s 68% and Cl p 16%) | 0.0016, 0.0001, 0.0156 | 0.0019 | 0.0001 | 0.0188 | weak |
| 4.604 | V8 (Cl p 97%) | C1 (Cd s 68% and Cl p 16%) | 0.0005, 0.0000, 0.0038 | 0.0006 | 0.0000 | 0.0046 | weak |
| 4.613 | V9 (Cl p 93%) | C1 (Cd s 68% and Cl p 16%) | 0.0176, 0.0024, 0.0004 | 0.0213 | 0.0029 | 0.0005 | weak |
| 4.618 | V10 (Cl p 94%) | C1 (Cd s 68% and Cl p 16%) | 0.0002, 0.0000, 0.0069 | 0.0002 | 0.0000 | 0.0083 | weak |
| 4.622 | V11 (Cl p 96%) | C1 (Cd s 68% and Cl p 16%) | 0.0000, 0.0018, 0.0257 | 0.0000 | 0.0022 | 0.0312 | weak |
| 5.204 | V1 (Cl p 78% and Cd d 21%) | C2 (Cd s 62% and Cl p 16%) | 0.1326, 0.0001, 0.0009 | 0.1811 | 0.0001 | 0.0013 | allowed |

At Γ:

| ΔE (eV) | From | To | r² along x, y, z (Å²) | f along x | f along y | f along z | Kind |
| --- | --- | --- | --- | --- | --- | --- | --- |
| 4.311 | V1 (Cl p 78% and Cd d 21%) | C1 (Cd s 67%, Cl p 14% and Cl s 11%) | 0.0001, 0.0002, 0.0007 | 0.0001 | 0.0003 | 0.0008 | forbidden |
| 4.393 | V2 (Cl p 91%) | C1 (Cd s 67%, Cl p 14% and Cl s 11%) | 0.0000, 0.0004, 0.0021 | 0.0000 | 0.0004 | 0.0024 | weak |
| 4.415 | V3 (Cl p 87%) | C1 (Cd s 67%, Cl p 14% and Cl s 11%) | 0.0016, 0.0001, 0.0034 | 0.0019 | 0.0001 | 0.0039 | weak |
| 4.418 | V4 (Cl p 97%) | C1 (Cd s 67%, Cl p 14% and Cl s 11%) | 0.0001, 0.0000, 0.0214 | 0.0001 | 0.0000 | 0.0249 | weak |
| 4.445 | V5 (Cl p 92%) | C1 (Cd s 67%, Cl p 14% and Cl s 11%) | 0.0117, 0.0020, 0.0126 | 0.0137 | 0.0023 | 0.0146 | weak |
| 4.469 | V6 (Cl p 93%) | C1 (Cd s 67%, Cl p 14% and Cl s 11%) | 0.0059, 0.0006, 0.0048 | 0.0069 | 0.0007 | 0.0056 | weak |
| 4.486 | V7 (Cl p 97%) | C1 (Cd s 67%, Cl p 14% and Cl s 11%) | 0.0005, 0.0004, 0.0004 | 0.0006 | 0.0005 | 0.0004 | forbidden |
| 4.496 | V8 (Cl p 96%) | C1 (Cd s 67%, Cl p 14% and Cl s 11%) | 0.0058, 0.0023, 0.0058 | 0.0069 | 0.0027 | 0.0069 | weak |
| 4.506 | V9 (Cl p 94%) | C1 (Cd s 67%, Cl p 14% and Cl s 11%) | 0.0012, 0.0041, 0.0022 | 0.0014 | 0.0049 | 0.0026 | weak |
| 4.522 | V10 (Cl p 96%) | C1 (Cd s 67%, Cl p 14% and Cl s 11%) | 0.0356, 0.0008, 0.0016 | 0.0422 | 0.0010 | 0.0019 | weak |
| 4.525 | V11 (Cl p 94%) | C1 (Cd s 67%, Cl p 14% and Cl s 11%) | 0.0000, 0.0713, 0.0007 | 0.0000 | 0.0846 | 0.0008 | allowed |
| 5.253 | V1 (Cl p 78% and Cd d 21%) | C2 (Cd s 62% and Cl p 16%) | 0.0771, 0.0012, 0.0005 | 0.1062 | 0.0017 | 0.0006 | allowed |

The lowest transition, at Γ, goes from Cl p 78% and Cd d 21% to Cd s 67%, Cl p 14% and Cl s 11%. It is forbidden. The lowest allowed one at the points listed lies 0.214 eV higher, at Γ.

#### The spectrum

These are rows of VASP's imaginary part, every 0.1 eV and then every 0.5, on the 3×2×2 mesh, from just under the gap, before any shift.

```
  frequency dependent IMAGINARY DIELECTRIC FUNCTION (independent particle, no local field effects) density-density
     E(ev)      X         Y         Z
    4.100000    0.000000    0.000000    0.000000
    4.200000    0.000000    0.000000    0.000000
    4.300000    0.000003    0.000010    0.000018
    4.400000    0.000426    0.000597    0.001296
    4.500000    0.013833    0.009864    0.022988
    4.600000    0.121329    0.067484    0.122804
    4.700000    0.353616    0.259398    0.328206
    4.800000    0.534144    0.563850    0.578481
    4.900000    0.569343    0.534097    0.522698
    5.000000    0.475305    0.299068    0.283461
    5.100000    0.250998    0.154465    0.142920
    5.200000    0.094638    0.066670    0.094007
    5.300000    0.165623    0.052065    0.097660
    5.400000    0.317560    0.134692    0.244536
    5.500000    0.526894    0.455061    0.553009
    5.600000    0.905686    0.855828    0.848606
    5.700000    1.097516    0.889520    0.862944
    5.800000    0.860151    0.822971    0.767568
    5.900000    0.601195    0.720172    0.644351
    6.000000    0.366690    0.522228    0.528704
    6.100000    0.271443    0.375501    0.479526
    6.200000    0.245840    0.345881    0.484041
    6.300000    0.344118    0.397459    0.440577
    6.400000    0.560139    0.527281    0.438772
    6.500000    0.706549    0.604007    0.624095
    6.600000    1.043950    0.810043    1.075296
    6.700000    1.065409    1.081095    0.943399
    6.800000    0.778792    0.954975    0.980961
    6.900000    1.003486    1.115766    1.292454
    7.000000    1.661982    1.457068    1.639777
    7.100000    2.426254    2.095800    2.305417
    7.200000    3.317328    2.952027    2.973315
    7.300000    3.679766    3.591077    3.456947
    7.400000    3.801355    3.760715    3.882137
    7.500000    3.713975    3.770236    3.954996
    7.600000    3.530899    3.765758    3.853160
    7.700000    3.421300    3.467724    3.734191
    7.800000    3.095837    3.354016    3.582065
    7.900000    2.994287    3.303745    3.524950
    8.000000    3.133127    3.216437    3.444481
    8.100000    3.273391    3.245784    3.351703
    8.200000    3.336124    3.530053    3.299757
    8.300000    3.435871    3.749185    3.420556
    8.400000    3.529854    3.646382    3.589127
    8.500000    3.616396    3.496098    3.616819
    8.600000    3.616975    3.499427    3.579349
    8.700000    3.607990    3.591679    3.511989
    8.800000    3.448585    3.652861    3.503609
    8.900000    3.365638    3.600270    3.437255
    9.000000    3.342426    3.413658    3.246217
    9.100000    3.269553    3.295041    3.129407
    9.200000    3.152265    3.192898    3.074206
    9.300000    2.995836    3.074151    2.988102
    9.400000    2.928198    3.019012    2.938643
    9.500000    2.947434    3.065136    2.915951
    9.600000    2.973184    2.943356    2.893837
    9.700000    2.999611    2.886098    2.862406
    9.800000    2.953373    2.974677    2.885760
    9.900000    2.906357    2.981298    2.911262
   10.000000    2.849193    2.986844    2.852063
   10.100000    2.810893    2.932395    2.788007
   10.200000    2.844571    2.895084    2.774868
   10.300000    2.824648    2.840700    2.739968
   10.400000    2.755008    2.782113    2.674913
   10.500000    2.691419    2.752532    2.666130
   10.600000    2.692961    2.695620    2.644674
   10.700000    2.691169    2.636512    2.574783
   10.800000    2.637388    2.609683    2.534181
   10.900000    2.524003    2.531615    2.543462
   11.000000    2.451065    2.466465    2.537381
   11.100000    2.445783    2.472139    2.565145
   11.200000    2.423779    2.527720    2.574967
   11.300000    2.318307    2.476529    2.588011
   11.400000    2.224595    2.425252    2.585926
   11.500000    2.186146    2.399597    2.504285
   11.600000    2.192013    2.365343    2.394237
   11.700000    2.165721    2.299569    2.340818
   11.800000    2.140057    2.199802    2.295643
   11.900000    2.131136    2.084369    2.229724
   12.000000    2.126304    2.060798    2.162794
   12.100000    2.098838    2.051639    2.139978
   12.200000    2.104187    2.005566    2.152800
   12.300000    2.074815    2.003217    2.072334
   12.400000    2.019767    1.990785    2.030231
   12.500000    1.977382    1.901655    2.011934
   12.600000    1.983730    1.868588    1.919474
   12.700000    2.030239    1.878178    1.906730
   12.800000    2.002853    1.918164    1.939055
   12.900000    1.974522    1.912765    1.928376
   13.000000    2.003189    1.862583    1.927025
   13.100000    1.977218    1.884921    1.918282
   13.200000    1.915653    1.887529    1.910936
   13.300000    1.913377    1.873069    1.845677
   13.400000    1.904926    1.888559    1.806203
   13.500000    1.865614    1.899317    1.819212
   13.600000    1.874589    1.846118    1.792781
   13.700000    1.805336    1.774760    1.765961
   13.800000    1.730569    1.718452    1.708624
   13.900000    1.685549    1.684800    1.650746
   14.000000    1.626903    1.670115    1.640497
   14.100000    1.597648    1.634136    1.612298
   14.200000    1.603737    1.593986    1.586428
   14.300000    1.584528    1.531877    1.543444
   14.500000    1.476303    1.443202    1.425448
   15.000000    1.394582    1.391925    1.429127
   15.500000    1.330619    1.376861    1.347215
   16.000000    1.371132    1.300995    1.386398
   16.500000    1.640337    1.531465    1.580649
   17.000000    1.614278    1.611900    1.619768
   17.500000    1.523484    1.533405    1.550013
   18.000000    1.545899    1.568586    1.543083
   18.500000    1.646642    1.691747    1.570461
   19.000000    1.624493    1.655702    1.508538
   19.500000    1.175291    1.210332    1.260802
   20.000000    1.013755    0.970451    1.004504
   20.500000    0.864128    0.882908    0.880012
   21.000000    0.687125    0.667050    0.681687
   21.500000    0.648736    0.592080    0.592289
   22.000000    0.845376    0.744338    0.761763
   22.500000    0.936393    1.008672    0.887075
   23.000000    0.529123    0.537970    0.622280
   23.500000    0.531379    0.491755    0.528986
   24.000000    0.477636    0.415249    0.454049
```

Every transition under 30 eV was moved up by the 0.762 eV that brings the gap to HSE06's, with its dipole kept, and ε₁ was found again. That takes the mean static permittivity from 2.85 to 2.72, with principal values from 2.72 to 2.73.

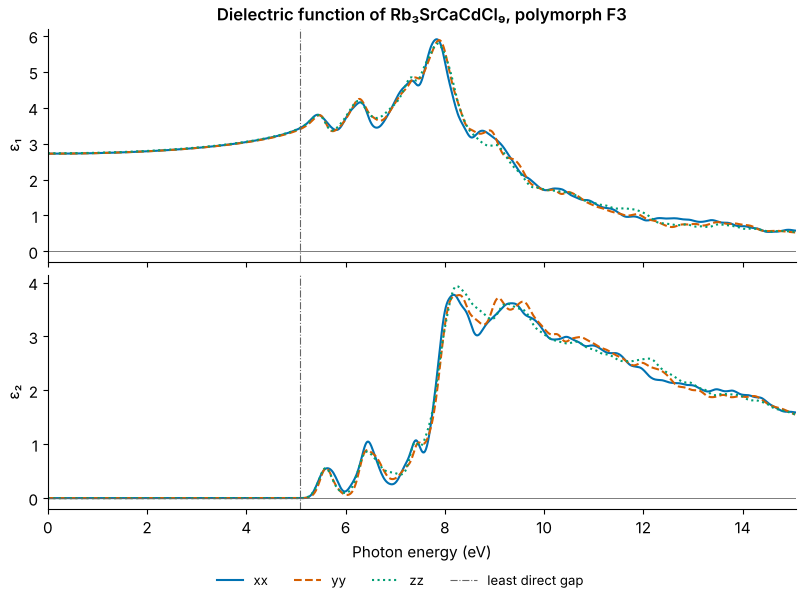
Ordering F3-23 (P1). The real (top) and imaginary (bottom) diagonal parts of the dielectric tensor from independent transitions in r²SCAN+rVV10, moved up by 0.76 eV to HSE06's gap, smoothed by 0.05 eV.

The table gives the tensor that results, in the axes above, each value as a mean over 0.02 eV. The complex index is n + ik = √ε, the absorption coefficient is α = 4πk/λ, and the reflectance face on is |(√ε − 1)/(√ε + 1)|². In the table n, k and α are those of the mean of the tensor's diagonal, and R is the mean over its three principal polarisations.

| Energy (eV) | ε₁ xx | ε₁ yy | ε₁ zz | ε₁ xy | ε₁ xz | ε₁ yz | ε₂ xx | ε₂ yy | ε₂ zz | ε₂ xy | ε₂ xz | ε₂ yz | n | k | α (1/µm) | R (%) |
| --- | --- | --- | --- | --- | --- | --- | --- | --- | --- | --- | --- | --- | --- | --- | --- | --- |
| 0.0 | 2.72 | 2.72 | 2.73 | 0.00 | 0.00 | 0.00 | 0.00 | 0.00 | 0.00 | 0.00 | 0.00 | 0.00 | 1.650 | 0.000 | 0.00 | 6.0 |
| 0.5 | 2.72 | 2.72 | 2.73 | 0.00 | 0.00 | 0.00 | 0.00 | 0.00 | 0.00 | 0.00 | 0.00 | 0.00 | 1.651 | 0.000 | 0.00 | 6.0 |
| 1.0 | 2.74 | 2.74 | 2.75 | 0.00 | 0.00 | 0.00 | 0.00 | 0.00 | 0.00 | 0.00 | 0.00 | 0.00 | 1.655 | 0.000 | 0.00 | 6.1 |
| 1.5 | 2.76 | 2.76 | 2.77 | 0.00 | 0.00 | 0.00 | 0.00 | 0.00 | 0.00 | 0.00 | 0.00 | 0.00 | 1.661 | 0.000 | 0.00 | 6.2 |
| 2.0 | 2.79 | 2.79 | 2.80 | 0.00 | 0.00 | 0.00 | 0.00 | 0.00 | 0.00 | 0.00 | 0.00 | 0.00 | 1.670 | 0.000 | 0.00 | 6.3 |
| 2.5 | 2.83 | 2.83 | 2.84 | 0.00 | 0.00 | 0.00 | 0.00 | 0.00 | 0.00 | 0.00 | 0.00 | 0.00 | 1.682 | 0.000 | 0.00 | 6.5 |
| 3.0 | 2.88 | 2.88 | 2.89 | 0.00 | 0.00 | 0.01 | 0.00 | 0.00 | 0.00 | 0.00 | 0.00 | 0.00 | 1.698 | 0.000 | 0.00 | 6.7 |
| 3.5 | 2.95 | 2.95 | 2.96 | 0.00 | 0.00 | 0.01 | 0.00 | 0.00 | 0.00 | 0.00 | 0.00 | 0.00 | 1.718 | 0.000 | 0.00 | 7.0 |
| 4.0 | 3.04 | 3.04 | 3.05 | 0.00 | 0.00 | 0.01 | 0.00 | 0.00 | 0.00 | 0.00 | 0.00 | 0.00 | 1.745 | 0.000 | 0.00 | 7.4 |
| 4.1 | 3.07 | 3.06 | 3.07 | 0.00 | 0.00 | 0.01 | 0.00 | 0.00 | 0.00 | 0.00 | 0.00 | 0.00 | 1.751 | 0.000 | 0.00 | 7.5 |
| 4.2 | 3.09 | 3.08 | 3.10 | 0.00 | 0.00 | 0.01 | 0.00 | 0.00 | 0.00 | 0.00 | 0.00 | 0.00 | 1.758 | 0.000 | 0.00 | 7.5 |
| 4.3 | 3.11 | 3.11 | 3.12 | 0.00 | 0.00 | 0.01 | 0.00 | 0.00 | 0.00 | 0.00 | 0.00 | 0.00 | 1.765 | 0.000 | 0.00 | 7.7 |
| 4.4 | 3.14 | 3.13 | 3.15 | 0.00 | 0.00 | 0.01 | 0.00 | 0.00 | 0.00 | 0.00 | 0.00 | 0.00 | 1.773 | 0.000 | 0.00 | 7.8 |
| 4.5 | 3.17 | 3.16 | 3.18 | 0.00 | 0.00 | 0.01 | 0.00 | 0.00 | 0.00 | 0.00 | 0.00 | 0.00 | 1.781 | 0.000 | 0.00 | 7.9 |
| 4.6 | 3.20 | 3.19 | 3.21 | 0.00 | 0.00 | 0.01 | 0.00 | 0.00 | 0.00 | 0.00 | 0.00 | 0.00 | 1.790 | 0.000 | 0.00 | 8.0 |
| 4.7 | 3.24 | 3.23 | 3.25 | 0.00 | 0.00 | 0.01 | 0.00 | 0.00 | 0.00 | 0.00 | 0.00 | 0.00 | 1.799 | 0.000 | 0.00 | 8.2 |
| 4.8 | 3.28 | 3.26 | 3.29 | 0.00 | 0.00 | 0.01 | 0.00 | 0.00 | 0.00 | 0.00 | 0.00 | 0.00 | 1.810 | 0.000 | 0.00 | 8.3 |
| 4.9 | 3.33 | 3.30 | 3.33 | 0.00 | 0.00 | 0.02 | 0.00 | 0.00 | 0.00 | 0.00 | 0.00 | 0.00 | 1.822 | 0.000 | 0.00 | 8.5 |
| 5.0 | 3.38 | 3.35 | 3.38 | 0.00 | 0.00 | 0.02 | 0.00 | 0.00 | 0.00 | 0.00 | 0.00 | 0.00 | 1.836 | 0.000 | 0.00 | 8.7 |
| 5.1 | 3.44 | 3.41 | 3.45 | 0.00 | 0.00 | 0.02 | 0.00 | 0.00 | 0.00 | 0.00 | 0.00 | 0.00 | 1.853 | 0.000 | 0.00 | 8.9 |
| 5.2 | 3.53 | 3.49 | 3.53 | 0.00 | 0.00 | 0.03 | 0.00 | 0.00 | 0.00 | 0.00 | 0.00 | 0.00 | 1.875 | 0.001 | 0.04 | 9.3 |
| 5.3 | 3.67 | 3.60 | 3.66 | -0.01 | 0.00 | 0.04 | 0.04 | 0.02 | 0.05 | -0.01 | -0.01 | 0.01 | 1.909 | 0.010 | 0.52 | 9.8 |
| 5.4 | 3.81 | 3.75 | 3.78 | 0.00 | 0.02 | 0.04 | 0.20 | 0.12 | 0.18 | -0.01 | -0.02 | 0.02 | 1.945 | 0.043 | 2.34 | 10.3 |
| 5.5 | 3.79 | 3.83 | 3.81 | -0.01 | 0.04 | 0.05 | 0.44 | 0.38 | 0.44 | 0.01 | 0.02 | 0.03 | 1.955 | 0.107 | 5.94 | 10.6 |
| 5.6 | 3.63 | 3.58 | 3.55 | -0.02 | 0.00 | 0.03 | 0.57 | 0.61 | 0.60 | -0.04 | 0.03 | 0.08 | 1.900 | 0.156 | 8.85 | 9.9 |
| 5.7 | 3.47 | 3.33 | 3.35 | 0.05 | -0.01 | -0.04 | 0.54 | 0.45 | 0.43 | -0.03 | 0.02 | 0.06 | 1.843 | 0.128 | 7.42 | 9.0 |
| 5.8 | 3.36 | 3.36 | 3.40 | 0.04 | -0.02 | -0.03 | 0.40 | 0.23 | 0.21 | 0.03 | 0.01 | -0.01 | 1.838 | 0.077 | 4.52 | 8.8 |
| 5.9 | 3.43 | 3.49 | 3.55 | 0.00 | -0.02 | 0.02 | 0.17 | 0.11 | 0.12 | 0.03 | -0.01 | -0.03 | 1.869 | 0.036 | 2.18 | 9.2 |
| 6.0 | 3.71 | 3.67 | 3.73 | 0.00 | 0.00 | 0.06 | 0.10 | 0.05 | 0.09 | 0.02 | -0.01 | -0.01 | 1.924 | 0.020 | 1.24 | 10.0 |
| 6.1 | 3.92 | 3.90 | 3.97 | -0.01 | 0.00 | 0.09 | 0.23 | 0.07 | 0.14 | 0.03 | 0.00 | 0.03 | 1.982 | 0.036 | 2.23 | 10.9 |
| 6.2 | 4.06 | 4.17 | 4.17 | -0.02 | 0.00 | 0.10 | 0.38 | 0.22 | 0.34 | 0.01 | 0.00 | 0.11 | 2.035 | 0.077 | 4.81 | 11.7 |
| 6.3 | 4.19 | 4.29 | 4.21 | -0.03 | -0.01 | -0.02 | 0.65 | 0.62 | 0.68 | 0.02 | 0.01 | 0.19 | 2.062 | 0.158 | 10.06 | 12.3 |
| 6.4 | 4.02 | 4.01 | 3.97 | -0.02 | -0.03 | -0.15 | 1.05 | 0.92 | 0.89 | -0.03 | -0.02 | 0.08 | 2.014 | 0.237 | 15.35 | 11.9 |
| 6.5 | 3.57 | 3.78 | 3.78 | 0.04 | 0.02 | -0.09 | 1.03 | 0.86 | 0.84 | 0.01 | -0.04 | -0.04 | 1.940 | 0.234 | 15.43 | 10.8 |
| 6.6 | 3.43 | 3.69 | 3.71 | -0.02 | 0.04 | 0.01 | 0.76 | 0.80 | 0.72 | 0.05 | 0.02 | -0.04 | 1.910 | 0.199 | 13.31 | 10.2 |
| 6.7 | 3.47 | 3.62 | 3.73 | -0.05 | -0.02 | 0.03 | 0.50 | 0.65 | 0.60 | 0.01 | 0.03 | 0.02 | 1.905 | 0.152 | 10.35 | 9.9 |
| 6.8 | 3.67 | 3.70 | 3.84 | -0.03 | -0.01 | 0.01 | 0.32 | 0.46 | 0.50 | -0.01 | -0.01 | 0.03 | 1.937 | 0.109 | 7.54 | 10.3 |
| 6.9 | 3.91 | 3.91 | 3.98 | -0.02 | 0.00 | 0.04 | 0.25 | 0.35 | 0.48 | -0.03 | -0.01 | 0.05 | 1.986 | 0.091 | 6.34 | 11.0 |
| 7.0 | 4.19 | 4.14 | 4.10 | -0.01 | 0.01 | -0.02 | 0.26 | 0.36 | 0.47 | -0.02 | -0.01 | 0.12 | 2.038 | 0.089 | 6.34 | 11.8 |
| 7.1 | 4.46 | 4.36 | 4.29 | -0.01 | 0.01 | -0.07 | 0.42 | 0.44 | 0.43 | -0.02 | -0.01 | 0.04 | 2.093 | 0.103 | 7.40 | 12.6 |
| 7.2 | 4.59 | 4.50 | 4.58 | 0.01 | 0.02 | 0.00 | 0.62 | 0.57 | 0.46 | -0.03 | 0.00 | 0.02 | 2.139 | 0.129 | 9.43 | 13.3 |
| 7.3 | 4.77 | 4.69 | 4.90 | 0.00 | 0.01 | 0.01 | 0.79 | 0.63 | 0.78 | 0.00 | 0.03 | 0.12 | 2.194 | 0.167 | 12.35 | 14.2 |
| 7.4 | 4.71 | 4.90 | 4.73 | -0.01 | -0.03 | -0.11 | 1.15 | 0.96 | 1.11 | -0.04 | 0.00 | 0.08 | 2.200 | 0.244 | 18.29 | 14.6 |
| 7.5 | 4.57 | 4.76 | 4.82 | 0.05 | 0.01 | 0.00 | 0.93 | 1.04 | 0.91 | -0.01 | 0.00 | 0.06 | 2.183 | 0.220 | 16.73 | 14.2 |
| 7.6 | 5.08 | 5.04 | 5.21 | 0.01 | -0.03 | -0.08 | 0.80 | 0.99 | 1.10 | 0.05 | 0.03 | 0.21 | 2.270 | 0.212 | 16.32 | 15.5 |
| 7.7 | 5.66 | 5.40 | 5.46 | -0.05 | -0.05 | -0.30 | 1.22 | 1.22 | 1.39 | 0.02 | -0.05 | 0.15 | 2.362 | 0.271 | 21.12 | 17.0 |
| 7.8 | 5.91 | 5.76 | 5.77 | -0.06 | 0.05 | -0.31 | 1.93 | 1.65 | 1.85 | -0.03 | -0.06 | -0.10 | 2.440 | 0.371 | 29.36 | 18.5 |
| 7.9 | 5.90 | 5.94 | 5.79 | -0.04 | 0.06 | -0.09 | 2.78 | 2.42 | 2.59 | -0.09 | 0.01 | -0.17 | 2.480 | 0.523 | 41.88 | 19.9 |
| 8.0 | 5.30 | 5.62 | 5.48 | 0.07 | 0.05 | -0.09 | 3.54 | 3.25 | 3.16 | -0.12 | 0.06 | -0.03 | 2.436 | 0.681 | 55.24 | 20.6 |
| 8.1 | 4.64 | 4.96 | 5.10 | 0.16 | -0.03 | -0.13 | 3.72 | 3.70 | 3.64 | 0.00 | 0.07 | -0.07 | 2.349 | 0.785 | 64.43 | 20.6 |
| 8.2 | 4.10 | 4.40 | 4.50 | 0.07 | -0.04 | -0.12 | 3.81 | 3.75 | 3.96 | 0.13 | 0.01 | -0.09 | 2.250 | 0.854 | 70.96 | 20.3 |
| 8.3 | 3.66 | 4.01 | 3.96 | -0.09 | -0.01 | -0.13 | 3.62 | 3.78 | 3.90 | 0.07 | 0.02 | -0.12 | 2.154 | 0.874 | 73.54 | 19.6 |
| 8.4 | 3.45 | 3.55 | 3.62 | -0.05 | -0.05 | -0.13 | 3.51 | 3.67 | 3.83 | -0.07 | 0.02 | -0.14 | 2.079 | 0.883 | 75.20 | 18.9 |
| 8.5 | 3.16 | 3.40 | 3.34 | 0.04 | -0.04 | -0.16 | 3.31 | 3.41 | 3.67 | -0.07 | -0.02 | -0.21 | 2.010 | 0.861 | 74.20 | 18.0 |
| 8.6 | 3.19 | 3.34 | 3.22 | 0.07 | -0.01 | -0.04 | 3.01 | 3.34 | 3.56 | -0.03 | -0.01 | -0.37 | 1.986 | 0.832 | 72.51 | 17.3 |
| 8.7 | 3.36 | 3.26 | 3.08 | 0.10 | -0.02 | 0.21 | 3.03 | 3.25 | 3.49 | 0.02 | 0.01 | -0.30 | 1.977 | 0.823 | 72.61 | 17.2 |
| 8.8 | 3.36 | 3.30 | 2.98 | 0.04 | -0.03 | 0.19 | 3.19 | 3.21 | 3.41 | 0.05 | -0.02 | -0.07 | 1.974 | 0.828 | 73.82 | 17.2 |
| 8.9 | 3.25 | 3.40 | 2.93 | 0.06 | -0.01 | 0.08 | 3.30 | 3.32 | 3.32 | 0.00 | 0.01 | -0.10 | 1.974 | 0.839 | 75.71 | 17.3 |
| 9.0 | 3.16 | 3.27 | 2.97 | 0.15 | -0.09 | 0.16 | 3.38 | 3.65 | 3.32 | 0.09 | 0.02 | -0.14 | 1.974 | 0.874 | 79.70 | 17.8 |
| 9.1 | 3.03 | 2.88 | 2.94 | 0.02 | -0.09 | 0.19 | 3.47 | 3.74 | 3.50 | 0.23 | -0.09 | -0.04 | 1.947 | 0.917 | 84.56 | 18.2 |
| 9.2 | 2.87 | 2.64 | 2.72 | -0.12 | -0.02 | 0.16 | 3.58 | 3.59 | 3.61 | 0.14 | -0.12 | -0.05 | 1.906 | 0.942 | 87.87 | 18.3 |
| 9.3 | 2.65 | 2.60 | 2.50 | -0.11 | 0.04 | 0.22 | 3.62 | 3.48 | 3.61 | 0.06 | -0.10 | 0.01 | 1.869 | 0.954 | 89.95 | 18.3 |
| 9.4 | 2.45 | 2.56 | 2.32 | -0.11 | 0.04 | 0.17 | 3.62 | 3.53 | 3.55 | 0.02 | -0.06 | 0.10 | 1.840 | 0.969 | 92.32 | 18.3 |
| 9.5 | 2.21 | 2.43 | 2.21 | -0.06 | 0.04 | 0.11 | 3.56 | 3.62 | 3.52 | 0.00 | -0.06 | 0.12 | 1.805 | 0.987 | 95.04 | 18.4 |
| 9.6 | 2.10 | 2.18 | 2.03 | -0.06 | 0.06 | 0.08 | 3.40 | 3.67 | 3.50 | 0.04 | -0.07 | 0.11 | 1.761 | 1.000 | 97.33 | 18.3 |
| 9.7 | 2.03 | 1.92 | 1.83 | -0.12 | 0.13 | 0.06 | 3.36 | 3.53 | 3.37 | 0.01 | -0.05 | 0.12 | 1.710 | 1.000 | 98.35 | 18.1 |
| 9.8 | 1.90 | 1.82 | 1.77 | -0.08 | 0.11 | 0.03 | 3.32 | 3.35 | 3.18 | -0.07 | 0.07 | 0.12 | 1.672 | 0.982 | 97.51 | 17.5 |
| 9.9 | 1.78 | 1.76 | 1.77 | -0.02 | 0.00 | -0.02 | 3.23 | 3.26 | 3.11 | -0.05 | 0.06 | 0.15 | 1.647 | 0.971 | 97.42 | 17.1 |
| 10.0 | 1.70 | 1.70 | 1.72 | -0.01 | 0.00 | -0.06 | 3.09 | 3.15 | 3.04 | -0.02 | -0.01 | 0.10 | 1.618 | 0.956 | 96.85 | 16.7 |
| 10.1 | 1.72 | 1.70 | 1.70 | -0.02 | 0.04 | -0.07 | 2.96 | 3.04 | 2.97 | 0.01 | -0.02 | 0.09 | 1.604 | 0.932 | 95.36 | 16.1 |
| 10.2 | 1.76 | 1.73 | 1.69 | -0.06 | 0.08 | -0.12 | 2.94 | 3.04 | 2.93 | 0.00 | -0.01 | 0.07 | 1.607 | 0.924 | 95.53 | 16.0 |
| 10.3 | 1.74 | 1.61 | 1.67 | -0.05 | 0.10 | -0.13 | 2.94 | 3.04 | 2.91 | -0.03 | 0.04 | 0.01 | 1.594 | 0.930 | 97.09 | 16.1 |
| 10.4 | 1.71 | 1.60 | 1.64 | -0.06 | 0.05 | -0.10 | 2.99 | 2.89 | 2.87 | -0.03 | 0.08 | -0.03 | 1.582 | 0.922 | 97.23 | 15.8 |
| 10.5 | 1.59 | 1.67 | 1.64 | -0.05 | 0.01 | -0.10 | 2.99 | 2.93 | 2.87 | -0.05 | 0.07 | -0.05 | 1.579 | 0.928 | 98.71 | 15.9 |
| 10.6 | 1.53 | 1.60 | 1.60 | -0.05 | 0.01 | -0.08 | 2.93 | 2.97 | 2.90 | -0.04 | 0.06 | -0.08 | 1.566 | 0.936 | 100.59 | 16.0 |
| 10.7 | 1.47 | 1.53 | 1.49 | -0.08 | 0.00 | -0.07 | 2.90 | 2.99 | 2.91 | -0.07 | 0.07 | -0.10 | 1.547 | 0.948 | 102.82 | 16.2 |
| 10.8 | 1.42 | 1.41 | 1.41 | -0.02 | -0.03 | -0.04 | 2.82 | 2.97 | 2.82 | -0.13 | 0.06 | -0.13 | 1.520 | 0.945 | 103.45 | 16.0 |
| 10.9 | 1.43 | 1.34 | 1.40 | 0.03 | -0.02 | 0.01 | 2.82 | 2.91 | 2.78 | -0.10 | 0.03 | -0.12 | 1.508 | 0.941 | 103.97 | 15.9 |
| 11.0 | 1.35 | 1.28 | 1.35 | 0.04 | -0.03 | 0.01 | 2.84 | 2.87 | 2.76 | -0.08 | 0.04 | -0.11 | 1.492 | 0.947 | 105.56 | 16.0 |
| 11.1 | 1.27 | 1.22 | 1.30 | 0.06 | -0.04 | 0.02 | 2.80 | 2.81 | 2.71 | -0.06 | 0.01 | -0.15 | 1.468 | 0.944 | 106.23 | 15.9 |
| 11.2 | 1.21 | 1.19 | 1.29 | 0.07 | -0.01 | 0.10 | 2.73 | 2.78 | 2.67 | -0.03 | 0.00 | -0.15 | 1.453 | 0.937 | 106.41 | 15.7 |
| 11.3 | 1.20 | 1.13 | 1.26 | 0.04 | 0.00 | 0.14 | 2.69 | 2.73 | 2.67 | 0.00 | 0.03 | -0.11 | 1.440 | 0.936 | 107.21 | 15.7 |
| 11.4 | 1.17 | 1.09 | 1.20 | 0.02 | -0.03 | 0.17 | 2.69 | 2.68 | 2.62 | -0.03 | 0.04 | -0.07 | 1.423 | 0.935 | 108.09 | 15.7 |
| 11.5 | 1.08 | 1.06 | 1.19 | 0.06 | -0.05 | 0.17 | 2.68 | 2.63 | 2.56 | -0.03 | 0.02 | -0.03 | 1.407 | 0.932 | 108.67 | 15.6 |
| 11.6 | 0.98 | 1.01 | 1.21 | 0.05 | -0.05 | 0.20 | 2.61 | 2.59 | 2.54 | 0.02 | -0.02 | 0.00 | 1.388 | 0.929 | 109.18 | 15.5 |
| 11.7 | 0.95 | 0.99 | 1.18 | 0.01 | -0.01 | 0.19 | 2.49 | 2.50 | 2.54 | 0.00 | -0.03 | 0.06 | 1.371 | 0.916 | 108.57 | 15.2 |
| 11.8 | 0.98 | 1.02 | 1.17 | 0.05 | -0.02 | 0.18 | 2.44 | 2.45 | 2.54 | -0.01 | -0.03 | 0.10 | 1.370 | 0.905 | 108.19 | 14.9 |
| 11.9 | 0.95 | 1.05 | 1.13 | 0.04 | 0.00 | 0.14 | 2.44 | 2.49 | 2.57 | 0.04 | -0.04 | 0.17 | 1.370 | 0.912 | 110.00 | 15.1 |
| 12.0 | 0.87 | 0.95 | 1.08 | 0.01 | 0.04 | 0.06 | 2.39 | 2.52 | 2.58 | 0.05 | -0.03 | 0.20 | 1.350 | 0.924 | 112.44 | 15.3 |
| 12.1 | 0.86 | 0.89 | 1.00 | -0.04 | 0.05 | 0.00 | 2.27 | 2.45 | 2.59 | 0.04 | 0.01 | 0.16 | 1.326 | 0.919 | 112.75 | 15.2 |
| 12.2 | 0.90 | 0.86 | 0.88 | -0.05 | 0.02 | -0.01 | 2.21 | 2.41 | 2.57 | -0.01 | 0.04 | 0.14 | 1.310 | 0.915 | 113.15 | 15.1 |
| 12.3 | 0.93 | 0.82 | 0.79 | -0.02 | -0.01 | -0.03 | 2.19 | 2.39 | 2.46 | -0.05 | 0.02 | 0.14 | 1.292 | 0.908 | 113.23 | 15.0 |
| 12.4 | 0.92 | 0.75 | 0.78 | 0.02 | 0.00 | -0.07 | 2.19 | 2.35 | 2.37 | -0.03 | 0.00 | 0.13 | 1.276 | 0.902 | 113.38 | 14.8 |
| 12.5 | 0.91 | 0.69 | 0.77 | 0.01 | 0.01 | -0.10 | 2.15 | 2.26 | 2.32 | -0.02 | 0.02 | 0.08 | 1.259 | 0.891 | 112.90 | 14.6 |
| 12.6 | 0.92 | 0.67 | 0.74 | 0.01 | -0.01 | -0.08 | 2.13 | 2.15 | 2.28 | -0.02 | 0.03 | 0.04 | 1.245 | 0.879 | 112.24 | 14.4 |
| 12.7 | 0.92 | 0.73 | 0.72 | 0.03 | -0.01 | -0.07 | 2.14 | 2.06 | 2.20 | -0.01 | 0.01 | 0.03 | 1.238 | 0.862 | 110.97 | 13.9 |
| 12.8 | 0.89 | 0.76 | 0.74 | 0.00 | -0.01 | -0.08 | 2.12 | 2.06 | 2.15 | 0.01 | 0.01 | 0.01 | 1.235 | 0.854 | 110.82 | 13.7 |
| 12.9 | 0.89 | 0.74 | 0.76 | -0.02 | -0.01 | -0.06 | 2.09 | 2.03 | 2.15 | -0.03 | 0.02 | -0.02 | 1.232 | 0.849 | 111.01 | 13.6 |
| 13.0 | 0.86 | 0.76 | 0.69 | 0.03 | -0.03 | -0.03 | 2.10 | 2.00 | 2.13 | -0.04 | 0.00 | -0.01 | 1.222 | 0.849 | 111.88 | 13.6 |
| 13.1 | 0.82 | 0.76 | 0.69 | 0.05 | -0.01 | -0.03 | 2.05 | 2.01 | 2.05 | -0.01 | -0.01 | 0.00 | 1.210 | 0.842 | 111.74 | 13.5 |
| 13.2 | 0.82 | 0.71 | 0.70 | 0.03 | -0.01 | -0.02 | 2.00 | 1.96 | 2.03 | 0.01 | 0.00 | -0.03 | 1.199 | 0.833 | 111.40 | 13.3 |
| 13.3 | 0.85 | 0.74 | 0.66 | 0.03 | 0.00 | 0.02 | 1.97 | 1.88 | 1.98 | 0.01 | -0.01 | -0.01 | 1.191 | 0.816 | 109.95 | 12.9 |
| 13.4 | 0.88 | 0.79 | 0.71 | 0.01 | 0.00 | 0.03 | 2.00 | 1.87 | 1.90 | 0.03 | 0.01 | 0.04 | 1.199 | 0.803 | 109.01 | 12.5 |
| 13.5 | 0.82 | 0.82 | 0.76 | -0.01 | -0.01 | -0.01 | 2.03 | 1.89 | 1.92 | 0.02 | 0.00 | 0.07 | 1.205 | 0.807 | 110.46 | 12.6 |
| 13.6 | 0.79 | 0.80 | 0.74 | -0.01 | 0.00 | -0.05 | 1.98 | 1.92 | 1.94 | 0.00 | 0.00 | 0.07 | 1.199 | 0.812 | 111.96 | 12.7 |
| 13.7 | 0.80 | 0.75 | 0.73 | 0.00 | 0.01 | -0.09 | 1.98 | 1.89 | 1.93 | -0.01 | 0.01 | 0.03 | 1.192 | 0.811 | 112.68 | 12.8 |
| 13.8 | 0.75 | 0.78 | 0.71 | 0.00 | -0.01 | -0.07 | 2.01 | 1.86 | 1.93 | -0.01 | 0.03 | -0.02 | 1.187 | 0.814 | 113.82 | 12.8 |
| 13.9 | 0.70 | 0.77 | 0.68 | 0.01 | -0.04 | -0.05 | 1.95 | 1.89 | 1.91 | -0.02 | 0.01 | -0.03 | 1.176 | 0.816 | 114.98 | 12.9 |
| 14.0 | 0.71 | 0.74 | 0.63 | 0.02 | -0.02 | -0.02 | 1.91 | 1.88 | 1.89 | -0.01 | -0.02 | -0.04 | 1.164 | 0.814 | 115.55 | 12.9 |
| 14.1 | 0.69 | 0.73 | 0.62 | 0.03 | -0.01 | -0.01 | 1.92 | 1.88 | 1.82 | 0.01 | 0.00 | -0.03 | 1.156 | 0.810 | 115.71 | 12.8 |
| 14.2 | 0.65 | 0.70 | 0.64 | 0.01 | -0.03 | -0.01 | 1.89 | 1.90 | 1.81 | 0.01 | -0.01 | -0.03 | 1.150 | 0.811 | 116.77 | 12.9 |
| 14.3 | 0.64 | 0.62 | 0.62 | 0.01 | -0.01 | 0.02 | 1.87 | 1.89 | 1.82 | 0.00 | -0.03 | -0.03 | 1.137 | 0.816 | 118.31 | 13.1 |
| 14.4 | 0.58 | 0.57 | 0.59 | 0.02 | 0.02 | 0.02 | 1.86 | 1.82 | 1.78 | 0.00 | -0.02 | 0.00 | 1.115 | 0.816 | 119.08 | 13.2 |
| 14.5 | 0.54 | 0.56 | 0.56 | 0.00 | 0.01 | 0.01 | 1.77 | 1.75 | 1.75 | 0.02 | 0.02 | 0.01 | 1.094 | 0.803 | 118.04 | 13.0 |
| 14.6 | 0.55 | 0.57 | 0.54 | -0.02 | -0.04 | 0.00 | 1.71 | 1.71 | 1.68 | 0.00 | 0.02 | 0.00 | 1.082 | 0.786 | 116.27 | 12.6 |
| 14.7 | 0.55 | 0.57 | 0.57 | 0.00 | -0.03 | 0.01 | 1.66 | 1.68 | 1.65 | -0.02 | -0.04 | 0.00 | 1.077 | 0.772 | 115.03 | 12.3 |
| 14.8 | 0.57 | 0.56 | 0.57 | 0.02 | 0.01 | 0.03 | 1.61 | 1.66 | 1.63 | -0.01 | -0.03 | 0.01 | 1.071 | 0.763 | 114.38 | 12.0 |
| 14.9 | 0.61 | 0.55 | 0.56 | 0.02 | 0.01 | 0.01 | 1.60 | 1.62 | 1.60 | 0.01 | 0.01 | 0.04 | 1.067 | 0.753 | 113.74 | 11.8 |
| 15.0 | 0.59 | 0.53 | 0.55 | 0.01 | -0.03 | -0.01 | 1.60 | 1.58 | 1.57 | 0.01 | -0.02 | 0.04 | 1.057 | 0.749 | 113.91 | 11.8 |
| 15.5 | 0.66 | 0.70 | 0.67 | 0.01 | -0.01 | -0.05 | 1.46 | 1.40 | 1.42 | -0.03 | 0.03 | -0.03 | 1.062 | 0.672 | 105.58 | 9.7 |
| 16.0 | 0.72 | 0.74 | 0.74 | 0.02 | 0.00 | -0.03 | 1.46 | 1.48 | 1.41 | 0.01 | 0.01 | -0.03 | 1.086 | 0.668 | 108.39 | 9.5 |
| 16.5 | 0.79 | 0.75 | 0.85 | 0.00 | 0.00 | -0.01 | 1.41 | 1.41 | 1.45 | 0.01 | 0.01 | -0.02 | 1.101 | 0.646 | 108.09 | 8.9 |
| 17.0 | 0.93 | 0.90 | 0.88 | -0.01 | 0.00 | 0.02 | 1.54 | 1.48 | 1.57 | 0.02 | -0.02 | -0.04 | 1.158 | 0.660 | 113.73 | 9.0 |
| 17.5 | 0.70 | 0.76 | 0.73 | 0.02 | -0.02 | 0.00 | 1.63 | 1.62 | 1.66 | 0.03 | 0.01 | 0.06 | 1.122 | 0.730 | 129.43 | 10.9 |
| 18.0 | 0.53 | 0.56 | 0.55 | -0.03 | 0.01 | -0.04 | 1.53 | 1.54 | 1.54 | 0.04 | 0.01 | -0.03 | 1.043 | 0.736 | 134.31 | 11.5 |
| 18.5 | 0.57 | 0.60 | 0.52 | -0.01 | 0.05 | -0.02 | 1.54 | 1.55 | 1.53 | 0.00 | 0.00 | -0.03 | 1.049 | 0.733 | 137.36 | 11.4 |
| 19.0 | 0.47 | 0.49 | 0.38 | 0.01 | -0.02 | 0.01 | 1.54 | 1.57 | 1.54 | -0.02 | 0.02 | -0.02 | 1.015 | 0.763 | 146.97 | 12.6 |
| 19.5 | 0.25 | 0.22 | 0.20 | 0.06 | -0.01 | -0.01 | 1.67 | 1.71 | 1.58 | 0.02 | 0.00 | -0.03 | 0.973 | 0.850 | 168.00 | 15.7 |
| 20.0 | -0.12 | -0.12 | 0.01 | -0.05 | 0.04 | 0.05 | 1.47 | 1.46 | 1.46 | 0.07 | -0.02 | -0.03 | 0.834 | 0.878 | 178.05 | 19.3 |
| 20.5 | -0.07 | -0.09 | -0.07 | -0.02 | -0.01 | 0.03 | 1.06 | 1.06 | 1.08 | -0.01 | 0.00 | 0.01 | 0.705 | 0.757 | 157.23 | 19.0 |
| 21.0 | -0.01 | 0.00 | 0.01 | 0.00 | 0.00 | 0.00 | 0.96 | 1.01 | 0.98 | -0.01 | 0.01 | 0.00 | 0.701 | 0.702 | 149.34 | 17.2 |
| 21.5 | 0.04 | 0.00 | 0.00 | 0.01 | -0.02 | 0.01 | 0.76 | 0.75 | 0.79 | -0.01 | 0.00 | 0.01 | 0.626 | 0.614 | 133.72 | 17.1 |
| 22.0 | 0.16 | 0.14 | 0.12 | 0.00 | -0.01 | -0.01 | 0.64 | 0.64 | 0.64 | 0.00 | -0.01 | 0.00 | 0.631 | 0.508 | 113.28 | 13.5 |
| 22.5 | 0.40 | 0.38 | 0.36 | -0.01 | 0.00 | 0.01 | 0.69 | 0.66 | 0.64 | 0.00 | 0.00 | 0.01 | 0.758 | 0.438 | 99.85 | 7.6 |
| 23.0 | 0.30 | 0.43 | 0.36 | -0.01 | 0.01 | -0.01 | 0.94 | 0.96 | 0.85 | -0.01 | 0.01 | 0.04 | 0.820 | 0.556 | 129.69 | 9.5 |
| 23.5 | -0.02 | -0.08 | 0.06 | 0.01 | 0.00 | -0.01 | 0.62 | 0.69 | 0.70 | 0.00 | 0.01 | -0.02 | 0.572 | 0.585 | 139.36 | 18.8 |
| 24.0 | 0.20 | 0.13 | 0.15 | -0.01 | -0.01 | 0.01 | 0.51 | 0.50 | 0.54 | 0.00 | 0.00 | 0.01 | 0.590 | 0.436 | 106.11 | 13.2 |
| 24.5 | 0.23 | 0.21 | 0.20 | 0.00 | 0.00 | -0.01 | 0.51 | 0.44 | 0.48 | 0.00 | 0.00 | -0.01 | 0.605 | 0.393 | 97.67 | 11.4 |
| 25.0 | 0.29 | 0.31 | 0.29 | 0.00 | 0.00 | 0.00 | 0.46 | 0.43 | 0.46 | 0.01 | 0.00 | -0.01 | 0.648 | 0.347 | 87.89 | 8.6 |

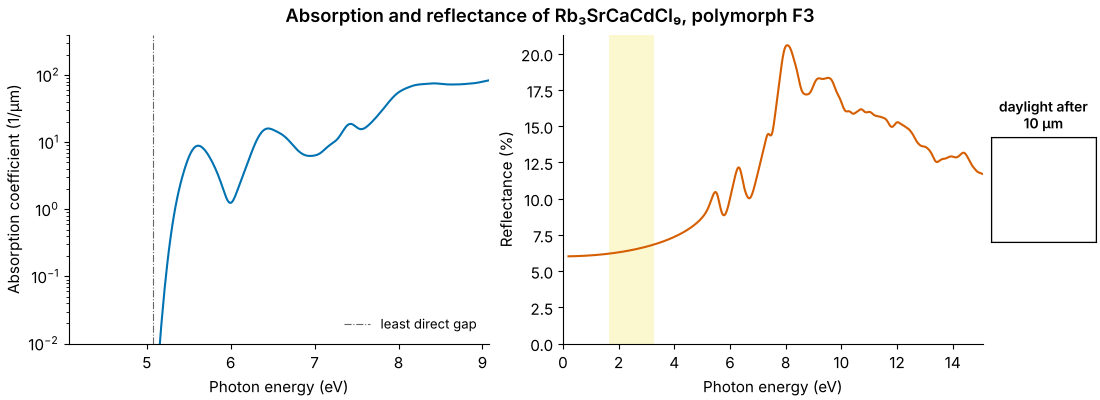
Ordering F3-23 (P1). The absorption coefficient of the mean permittivity (left), and the reflectance face on as a mean over polarisations, smoothed by 0.05 eV (middle), moved up by 0.76 eV to HSE06's gap. Yellow marks the visible range. The square is the colour of daylight after 10 µm of the crystal, with no loss to reflection.

Daylight that has passed 10 µm of the crystal has the CIELAB coordinates L* 100, a* 0, b* 0, which is colourless. With no shift it has L* 100, a* 0, b* 0, which is colourless. Daylight and the eye are the CIE's standards, D65 and the observer of 1931.

These are the most prominent peaks of the mean ε₂ between bands below 15 eV, after smoothing by 0.1 eV. The shares are those of the transitions within 0.25 eV of each, by the shells on which they start and end.

| Energy (eV) | ε₂ | Largest shares |
| --- | --- | --- |
| 5.62 | 0.48 | Cl p → Cd s 62%, Cl p → Cl p 15% and Cl p → Cl s 9% |
| 6.46 | 0.86 | Cl p → Cd s 58% and Cl p → Cl p 17% |
| 8.24 | 3.76 | Cl p → Ca d 42%, Cl p → Sr d 21% and Cl p → Cd s 8% |

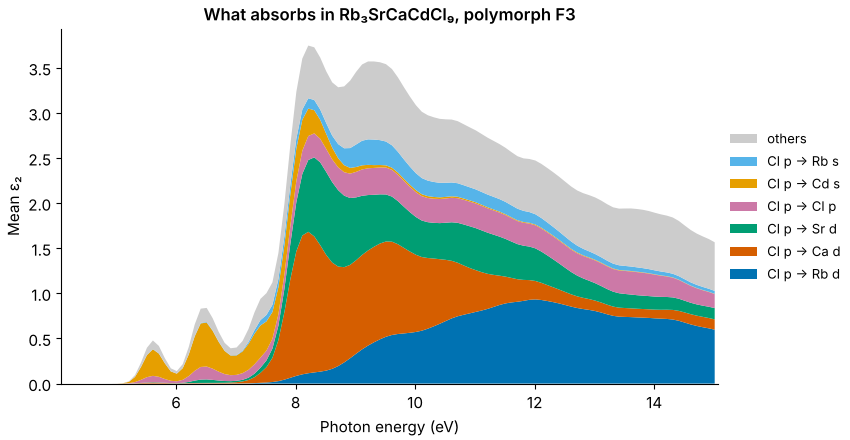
Ordering F3-23 (P1). The mean ε₂, moved up by 0.76 eV to HSE06's gap, smoothed by 0.1 eV and split by the shells on which its transitions start and end. The shares are those at the coarser mesh's points, by the states' weights in the atoms' spheres.

#### Energy loss and films

A fast electron loses energy in proportion to −Im(1/ε), which peaks at a plasmon, where ε₁ passes through zero. A peak at which ε₁ stays far from zero comes from transitions between bands, and the main plasmon can lie above the range shown. Local fields, which are left out, move such peaks, and transitions above 30 eV count here only by their static part. The curve is highest near the end of its range, and isn't reliable there, since local fields can damp such a rise strongly and the calculated bands are running out.

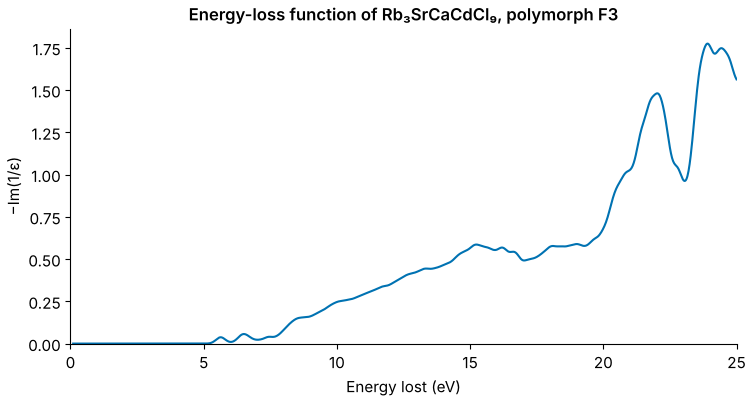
Ordering F3-23 (P1). The loss function of the mean permittivity, as fast electrons would see it at small angles, moved up by 0.76 eV to HSE06's gap, smoothed by 0.1 eV.

| Peak (eV) | −Im(1/ε) | ε₁ there | ε₂ there |
| --- | --- | --- | --- |
| 22.02 | 1.48 | 0.15 | 0.64 |
| 23.92 | 1.77 | 0.13 | 0.52 |

A free-standing film of thickness d passes the share |(1 − r²) e^(iδ) / (1 − r² e^(2iδ))|² of the light, with r = (√ε − 1)/(√ε + 1) and δ = 2π √ε d/λ. The table gives it in %, for the mean permittivity.

| Wavelength (nm) | 50 nm | 200 nm | 1000 nm |
| --- | --- | --- | --- |
| 193 | 39.3 | 3.3 | 0.0 |
| 248 | 81.9 | 99.4 | 87.9 |
| 355 | 75.7 | 98.7 | 81.2 |
| 405 | 77.5 | 81.9 | 78.3 |
| 486 | 81.1 | 79.4 | 98.5 |
| 589 | 85.1 | 95.3 | 82.9 |
| 656 | 87.2 | 99.9 | 98.1 |
| 1064 | 94.2 | 80.8 | 96.7 |
| 1550 | 97.1 | 79.3 | 95.7 |
| 2500 | 98.9 | 87.0 | 83.6 |

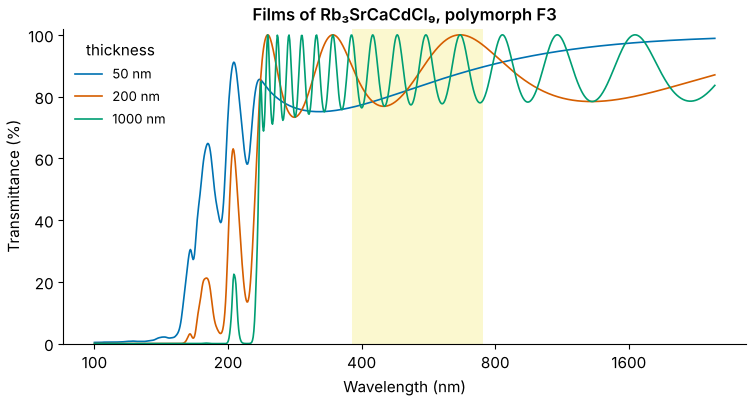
Ordering F3-23 (P1). The transmittance of free-standing films of fine grains, with their interference fringes, moved up by 0.76 eV to HSE06's gap. Yellow marks the visible range.

#### Refractive index

Under the gap the principal indices are the roots of the tensor's eigenvalues, and the birefringence is the greatest less the least. The lattice's part, which lowers the index in the infrared, is left out.

| Wavelength (nm) | Least | Middle | Greatest | Mean | Birefringence |
| --- | --- | --- | --- | --- | --- |
| 355 | 1.715 | 1.717 | 1.721 | 1.718 | 0.005 |
| 405 | 1.698 | 1.699 | 1.703 | 1.700 | 0.005 |
| 486 | 1.682 | 1.683 | 1.686 | 1.684 | 0.004 |
| 589 | 1.671 | 1.672 | 1.675 | 1.672 | 0.004 |
| 656 | 1.666 | 1.667 | 1.670 | 1.668 | 0.004 |
| 1064 | 1.655 | 1.656 | 1.659 | 1.657 | 0.004 |
| 1550 | 1.652 | 1.653 | 1.656 | 1.653 | 0.004 |
| 2500 | 1.650 | 1.651 | 1.654 | 1.651 | 0.004 |
| 5000 | 1.649 | 1.650 | 1.653 | 1.651 | 0.004 |

The Abbe number is (n₅₈₉ − 1)/(n₄₈₆ − n₆₅₆) = 0.6723/0.01566 = 43. Infrared phonons and excitons, which are missing, would both lower it.

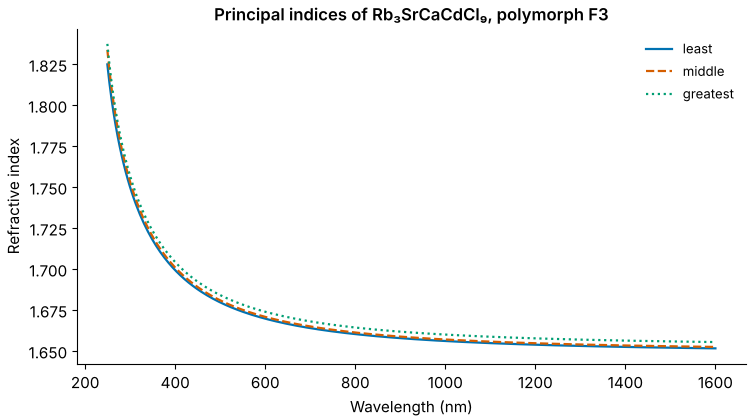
Ordering F3-23 (P1). The three principal refractive indices where the crystal doesn't absorb by direct transitions, moved up by 0.76 eV to HSE06's gap. The lattice's part is left out.

Up to 3.80 eV the mean permittivity fits Sellmeier's form n² = 1.6406 + 1.0830 λ²/(λ² − 0.02188), with λ in µm, and misses by 1.1e-04 as a root mean square. From it come the group index, n − λ dn/dλ, and the dispersion of the group velocity, λ³/(2πc²) d²n/dλ². The lattice's part, which turns the dispersion negative in the infrared, is left out.

| Wavelength (nm) | Index | Group index | Dispersion (fs²/mm) |
| --- | --- | --- | --- |
| 355 | 1.718 | 1.878 | 378 |
| 405 | 1.700 | 1.813 | 288 |
| 486 | 1.683 | 1.756 | 210 |
| 589 | 1.672 | 1.719 | 157 |
| 656 | 1.668 | 1.704 | 136 |
| 1064 | 1.657 | 1.670 | 76 |
| 1550 | 1.653 | 1.659 | 51 |
| 2500 | 1.651 | 1.654 | 31 |

#### Excitons

The gap is indirect, so this is the exciton between the two band edges, and not the one that light makes directly. The band structure's run gave the edges' curvatures along x, y and z, as inverse masses in units of the free electron's: 0.871, 0.021, 0.042 for holes and 2.047, 0.819, 0.315 for electrons. Their means are 0.311 and 1.060, so the reduced mass is μ = 1/(0.311 + 1.060) = 0.729. With the electronic permittivity ε = 2.72, the hydrogen model binds an exciton by 13.606 eV × μ/ε² = 1337 meV, at a radius of 0.529 Å × ε/μ = 2.0 Å. That radius is under 8 Å, the least at which the model is trusted here, so the number only says that the exciton is tightly bound.

#### Error bars

Each value was found again from the coarser mesh's spectrum, and with the gap raised by its own error bar. Its error bar is the root of the sum of the two changes' squares. That covers the sampling of the Brillouin zone alone. The last column has each value with r²SCAN+rVV10's own gap, and so shows how much it hangs on the functional. Neither covers excitons, local fields or the lattice's motion.

|  | Finer mesh | Coarser mesh | Gap raised by its error bar | ± | With no shift |
| --- | --- | --- | --- | --- | --- |
| Mean electronic permittivity after the shift | 2.723 | 2.722 | 2.721 | 0.003 | 2.851 |
| Least principal permittivity | 2.718 | 2.708 | 2.716 | 0.011 | 2.845 |
| Greatest principal permittivity | 2.731 | 2.733 | 2.728 | 0.004 | 2.860 |
| Mean index at 589 nm | 1.6723 | 1.6719 | 1.6714 | 0.0010 | 1.7171 |
| Birefringence at 589 nm without local fields | 0.0042 | 0.0086 | 0.0042 | 0.0044 | 0.0049 |
| Abbe number | 42.9 | 43.0 | 43.1 | 0.2 | 34.5 |
| Energy at which absorption first reaches 1 per µm (eV) | 5.337 | 5.431 | 5.354 | 0.096 | 4.585 |
| Absorption 0.5 eV above the least direct gap (1/µm) | 8.45 | 6.84 | 8.48 | 1.61 | 7.24 |
| Absorption 1 eV above the least direct gap (1/µm) | 1.81 | 2.63 | 1.82 | 0.81 | 1.57 |
| Reflectance at 589 nm (%) | 6.33 | 6.32 | 6.32 | 0.01 | 6.97 |

The error bar of HSE06's gaps is the 0.0170 eV between its two meshes, and covers the mesh alone.

### Ordering F3-145 (P1)

#### Set-up

The cell has 60 atoms, and these vectors in Å, which fix the axes x, y and z and all fractional coordinates: a₁ = (7.5639, 0.0008, 0.0013); a₂ = (0.0201, 12.8807, 0.0093); a₃ = (3.7844, 6.3829, 18.4136). The ground state is that of r²SCAN+rVV10 in VASP, at 600 eV on a 3×2×1 mesh, with 488 valence electrons.

```
       N       E                     dE             d eps       ncg     rms          rms(c)
DAV:   1    -0.741890821612E+03   -0.74189E+03   -0.11437E+01  2700   0.926E+00    0.238E+01
DAV:   2    -0.741959231403E+03   -0.68410E-01   -0.10784E+00  3885   0.318E+00    0.193E+01
DAV:   3    -0.741959921088E+03   -0.68968E-03   -0.22046E-01  4710   0.117E+00    0.104E+01
DAV:   4    -0.741965630326E+03   -0.57092E-02   -0.43234E-02  3915   0.453E-01    0.990E+00
DAV:   5    -0.741964430183E+03    0.12001E-02   -0.62823E-03  4350   0.226E-01    0.495E+00
DAV:   6    -0.741964562158E+03   -0.13197E-03   -0.60172E-03  3780   0.160E-01    0.235E+00
DAV:   7    -0.741964469555E+03    0.92603E-04   -0.14195E-03  3915   0.780E-02    0.116E+00
DAV:   8    -0.741964406978E+03    0.62576E-04   -0.40374E-04  3195   0.452E-02    0.313E-01
DAV:   9    -0.741964407838E+03   -0.86005E-06   -0.19476E-04  3405   0.313E-02    0.190E-01
DAV:  10    -0.741964397347E+03    0.10491E-04   -0.21983E-05  2055   0.255E-02
   1 F= -.74196440E+03 E0= -.74196440E+03  d E =-.968012E-40
```

Its density was then held while many empty bands were found on other meshes. ε₂ is the sum of the squared dipoles of all the vertical transitions at each energy, broadened by Gaussians of 0.1 eV, since tetrahedra need too much memory in so large a cell. This treats electrons and holes as independent, so it has no excitons, no local fields and no transitions that need a phonon. These are the optical run's main settings.

```
ENCUT = 600
NBANDS = 730
ISMEAR = 0
SIGMA = 0.1
METAGGA = R2SCAN
LUSE_VDW = True
BPARAM = 11.95
CPARAM = 0.0093
ICHARG = 11
LOPTICS = True
OMEGAMAX = 120
NEDOS = 12001
CSHIFT = 1e-06
```

#### Convergence

On the 2×1×1 mesh VASP's real part begins with the static tensor:

```
  frequency dependent      REAL DIELECTRIC FUNCTION (independent particle, no local field effects) density-density
     E(ev)        X           Y           Z
    0.000000    2.849898    2.848538    2.848178
```

On the 3×2×2 mesh VASP's real part begins with the static tensor:

```
  frequency dependent      REAL DIELECTRIC FUNCTION (independent particle, no local field effects) density-density
     E(ev)        X           Y           Z
    0.000000    2.840590    2.843473    2.849899
```

| Mesh | Distinct points | Bands | Complete to (eV) | Least direct gap (eV) | ε₁(0) along x | Along y | Along z | Mean |
| --- | --- | --- | --- | --- | --- | --- | --- | --- |
| 2×1×1 | 2 | 750 | 24.26 | 4.669 | 2.850 | 2.848 | 2.848 | 2.849 |
| 3×2×2 | 8 | 780 | 25.12 | 4.669 | 2.840 | 2.843 | 2.850 | 2.845 |

A run is complete up to its top band's lowest level, measured from the valence top. VASP rounds the number of bands up to suit its processors, so two meshes can have unlike numbers. The finer mesh is the one used from here on. As a check, the static limit was also summed directly from the dipoles at the mesh's points, as ε = 1 + (8π e²/V) Σ w r²/ΔE, where r² is the squared dipole as a mean over x, y and z, with e² = 14.400 eV Å, V = 1793.50 Å³ and w each point's weight with its spins. That gives 2.845, against 2.845 from VASP. Up to 22 eV, where both runs are complete, this sum is 2.756 on the coarser mesh and 2.748 on the finer. The table shows how this sum and the oscillator strengths build up with the transitions' energy.

| Up to (eV) | ε₁(0) so far | Electrons' worth of strength |
| --- | --- | --- |
| 5 | 1.009 | 0.28 |
| 6 | 1.065 | 2.58 |
| 7 | 1.132 | 6.37 |
| 8 | 1.421 | 27.54 |
| 9 | 1.684 | 52.25 |
| 10 | 1.886 | 75.88 |
| 11 | 2.049 | 99.26 |
| 12 | 2.178 | 121.24 |
| 14 | 2.366 | 162.25 |
| 16 | 2.489 | 198.06 |
| 18 | 2.605 | 241.89 |
| 20 | 2.702 | 286.68 |
| 22 | 2.748 | 313.18 |
| 24 | 2.785 | 337.79 |
| 26 | 2.807 | 355.69 |
| 28 | 2.826 | 373.64 |
| 30 | 2.836 | 384.77 |
| all | 2.845 | 396.77 |

A complete set of bands would give about the cell's 488 electrons, so 91 are missing, all in transitions above 25.12 eV. One electron's strength at the energy ΔE adds (4π e² ħ²/mV)/ΔE² = 0.77 eV²/ΔE² to the static permittivity. So the permittivity here is too low, by at most 91 × 0.77/25.12² = 0.11, and by less as far as those transitions lie higher.

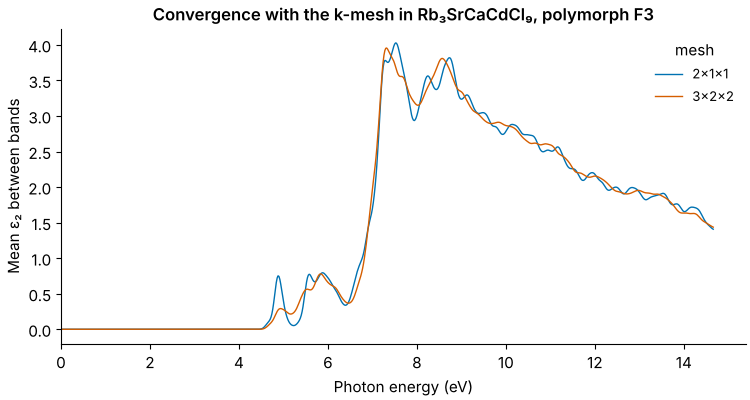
Ordering F3-145 (P1). The mean ε₂ of transitions between bands on each k-mesh, as calculated, with no shift and no further smoothing.

#### The gap

The band edges were sought on the finer mesh and in a further run at the held density, at Γ and at the band edges' own points. These are VASP's levels in eV round the gap, where the edges and the least direct gap lie.

```
 k-point     2 :       0.0000    0.0000    0.5000
  band No.  band energies     occupation
    243      -0.3881      2.00000
    244      -0.3718      2.00000
    245       4.3173      0.00000
    246       4.9531      0.00000
 k-point     1 :       0.0000    0.0000    0.0000
  band No.  band energies     occupation
    243      -0.3868      2.00000
    244      -0.3732      2.00000
    245       4.2960      0.00000
    246       4.9886      0.00000
```

So r²SCAN+rVV10 has the valence top at (0, 0, 0.5) and the conduction bottom at Γ, and its gap is 4.2960 − (-0.3718) = 4.668 eV. The least direct gap is 4.669 eV, at Γ.

A semilocal functional tends to make gaps too narrow, so the levels were calculated again in the hybrid HSE06. A gap needs fewer k-points than a spectrum does. It was run at 500 eV on a 2×1×1 mesh, with the band edges' own points added at no weight where the mesh lacks them. r²SCAN was run first with the same settings and no rVV10, to give the starting orbitals and a gap to compare with.

```
 k-point     3 :       0.0000    0.0000    0.5000
  band No.  band energies     occupation
    243      -0.3768      2.00000
    244      -0.3595      2.00000
    245       4.3502      0.00000
    246       5.0020      0.00000
 k-point     1 :       0.0000    0.0000    0.0000
  band No.  band energies     occupation
    243      -0.3755      2.00000
    244      -0.3606      2.00000
    245       4.3316      0.00000
    246       5.0342      0.00000
```

Its gap is 4.3316 − (-0.3595) = 4.691 eV, and its least direct gap among these few points 4.692 eV. The hybrid then took these settings and cycles.

```
ENCUT = 500
NBANDS = 272
GGA = PE
LHFCALC = True
HFSCREEN = 0.20787
PRECFOCK = Fast
```

```
       N       E                     dE             d eps       ncg     rms          rms(c)
DAV:   1    -0.322918461955E+03   -0.32292E+03   -0.59550E+00  2304   0.878E+00    0.217E+01
DAV:   2    -0.322976289181E+03   -0.57827E-01   -0.37165E-01  2624   0.184E+00    0.181E+01
DAV:   3    -0.322974442662E+03    0.18465E-02   -0.40069E-02  2688   0.482E-01    0.149E+01
DAV:   4    -0.322972749427E+03    0.16932E-02   -0.82515E-03  1824   0.225E-01    0.112E+01
DAV:   5    -0.322972073731E+03    0.67570E-03   -0.20794E-03  1200   0.164E-01    0.844E+00
DAV:   6    -0.322971863142E+03    0.21059E-03   -0.14996E-03  1104   0.209E-01    0.634E+00
DAV:   7    -0.322971861734E+03    0.14077E-05   -0.15624E-03  1104   0.179E-01
   1 F= -.32297186E+03 E0= -.32297186E+03  d E =-.590749E-29
```

These are its levels at every point that was run.

```
 k-point     1 :       0.0000    0.0000    0.0000
  band No.  band energies     occupation
    243      -0.9480      2.00000
    244      -0.8972      2.00000
    245       4.5529      0.00000
    246       5.2501      0.00000
 k-point     2 :       0.5000    0.0000    0.0000
  band No.  band energies     occupation
    243      -0.9753      2.00000
    244      -0.9550      2.00000
    245       5.4136      0.00000
    246       5.4894      0.00000
 k-point     3 :       0.0000    0.0000    0.5000
  band No.  band energies     occupation
    243      -0.9485      2.00000
    244      -0.8963      2.00000
    245       4.5794      0.00000
    246       5.2033      0.00000
```

The valence top lies at (0, 0, 0.5) and the conduction bottom at Γ, so the gap is 4.5529 − (-0.8963) = 5.449 eV. Among these points the least direct gap is 5.450 eV, at Γ. At the same settings the hybrid thus changes the gap by +0.758 eV. Those settings, with no rVV10, a lower cutoff and fewer points, take the gap from r²SCAN+rVV10's 4.668 to 4.691 eV, which no error bar here covers. Against the gap of the spectrum's own bands, HSE06's lies 5.4492 − 4.6678 = 0.7814 eV higher. Moving all their empty levels up by that puts their least direct gap at 4.669 + 0.781 = 5.45 eV.

For an error bar both were run again on a 1×1×1 mesh. First r²SCAN, then HSE06:

```
 k-point     2 :       0.0000    0.0000    0.5000
  band No.  band energies     occupation
    243      -0.3542      2.00000
    244      -0.3146      2.00000
    245       4.3655      0.00000
    246       5.0114      0.00000
 k-point     1 :       0.0000    0.0000    0.0000
  band No.  band energies     occupation
    243      -0.3493      2.00000
    244      -0.3147      2.00000
    245       4.3465      0.00000
    246       5.0438      0.00000
```

```
 k-point     1 :       0.0000    0.0000    0.0000
  band No.  band energies     occupation
    243      -0.9347      2.00000
    244      -0.8893      2.00000
    245       4.5819      0.00000
    246       5.2707      0.00000
```

Here the gaps are 4.3465 − (-0.3146) = 4.661 eV and 4.5819 − (-0.8893) = 5.471 eV, so the hybrid's change is +0.810 eV. HSE06's gaps on the two meshes differ by |5.4492 − 5.4712| = 0.0220 eV.

Heavy atoms' orbitals make up part of the band edges, so r²SCAN was also run with spinors and spin–orbit coupling, self-consistently on a 2×1×1 mesh with the band edges' own points added. These are the edges without the coupling, and then with it, where each level holds one electron.

```
 k-point     3 :       0.0000    0.0000    0.5000
  band No.  band energies     occupation
    243      -0.7120      2.00000
    244      -0.6954      2.00000
    245       4.0144      0.00000
    246       4.6666      0.00000
 k-point     1 :       0.0000    0.0000    0.0000
  band No.  band energies     occupation
    243      -0.7107      2.00000
    244      -0.6966      2.00000
    245       3.9958      0.00000
    246       4.6988      0.00000
```

```
 k-point     3 :       0.0000    0.0000    0.5000
  band No.  band energies     occupation
    485      -0.7033      1.00000
    486      -0.7033      1.00000
    487      -0.6852      1.00000
    488      -0.6852      1.00000
    489       4.0153      0.00000
    490       4.0153      0.00000
    491       4.6670      0.00000
    492       4.6671      0.00000
 k-point     1 :       0.0000    0.0000    0.0000
  band No.  band energies     occupation
    485      -0.7023      1.00000
    486      -0.7023      1.00000
    487      -0.6859      1.00000
    488      -0.6859      1.00000
    489       3.9967      0.00000
    490       3.9967      0.00000
    491       4.6992      0.00000
    492       4.6992      0.00000
```

The gap goes from 3.9958 − (-0.6954) = 4.691 eV to 3.9967 − (-0.6852) = 4.682 eV, a change of -0.009 eV. Added to HSE06's gap, that gives 5.44 eV. The spectrum below leaves the coupling out.

#### Which transitions are allowed

A transition's oscillator strength along an axis is f = ΔE |r|² / (ħ²/2m), with r the dipole between its two states, read from VASP's file WAVEDER. It is added up over degenerate levels, for one spin. ħ²/2m is 3.810 eV Å². Here and below, physical constants are CODATA's. V1 is the highest filled band and C1 the lowest empty one. Here a transition counts as allowed if f reaches 0.05 along some axis, as forbidden if it stays under 0.001, and as weak in between. These are the lowest at the points of the further run, among those from at most the 11 highest filled bands to at most the 7 lowest empty ones, with r²SCAN+rVV10's own energies.

At Γ:

| ΔE (eV) | From | To | r² along x, y, z (Å²) | f along x | f along y | f along z | Kind |
| --- | --- | --- | --- | --- | --- | --- | --- |
| 4.669 | V1 (Cl p 82% and Cd d 16%) | C1 (Cd s 64%, Cl p 14% and Cl s 11%) | 0.0925, 0.0006, 0.0016 | 0.1134 | 0.0007 | 0.0019 | allowed |
| 4.683 | V2 (Cl p 95%) | C1 (Cd s 64%, Cl p 14% and Cl s 11%) | 0.0075, 0.0008, 0.0207 | 0.0093 | 0.0010 | 0.0255 | weak |
| 4.691 | V3 (Cl p 92%) | C1 (Cd s 64%, Cl p 14% and Cl s 11%) | 0.0021, 0.0030, 0.0060 | 0.0026 | 0.0037 | 0.0074 | weak |
| 4.720 | V4 (Cl p 89%) | C1 (Cd s 64%, Cl p 14% and Cl s 11%) | 0.0108, 0.0002, 0.0003 | 0.0134 | 0.0003 | 0.0004 | weak |
| 4.753 | V5 (Cl p 90%) | C1 (Cd s 64%, Cl p 14% and Cl s 11%) | 0.0018, 0.0022, 0.0001 | 0.0022 | 0.0027 | 0.0001 | weak |
| 4.767 | V6 (Cl p 89%) | C1 (Cd s 64%, Cl p 14% and Cl s 11%) | 0.0000, 0.0033, 0.0027 | 0.0000 | 0.0041 | 0.0034 | weak |
| 4.777 | V7 (Cl p 89%) | C1 (Cd s 64%, Cl p 14% and Cl s 11%) | 0.0084, 0.0026, 0.0077 | 0.0105 | 0.0033 | 0.0097 | weak |
| 4.792 | V8 (Cl p 97%) | C1 (Cd s 64%, Cl p 14% and Cl s 11%) | 0.0011, 0.0000, 0.0004 | 0.0014 | 0.0001 | 0.0005 | weak |
| 4.804 | V9 (Cl p 96%) | C1 (Cd s 64%, Cl p 14% and Cl s 11%) | 0.0027, 0.0031, 0.0050 | 0.0034 | 0.0039 | 0.0064 | weak |
| 4.816 | V10 (Cl p 94%) | C1 (Cd s 64%, Cl p 14% and Cl s 11%) | 0.0021, 0.0002, 0.0000 | 0.0026 | 0.0003 | 0.0001 | weak |
| 4.821 | V11 (Cl p 94%) | C1 (Cd s 64%, Cl p 14% and Cl s 11%) | 0.0176, 0.0000, 0.0058 | 0.0222 | 0.0000 | 0.0074 | weak |
| 5.362 | V1 (Cl p 82% and Cd d 16%) | C2 (Cd s 58%, Cl p 16% and Cl s 13%) | 0.0671, 0.0018, 0.0035 | 0.0944 | 0.0025 | 0.0049 | allowed |

At (0, 0, 0.5):

| ΔE (eV) | From | To | r² along x, y, z (Å²) | f along x | f along y | f along z | Kind |
| --- | --- | --- | --- | --- | --- | --- | --- |
| 4.689 | V1 (Cl p 82% and Cd d 15%) | C1 (Cd s 65%, Cl p 15% and Cl s 10%) | 0.0883, 0.0018, 0.0001 | 0.1087 | 0.0022 | 0.0001 | allowed |
| 4.705 | V2 (Cl p 94%) | C1 (Cd s 65%, Cl p 15% and Cl s 10%) | 0.0036, 0.0019, 0.0011 | 0.0044 | 0.0024 | 0.0014 | weak |
| 4.718 | V3 (Cl p 93%) | C1 (Cd s 65%, Cl p 15% and Cl s 10%) | 0.0059, 0.0102, 0.0017 | 0.0073 | 0.0127 | 0.0021 | weak |
| 4.744 | V4 (Cl p 88%) | C1 (Cd s 65%, Cl p 15% and Cl s 10%) | 0.0585, 0.0000, 0.0013 | 0.0728 | 0.0000 | 0.0016 | allowed |
| 4.775 | V5 (Cl p 90%) | C1 (Cd s 65%, Cl p 15% and Cl s 10%) | 0.0029, 0.0294, 0.0054 | 0.0036 | 0.0369 | 0.0068 | weak |
| 4.787 | V6 (Cl p 90%) | C1 (Cd s 65%, Cl p 15% and Cl s 10%) | 0.0013, 0.0001, 0.0002 | 0.0016 | 0.0001 | 0.0002 | weak |
| 4.792 | V7 (Cl p 90%) | C1 (Cd s 65%, Cl p 15% and Cl s 10%) | 0.0155, 0.0080, 0.0075 | 0.0194 | 0.0101 | 0.0094 | weak |
| 4.810 | V8 (Cl p 97%) | C1 (Cd s 65%, Cl p 15% and Cl s 10%) | 0.0002, 0.0000, 0.0000 | 0.0003 | 0.0000 | 0.0000 | forbidden |
| 4.827 | V9 (Cl p 95%) | C1 (Cd s 65%, Cl p 15% and Cl s 10%) | 0.0126, 0.0087, 0.0011 | 0.0160 | 0.0110 | 0.0014 | weak |
| 4.845 | V10 (Cl p 94%) | C1 (Cd s 65%, Cl p 15% and Cl s 10%) | 0.0700, 0.0237, 0.0019 | 0.0890 | 0.0301 | 0.0024 | allowed |
| 4.853 | V11 (Cl p 92%) | C1 (Cd s 65%, Cl p 15% and Cl s 10%) | 0.0483, 0.0112, 0.0018 | 0.0616 | 0.0142 | 0.0023 | allowed |
| 5.325 | V1 (Cl p 82% and Cd d 15%) | C2 (Cd s 56%, Cl p 15% and Cl s 14%) | 0.0146, 0.0022, 0.0021 | 0.0204 | 0.0031 | 0.0030 | weak |

The lowest transition, at Γ, goes from Cl p 82% and Cd d 16% to Cd s 64%, Cl p 14% and Cl s 11%. It is allowed, with f = 0.113 along x.

#### The spectrum

These are rows of VASP's imaginary part, every 0.1 eV and then every 0.5, on the 3×2×2 mesh, from just under the gap, before any shift.

```
  frequency dependent IMAGINARY DIELECTRIC FUNCTION (independent particle, no local field effects) density-density
     E(ev)      X         Y         Z
    4.400000    0.000029    0.000001    0.000003
    4.500000    0.002961    0.000102    0.000328
    4.600000    0.050392    0.002747    0.006017
    4.700000    0.178809    0.026186    0.030393
    4.800000    0.281536    0.136776    0.108511
    4.900000    0.367790    0.253238    0.228559
    5.000000    0.363428    0.204667    0.260732
    5.100000    0.242210    0.171663    0.280043
    5.200000    0.169936    0.194018    0.286354
    5.300000    0.218045    0.312608    0.345874
    5.400000    0.362554    0.515501    0.466286
    5.500000    0.593640    0.618064    0.478462
    5.600000    0.630735    0.534047    0.497247
    5.700000    0.665815    0.591232    0.614392
    5.800000    0.762339    0.782400    0.760965
    5.900000    0.644774    0.794636    0.811555
    6.000000    0.504020    0.650094    0.818683
    6.100000    0.580211    0.532817    0.709501
    6.200000    0.698600    0.433035    0.547563
    6.300000    0.519149    0.406735    0.453661
    6.400000    0.336027    0.419835    0.392663
    6.500000    0.357591    0.393654    0.368506
    6.600000    0.622401    0.438437    0.361556
    6.700000    0.719315    0.714053    0.571499
    6.800000    0.837259    0.931620    1.010926
    6.900000    1.407173    1.283623    1.531686
    7.000000    1.974691    1.820986    2.104256
    7.100000    2.601248    2.494842    2.585624
    7.200000    3.513512    3.401428    3.440243
    7.300000    3.713045    3.950614    4.155986
    7.400000    3.401362    4.183808    4.019973
    7.500000    3.391894    3.960733    3.858674
    7.600000    3.437655    3.620992    3.630620
    7.700000    3.543232    3.518400    3.544305
    7.800000    3.407336    3.299356    3.375696
    7.900000    3.239011    3.183907    3.261849
    8.000000    3.260918    3.081028    3.124526
    8.100000    3.354424    3.128978    3.125581
    8.200000    3.416177    3.323793    3.306815
    8.300000    3.541398    3.376687    3.484656
    8.400000    3.675458    3.494384    3.637537
    8.500000    3.801653    3.687390    3.789039
    8.600000    3.764724    3.780358    3.852509
    8.700000    3.671906    3.703934    3.724211
    8.800000    3.540279    3.561517    3.543222
    8.900000    3.318907    3.455767    3.401971
    9.000000    3.200570    3.478821    3.330576
    9.100000    3.151490    3.402802    3.180672
    9.200000    3.029027    3.230388    3.132215
    9.300000    2.956642    3.114774    3.084223
    9.400000    2.953763    3.097458    3.001874
    9.500000    2.897173    3.013192    2.957197
    9.600000    2.832303    3.018697    2.860034
    9.700000    2.797236    2.990791    2.880630
    9.800000    2.855018    3.000300    2.853428
    9.900000    2.886510    3.001226    2.807925
   10.000000    2.874366    2.934114    2.797054
   10.100000    2.884571    2.875218    2.795010
   10.200000    2.915349    2.808006    2.750991
   10.300000    2.863034    2.723425    2.691668
   10.400000    2.784796    2.670959    2.606181
   10.500000    2.699954    2.685228    2.504933
   10.600000    2.658124    2.685120    2.490981
   10.700000    2.584421    2.695798    2.556916
   10.800000    2.523798    2.669264    2.594040
   10.900000    2.565321    2.648487    2.605820
   11.000000    2.596371    2.600770    2.584505
   11.100000    2.548777    2.532943    2.544982
   11.200000    2.407319    2.466470    2.514875
   11.300000    2.325853    2.475807    2.478691
   11.400000    2.222285    2.395547    2.462290
   11.500000    2.108481    2.259967    2.433364
   11.600000    2.065286    2.192731    2.358207
   11.700000    2.131457    2.146448    2.293974
   11.800000    2.125528    2.095577    2.242009
   11.900000    2.139415    2.071110    2.208991
   12.000000    2.186413    2.055853    2.221701
   12.100000    2.203364    2.033146    2.174300
   12.200000    2.162962    2.046933    2.083686
   12.300000    2.081962    2.026258    2.008783
   12.400000    2.011561    1.971765    1.936975
   12.500000    2.000991    1.904205    1.911768
   12.600000    1.958610    1.896094    1.920550
   12.700000    1.882463    1.884896    1.943293
   12.800000    1.879495    1.904271    1.947670
   12.900000    1.962562    1.912003    1.950482
   13.000000    2.004410    1.900318    1.946043
   13.100000    1.951099    1.882819    1.939334
   13.200000    1.921891    1.896831    1.932572
   13.300000    1.907847    1.866929    1.936701
   13.400000    1.909728    1.872579    1.924197
   13.500000    1.876952    1.867699    1.890765
   13.600000    1.853111    1.809125    1.858952
   13.700000    1.836462    1.768271    1.757355
   13.800000    1.778775    1.712057    1.653261
   13.900000    1.721231    1.633477    1.587735
   14.000000    1.691633    1.632815    1.579184
   14.100000    1.668410    1.645123    1.580620
   14.200000    1.653532    1.652274    1.585503
   14.300000    1.643885    1.612816    1.566440
   14.400000    1.582479    1.519789    1.514113
   14.500000    1.526993    1.496673    1.464281
   14.600000    1.455439    1.492515    1.425235
   15.000000    1.361912    1.339415    1.375259
   15.500000    1.378162    1.382156    1.436687
   16.000000    1.424969    1.361425    1.391360
   16.500000    1.673549    1.585920    1.652516
   17.000000    1.569316    1.653722    1.625738
   17.500000    1.474595    1.531013    1.528533
   18.000000    1.527314    1.519395    1.561835
   18.500000    1.589735    1.589460    1.565099
   19.000000    1.707445    1.641272    1.535468
   19.500000    1.167180    1.204152    1.177186
   20.000000    0.963929    1.029767    1.033630
   20.500000    0.945788    0.899754    0.906088
   21.000000    0.671874    0.656360    0.670247
   21.500000    0.630267    0.611302    0.608162
   22.000000    0.779698    0.711768    0.702183
   22.500000    0.931696    1.029589    0.936425
   23.000000    0.538612    0.527233    0.572819
   23.500000    0.511731    0.486016    0.527985
   24.000000    0.477367    0.423971    0.451630
```

Every transition under 30 eV was moved up by the 0.781 eV that brings the gap to HSE06's, with its dipole kept, and ε₁ was found again. That takes the mean static permittivity from 2.84 to 2.71, with principal values from 2.71 to 2.72.

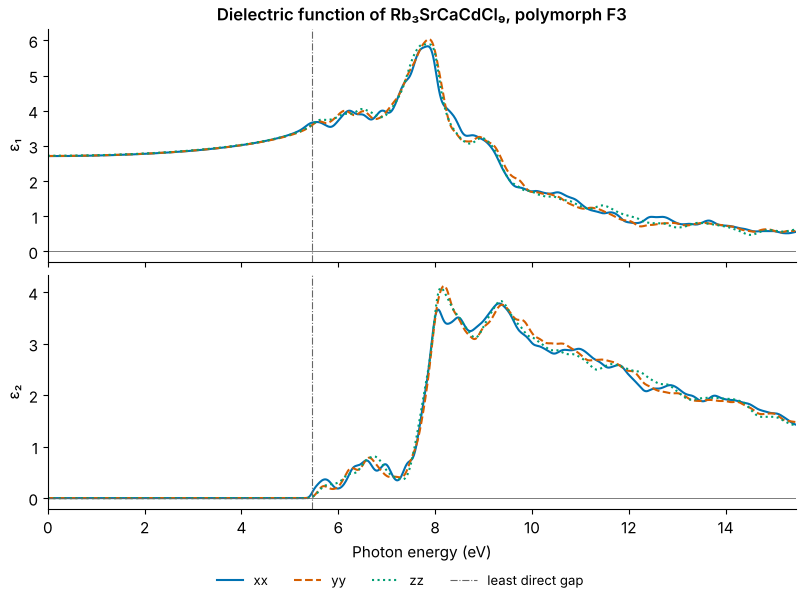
Ordering F3-145 (P1). The real (top) and imaginary (bottom) diagonal parts of the dielectric tensor from independent transitions in r²SCAN+rVV10, moved up by 0.78 eV to HSE06's gap, smoothed by 0.05 eV.

The table gives the tensor that results, in the axes above, each value as a mean over 0.02 eV. The complex index is n + ik = √ε, the absorption coefficient is α = 4πk/λ, and the reflectance face on is |(√ε − 1)/(√ε + 1)|². In the table n, k and α are those of the mean of the tensor's diagonal, and R is the mean over its three principal polarisations.

| Energy (eV) | ε₁ xx | ε₁ yy | ε₁ zz | ε₁ xy | ε₁ xz | ε₁ yz | ε₂ xx | ε₂ yy | ε₂ zz | ε₂ xy | ε₂ xz | ε₂ yz | n | k | α (1/µm) | R (%) |
| --- | --- | --- | --- | --- | --- | --- | --- | --- | --- | --- | --- | --- | --- | --- | --- | --- |
| 0.0 | 2.71 | 2.71 | 2.72 | 0.00 | 0.00 | 0.00 | 0.00 | 0.00 | 0.00 | 0.00 | 0.00 | 0.00 | 1.648 | 0.000 | 0.00 | 6.0 |
| 0.5 | 2.71 | 2.72 | 2.72 | 0.00 | 0.00 | 0.00 | 0.00 | 0.00 | 0.00 | 0.00 | 0.00 | 0.00 | 1.649 | 0.000 | 0.00 | 6.0 |
| 1.0 | 2.73 | 2.73 | 2.74 | 0.00 | 0.00 | 0.00 | 0.00 | 0.00 | 0.00 | 0.00 | 0.00 | 0.00 | 1.652 | 0.000 | 0.00 | 6.0 |
| 1.5 | 2.75 | 2.75 | 2.75 | 0.00 | 0.00 | 0.00 | 0.00 | 0.00 | 0.00 | 0.00 | 0.00 | 0.00 | 1.658 | 0.000 | 0.00 | 6.1 |
| 2.0 | 2.78 | 2.78 | 2.78 | 0.00 | 0.00 | 0.00 | 0.00 | 0.00 | 0.00 | 0.00 | 0.00 | 0.00 | 1.667 | 0.000 | 0.00 | 6.3 |
| 2.5 | 2.81 | 2.82 | 2.82 | 0.00 | 0.00 | 0.00 | 0.00 | 0.00 | 0.00 | 0.00 | 0.00 | 0.00 | 1.679 | 0.000 | 0.00 | 6.4 |
| 3.0 | 2.87 | 2.87 | 2.88 | 0.00 | 0.00 | 0.00 | 0.00 | 0.00 | 0.00 | 0.00 | 0.00 | 0.00 | 1.694 | 0.000 | 0.00 | 6.6 |
| 3.5 | 2.93 | 2.93 | 2.94 | 0.00 | 0.00 | 0.00 | 0.00 | 0.00 | 0.00 | 0.00 | 0.00 | 0.00 | 1.714 | 0.000 | 0.00 | 6.9 |
| 4.0 | 3.02 | 3.02 | 3.03 | 0.00 | 0.00 | 0.01 | 0.00 | 0.00 | 0.00 | 0.00 | 0.00 | 0.00 | 1.739 | 0.000 | 0.00 | 7.3 |
| 4.5 | 3.14 | 3.14 | 3.15 | 0.00 | 0.00 | 0.01 | 0.00 | 0.00 | 0.00 | 0.00 | 0.00 | 0.00 | 1.772 | 0.000 | 0.00 | 7.8 |
| 4.6 | 3.17 | 3.16 | 3.18 | 0.00 | 0.00 | 0.01 | 0.00 | 0.00 | 0.00 | 0.00 | 0.00 | 0.00 | 1.781 | 0.000 | 0.00 | 7.9 |
| 4.7 | 3.20 | 3.19 | 3.21 | 0.00 | 0.00 | 0.01 | 0.00 | 0.00 | 0.00 | 0.00 | 0.00 | 0.00 | 1.789 | 0.000 | 0.00 | 8.0 |
| 4.8 | 3.24 | 3.23 | 3.24 | 0.00 | 0.00 | 0.01 | 0.00 | 0.00 | 0.00 | 0.00 | 0.00 | 0.00 | 1.799 | 0.000 | 0.00 | 8.1 |
| 4.9 | 3.28 | 3.26 | 3.28 | 0.00 | 0.00 | 0.01 | 0.00 | 0.00 | 0.00 | 0.00 | 0.00 | 0.00 | 1.809 | 0.000 | 0.00 | 8.3 |
| 5.0 | 3.32 | 3.30 | 3.32 | 0.00 | 0.00 | 0.01 | 0.00 | 0.00 | 0.00 | 0.00 | 0.00 | 0.00 | 1.820 | 0.000 | 0.00 | 8.5 |
| 5.1 | 3.37 | 3.34 | 3.36 | 0.00 | 0.00 | 0.01 | 0.00 | 0.00 | 0.00 | 0.00 | 0.00 | 0.00 | 1.833 | 0.000 | 0.00 | 8.6 |
| 5.2 | 3.43 | 3.39 | 3.41 | 0.00 | 0.00 | 0.01 | 0.00 | 0.00 | 0.00 | 0.00 | 0.00 | 0.00 | 1.847 | 0.000 | 0.00 | 8.9 |
| 5.3 | 3.52 | 3.45 | 3.47 | 0.00 | 0.01 | 0.01 | 0.00 | 0.00 | 0.00 | 0.00 | 0.00 | 0.00 | 1.866 | 0.000 | 0.00 | 9.1 |
| 5.4 | 3.64 | 3.53 | 3.55 | 0.00 | 0.01 | 0.02 | 0.00 | 0.00 | 0.00 | 0.00 | 0.00 | 0.00 | 1.890 | 0.000 | 0.00 | 9.5 |
| 5.5 | 3.67 | 3.64 | 3.65 | 0.01 | 0.02 | 0.01 | 0.20 | 0.04 | 0.04 | 0.01 | 0.00 | 0.00 | 1.912 | 0.024 | 1.32 | 9.8 |
| 5.6 | 3.69 | 3.72 | 3.75 | -0.01 | 0.02 | 0.02 | 0.29 | 0.17 | 0.13 | 0.03 | 0.04 | -0.02 | 1.929 | 0.051 | 2.91 | 10.1 |
| 5.7 | 3.62 | 3.65 | 3.74 | -0.05 | -0.04 | 0.06 | 0.37 | 0.25 | 0.24 | -0.01 | 0.04 | 0.00 | 1.918 | 0.075 | 4.36 | 10.0 |
| 5.8 | 3.54 | 3.65 | 3.74 | 0.01 | -0.05 | 0.06 | 0.35 | 0.19 | 0.26 | -0.04 | -0.03 | 0.04 | 1.910 | 0.071 | 4.15 | 9.8 |
| 5.9 | 3.56 | 3.75 | 3.76 | 0.02 | 0.01 | 0.03 | 0.22 | 0.17 | 0.28 | 0.01 | -0.02 | 0.07 | 1.922 | 0.058 | 3.46 | 10.0 |
| 6.0 | 3.72 | 3.89 | 3.83 | -0.01 | 0.00 | -0.01 | 0.17 | 0.21 | 0.30 | 0.02 | 0.00 | 0.08 | 1.954 | 0.058 | 3.53 | 10.5 |
| 6.1 | 3.89 | 4.01 | 3.92 | -0.02 | 0.01 | -0.05 | 0.24 | 0.36 | 0.37 | -0.01 | -0.02 | 0.04 | 1.986 | 0.081 | 5.03 | 11.0 |
| 6.2 | 4.02 | 3.99 | 3.91 | 0.00 | 0.01 | -0.04 | 0.40 | 0.55 | 0.48 | -0.03 | 0.02 | 0.00 | 1.996 | 0.119 | 7.49 | 11.2 |
| 6.3 | 3.97 | 3.87 | 3.91 | 0.03 | -0.02 | -0.02 | 0.61 | 0.60 | 0.47 | 0.00 | 0.00 | 0.00 | 1.984 | 0.142 | 9.05 | 11.1 |
| 6.4 | 3.89 | 3.89 | 4.00 | 0.00 | 0.00 | -0.03 | 0.63 | 0.52 | 0.51 | 0.02 | -0.03 | -0.01 | 1.987 | 0.140 | 9.06 | 11.1 |
| 6.5 | 3.91 | 4.01 | 4.07 | -0.01 | 0.03 | 0.00 | 0.68 | 0.63 | 0.65 | 0.01 | 0.00 | -0.05 | 2.006 | 0.163 | 10.74 | 11.5 |
| 6.6 | 3.80 | 3.94 | 4.00 | 0.00 | 0.00 | 0.06 | 0.76 | 0.80 | 0.77 | 0.01 | 0.02 | -0.03 | 1.988 | 0.195 | 13.05 | 11.3 |
| 6.7 | 3.72 | 3.77 | 3.94 | -0.01 | -0.02 | 0.06 | 0.61 | 0.77 | 0.81 | 0.00 | -0.01 | 0.02 | 1.962 | 0.186 | 12.61 | 10.9 |
| 6.8 | 3.89 | 3.76 | 3.85 | -0.01 | 0.02 | 0.06 | 0.51 | 0.63 | 0.80 | -0.01 | 0.00 | 0.06 | 1.965 | 0.165 | 11.36 | 10.9 |
| 6.9 | 4.03 | 3.83 | 3.80 | -0.01 | 0.00 | 0.01 | 0.62 | 0.52 | 0.69 | -0.02 | 0.03 | 0.09 | 1.978 | 0.153 | 10.73 | 11.0 |
| 7.0 | 3.94 | 3.97 | 3.88 | 0.03 | -0.02 | -0.03 | 0.69 | 0.42 | 0.52 | -0.01 | 0.00 | 0.07 | 1.988 | 0.137 | 9.70 | 11.1 |
| 7.1 | 3.95 | 4.17 | 4.06 | 0.02 | 0.00 | -0.04 | 0.47 | 0.41 | 0.44 | 0.02 | -0.01 | 0.05 | 2.019 | 0.109 | 7.85 | 11.5 |
| 7.2 | 4.25 | 4.33 | 4.27 | 0.00 | 0.01 | -0.06 | 0.32 | 0.42 | 0.38 | 0.02 | -0.01 | 0.03 | 2.071 | 0.091 | 6.61 | 12.2 |
| 7.3 | 4.64 | 4.56 | 4.53 | -0.02 | 0.02 | -0.05 | 0.39 | 0.39 | 0.36 | 0.02 | 0.00 | -0.01 | 2.141 | 0.089 | 6.61 | 13.3 |
| 7.4 | 4.86 | 4.92 | 4.92 | -0.04 | 0.01 | -0.03 | 0.67 | 0.47 | 0.38 | 0.00 | 0.03 | -0.01 | 2.217 | 0.115 | 8.59 | 14.4 |
| 7.5 | 5.00 | 5.21 | 5.38 | -0.03 | -0.01 | -0.03 | 0.71 | 0.77 | 0.64 | -0.03 | 0.02 | -0.05 | 2.284 | 0.154 | 11.74 | 15.5 |
| 7.6 | 5.50 | 5.44 | 5.70 | 0.00 | -0.03 | 0.08 | 0.92 | 0.96 | 1.10 | -0.02 | 0.01 | -0.04 | 2.365 | 0.211 | 16.22 | 16.8 |
| 7.7 | 5.77 | 5.79 | 5.88 | -0.02 | -0.02 | 0.09 | 1.52 | 1.37 | 1.63 | -0.01 | -0.01 | 0.11 | 2.432 | 0.310 | 24.22 | 18.1 |
| 7.8 | 5.81 | 5.98 | 5.88 | -0.02 | -0.01 | -0.12 | 2.07 | 1.93 | 2.21 | -0.05 | -0.01 | 0.16 | 2.463 | 0.420 | 33.22 | 19.1 |
| 7.9 | 5.86 | 6.08 | 5.90 | 0.02 | -0.02 | -0.16 | 2.75 | 2.64 | 2.69 | -0.08 | -0.02 | -0.09 | 2.498 | 0.540 | 43.22 | 20.2 |
| 8.0 | 5.29 | 5.73 | 5.72 | 0.11 | 0.04 | 0.05 | 3.64 | 3.54 | 3.63 | -0.04 | -0.03 | -0.13 | 2.472 | 0.729 | 59.14 | 21.5 |
| 8.1 | 4.37 | 4.98 | 4.73 | 0.07 | 0.00 | 0.12 | 3.66 | 4.02 | 4.18 | 0.08 | 0.06 | 0.06 | 2.327 | 0.850 | 69.77 | 21.0 |
| 8.2 | 4.11 | 4.21 | 4.05 | -0.03 | -0.05 | -0.04 | 3.37 | 4.19 | 3.98 | 0.03 | -0.02 | 0.14 | 2.209 | 0.870 | 72.35 | 20.1 |
| 8.3 | 3.99 | 3.58 | 3.65 | 0.02 | 0.01 | -0.12 | 3.40 | 3.88 | 3.81 | -0.04 | -0.04 | 0.03 | 2.121 | 0.871 | 73.30 | 19.2 |
| 8.4 | 3.84 | 3.42 | 3.44 | 0.06 | 0.02 | -0.07 | 3.46 | 3.59 | 3.61 | 0.03 | -0.02 | -0.04 | 2.074 | 0.857 | 73.00 | 18.6 |
| 8.5 | 3.53 | 3.22 | 3.25 | 0.00 | 0.04 | -0.02 | 3.54 | 3.49 | 3.52 | 0.05 | -0.02 | -0.02 | 2.023 | 0.869 | 74.88 | 18.2 |
| 8.6 | 3.29 | 3.13 | 3.12 | 0.00 | 0.06 | -0.05 | 3.36 | 3.27 | 3.36 | -0.01 | 0.03 | 0.01 | 1.973 | 0.844 | 73.56 | 17.4 |
| 8.7 | 3.29 | 3.12 | 3.05 | 0.04 | 0.00 | -0.05 | 3.23 | 3.17 | 3.23 | -0.01 | 0.08 | -0.03 | 1.956 | 0.821 | 72.36 | 16.9 |
| 8.8 | 3.31 | 3.15 | 3.10 | 0.05 | -0.06 | -0.06 | 3.28 | 3.07 | 3.11 | 0.01 | 0.05 | -0.04 | 1.958 | 0.804 | 71.75 | 16.7 |
| 8.9 | 3.24 | 3.29 | 3.22 | 0.09 | -0.06 | -0.03 | 3.36 | 3.16 | 3.15 | 0.05 | 0.01 | -0.08 | 1.978 | 0.815 | 73.48 | 17.0 |
| 9.0 | 3.18 | 3.19 | 3.23 | 0.04 | -0.04 | 0.02 | 3.44 | 3.34 | 3.34 | 0.13 | -0.03 | -0.07 | 1.981 | 0.851 | 77.63 | 17.6 |
| 9.1 | 3.06 | 3.11 | 3.12 | -0.02 | -0.02 | 0.03 | 3.58 | 3.39 | 3.52 | 0.10 | -0.01 | -0.07 | 1.970 | 0.887 | 81.80 | 18.0 |
| 9.2 | 2.89 | 3.04 | 2.96 | -0.05 | -0.07 | 0.11 | 3.70 | 3.53 | 3.67 | 0.09 | -0.02 | -0.05 | 1.956 | 0.929 | 86.58 | 18.5 |
| 9.3 | 2.62 | 2.85 | 2.71 | -0.06 | -0.04 | 0.11 | 3.80 | 3.72 | 3.83 | 0.04 | -0.12 | 0.05 | 1.922 | 0.984 | 92.76 | 19.1 |
| 9.4 | 2.32 | 2.53 | 2.35 | -0.05 | 0.08 | 0.06 | 3.75 | 3.78 | 3.83 | 0.06 | -0.08 | 0.11 | 1.856 | 1.021 | 97.23 | 19.3 |
| 9.5 | 2.10 | 2.27 | 2.09 | -0.09 | 0.06 | -0.02 | 3.65 | 3.68 | 3.69 | 0.03 | 0.01 | 0.10 | 1.790 | 1.026 | 98.82 | 19.0 |
| 9.6 | 1.89 | 2.12 | 1.94 | -0.04 | 0.01 | -0.02 | 3.49 | 3.54 | 3.51 | 0.02 | -0.01 | 0.09 | 1.734 | 1.013 | 98.58 | 18.4 |
| 9.7 | 1.82 | 2.07 | 1.87 | -0.11 | 0.04 | -0.09 | 3.29 | 3.45 | 3.39 | 0.05 | -0.02 | 0.11 | 1.704 | 0.991 | 97.44 | 17.8 |
| 9.8 | 1.81 | 1.95 | 1.76 | -0.11 | 0.02 | -0.13 | 3.20 | 3.48 | 3.30 | -0.04 | 0.01 | 0.03 | 1.679 | 0.991 | 98.43 | 17.7 |
| 9.9 | 1.74 | 1.75 | 1.73 | -0.05 | 0.01 | -0.10 | 3.14 | 3.37 | 3.16 | -0.06 | -0.03 | 0.00 | 1.643 | 0.980 | 98.36 | 17.3 |
| 10.0 | 1.70 | 1.68 | 1.71 | -0.01 | 0.07 | -0.11 | 3.00 | 3.20 | 3.13 | -0.03 | 0.00 | 0.03 | 1.619 | 0.961 | 97.40 | 16.8 |
| 10.1 | 1.73 | 1.69 | 1.63 | -0.04 | 0.04 | -0.17 | 2.96 | 3.12 | 3.07 | 0.01 | 0.03 | -0.01 | 1.608 | 0.949 | 97.15 | 16.5 |
| 10.2 | 1.68 | 1.64 | 1.60 | -0.07 | 0.02 | -0.17 | 2.94 | 3.07 | 2.99 | -0.02 | 0.04 | -0.11 | 1.590 | 0.944 | 97.58 | 16.3 |
| 10.3 | 1.65 | 1.65 | 1.54 | -0.04 | -0.01 | -0.11 | 2.88 | 3.00 | 2.93 | -0.03 | 0.04 | -0.15 | 1.576 | 0.932 | 97.31 | 16.0 |
| 10.4 | 1.64 | 1.62 | 1.58 | -0.05 | -0.02 | -0.06 | 2.82 | 3.02 | 2.86 | -0.02 | 0.01 | -0.17 | 1.570 | 0.923 | 97.33 | 15.8 |
| 10.5 | 1.69 | 1.58 | 1.54 | -0.07 | -0.01 | -0.01 | 2.81 | 2.99 | 2.89 | -0.04 | -0.02 | -0.17 | 1.567 | 0.924 | 98.33 | 15.8 |
| 10.6 | 1.67 | 1.52 | 1.48 | -0.07 | 0.03 | 0.02 | 2.87 | 3.01 | 2.85 | -0.07 | -0.01 | -0.15 | 1.558 | 0.934 | 100.38 | 16.0 |
| 10.7 | 1.58 | 1.41 | 1.45 | -0.04 | 0.03 | 0.03 | 2.89 | 2.99 | 2.80 | -0.08 | 0.01 | -0.14 | 1.538 | 0.940 | 101.94 | 16.0 |
| 10.8 | 1.53 | 1.34 | 1.43 | -0.03 | 0.02 | 0.06 | 2.87 | 2.92 | 2.80 | -0.11 | 0.02 | -0.15 | 1.523 | 0.940 | 102.89 | 16.0 |
| 10.9 | 1.49 | 1.28 | 1.35 | 0.03 | 0.01 | 0.09 | 2.89 | 2.87 | 2.79 | -0.12 | 0.01 | -0.12 | 1.506 | 0.946 | 104.52 | 16.1 |
| 11.0 | 1.37 | 1.23 | 1.29 | 0.04 | 0.02 | 0.08 | 2.91 | 2.79 | 2.74 | -0.08 | 0.01 | -0.09 | 1.482 | 0.950 | 105.87 | 16.1 |
| 11.1 | 1.25 | 1.21 | 1.23 | 0.07 | 0.01 | 0.09 | 2.85 | 2.70 | 2.67 | -0.07 | 0.04 | -0.10 | 1.455 | 0.942 | 105.97 | 15.8 |
| 11.2 | 1.18 | 1.25 | 1.20 | 0.08 | -0.01 | 0.11 | 2.77 | 2.67 | 2.58 | -0.05 | 0.01 | -0.09 | 1.440 | 0.929 | 105.42 | 15.5 |
| 11.3 | 1.15 | 1.23 | 1.24 | 0.08 | 0.02 | 0.14 | 2.69 | 2.69 | 2.49 | -0.02 | 0.01 | -0.08 | 1.431 | 0.918 | 105.09 | 15.2 |
| 11.4 | 1.11 | 1.20 | 1.31 | 0.08 | 0.01 | 0.15 | 2.65 | 2.69 | 2.50 | 0.01 | 0.05 | -0.04 | 1.430 | 0.915 | 105.70 | 15.2 |
| 11.5 | 1.07 | 1.13 | 1.30 | 0.05 | -0.04 | 0.13 | 2.56 | 2.69 | 2.56 | 0.03 | 0.04 | -0.03 | 1.418 | 0.919 | 107.08 | 15.3 |
| 11.6 | 1.12 | 1.07 | 1.25 | 0.02 | -0.04 | 0.16 | 2.53 | 2.66 | 2.60 | 0.01 | -0.01 | -0.04 | 1.412 | 0.920 | 108.14 | 15.3 |
| 11.7 | 1.10 | 1.00 | 1.17 | 0.04 | -0.02 | 0.19 | 2.57 | 2.64 | 2.61 | 0.02 | -0.03 | 0.00 | 1.399 | 0.932 | 110.47 | 15.6 |
| 11.8 | 1.01 | 0.93 | 1.10 | 0.01 | 0.03 | 0.21 | 2.60 | 2.59 | 2.58 | 0.03 | -0.04 | 0.05 | 1.377 | 0.940 | 112.42 | 15.8 |
| 11.9 | 0.86 | 0.88 | 1.05 | 0.00 | 0.06 | 0.19 | 2.52 | 2.51 | 2.53 | 0.01 | 0.01 | 0.13 | 1.345 | 0.938 | 113.15 | 15.7 |
| 12.0 | 0.83 | 0.88 | 1.01 | 0.02 | 0.04 | 0.13 | 2.39 | 2.46 | 2.51 | 0.01 | 0.04 | 0.16 | 1.327 | 0.925 | 112.45 | 15.4 |
| 12.1 | 0.81 | 0.81 | 0.98 | 0.01 | 0.01 | 0.08 | 2.30 | 2.47 | 2.47 | 0.04 | 0.06 | 0.18 | 1.310 | 0.922 | 113.10 | 15.3 |
| 12.2 | 0.81 | 0.71 | 0.93 | -0.03 | -0.03 | 0.01 | 2.20 | 2.37 | 2.47 | 0.04 | 0.05 | 0.18 | 1.285 | 0.913 | 112.92 | 15.1 |
| 12.3 | 0.86 | 0.71 | 0.85 | -0.06 | -0.04 | -0.02 | 2.09 | 2.24 | 2.42 | -0.02 | 0.02 | 0.12 | 1.264 | 0.889 | 110.89 | 14.5 |
| 12.4 | 0.98 | 0.76 | 0.82 | -0.01 | -0.03 | -0.01 | 2.08 | 2.19 | 2.34 | -0.06 | -0.02 | 0.11 | 1.267 | 0.869 | 109.20 | 14.0 |
| 12.5 | 0.98 | 0.75 | 0.80 | 0.04 | 0.02 | -0.03 | 2.14 | 2.13 | 2.29 | -0.03 | -0.02 | 0.10 | 1.263 | 0.865 | 109.62 | 14.0 |
| 12.6 | 0.97 | 0.78 | 0.80 | 0.03 | 0.03 | -0.03 | 2.12 | 2.09 | 2.23 | 0.00 | 0.03 | 0.08 | 1.257 | 0.854 | 109.11 | 13.7 |
| 12.7 | 0.99 | 0.80 | 0.81 | 0.02 | 0.00 | -0.02 | 2.14 | 2.07 | 2.21 | 0.01 | 0.04 | 0.09 | 1.261 | 0.850 | 109.35 | 13.6 |
| 12.8 | 0.95 | 0.80 | 0.76 | 0.00 | -0.03 | -0.05 | 2.19 | 2.05 | 2.22 | 0.00 | 0.06 | 0.09 | 1.255 | 0.858 | 111.32 | 13.8 |
| 12.9 | 0.87 | 0.82 | 0.70 | 0.00 | -0.06 | -0.07 | 2.20 | 2.03 | 2.16 | -0.01 | 0.02 | 0.06 | 1.238 | 0.859 | 112.36 | 13.9 |
| 13.0 | 0.80 | 0.80 | 0.68 | 0.01 | -0.03 | -0.06 | 2.15 | 2.04 | 2.07 | -0.01 | -0.02 | 0.05 | 1.221 | 0.855 | 112.63 | 13.8 |
| 13.1 | 0.77 | 0.76 | 0.69 | 0.01 | 0.00 | -0.07 | 2.07 | 2.02 | 2.00 | 0.00 | 0.00 | 0.03 | 1.203 | 0.843 | 111.96 | 13.5 |
| 13.2 | 0.78 | 0.73 | 0.72 | 0.01 | -0.02 | -0.05 | 2.01 | 1.96 | 1.93 | 0.00 | 0.02 | 0.01 | 1.193 | 0.823 | 110.14 | 13.0 |
| 13.3 | 0.78 | 0.77 | 0.78 | 0.01 | -0.04 | -0.04 | 2.00 | 1.90 | 1.91 | 0.00 | 0.00 | 0.02 | 1.196 | 0.809 | 109.09 | 12.7 |
| 13.4 | 0.75 | 0.79 | 0.82 | 0.01 | -0.02 | -0.06 | 1.94 | 1.89 | 1.92 | 0.01 | -0.01 | 0.01 | 1.196 | 0.802 | 108.91 | 12.5 |
| 13.5 | 0.81 | 0.81 | 0.81 | 0.01 | -0.03 | -0.04 | 1.88 | 1.89 | 1.94 | 0.00 | 0.00 | -0.02 | 1.200 | 0.793 | 108.52 | 12.2 |
| 13.6 | 0.88 | 0.81 | 0.80 | 0.02 | -0.03 | -0.02 | 1.89 | 1.91 | 1.95 | 0.02 | -0.03 | 0.00 | 1.207 | 0.794 | 109.41 | 12.2 |
| 13.7 | 0.88 | 0.79 | 0.78 | 0.00 | -0.01 | -0.03 | 1.97 | 1.91 | 1.95 | 0.04 | -0.05 | -0.01 | 1.209 | 0.805 | 111.71 | 12.5 |
| 13.8 | 0.79 | 0.76 | 0.76 | -0.05 | 0.02 | -0.01 | 2.00 | 1.90 | 1.95 | 0.02 | -0.03 | -0.03 | 1.197 | 0.814 | 113.89 | 12.8 |
| 13.9 | 0.74 | 0.76 | 0.73 | -0.06 | 0.03 | 0.02 | 1.94 | 1.88 | 1.94 | -0.04 | -0.01 | -0.01 | 1.184 | 0.812 | 114.33 | 12.8 |
| 14.0 | 0.74 | 0.73 | 0.71 | 0.00 | 0.03 | 0.01 | 1.92 | 1.89 | 1.93 | -0.07 | 0.01 | 0.02 | 1.178 | 0.813 | 115.36 | 12.8 |
| 14.1 | 0.72 | 0.71 | 0.67 | 0.04 | 0.01 | 0.00 | 1.91 | 1.86 | 1.93 | -0.03 | 0.03 | 0.03 | 1.168 | 0.813 | 116.23 | 12.9 |
| 14.2 | 0.69 | 0.70 | 0.62 | 0.02 | -0.01 | -0.02 | 1.90 | 1.88 | 1.92 | 0.00 | 0.02 | 0.03 | 1.159 | 0.820 | 118.00 | 13.1 |
| 14.3 | 0.66 | 0.63 | 0.58 | 0.01 | -0.02 | -0.02 | 1.87 | 1.86 | 1.89 | -0.01 | 0.00 | 0.02 | 1.139 | 0.821 | 119.06 | 13.2 |
| 14.4 | 0.64 | 0.60 | 0.51 | 0.02 | -0.01 | -0.02 | 1.85 | 1.80 | 1.85 | -0.02 | 0.00 | 0.03 | 1.119 | 0.819 | 119.58 | 13.3 |
| 14.5 | 0.60 | 0.58 | 0.46 | 0.05 | 0.00 | -0.03 | 1.83 | 1.76 | 1.74 | 0.00 | 0.00 | 0.01 | 1.097 | 0.810 | 119.02 | 13.2 |
| 14.6 | 0.57 | 0.55 | 0.49 | 0.02 | -0.01 | -0.01 | 1.77 | 1.69 | 1.64 | 0.02 | 0.01 | 0.02 | 1.076 | 0.789 | 116.79 | 12.7 |
| 14.7 | 0.58 | 0.60 | 0.55 | 0.01 | -0.01 | -0.02 | 1.72 | 1.63 | 1.58 | 0.02 | 0.00 | 0.03 | 1.076 | 0.763 | 113.62 | 12.0 |
| 14.8 | 0.58 | 0.63 | 0.60 | 0.00 | -0.01 | -0.04 | 1.69 | 1.64 | 1.58 | 0.01 | 0.00 | 0.04 | 1.084 | 0.755 | 113.24 | 11.7 |
| 14.9 | 0.58 | 0.63 | 0.61 | 0.00 | -0.01 | -0.06 | 1.66 | 1.65 | 1.58 | 0.00 | 0.00 | 0.02 | 1.082 | 0.752 | 113.62 | 11.7 |
| 15.0 | 0.59 | 0.59 | 0.60 | 0.01 | -0.01 | -0.06 | 1.65 | 1.65 | 1.59 | 0.00 | 0.00 | -0.01 | 1.079 | 0.755 | 114.80 | 11.8 |
| 15.1 | 0.54 | 0.53 | 0.57 | 0.01 | -0.01 | -0.04 | 1.64 | 1.60 | 1.56 | 0.01 | 0.00 | -0.02 | 1.058 | 0.755 | 115.54 | 11.9 |
| 15.2 | 0.52 | 0.56 | 0.56 | -0.01 | 0.00 | -0.03 | 1.57 | 1.51 | 1.51 | 0.00 | 0.00 | -0.02 | 1.042 | 0.734 | 113.13 | 11.5 |
| 15.3 | 0.51 | 0.59 | 0.58 | -0.01 | 0.00 | -0.01 | 1.51 | 1.50 | 1.45 | -0.01 | 0.00 | 0.00 | 1.038 | 0.718 | 111.27 | 11.1 |
| 15.4 | 0.54 | 0.58 | 0.62 | 0.00 | 0.00 | -0.04 | 1.44 | 1.49 | 1.42 | -0.03 | 0.01 | 0.01 | 1.035 | 0.701 | 109.36 | 10.6 |
| 15.5 | 0.59 | 0.56 | 0.65 | 0.02 | -0.01 | -0.04 | 1.41 | 1.44 | 1.41 | -0.03 | 0.03 | -0.02 | 1.035 | 0.686 | 107.76 | 10.2 |
| 16.0 | 0.74 | 0.77 | 0.77 | 0.00 | -0.01 | 0.01 | 1.37 | 1.39 | 1.41 | 0.00 | -0.02 | 0.01 | 1.083 | 0.643 | 104.21 | 8.8 |
| 16.5 | 0.82 | 0.79 | 0.78 | 0.01 | -0.01 | 0.00 | 1.36 | 1.35 | 1.36 | 0.03 | 0.03 | 0.02 | 1.089 | 0.624 | 104.44 | 8.4 |
| 17.0 | 0.90 | 0.93 | 0.93 | 0.00 | 0.01 | 0.00 | 1.51 | 1.44 | 1.51 | 0.01 | -0.01 | -0.03 | 1.155 | 0.643 | 110.78 | 8.6 |
| 17.5 | 0.64 | 0.75 | 0.68 | 0.04 | 0.02 | -0.04 | 1.65 | 1.65 | 1.71 | 0.02 | 0.01 | 0.02 | 1.117 | 0.746 | 132.26 | 11.3 |
| 18.0 | 0.57 | 0.57 | 0.52 | -0.01 | -0.02 | -0.04 | 1.58 | 1.57 | 1.58 | 0.02 | -0.01 | 0.04 | 1.054 | 0.748 | 136.43 | 11.8 |
| 18.5 | 0.56 | 0.53 | 0.51 | -0.05 | 0.02 | 0.02 | 1.44 | 1.54 | 1.50 | -0.01 | 0.00 | -0.07 | 1.029 | 0.725 | 135.98 | 11.3 |
| 19.0 | 0.53 | 0.53 | 0.41 | -0.03 | -0.01 | 0.00 | 1.62 | 1.66 | 1.64 | -0.01 | 0.01 | 0.00 | 1.049 | 0.781 | 150.33 | 12.7 |
| 19.5 | 0.33 | 0.35 | 0.26 | 0.04 | -0.01 | 0.00 | 1.68 | 1.69 | 1.52 | 0.02 | -0.01 | -0.07 | 0.993 | 0.821 | 162.23 | 14.5 |
| 20.0 | -0.21 | -0.19 | -0.08 | -0.01 | 0.03 | 0.05 | 1.56 | 1.56 | 1.52 | 0.01 | -0.05 | -0.02 | 0.834 | 0.926 | 187.79 | 21.0 |
| 20.5 | -0.12 | -0.05 | -0.05 | -0.03 | 0.01 | 0.03 | 1.00 | 1.05 | 1.04 | 0.01 | 0.01 | 0.00 | 0.692 | 0.744 | 154.65 | 19.0 |
| 21.0 | 0.04 | -0.03 | 0.00 | -0.01 | 0.00 | 0.02 | 0.99 | 1.01 | 1.03 | -0.02 | 0.01 | 0.00 | 0.712 | 0.709 | 151.01 | 17.1 |
| 21.5 | -0.02 | -0.03 | -0.01 | 0.01 | -0.02 | 0.00 | 0.75 | 0.73 | 0.78 | 0.00 | 0.00 | 0.04 | 0.605 | 0.622 | 135.52 | 18.3 |
| 22.0 | 0.16 | 0.14 | 0.12 | 0.01 | 0.01 | -0.01 | 0.64 | 0.62 | 0.62 | 0.01 | -0.01 | 0.01 | 0.626 | 0.502 | 111.88 | 13.5 |
| 22.5 | 0.34 | 0.34 | 0.32 | 0.00 | 0.00 | -0.01 | 0.72 | 0.67 | 0.67 | 0.00 | 0.00 | 0.01 | 0.740 | 0.466 | 106.18 | 8.8 |
| 23.0 | 0.33 | 0.47 | 0.39 | -0.01 | -0.01 | -0.01 | 0.93 | 0.91 | 0.86 | -0.02 | 0.00 | 0.00 | 0.832 | 0.543 | 126.58 | 8.9 |
| 23.5 | -0.03 | -0.10 | 0.03 | 0.02 | 0.00 | 0.05 | 0.67 | 0.68 | 0.69 | -0.01 | -0.01 | 0.01 | 0.568 | 0.599 | 142.65 | 19.5 |
| 24.0 | 0.16 | 0.12 | 0.15 | 0.00 | -0.01 | -0.01 | 0.52 | 0.49 | 0.55 | 0.00 | 0.00 | 0.02 | 0.586 | 0.445 | 108.16 | 13.6 |
| 24.5 | 0.22 | 0.20 | 0.20 | 0.00 | 0.00 | -0.02 | 0.48 | 0.44 | 0.48 | 0.01 | 0.00 | 0.01 | 0.599 | 0.388 | 96.30 | 11.5 |
| 25.0 | 0.31 | 0.33 | 0.29 | 0.00 | -0.01 | -0.02 | 0.45 | 0.43 | 0.44 | 0.00 | 0.00 | -0.02 | 0.652 | 0.338 | 85.58 | 8.3 |

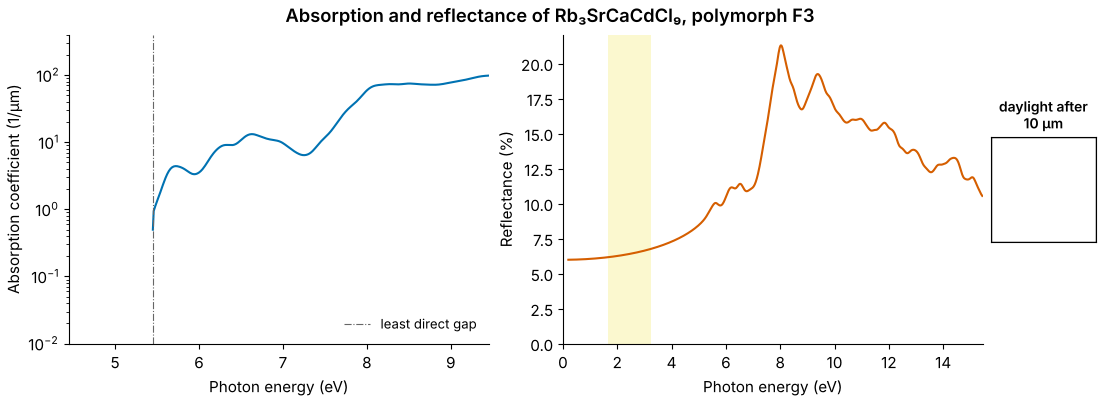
Ordering F3-145 (P1). The absorption coefficient of the mean permittivity (left), and the reflectance face on as a mean over polarisations, smoothed by 0.05 eV (middle), moved up by 0.78 eV to HSE06's gap. Yellow marks the visible range. The square is the colour of daylight after 10 µm of the crystal, with no loss to reflection.

Daylight that has passed 10 µm of the crystal has the CIELAB coordinates L* 100, a* 0, b* 0, which is colourless. With no shift it has L* 100, a* 0, b* 0, which is colourless. Daylight and the eye are the CIE's standards, D65 and the observer of 1931.

These are the most prominent peaks of the mean ε₂ between bands below 15 eV, after smoothing by 0.1 eV. The shares are those of the transitions within 0.25 eV of each, by the shells on which they start and end.

| Energy (eV) | ε₂ | Largest shares |
| --- | --- | --- |
| 6.64 | 0.72 | Cl p → Cd s 58% and Cl p → Cl p 16% |
| 8.16 | 3.81 | Cl p → Ca d 39%, Cl p → Sr d 17% and Cl p → Cd s 14% |
| 9.36 | 3.74 | Cl p → Ca d 30%, Cl p → Sr d 15% and Cl p → Rb d 13% |

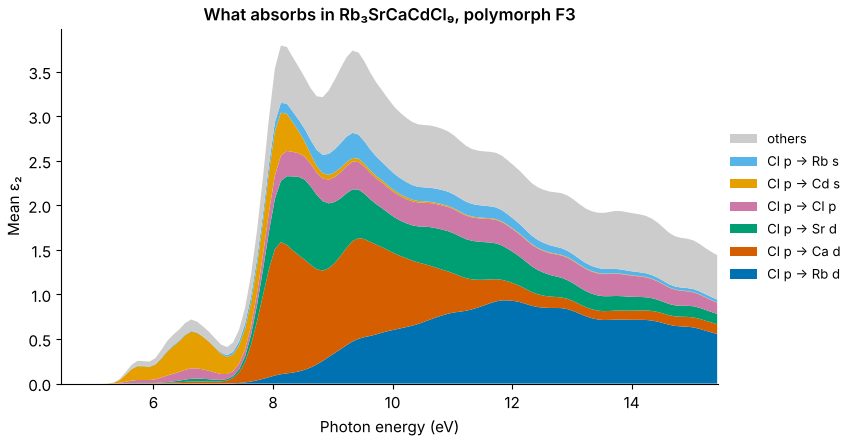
Ordering F3-145 (P1). The mean ε₂, moved up by 0.78 eV to HSE06's gap, smoothed by 0.1 eV and split by the shells on which its transitions start and end. The shares are those at the coarser mesh's points, by the states' weights in the atoms' spheres.

#### Energy loss and films

A fast electron loses energy in proportion to −Im(1/ε), which peaks at a plasmon, where ε₁ passes through zero. A peak at which ε₁ stays far from zero comes from transitions between bands, and the main plasmon can lie above the range shown. Local fields, which are left out, move such peaks, and transitions above 30 eV count here only by their static part. The curve is highest near the end of its range, and isn't reliable there, since local fields can damp such a rise strongly and the calculated bands are running out.

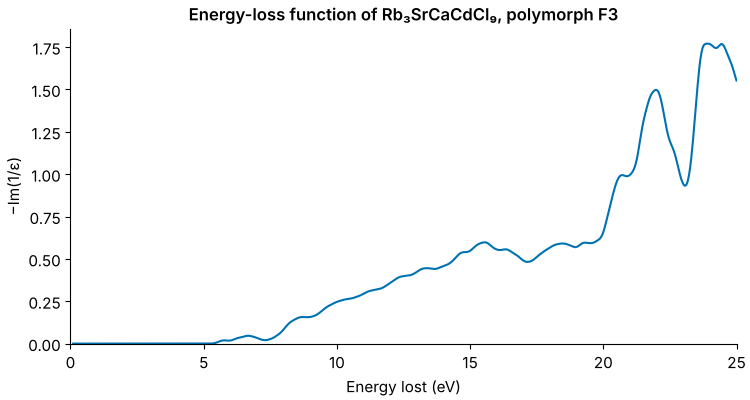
Ordering F3-145 (P1). The loss function of the mean permittivity, as fast electrons would see it at small angles, moved up by 0.78 eV to HSE06's gap, smoothed by 0.1 eV.

| Peak (eV) | −Im(1/ε) | ε₁ there | ε₂ there |
| --- | --- | --- | --- |
| 21.98 | 1.50 | 0.13 | 0.63 |
| 23.90 | 1.77 | 0.13 | 0.54 |

A free-standing film of thickness d passes the share |(1 − r²) e^(iδ) / (1 − r² e^(2iδ))|² of the light, with r = (√ε − 1)/(√ε + 1) and δ = 2π √ε d/λ. The table gives it in %, for the mean permittivity.

| Wavelength (nm) | 50 nm | 200 nm | 1000 nm |
| --- | --- | --- | --- |
| 193 | 57.2 | 12.8 | 0.0 |
| 248 | 81.8 | 98.4 | 77.4 |
| 355 | 75.9 | 98.5 | 79.9 |
| 405 | 77.7 | 81.8 | 79.2 |
| 486 | 81.3 | 79.6 | 98.0 |
| 589 | 85.3 | 95.5 | 82.4 |
| 656 | 87.3 | 99.9 | 98.4 |
| 1064 | 94.3 | 80.8 | 97.0 |
| 1550 | 97.1 | 79.5 | 95.9 |
| 2500 | 98.9 | 87.1 | 83.8 |

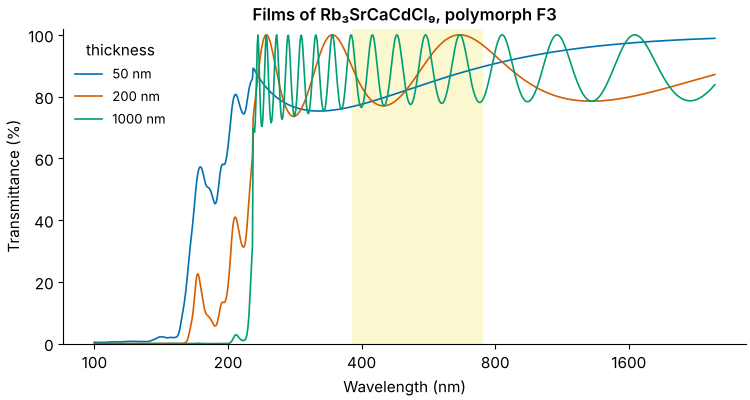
Ordering F3-145 (P1). The transmittance of free-standing films of fine grains, with their interference fringes, moved up by 0.78 eV to HSE06's gap. Yellow marks the visible range.

#### Refractive index

Under the gap the principal indices are the roots of the tensor's eigenvalues, and the birefringence is the greatest less the least. The lattice's part, which lowers the index in the infrared, is left out.

| Wavelength (nm) | Least | Middle | Greatest | Mean | Birefringence |
| --- | --- | --- | --- | --- | --- |
| 248 | 1.815 | 1.821 | 1.823 | 1.820 | 0.008 |
| 355 | 1.712 | 1.713 | 1.716 | 1.713 | 0.004 |
| 405 | 1.695 | 1.695 | 1.698 | 1.696 | 0.004 |
| 486 | 1.679 | 1.679 | 1.682 | 1.680 | 0.003 |
| 589 | 1.668 | 1.669 | 1.671 | 1.669 | 0.003 |
| 656 | 1.663 | 1.664 | 1.667 | 1.665 | 0.003 |
| 1064 | 1.653 | 1.654 | 1.656 | 1.654 | 0.003 |
| 1550 | 1.649 | 1.650 | 1.653 | 1.651 | 0.003 |
| 2500 | 1.647 | 1.648 | 1.651 | 1.649 | 0.003 |
| 5000 | 1.647 | 1.647 | 1.650 | 1.648 | 0.003 |

The Abbe number is (n₅₈₉ − 1)/(n₄₈₆ − n₆₅₆) = 0.6692/0.01526 = 44. Infrared phonons and excitons, which are missing, would both lower it.

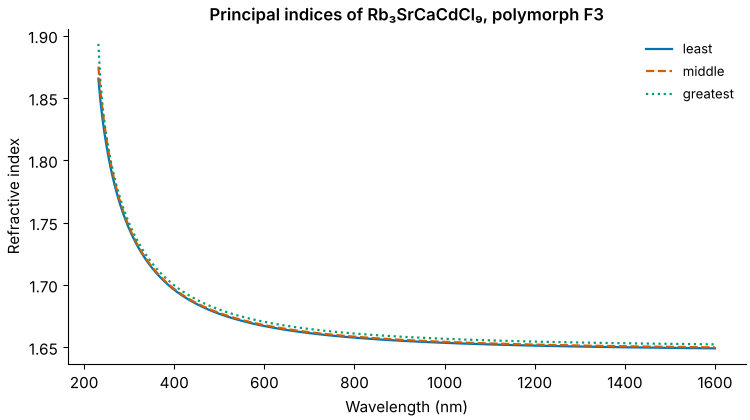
Ordering F3-145 (P1). The three principal refractive indices where the crystal doesn't absorb by direct transitions, moved up by 0.78 eV to HSE06's gap. The lattice's part is left out.

Up to 4.09 eV the mean permittivity fits Sellmeier's form n² = 1.6165 + 1.0985 λ²/(λ² − 0.02109), with λ in µm, and misses by 1.5e-04 as a root mean square. From it come the group index, n − λ dn/dλ, and the dispersion of the group velocity, λ³/(2πc²) d²n/dλ². The lattice's part, which turns the dispersion negative in the infrared, is left out.

| Wavelength (nm) | Index | Group index | Dispersion (fs²/mm) |
| --- | --- | --- | --- |
| 355 | 1.713 | 1.868 | 361 |
| 405 | 1.696 | 1.806 | 277 |
| 486 | 1.680 | 1.750 | 203 |
| 589 | 1.669 | 1.715 | 153 |
| 656 | 1.665 | 1.701 | 132 |
| 1064 | 1.654 | 1.667 | 74 |
| 1550 | 1.651 | 1.657 | 49 |
| 2500 | 1.649 | 1.651 | 30 |

#### Excitons

The gap is indirect, so this is the exciton between the two band edges, and not the one that light makes directly. The band structure's run gave the edges' curvatures along x, y and z, as inverse masses in units of the free electron's: 0.630, 0.031, 0.021 for holes and 1.890, 0.598, 0.430 for electrons. Their means are 0.227 and 0.973, so the reduced mass is μ = 1/(0.227 + 0.973) = 0.833. With the electronic permittivity ε = 2.71, the hydrogen model binds an exciton by 13.606 eV × μ/ε² = 1538 meV, at a radius of 0.529 Å × ε/μ = 1.7 Å. That radius is under 8 Å, the least at which the model is trusted here, so the number only says that the exciton is tightly bound.

#### Error bars

Each value was found again from the coarser mesh's spectrum, and with the gap raised by its own error bar. Its error bar is the root of the sum of the two changes' squares. That covers the sampling of the Brillouin zone alone. The last column has each value with r²SCAN+rVV10's own gap, and so shows how much it hangs on the functional. Neither covers excitons, local fields or the lattice's motion.

|  | Finer mesh | Coarser mesh | Gap raised by its error bar | ± | With no shift |
| --- | --- | --- | --- | --- | --- |
| Mean electronic permittivity after the shift | 2.715 | 2.721 | 2.711 | 0.007 | 2.845 |
| Least principal permittivity | 2.710 | 2.718 | 2.707 | 0.008 | 2.840 |
| Greatest principal permittivity | 2.721 | 2.724 | 2.718 | 0.004 | 2.851 |
| Mean index at 589 nm | 1.6692 | 1.6715 | 1.6680 | 0.0025 | 1.7145 |
| Birefringence at 589 nm without local fields | 0.0034 | 0.0019 | 0.0034 | 0.0015 | 0.0037 |
| Abbe number | 43.8 | 43.3 | 44.1 | 0.6 | 35.4 |
| Energy at which absorption first reaches 1 per µm (eV) | 5.467 | 5.452 | 5.488 | 0.026 | 4.704 |
| Absorption 0.5 eV above the least direct gap (1/µm) | 3.34 | 1.10 | 3.36 | 2.25 | 2.88 |
| Absorption 1 eV above the least direct gap (1/µm) | 9.59 | 11.34 | 9.63 | 1.74 | 8.38 |
| Reflectance at 589 nm (%) | 6.29 | 6.32 | 6.27 | 0.04 | 6.93 |

The error bar of HSE06's gaps is the 0.0220 eV between its two meshes, and covers the mesh alone.

### Ordering F3-820 (P1)

#### Set-up

The cell has 60 atoms, and these vectors in Å, which fix the axes x, y and z and all fractional coordinates: a₁ = (7.5433, -0.0173, 0.0158); a₂ = (-0.0256, 12.9928, 0.0357); a₃ = (3.7921, 6.4975, 18.3302). The ground state is that of r²SCAN+rVV10 in VASP, at 600 eV on a 3×2×1 mesh, with 488 valence electrons.

```
       N       E                     dE             d eps       ncg     rms          rms(c)
DAV:   1    -0.742081188636E+03   -0.74208E+03   -0.17077E+01  2670   0.103E+01    0.168E+01
DAV:   2    -0.742004977668E+03    0.76211E-01   -0.25611E+00  3795   0.466E+00    0.209E+01
DAV:   3    -0.741984764755E+03    0.20213E-01   -0.21958E-01  4500   0.131E+00    0.152E+01
DAV:   4    -0.741872956599E+03    0.11181E+00   -0.37176E-01  3045   0.153E+00    0.309E+00
DAV:   5    -0.741900086722E+03   -0.27130E-01   -0.29834E-01  3720   0.101E+00    0.716E+00
DAV:   6    -0.741896538661E+03    0.35481E-02   -0.19189E-02  4200   0.429E-01    0.685E+00
DAV:   7    -0.741895787437E+03    0.75122E-03   -0.34579E-02  3510   0.349E-01    0.193E+00
DAV:   8    -0.741893886656E+03    0.19008E-02   -0.77959E-03  3480   0.272E-01    0.225E+00
DAV:   9    -0.741893812194E+03    0.74462E-04   -0.47945E-03  3705   0.118E-01    0.201E+00
DAV:  10    -0.741893792309E+03    0.19885E-04   -0.65633E-04  3915   0.675E-02    0.182E+00
DAV:  11    -0.741893662660E+03    0.12965E-03   -0.94623E-05  2700   0.443E-02    0.146E+00
DAV:  12    -0.741893517580E+03    0.14508E-03   -0.25817E-04  3405   0.544E-02    0.490E-01
DAV:  13    -0.741893536928E+03   -0.19348E-04   -0.19756E-04  3180   0.248E-02    0.484E-01
DAV:  14    -0.741893533397E+03    0.35317E-05   -0.85580E-06  1845   0.142E-02
   1 F= -.74189353E+03 E0= -.74189353E+03  d E =-.809402E-30
```

Its density was then held while many empty bands were found on other meshes. ε₂ is the sum of the squared dipoles of all the vertical transitions at each energy, broadened by Gaussians of 0.1 eV, since tetrahedra need too much memory in so large a cell. This treats electrons and holes as independent, so it has no excitons, no local fields and no transitions that need a phonon. These are the optical run's main settings.

```
ENCUT = 600
NBANDS = 730
ISMEAR = 0
SIGMA = 0.1
METAGGA = R2SCAN
LUSE_VDW = True
BPARAM = 11.95
CPARAM = 0.0093
ICHARG = 11
LOPTICS = True
OMEGAMAX = 120
NEDOS = 12001
CSHIFT = 1e-06
```

#### Convergence

On the 2×1×1 mesh VASP's real part begins with the static tensor:

```
  frequency dependent      REAL DIELECTRIC FUNCTION (independent particle, no local field effects) density-density
     E(ev)        X           Y           Z
    0.000000    2.851778    2.852453    2.846294
```

On the 3×2×2 mesh VASP's real part begins with the static tensor:

```
  frequency dependent      REAL DIELECTRIC FUNCTION (independent particle, no local field effects) density-density
     E(ev)        X           Y           Z
    0.000000    2.841411    2.847474    2.847876
```

| Mesh | Distinct points | Bands | Complete to (eV) | Least direct gap (eV) | ε₁(0) along x | Along y | Along z | Mean |
| --- | --- | --- | --- | --- | --- | --- | --- | --- |
| 2×1×1 | 2 | 750 | 24.23 | 4.591 | 2.852 | 2.852 | 2.846 | 2.850 |
| 3×2×2 | 8 | 780 | 25.1 | 4.591 | 2.841 | 2.847 | 2.848 | 2.845 |

A run is complete up to its top band's lowest level, measured from the valence top. VASP rounds the number of bands up to suit its processors, so two meshes can have unlike numbers. The finer mesh is the one used from here on. As a check, the static limit was also summed directly from the dipoles at the mesh's points, as ε = 1 + (8π e²/V) Σ w r²/ΔE, where r² is the squared dipole as a mean over x, y and z, with e² = 14.400 eV Å, V = 1793.96 Å³ and w each point's weight with its spins. That gives 2.845, against 2.846 from VASP. Up to 22 eV, where both runs are complete, this sum is 2.757 on the coarser mesh and 2.750 on the finer. The table shows how this sum and the oscillator strengths build up with the transitions' energy.

| Up to (eV) | ε₁(0) so far | Electrons' worth of strength |
| --- | --- | --- |
| 5 | 1.011 | 0.35 |
| 6 | 1.066 | 2.57 |
| 7 | 1.136 | 6.54 |
| 8 | 1.420 | 27.35 |
| 9 | 1.687 | 52.46 |
| 10 | 1.887 | 75.86 |
| 11 | 2.051 | 99.38 |
| 12 | 2.178 | 121.16 |
| 14 | 2.368 | 162.42 |
| 16 | 2.488 | 197.64 |
| 18 | 2.606 | 241.89 |
| 20 | 2.703 | 286.62 |
| 22 | 2.750 | 313.37 |
| 24 | 2.785 | 337.64 |
| 26 | 2.808 | 355.75 |
| 28 | 2.827 | 373.77 |
| 30 | 2.837 | 384.80 |
| all | 2.845 | 396.76 |

A complete set of bands would give about the cell's 488 electrons, so 91 are missing, all in transitions above 25.1 eV. One electron's strength at the energy ΔE adds (4π e² ħ²/mV)/ΔE² = 0.77 eV²/ΔE² to the static permittivity. So the permittivity here is too low, by at most 91 × 0.77/25.1² = 0.11, and by less as far as those transitions lie higher.

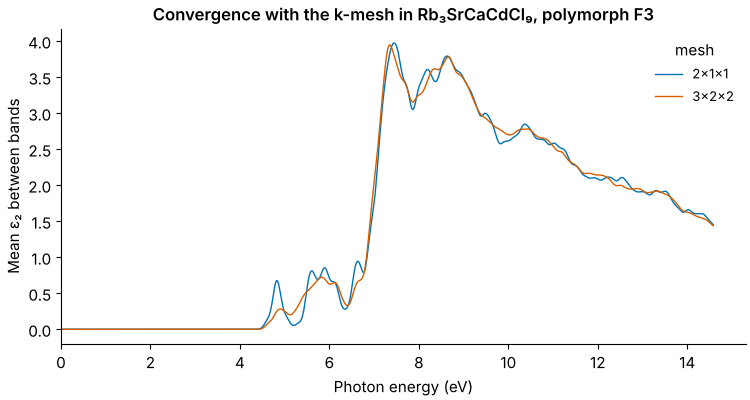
Ordering F3-820 (P1). The mean ε₂ of transitions between bands on each k-mesh, as calculated, with no shift and no further smoothing.

#### The gap

The band edges were sought on the finer mesh and in a further run at the held density, at Γ and at the band edges' own points. These are VASP's levels in eV round the gap, where the edges and the least direct gap lie.

```
 k-point     2 :       0.0000    0.5000    0.0000
  band No.  band energies     occupation
    243      -0.3644      2.00000
    244      -0.3476      2.00000
    245       4.2974      0.00000
    246       5.0068      0.00000
 k-point     1 :       0.0000    0.0000    0.0000
  band No.  band energies     occupation
    243      -0.3694      2.00000
    244      -0.3483      2.00000
    245       4.2425      0.00000
    246       4.9530      0.00000
```

So r²SCAN+rVV10 has the valence top at (0, 0.5, 0) and the conduction bottom at Γ, and its gap is 4.2425 − (-0.3476) = 4.590 eV. The least direct gap is 4.591 eV, at Γ.

A semilocal functional tends to make gaps too narrow, so the levels were calculated again in the hybrid HSE06. A gap needs fewer k-points than a spectrum does. It was run at 500 eV on a 2×1×1 mesh, with the band edges' own points added at no weight where the mesh lacks them. r²SCAN was run first with the same settings and no rVV10, to give the starting orbitals and a gap to compare with.

```
 k-point     3 :       0.0000    0.5000    0.0000
  band No.  band energies     occupation
    243      -0.3503      2.00000
    244      -0.3320      2.00000
    245       4.3296      0.00000
    246       5.0393      0.00000
 k-point     1 :       0.0000    0.0000    0.0000
  band No.  band energies     occupation
    243      -0.3550      2.00000
    244      -0.3327      2.00000
    245       4.2796      0.00000
    246       4.9944      0.00000
```

Its gap is 4.2796 − (-0.3320) = 4.612 eV, and its least direct gap among these few points 4.612 eV. The hybrid then took these settings and cycles.

```
ENCUT = 500
NBANDS = 272
GGA = PE
LHFCALC = True
HFSCREEN = 0.20787
PRECFOCK = Fast
```

```
       N       E                     dE             d eps       ncg     rms          rms(c)
DAV:   1    -0.322841818155E+03   -0.32284E+03   -0.59568E+00  2304   0.879E+00    0.221E+01
DAV:   2    -0.322898988142E+03   -0.57170E-01   -0.36506E-01  2688   0.186E+00    0.182E+01
DAV:   3    -0.322896932083E+03    0.20561E-02   -0.39011E-02  2608   0.475E-01    0.149E+01
DAV:   4    -0.322895202293E+03    0.17298E-02   -0.83446E-03  1808   0.226E-01    0.112E+01
DAV:   5    -0.322894519180E+03    0.68311E-03   -0.22765E-03  1248   0.172E-01    0.845E+00
DAV:   6    -0.322894306008E+03    0.21317E-03   -0.15732E-03  1104   0.211E-01    0.635E+00
DAV:   7    -0.322894307549E+03   -0.15408E-05   -0.16182E-03  1104   0.185E-01
   1 F= -.32289431E+03 E0= -.32289431E+03  d E =-.133702E-25
```

These are its levels at every point that was run.

```
 k-point     1 :       0.0000    0.0000    0.0000
  band No.  band energies     occupation
    243      -0.9305      2.00000
    244      -0.8689      2.00000
    245       4.5004      0.00000
    246       5.2184      0.00000
 k-point     2 :       0.5000    0.0000    0.0000
  band No.  band energies     occupation
    243      -0.9813      2.00000
    244      -0.9160      2.00000
    245       5.4018      0.00000
    246       5.4574      0.00000
 k-point     3 :       0.0000    0.5000    0.0000
  band No.  band energies     occupation
    243      -0.9246      2.00000
    244      -0.8678      2.00000
    245       4.5663      0.00000
    246       5.2956      0.00000
```

The valence top lies at (0, 0.5, 0) and the conduction bottom at Γ, so the gap is 4.5004 − (-0.8678) = 5.368 eV. Among these points the least direct gap is 5.369 eV, at Γ. At the same settings the hybrid thus changes the gap by +0.757 eV. Those settings, with no rVV10, a lower cutoff and fewer points, take the gap from r²SCAN+rVV10's 4.590 to 4.612 eV, which no error bar here covers. Against the gap of the spectrum's own bands, HSE06's lies 5.3682 − 4.5901 = 0.7781 eV higher. Moving all their empty levels up by that puts their least direct gap at 4.591 + 0.778 = 5.37 eV.

For an error bar both were run again on a 1×1×1 mesh. First r²SCAN, then HSE06:

```
 k-point     2 :       0.0000    0.5000    0.0000
  band No.  band energies     occupation
    243      -0.3089      2.00000
    244      -0.2757      2.00000
    245       4.3471      0.00000
    246       5.0480      0.00000
 k-point     1 :       0.0000    0.0000    0.0000
  band No.  band energies     occupation
    243      -0.3125      2.00000
    244      -0.2762      2.00000
    245       4.2963      0.00000
    246       5.0035      0.00000
```

```
 k-point     1 :       0.0000    0.0000    0.0000
  band No.  band energies     occupation
    243      -0.9014      2.00000
    244      -0.8582      2.00000
    245       4.5317      0.00000
    246       5.2394      0.00000
```

Here the gaps are 4.2963 − (-0.2757) = 4.572 eV and 4.5317 − (-0.8582) = 5.390 eV, so the hybrid's change is +0.818 eV. HSE06's gaps on the two meshes differ by |5.3682 − 5.3899| = 0.0217 eV.

Heavy atoms' orbitals make up part of the band edges, so r²SCAN was also run with spinors and spin–orbit coupling, self-consistently on a 2×1×1 mesh with the band edges' own points added. These are the edges without the coupling, and then with it, where each level holds one electron.

```
 k-point     3 :       0.0000    0.5000    0.0000
  band No.  band energies     occupation
    243      -0.6854      2.00000
    244      -0.6673      2.00000
    245       3.9942      0.00000
    246       4.7041      0.00000
 k-point     1 :       0.0000    0.0000    0.0000
  band No.  band energies     occupation
    243      -0.6902      2.00000
    244      -0.6679      2.00000
    245       3.9442      0.00000
    246       4.6592      0.00000
```

```
 k-point     1 :       0.0000    0.0000    0.0000
  band No.  band energies     occupation
    485      -0.6829      1.00000
    486      -0.6829      1.00000
    487      -0.6597      1.00000
    488      -0.6597      1.00000
    489       3.9445      0.00000
    490       3.9445      0.00000
    491       4.6596      0.00000
    492       4.6596      0.00000
```

The gap goes from 3.9442 − (-0.6673) = 4.611 eV to 3.9445 − (-0.6597) = 4.604 eV, a change of -0.007 eV. Added to HSE06's gap, that gives 5.36 eV. The spectrum below leaves the coupling out.

#### Which transitions are allowed

A transition's oscillator strength along an axis is f = ΔE |r|² / (ħ²/2m), with r the dipole between its two states, read from VASP's file WAVEDER. It is added up over degenerate levels, for one spin. ħ²/2m is 3.810 eV Å². Here and below, physical constants are CODATA's. V1 is the highest filled band and C1 the lowest empty one. Here a transition counts as allowed if f reaches 0.05 along some axis, as forbidden if it stays under 0.001, and as weak in between. These are the lowest at the points of the further run, among those from at most the 11 highest filled bands to at most the 7 lowest empty ones, with r²SCAN+rVV10's own energies.

At Γ:

| ΔE (eV) | From | To | r² along x, y, z (Å²) | f along x | f along y | f along z | Kind |
| --- | --- | --- | --- | --- | --- | --- | --- |
| 4.591 | V1 (Cl p 83% and Cd d 15%) | C1 (Cd s 65%, Cl p 14% and Cl s 11%) | 0.1020, 0.0002, 0.0001 | 0.1230 | 0.0003 | 0.0002 | allowed |
| 4.612 | V2 (Cl p 94%) | C1 (Cd s 65%, Cl p 14% and Cl s 11%) | 0.0009, 0.0122, 0.0331 | 0.0010 | 0.0147 | 0.0401 | weak |
| 4.637 | V3 (Cl p 96%) | C1 (Cd s 65%, Cl p 14% and Cl s 11%) | 0.0001, 0.0010, 0.0049 | 0.0001 | 0.0013 | 0.0060 | weak |
| 4.679 | V4 (Cl p 93%) | C1 (Cd s 65%, Cl p 14% and Cl s 11%) | 0.0073, 0.0079, 0.0001 | 0.0090 | 0.0097 | 0.0001 | weak |
| 4.689 | V5 (Cl p 91%) | C1 (Cd s 65%, Cl p 14% and Cl s 11%) | 0.0018, 0.0059, 0.0041 | 0.0023 | 0.0073 | 0.0050 | weak |
| 4.701 | V6 (Cl p 95%) | C1 (Cd s 65%, Cl p 14% and Cl s 11%) | 0.0135, 0.0000, 0.0000 | 0.0167 | 0.0000 | 0.0000 | weak |
| 4.705 | V7 (Cl p 92%) | C1 (Cd s 65%, Cl p 14% and Cl s 11%) | 0.0004, 0.0105, 0.0007 | 0.0006 | 0.0130 | 0.0008 | weak |
| 4.730 | V8 (Cl p 95%) | C1 (Cd s 65%, Cl p 14% and Cl s 11%) | 0.0469, 0.0192, 0.0128 | 0.0582 | 0.0238 | 0.0159 | allowed |
| 4.752 | V9+10 (Cl p 93%) | C1 (Cd s 65%, Cl p 14% and Cl s 11%) | 0.0007, 0.0063, 0.0179 | 0.0008 | 0.0079 | 0.0223 | weak |
| 4.758 | V11 (Cl p 94%) | C1 (Cd s 65%, Cl p 14% and Cl s 11%) | 0.0000, 0.0059, 0.0061 | 0.0000 | 0.0074 | 0.0076 | weak |
| 5.301 | V1 (Cl p 83% and Cd d 15%) | C2 (Cd s 59%, Cl p 16% and Cl s 12%) | 0.0651, 0.0000, 0.0001 | 0.0906 | 0.0000 | 0.0001 | allowed |
| 5.322 | V2 (Cl p 94%) | C2 (Cd s 59%, Cl p 16% and Cl s 12%) | 0.0011, 0.0043, 0.0160 | 0.0015 | 0.0059 | 0.0223 | weak |

At (0, 0.5, 0):

| ΔE (eV) | From | To | r² along x, y, z (Å²) | f along x | f along y | f along z | Kind |
| --- | --- | --- | --- | --- | --- | --- | --- |
| 4.645 | V1 (Cl p 83% and Cd d 15%) | C1 (Cd s 66% and Cl p 15%) | 0.1323, 0.0000, 0.0000 | 0.1613 | 0.0000 | 0.0000 | allowed |
| 4.662 | V2 (Cl p 94%) | C1 (Cd s 66% and Cl p 15%) | 0.0010, 0.0084, 0.0249 | 0.0013 | 0.0102 | 0.0304 | weak |
| 4.695 | V3 (Cl p 96%) | C1 (Cd s 66% and Cl p 15%) | 0.0002, 0.0000, 0.0036 | 0.0003 | 0.0000 | 0.0044 | weak |
| 4.743 | V4 (Cl p 94%) | C1 (Cd s 66% and Cl p 15%) | 0.0018, 0.0009, 0.0001 | 0.0022 | 0.0012 | 0.0002 | weak |
| 4.751 | V5 (Cl p 93%) | C1 (Cd s 66% and Cl p 15%) | 0.0057, 0.0048, 0.0001 | 0.0071 | 0.0059 | 0.0001 | weak |
| 4.769 | V6 (Cl p 94%) | C1 (Cd s 66% and Cl p 15%) | 0.0004, 0.0001, 0.0029 | 0.0005 | 0.0001 | 0.0037 | weak |
| 4.795 | V7+8 (Cl p 92%) | C1 (Cd s 66% and Cl p 15%) | 0.0154, 0.0017, 0.0039 | 0.0194 | 0.0022 | 0.0049 | weak |
| 4.806 | V9 (Cl p 93%) | C1 (Cd s 66% and Cl p 15%) | 0.0022, 0.0001, 0.0001 | 0.0028 | 0.0001 | 0.0002 | weak |
| 4.813 | V10 (Cl p 96%) | C1 (Cd s 66% and Cl p 15%) | 0.0194, 0.0008, 0.0000 | 0.0245 | 0.0010 | 0.0000 | weak |
| 4.823 | V11 (Cl p 96%) | C1 (Cd s 66% and Cl p 15%) | 0.0055, 0.0022, 0.0001 | 0.0069 | 0.0028 | 0.0001 | weak |
| 5.354 | V1 (Cl p 83% and Cd d 15%) | C2 (Cd s 60% and Cl p 16%) | 0.0204, 0.0000, 0.0007 | 0.0287 | 0.0000 | 0.0010 | weak |
| 5.371 | V2 (Cl p 94%) | C2 (Cd s 60% and Cl p 16%) | 0.0007, 0.0022, 0.0136 | 0.0009 | 0.0031 | 0.0192 | weak |

The lowest transition, at Γ, goes from Cl p 83% and Cd d 15% to Cd s 65%, Cl p 14% and Cl s 11%. It is allowed, with f = 0.123 along x.

#### The spectrum

These are rows of VASP's imaginary part, every 0.1 eV and then every 0.5, on the 3×2×2 mesh, from just under the gap, before any shift.

```
  frequency dependent IMAGINARY DIELECTRIC FUNCTION (independent particle, no local field effects) density-density
     E(ev)      X         Y         Z
    4.300000    0.000009    0.000000    0.000001
    4.400000    0.001340    0.000072    0.000147
    4.500000    0.032811    0.002624    0.004820
    4.600000    0.147951    0.021428    0.029882
    4.700000    0.203995    0.091947    0.071107
    4.800000    0.302457    0.208926    0.167971
    4.900000    0.427518    0.181908    0.241618
    5.000000    0.306732    0.158248    0.285004
    5.100000    0.172281    0.166599    0.270638
    5.200000    0.191080    0.226682    0.276423
    5.300000    0.238799    0.370533    0.360677
    5.400000    0.380099    0.463622    0.491660
    5.500000    0.540690    0.500993    0.526280
    5.600000    0.608143    0.565308    0.579718
    5.700000    0.702672    0.559227    0.702808
    5.800000    0.768503    0.648014    0.735803
    5.900000    0.632149    0.739776    0.717840
    6.000000    0.489918    0.712101    0.678954
    6.100000    0.638160    0.632744    0.669437
    6.200000    0.674525    0.533744    0.547263
    6.300000    0.411831    0.415235    0.413780
    6.400000    0.313156    0.359333    0.319311
    6.500000    0.528284    0.436454    0.334416
    6.600000    0.781286    0.602913    0.499996
    6.700000    0.621855    0.694484    0.742615
    6.800000    0.849412    0.795343    0.952280
    6.900000    1.520229    1.386000    1.372269
    7.000000    2.111276    2.126394    1.888996
    7.100000    2.635084    2.720088    2.567761
    7.200000    3.043704    3.523982    3.436375
    7.300000    3.487919    4.085209    4.049162
    7.400000    3.568697    3.997876    4.118330
    7.500000    3.474241    3.758857    3.810412
    7.600000    3.389780    3.642526    3.442190
    7.700000    3.454308    3.491999    3.278952
    7.800000    3.300214    3.252085    3.114211
    7.900000    3.166947    3.255891    3.084775
    8.000000    3.281547    3.251257    3.205403
    8.100000    3.379895    3.242163    3.324385
    8.200000    3.512241    3.376031    3.483225
    8.300000    3.691986    3.556412    3.524848
    8.400000    3.707469    3.598330    3.535771
    8.500000    3.613520    3.654595    3.630861
    8.600000    3.691347    3.795135    3.733230
    8.700000    3.741694    3.779102    3.774652
    8.800000    3.588084    3.621099    3.636422
    8.900000    3.416749    3.564989    3.619250
    9.000000    3.460459    3.453894    3.497214
    9.100000    3.325319    3.341662    3.442378
    9.200000    3.100411    3.195575    3.350059
    9.300000    2.964194    3.009447    3.237777
    9.400000    2.873481    2.904704    3.134815
    9.500000    2.797713    2.924239    3.054633
    9.600000    2.749145    2.908780    2.946568
    9.700000    2.778630    2.822699    2.827414
    9.800000    2.786415    2.798586    2.734836
    9.900000    2.745013    2.757346    2.696661
   10.000000    2.720900    2.685562    2.699040
   10.100000    2.800007    2.676099    2.657856
   10.200000    2.890580    2.749606    2.617594
   10.300000    2.914378    2.808515    2.603476
   10.400000    2.882146    2.807713    2.643938
   10.500000    2.821569    2.781516    2.673943
   10.600000    2.749391    2.705340    2.636595
   10.700000    2.670045    2.720237    2.601835
   10.800000    2.579523    2.755109    2.606466
   10.900000    2.569470    2.663704    2.600385
   11.000000    2.508613    2.544944    2.575341
   11.100000    2.364307    2.530107    2.543245
   11.200000    2.287720    2.542941    2.542476
   11.300000    2.215473    2.457715    2.459471
   11.400000    2.211816    2.356128    2.385494
   11.500000    2.203822    2.273877    2.360081
   11.600000    2.154208    2.203486    2.275266
   11.700000    2.111933    2.122583    2.249076
   11.800000    2.165358    2.135368    2.206161
   11.900000    2.155786    2.160869    2.139976
   12.000000    2.163202    2.142674    2.118475
   12.100000    2.185494    2.070208    2.146707
   12.200000    2.167059    2.031799    2.124886
   12.300000    2.117072    2.029277    2.021264
   12.400000    2.056366    2.018982    1.915628
   12.500000    2.052132    2.020802    1.924021
   12.600000    2.041179    1.959545    1.914782
   12.700000    2.006241    1.911816    1.924727
   12.800000    1.984591    1.901334    1.957357
   12.900000    1.962576    1.924950    1.973069
   13.000000    1.899911    1.902897    1.970300
   13.100000    1.881635    1.895189    1.914278
   13.200000    1.896314    1.905759    1.910807
   13.300000    1.910019    1.927760    1.915672
   13.400000    1.904412    1.904299    1.904625
   13.500000    1.877231    1.833719    1.916808
   13.600000    1.850399    1.800769    1.890617
   13.700000    1.821779    1.754385    1.790949
   13.800000    1.757067    1.675244    1.710606
   13.900000    1.687548    1.625747    1.624186
   14.000000    1.663602    1.592624    1.620789
   14.100000    1.617323    1.572874    1.621349
   14.200000    1.595577    1.532445    1.584051
   14.300000    1.579725    1.506580    1.561709
   14.400000    1.521465    1.524830    1.530344
   14.500000    1.459126    1.498598    1.482728
   15.000000    1.366512    1.325552    1.312342
   15.500000    1.338514    1.414554    1.353743
   16.000000    1.428659    1.417382    1.387835
   16.500000    1.642850    1.629855    1.632329
   17.000000    1.588735    1.619171    1.600623
   17.500000    1.492721    1.509041    1.519066
   18.000000    1.578356    1.517916    1.576123
   18.500000    1.653802    1.588199    1.615557
   19.000000    1.607554    1.581455    1.530273
   19.500000    1.129705    1.197681    1.141001
   20.000000    0.989964    1.001310    1.037229
   20.500000    0.929284    0.910711    0.893420
   21.000000    0.678844    0.669323    0.687672
   21.500000    0.637504    0.634492    0.627252
   22.000000    0.766060    0.734289    0.759132
   22.500000    0.903917    0.891693    0.935897
   23.000000    0.525800    0.542232    0.543329
   23.500000    0.507881    0.487700    0.475532
   24.000000    0.477975    0.432449    0.447279
```

Every transition under 30 eV was moved up by the 0.778 eV that brings the gap to HSE06's, with its dipole kept, and ε₁ was found again. That takes the mean static permittivity from 2.85 to 2.72, with principal values from 2.71 to 2.72.

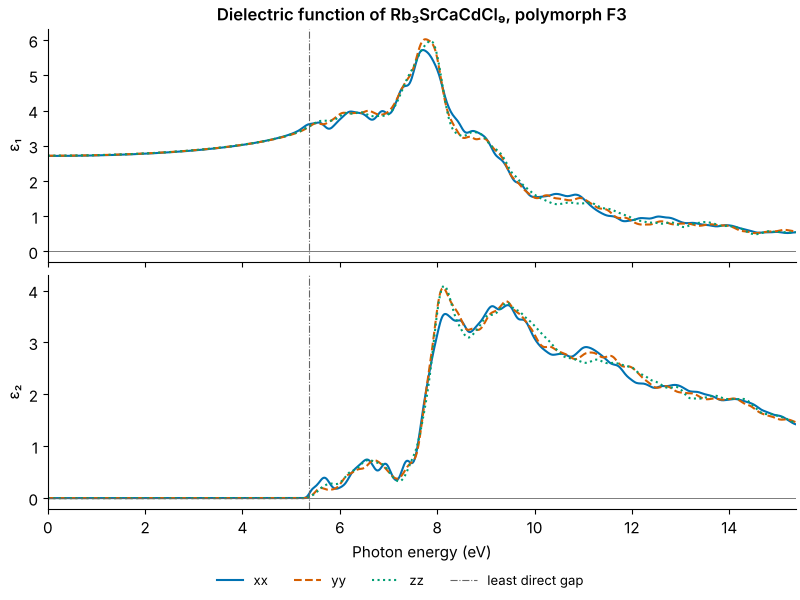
Ordering F3-820 (P1). The real (top) and imaginary (bottom) diagonal parts of the dielectric tensor from independent transitions in r²SCAN+rVV10, moved up by 0.78 eV to HSE06's gap, smoothed by 0.05 eV.

The table gives the tensor that results, in the axes above, each value as a mean over 0.02 eV. The complex index is n + ik = √ε, the absorption coefficient is α = 4πk/λ, and the reflectance face on is |(√ε − 1)/(√ε + 1)|². In the table n, k and α are those of the mean of the tensor's diagonal, and R is the mean over its three principal polarisations.

| Energy (eV) | ε₁ xx | ε₁ yy | ε₁ zz | ε₁ xy | ε₁ xz | ε₁ yz | ε₂ xx | ε₂ yy | ε₂ zz | ε₂ xy | ε₂ xz | ε₂ yz | n | k | α (1/µm) | R (%) |
| --- | --- | --- | --- | --- | --- | --- | --- | --- | --- | --- | --- | --- | --- | --- | --- | --- |
| 0.0 | 2.71 | 2.72 | 2.72 | 0.00 | 0.00 | 0.00 | 0.00 | 0.00 | 0.00 | 0.00 | 0.00 | 0.00 | 1.648 | 0.000 | 0.00 | 6.0 |
| 0.5 | 2.72 | 2.72 | 2.72 | 0.00 | 0.00 | 0.00 | 0.00 | 0.00 | 0.00 | 0.00 | 0.00 | 0.00 | 1.649 | 0.000 | 0.00 | 6.0 |
| 1.0 | 2.73 | 2.73 | 2.73 | 0.00 | 0.00 | 0.00 | 0.00 | 0.00 | 0.00 | 0.00 | 0.00 | 0.00 | 1.653 | 0.000 | 0.00 | 6.1 |
| 1.5 | 2.75 | 2.75 | 2.75 | 0.00 | 0.00 | 0.00 | 0.00 | 0.00 | 0.00 | 0.00 | 0.00 | 0.00 | 1.659 | 0.000 | 0.00 | 6.1 |
| 2.0 | 2.78 | 2.78 | 2.78 | 0.00 | 0.00 | 0.00 | 0.00 | 0.00 | 0.00 | 0.00 | 0.00 | 0.00 | 1.667 | 0.000 | 0.00 | 6.3 |
| 2.5 | 2.82 | 2.82 | 2.82 | 0.00 | 0.00 | 0.01 | 0.00 | 0.00 | 0.00 | 0.00 | 0.00 | 0.00 | 1.679 | 0.000 | 0.00 | 6.4 |
| 3.0 | 2.87 | 2.87 | 2.87 | 0.00 | 0.00 | 0.01 | 0.00 | 0.00 | 0.00 | 0.00 | 0.00 | 0.00 | 1.695 | 0.000 | 0.00 | 6.6 |
| 3.5 | 2.94 | 2.94 | 2.94 | 0.00 | 0.00 | 0.01 | 0.00 | 0.00 | 0.00 | 0.00 | 0.00 | 0.00 | 1.714 | 0.000 | 0.00 | 6.9 |
| 4.0 | 3.03 | 3.03 | 3.03 | 0.00 | 0.00 | 0.01 | 0.00 | 0.00 | 0.00 | 0.00 | 0.00 | 0.00 | 1.740 | 0.000 | 0.00 | 7.3 |
| 4.4 | 3.12 | 3.12 | 3.12 | 0.00 | 0.00 | 0.01 | 0.00 | 0.00 | 0.00 | 0.00 | 0.00 | 0.00 | 1.766 | 0.000 | 0.00 | 7.7 |
| 4.5 | 3.15 | 3.14 | 3.15 | 0.00 | 0.00 | 0.01 | 0.00 | 0.00 | 0.00 | 0.00 | 0.00 | 0.00 | 1.774 | 0.000 | 0.00 | 7.8 |
| 4.6 | 3.18 | 3.17 | 3.18 | 0.00 | 0.00 | 0.01 | 0.00 | 0.00 | 0.00 | 0.00 | 0.00 | 0.00 | 1.782 | 0.000 | 0.00 | 7.9 |
| 4.7 | 3.21 | 3.20 | 3.21 | 0.00 | 0.00 | 0.01 | 0.00 | 0.00 | 0.00 | 0.00 | 0.00 | 0.00 | 1.791 | 0.000 | 0.00 | 8.0 |
| 4.8 | 3.25 | 3.24 | 3.24 | 0.00 | 0.00 | 0.01 | 0.00 | 0.00 | 0.00 | 0.00 | 0.00 | 0.00 | 1.801 | 0.000 | 0.00 | 8.2 |
| 4.9 | 3.29 | 3.27 | 3.28 | 0.00 | 0.00 | 0.01 | 0.00 | 0.00 | 0.00 | 0.00 | 0.00 | 0.00 | 1.811 | 0.000 | 0.00 | 8.3 |
| 5.0 | 3.33 | 3.31 | 3.32 | 0.00 | 0.00 | 0.01 | 0.00 | 0.00 | 0.00 | 0.00 | 0.00 | 0.00 | 1.823 | 0.000 | 0.00 | 8.5 |
| 5.1 | 3.39 | 3.36 | 3.37 | 0.00 | 0.00 | 0.01 | 0.00 | 0.00 | 0.00 | 0.00 | 0.00 | 0.00 | 1.836 | 0.000 | 0.00 | 8.7 |
| 5.2 | 3.47 | 3.41 | 3.42 | 0.00 | 0.00 | 0.01 | 0.00 | 0.00 | 0.00 | 0.00 | 0.00 | 0.00 | 1.853 | 0.000 | 0.00 | 8.9 |
| 5.3 | 3.58 | 3.48 | 3.50 | 0.00 | 0.00 | 0.02 | 0.00 | 0.00 | 0.00 | 0.00 | 0.00 | 0.00 | 1.876 | 0.000 | 0.00 | 9.3 |
| 5.4 | 3.63 | 3.57 | 3.58 | 0.01 | 0.00 | 0.00 | 0.17 | 0.03 | 0.04 | 0.01 | 0.01 | 0.01 | 1.895 | 0.021 | 1.16 | 9.6 |
| 5.5 | 3.64 | 3.66 | 3.66 | -0.02 | -0.01 | -0.01 | 0.22 | 0.12 | 0.09 | 0.03 | 0.01 | -0.02 | 1.912 | 0.037 | 2.08 | 9.8 |
| 5.6 | 3.67 | 3.62 | 3.71 | -0.04 | -0.02 | 0.05 | 0.34 | 0.21 | 0.19 | 0.01 | 0.00 | -0.05 | 1.916 | 0.065 | 3.67 | 9.9 |
| 5.7 | 3.53 | 3.61 | 3.71 | -0.03 | -0.03 | 0.08 | 0.42 | 0.17 | 0.25 | -0.01 | -0.01 | 0.00 | 1.904 | 0.073 | 4.23 | 9.8 |
| 5.8 | 3.46 | 3.69 | 3.71 | -0.01 | -0.01 | 0.07 | 0.27 | 0.16 | 0.29 | -0.02 | -0.03 | 0.06 | 1.904 | 0.063 | 3.69 | 9.7 |
| 5.9 | 3.61 | 3.79 | 3.73 | -0.01 | -0.02 | 0.00 | 0.17 | 0.17 | 0.26 | -0.01 | -0.02 | 0.08 | 1.927 | 0.052 | 3.12 | 10.1 |
| 6.0 | 3.75 | 3.91 | 3.84 | 0.00 | -0.01 | -0.04 | 0.20 | 0.25 | 0.29 | -0.03 | -0.06 | 0.03 | 1.959 | 0.063 | 3.85 | 10.5 |
| 6.1 | 3.88 | 3.95 | 3.92 | 0.04 | 0.04 | 0.00 | 0.26 | 0.40 | 0.39 | -0.01 | -0.04 | -0.02 | 1.981 | 0.088 | 5.46 | 10.9 |
| 6.2 | 3.99 | 3.91 | 3.92 | 0.01 | 0.03 | 0.03 | 0.42 | 0.47 | 0.51 | 0.04 | -0.01 | 0.01 | 1.988 | 0.117 | 7.36 | 11.1 |
| 6.3 | 3.95 | 3.94 | 3.91 | -0.03 | 0.02 | 0.00 | 0.56 | 0.52 | 0.53 | 0.01 | -0.01 | 0.02 | 1.988 | 0.135 | 8.64 | 11.1 |
| 6.4 | 3.94 | 3.92 | 3.97 | 0.00 | 0.03 | 0.01 | 0.63 | 0.57 | 0.61 | -0.02 | -0.01 | -0.01 | 1.991 | 0.151 | 9.79 | 11.2 |
| 6.5 | 3.90 | 3.96 | 3.93 | 0.02 | 0.02 | 0.07 | 0.73 | 0.57 | 0.72 | 0.03 | 0.00 | 0.01 | 1.990 | 0.169 | 11.11 | 11.2 |
| 6.6 | 3.77 | 4.01 | 3.86 | -0.05 | 0.02 | 0.05 | 0.76 | 0.67 | 0.74 | 0.04 | -0.02 | 0.10 | 1.978 | 0.183 | 12.21 | 11.1 |
| 6.7 | 3.72 | 3.93 | 3.83 | -0.05 | 0.05 | -0.07 | 0.58 | 0.74 | 0.71 | -0.03 | -0.01 | 0.09 | 1.964 | 0.173 | 11.72 | 10.9 |
| 6.8 | 3.93 | 3.88 | 3.85 | 0.00 | 0.04 | -0.05 | 0.50 | 0.70 | 0.67 | -0.02 | 0.02 | 0.00 | 1.977 | 0.158 | 10.89 | 11.0 |
| 6.9 | 4.01 | 3.89 | 3.84 | -0.01 | 0.03 | -0.02 | 0.68 | 0.61 | 0.65 | -0.01 | 0.02 | -0.01 | 1.985 | 0.163 | 11.43 | 11.2 |
| 7.0 | 3.87 | 3.96 | 3.88 | -0.01 | 0.02 | 0.01 | 0.62 | 0.51 | 0.52 | -0.01 | 0.03 | -0.03 | 1.980 | 0.138 | 9.82 | 11.0 |
| 7.1 | 4.02 | 4.13 | 4.04 | -0.01 | 0.01 | 0.05 | 0.37 | 0.40 | 0.39 | -0.01 | 0.02 | 0.01 | 2.019 | 0.095 | 6.87 | 11.5 |
| 7.2 | 4.41 | 4.40 | 4.30 | 0.00 | 0.02 | 0.02 | 0.33 | 0.36 | 0.31 | -0.01 | 0.01 | 0.04 | 2.093 | 0.079 | 5.79 | 12.5 |
| 7.3 | 4.72 | 4.70 | 4.65 | 0.00 | 0.03 | 0.03 | 0.61 | 0.47 | 0.36 | 0.00 | 0.02 | 0.03 | 2.169 | 0.110 | 8.16 | 13.7 |
| 7.4 | 4.67 | 4.91 | 4.97 | -0.02 | 0.01 | 0.04 | 0.76 | 0.63 | 0.56 | 0.02 | 0.04 | 0.05 | 2.207 | 0.147 | 11.04 | 14.3 |
| 7.5 | 4.99 | 5.12 | 5.19 | -0.05 | -0.01 | 0.06 | 0.62 | 0.70 | 0.78 | -0.02 | 0.02 | 0.06 | 2.263 | 0.154 | 11.72 | 15.2 |
| 7.6 | 5.57 | 5.64 | 5.51 | -0.02 | 0.00 | 0.07 | 0.97 | 0.88 | 1.02 | -0.07 | -0.01 | 0.16 | 2.369 | 0.202 | 15.59 | 16.8 |
| 7.7 | 5.75 | 6.03 | 5.78 | 0.05 | 0.03 | -0.09 | 1.67 | 1.56 | 1.49 | -0.09 | -0.01 | 0.25 | 2.441 | 0.322 | 25.16 | 18.3 |
| 7.8 | 5.66 | 6.02 | 5.93 | 0.14 | 0.06 | -0.26 | 2.22 | 2.26 | 2.00 | 0.00 | 0.03 | 0.13 | 2.462 | 0.439 | 34.67 | 19.1 |
| 7.9 | 5.47 | 5.94 | 6.02 | 0.08 | -0.01 | -0.24 | 2.74 | 2.88 | 2.75 | 0.15 | 0.07 | -0.05 | 2.475 | 0.564 | 45.13 | 20.1 |
| 8.0 | 5.19 | 5.56 | 5.62 | -0.10 | -0.02 | -0.14 | 3.14 | 3.69 | 3.62 | 0.18 | -0.03 | -0.15 | 2.442 | 0.713 | 57.81 | 20.9 |
| 8.1 | 4.72 | 4.69 | 4.78 | -0.20 | 0.07 | -0.02 | 3.54 | 4.12 | 4.12 | 0.02 | 0.04 | -0.12 | 2.333 | 0.842 | 69.09 | 21.0 |
| 8.2 | 4.20 | 3.99 | 3.97 | -0.14 | -0.06 | -0.01 | 3.55 | 3.95 | 4.06 | -0.08 | 0.07 | -0.09 | 2.196 | 0.877 | 72.86 | 20.0 |
| 8.3 | 3.90 | 3.68 | 3.48 | -0.07 | -0.04 | 0.03 | 3.46 | 3.74 | 3.72 | -0.14 | -0.04 | -0.05 | 2.106 | 0.864 | 72.69 | 19.0 |
| 8.4 | 3.76 | 3.44 | 3.35 | 0.01 | 0.05 | -0.01 | 3.40 | 3.61 | 3.41 | -0.11 | -0.04 | -0.02 | 2.056 | 0.845 | 71.92 | 18.2 |
| 8.5 | 3.52 | 3.22 | 3.27 | 0.03 | 0.07 | -0.01 | 3.45 | 3.43 | 3.24 | -0.09 | 0.05 | -0.06 | 2.010 | 0.839 | 72.32 | 17.7 |
| 8.6 | 3.33 | 3.23 | 3.30 | 0.03 | 0.01 | 0.01 | 3.24 | 3.22 | 3.09 | -0.06 | 0.08 | -0.03 | 1.983 | 0.802 | 69.92 | 16.9 |
| 8.7 | 3.43 | 3.26 | 3.40 | 0.06 | 0.00 | 0.04 | 3.19 | 3.28 | 3.11 | -0.08 | 0.05 | -0.06 | 2.000 | 0.798 | 70.32 | 17.0 |
| 8.8 | 3.40 | 3.16 | 3.38 | 0.08 | 0.00 | 0.08 | 3.31 | 3.24 | 3.23 | -0.02 | 0.06 | 0.03 | 1.996 | 0.816 | 72.82 | 17.2 |
| 8.9 | 3.34 | 3.22 | 3.34 | 0.05 | -0.01 | -0.02 | 3.40 | 3.25 | 3.35 | 0.00 | 0.06 | 0.09 | 1.999 | 0.834 | 75.27 | 17.5 |
| 9.0 | 3.23 | 3.21 | 3.19 | 0.05 | -0.02 | -0.08 | 3.56 | 3.42 | 3.51 | 0.02 | 0.10 | -0.01 | 1.995 | 0.877 | 79.97 | 18.1 |
| 9.1 | 3.00 | 3.03 | 2.99 | 0.02 | -0.12 | 0.00 | 3.71 | 3.58 | 3.53 | 0.04 | 0.10 | -0.05 | 1.962 | 0.919 | 84.80 | 18.4 |
| 9.2 | 2.71 | 2.86 | 2.91 | -0.01 | -0.14 | 0.00 | 3.67 | 3.60 | 3.54 | 0.04 | 0.00 | 0.01 | 1.925 | 0.936 | 87.28 | 18.4 |
| 9.3 | 2.63 | 2.75 | 2.80 | -0.03 | -0.09 | -0.02 | 3.62 | 3.69 | 3.66 | 0.03 | -0.06 | -0.03 | 1.909 | 0.958 | 90.26 | 18.6 |
| 9.4 | 2.48 | 2.50 | 2.59 | -0.06 | -0.02 | 0.03 | 3.71 | 3.82 | 3.76 | -0.02 | -0.06 | -0.04 | 1.878 | 1.002 | 95.46 | 19.1 |
| 9.5 | 2.19 | 2.18 | 2.28 | -0.03 | -0.02 | 0.06 | 3.73 | 3.74 | 3.74 | -0.05 | -0.01 | 0.03 | 1.811 | 1.032 | 99.35 | 19.2 |
| 9.6 | 1.96 | 2.04 | 2.16 | 0.01 | -0.05 | 0.01 | 3.53 | 3.60 | 3.62 | -0.07 | -0.01 | 0.09 | 1.758 | 1.019 | 99.14 | 18.7 |
| 9.7 | 1.95 | 1.89 | 1.98 | 0.05 | -0.06 | -0.07 | 3.42 | 3.56 | 3.61 | -0.04 | -0.05 | 0.05 | 1.728 | 1.021 | 100.39 | 18.5 |
| 9.8 | 1.78 | 1.73 | 1.84 | 0.03 | -0.01 | -0.02 | 3.45 | 3.43 | 3.49 | 0.00 | -0.08 | 0.01 | 1.684 | 1.026 | 101.88 | 18.4 |
| 9.9 | 1.57 | 1.63 | 1.73 | 0.00 | 0.04 | -0.05 | 3.27 | 3.31 | 3.42 | -0.01 | -0.07 | 0.08 | 1.637 | 1.018 | 102.19 | 18.1 |
| 10.0 | 1.54 | 1.51 | 1.61 | 0.00 | 0.06 | -0.14 | 3.07 | 3.16 | 3.32 | -0.04 | -0.01 | 0.03 | 1.596 | 0.996 | 101.00 | 17.5 |
| 10.1 | 1.55 | 1.52 | 1.52 | 0.04 | 0.02 | -0.13 | 2.94 | 2.97 | 3.21 | -0.05 | 0.03 | -0.05 | 1.571 | 0.969 | 99.18 | 16.8 |
| 10.2 | 1.57 | 1.59 | 1.47 | 0.06 | -0.02 | -0.10 | 2.86 | 2.90 | 3.12 | -0.02 | 0.01 | -0.08 | 1.562 | 0.947 | 97.89 | 16.3 |
| 10.3 | 1.58 | 1.59 | 1.40 | 0.06 | -0.02 | -0.08 | 2.78 | 2.93 | 3.03 | -0.01 | -0.01 | -0.09 | 1.551 | 0.939 | 98.06 | 16.1 |
| 10.4 | 1.64 | 1.51 | 1.35 | 0.07 | -0.01 | -0.06 | 2.76 | 2.89 | 2.92 | 0.03 | -0.01 | -0.10 | 1.537 | 0.929 | 97.88 | 15.8 |
| 10.5 | 1.63 | 1.50 | 1.34 | 0.02 | -0.02 | -0.06 | 2.78 | 2.82 | 2.81 | 0.05 | -0.03 | -0.12 | 1.527 | 0.917 | 97.63 | 15.5 |
| 10.6 | 1.59 | 1.48 | 1.36 | 0.02 | 0.01 | -0.02 | 2.78 | 2.79 | 2.72 | 0.02 | -0.04 | -0.16 | 1.519 | 0.911 | 97.89 | 15.3 |
| 10.7 | 1.56 | 1.45 | 1.40 | 0.01 | 0.02 | 0.01 | 2.73 | 2.74 | 2.70 | 0.04 | -0.03 | -0.15 | 1.511 | 0.902 | 97.77 | 15.1 |
| 10.8 | 1.62 | 1.46 | 1.37 | -0.02 | 0.05 | 0.03 | 2.73 | 2.68 | 2.69 | 0.03 | -0.03 | -0.15 | 1.510 | 0.893 | 97.77 | 14.9 |
| 10.9 | 1.61 | 1.52 | 1.36 | -0.01 | 0.05 | 0.07 | 2.82 | 2.69 | 2.65 | 0.00 | 0.03 | -0.16 | 1.516 | 0.896 | 98.98 | 15.0 |
| 11.0 | 1.51 | 1.51 | 1.36 | 0.03 | 0.00 | 0.11 | 2.91 | 2.77 | 2.61 | 0.00 | 0.02 | -0.14 | 1.514 | 0.912 | 101.73 | 15.3 |
| 11.1 | 1.36 | 1.42 | 1.39 | 0.03 | 0.01 | 0.15 | 2.91 | 2.81 | 2.61 | 0.06 | 0.00 | -0.12 | 1.499 | 0.926 | 104.15 | 15.6 |
| 11.2 | 1.24 | 1.33 | 1.37 | -0.04 | 0.01 | 0.16 | 2.87 | 2.81 | 2.66 | 0.08 | 0.00 | -0.07 | 1.482 | 0.938 | 106.45 | 15.8 |
| 11.3 | 1.15 | 1.23 | 1.29 | -0.08 | 0.03 | 0.17 | 2.81 | 2.76 | 2.68 | 0.03 | 0.01 | -0.07 | 1.454 | 0.945 | 108.27 | 16.0 |
| 11.4 | 1.07 | 1.21 | 1.22 | -0.07 | 0.00 | 0.20 | 2.73 | 2.70 | 2.62 | -0.02 | 0.05 | -0.03 | 1.432 | 0.938 | 108.43 | 15.8 |
| 11.5 | 1.01 | 1.19 | 1.22 | -0.03 | -0.01 | 0.22 | 2.64 | 2.73 | 2.59 | -0.03 | 0.02 | 0.02 | 1.419 | 0.936 | 109.11 | 15.7 |
| 11.6 | 1.01 | 1.06 | 1.18 | -0.04 | 0.01 | 0.20 | 2.57 | 2.75 | 2.61 | -0.02 | 0.02 | 0.10 | 1.404 | 0.942 | 110.75 | 15.8 |
| 11.7 | 0.96 | 0.95 | 1.11 | -0.04 | -0.03 | 0.13 | 2.57 | 2.63 | 2.60 | -0.05 | 0.04 | 0.12 | 1.377 | 0.944 | 111.89 | 15.8 |
| 11.8 | 0.86 | 0.95 | 1.06 | -0.01 | -0.03 | 0.12 | 2.47 | 2.53 | 2.57 | -0.06 | 0.00 | 0.10 | 1.352 | 0.934 | 111.66 | 15.6 |
| 11.9 | 0.86 | 0.96 | 1.02 | -0.01 | -0.02 | 0.12 | 2.34 | 2.54 | 2.53 | -0.06 | -0.01 | 0.15 | 1.341 | 0.922 | 111.21 | 15.3 |
| 12.0 | 0.88 | 0.86 | 0.95 | 0.04 | -0.01 | 0.04 | 2.27 | 2.53 | 2.54 | -0.06 | -0.01 | 0.18 | 1.323 | 0.924 | 112.43 | 15.3 |
| 12.1 | 0.93 | 0.79 | 0.87 | 0.04 | -0.01 | 0.00 | 2.21 | 2.44 | 2.43 | -0.03 | -0.01 | 0.11 | 1.299 | 0.909 | 111.44 | 15.0 |
| 12.2 | 0.96 | 0.76 | 0.88 | 0.04 | 0.00 | 0.03 | 2.21 | 2.33 | 2.38 | -0.02 | -0.01 | 0.10 | 1.290 | 0.895 | 110.70 | 14.7 |
| 12.3 | 0.93 | 0.77 | 0.82 | 0.04 | 0.00 | 0.02 | 2.19 | 2.26 | 2.34 | -0.01 | 0.02 | 0.13 | 1.276 | 0.888 | 110.68 | 14.5 |
| 12.4 | 0.93 | 0.76 | 0.82 | 0.04 | -0.03 | -0.03 | 2.14 | 2.18 | 2.26 | 0.00 | 0.00 | 0.12 | 1.263 | 0.869 | 109.23 | 14.0 |
| 12.5 | 0.99 | 0.83 | 0.82 | 0.04 | -0.02 | -0.03 | 2.12 | 2.12 | 2.25 | 0.01 | -0.03 | 0.10 | 1.267 | 0.853 | 108.04 | 13.6 |
| 12.6 | 0.99 | 0.87 | 0.78 | 0.03 | 0.01 | -0.03 | 2.17 | 2.14 | 2.19 | 0.03 | -0.03 | 0.09 | 1.268 | 0.854 | 109.03 | 13.7 |
| 12.7 | 0.96 | 0.83 | 0.80 | 0.00 | 0.03 | -0.03 | 2.15 | 2.16 | 2.13 | 0.02 | -0.02 | 0.09 | 1.261 | 0.851 | 109.60 | 13.6 |
| 12.8 | 0.96 | 0.78 | 0.83 | 0.01 | 0.03 | -0.06 | 2.17 | 2.13 | 2.12 | 0.00 | 0.00 | 0.10 | 1.257 | 0.852 | 110.49 | 13.6 |
| 12.9 | 0.90 | 0.77 | 0.80 | 0.02 | 0.03 | -0.07 | 2.19 | 2.06 | 2.15 | 0.03 | 0.02 | 0.05 | 1.247 | 0.855 | 111.81 | 13.7 |
| 13.0 | 0.84 | 0.80 | 0.71 | -0.02 | 0.00 | -0.05 | 2.16 | 2.04 | 2.11 | 0.04 | 0.05 | 0.06 | 1.229 | 0.855 | 112.60 | 13.7 |
| 13.1 | 0.80 | 0.79 | 0.68 | -0.04 | -0.02 | -0.07 | 2.10 | 2.02 | 1.99 | -0.01 | 0.02 | 0.05 | 1.211 | 0.842 | 111.76 | 13.5 |
| 13.2 | 0.81 | 0.79 | 0.76 | -0.02 | -0.01 | -0.06 | 2.05 | 2.02 | 1.91 | -0.03 | 0.02 | 0.04 | 1.210 | 0.824 | 110.21 | 13.0 |
| 13.3 | 0.81 | 0.74 | 0.80 | 0.00 | -0.02 | -0.07 | 2.05 | 2.01 | 1.93 | -0.02 | 0.02 | 0.03 | 1.210 | 0.825 | 111.18 | 13.0 |
| 13.4 | 0.77 | 0.73 | 0.82 | 0.01 | -0.03 | -0.06 | 2.04 | 1.94 | 1.91 | -0.02 | 0.00 | 0.02 | 1.200 | 0.818 | 111.12 | 12.9 |
| 13.5 | 0.76 | 0.75 | 0.84 | 0.01 | -0.02 | -0.05 | 2.00 | 1.91 | 1.94 | -0.01 | -0.02 | 0.03 | 1.200 | 0.811 | 110.96 | 12.7 |
| 13.6 | 0.74 | 0.78 | 0.82 | -0.01 | 0.01 | -0.08 | 1.98 | 1.91 | 1.96 | -0.01 | -0.01 | 0.03 | 1.201 | 0.812 | 111.94 | 12.7 |
| 13.7 | 0.71 | 0.76 | 0.79 | -0.01 | -0.01 | -0.09 | 1.95 | 1.93 | 1.98 | -0.03 | 0.00 | -0.03 | 1.193 | 0.818 | 113.55 | 12.9 |
| 13.8 | 0.72 | 0.74 | 0.73 | 0.01 | 0.01 | -0.03 | 1.89 | 1.90 | 1.96 | -0.04 | -0.01 | -0.05 | 1.179 | 0.813 | 113.71 | 12.8 |
| 13.9 | 0.75 | 0.74 | 0.72 | 0.03 | 0.00 | 0.00 | 1.89 | 1.90 | 1.91 | -0.05 | 0.01 | -0.01 | 1.177 | 0.805 | 113.46 | 12.6 |
| 14.0 | 0.74 | 0.73 | 0.73 | 0.06 | -0.03 | -0.04 | 1.90 | 1.91 | 1.91 | -0.02 | 0.01 | 0.02 | 1.178 | 0.809 | 114.82 | 12.7 |
| 14.1 | 0.72 | 0.68 | 0.70 | 0.06 | -0.02 | -0.05 | 1.91 | 1.93 | 1.91 | 0.01 | -0.02 | -0.01 | 1.170 | 0.820 | 117.13 | 13.0 |
| 14.2 | 0.67 | 0.60 | 0.67 | 0.04 | -0.01 | -0.04 | 1.90 | 1.89 | 1.91 | 0.03 | -0.03 | 0.00 | 1.152 | 0.825 | 118.71 | 13.3 |
| 14.3 | 0.63 | 0.57 | 0.62 | 0.02 | 0.02 | -0.05 | 1.87 | 1.82 | 1.92 | 0.03 | -0.03 | -0.02 | 1.135 | 0.824 | 119.49 | 13.3 |
| 14.4 | 0.60 | 0.56 | 0.52 | 0.01 | 0.04 | -0.03 | 1.84 | 1.80 | 1.87 | 0.03 | 0.00 | -0.04 | 1.114 | 0.824 | 120.28 | 13.5 |
| 14.5 | 0.56 | 0.52 | 0.49 | -0.01 | 0.02 | -0.01 | 1.81 | 1.74 | 1.77 | 0.02 | 0.02 | -0.04 | 1.089 | 0.814 | 119.69 | 13.4 |
| 14.6 | 0.53 | 0.52 | 0.49 | -0.02 | 0.02 | 0.02 | 1.74 | 1.66 | 1.69 | 0.00 | 0.02 | -0.02 | 1.069 | 0.794 | 117.44 | 12.9 |
| 14.7 | 0.54 | 0.55 | 0.54 | -0.01 | 0.00 | 0.00 | 1.68 | 1.62 | 1.62 | -0.03 | 0.04 | 0.01 | 1.065 | 0.769 | 114.58 | 12.3 |
| 14.8 | 0.54 | 0.57 | 0.58 | 0.03 | -0.02 | -0.01 | 1.65 | 1.59 | 1.62 | -0.02 | 0.02 | -0.01 | 1.067 | 0.760 | 113.94 | 12.0 |
| 14.9 | 0.55 | 0.57 | 0.56 | 0.03 | -0.01 | 0.01 | 1.61 | 1.57 | 1.62 | 0.00 | 0.01 | -0.01 | 1.061 | 0.753 | 113.65 | 11.8 |
| 15.0 | 0.56 | 0.58 | 0.55 | 0.02 | -0.01 | 0.01 | 1.59 | 1.52 | 1.58 | 0.02 | 0.01 | 0.01 | 1.055 | 0.741 | 112.70 | 11.6 |
| 15.1 | 0.53 | 0.62 | 0.55 | 0.01 | -0.01 | 0.00 | 1.57 | 1.51 | 1.56 | 0.01 | 0.02 | 0.02 | 1.052 | 0.734 | 112.34 | 11.4 |
| 15.2 | 0.52 | 0.61 | 0.54 | 0.00 | -0.03 | 0.00 | 1.51 | 1.53 | 1.52 | 0.00 | 0.01 | 0.02 | 1.042 | 0.729 | 112.24 | 11.3 |
| 15.3 | 0.53 | 0.58 | 0.54 | 0.01 | -0.03 | 0.00 | 1.45 | 1.49 | 1.47 | -0.02 | -0.02 | 0.04 | 1.029 | 0.713 | 110.61 | 11.0 |
| 15.5 | 0.61 | 0.58 | 0.58 | 0.03 | 0.00 | -0.05 | 1.34 | 1.37 | 1.38 | 0.01 | -0.01 | 0.03 | 1.019 | 0.670 | 105.20 | 9.9 |
| 16.0 | 0.73 | 0.75 | 0.76 | 0.02 | -0.01 | 0.01 | 1.40 | 1.40 | 1.40 | 0.03 | 0.02 | -0.04 | 1.079 | 0.648 | 105.03 | 9.0 |
| 16.5 | 0.86 | 0.80 | 0.84 | 0.00 | 0.01 | -0.01 | 1.39 | 1.37 | 1.35 | -0.02 | -0.01 | 0.03 | 1.104 | 0.620 | 103.75 | 8.2 |
| 17.0 | 0.93 | 0.95 | 0.94 | 0.03 | -0.01 | -0.02 | 1.53 | 1.50 | 1.52 | 0.01 | -0.01 | -0.07 | 1.166 | 0.650 | 112.07 | 8.8 |
| 17.5 | 0.69 | 0.76 | 0.73 | 0.01 | -0.02 | -0.02 | 1.65 | 1.69 | 1.70 | 0.04 | -0.02 | -0.02 | 1.130 | 0.743 | 131.81 | 11.2 |
| 18.0 | 0.57 | 0.58 | 0.60 | -0.01 | 0.01 | -0.02 | 1.59 | 1.61 | 1.62 | 0.03 | 0.01 | 0.02 | 1.071 | 0.750 | 136.87 | 11.7 |
| 18.5 | 0.55 | 0.49 | 0.52 | 0.01 | 0.02 | -0.01 | 1.52 | 1.51 | 1.52 | 0.00 | -0.02 | -0.02 | 1.030 | 0.736 | 137.94 | 11.6 |
| 19.0 | 0.51 | 0.53 | 0.49 | -0.03 | 0.01 | -0.03 | 1.65 | 1.67 | 1.58 | 0.01 | -0.02 | 0.00 | 1.054 | 0.775 | 149.17 | 12.5 |
| 19.5 | 0.21 | 0.24 | 0.18 | 0.00 | 0.02 | 0.00 | 1.70 | 1.60 | 1.67 | -0.02 | 0.04 | -0.09 | 0.969 | 0.855 | 168.91 | 15.9 |
| 20.0 | -0.13 | -0.07 | -0.07 | -0.01 | 0.00 | 0.05 | 1.50 | 1.52 | 1.47 | -0.02 | 0.00 | 0.00 | 0.839 | 0.893 | 181.10 | 19.7 |
| 20.5 | -0.07 | -0.11 | -0.04 | 0.01 | -0.01 | 0.02 | 1.02 | 1.05 | 1.03 | -0.01 | 0.00 | 0.02 | 0.694 | 0.744 | 154.60 | 18.9 |
| 21.0 | 0.05 | 0.01 | -0.01 | 0.01 | 0.01 | 0.02 | 0.98 | 1.01 | 1.04 | 0.02 | -0.01 | -0.03 | 0.716 | 0.705 | 150.05 | 16.8 |
| 21.5 | -0.02 | -0.02 | -0.01 | -0.01 | 0.00 | 0.01 | 0.79 | 0.75 | 0.78 | 0.01 | 0.00 | 0.04 | 0.614 | 0.629 | 137.00 | 18.2 |
| 22.0 | 0.17 | 0.16 | 0.14 | -0.01 | -0.01 | -0.01 | 0.61 | 0.61 | 0.60 | 0.01 | 0.01 | 0.00 | 0.626 | 0.485 | 108.17 | 13.0 |
| 22.5 | 0.33 | 0.30 | 0.33 | 0.01 | 0.00 | -0.01 | 0.72 | 0.67 | 0.66 | 0.01 | -0.01 | 0.01 | 0.733 | 0.467 | 106.54 | 9.0 |
| 23.0 | 0.29 | 0.30 | 0.36 | 0.00 | 0.02 | -0.01 | 0.90 | 0.86 | 0.85 | 0.01 | -0.03 | -0.03 | 0.789 | 0.553 | 128.86 | 10.0 |
| 23.5 | -0.03 | -0.04 | -0.05 | 0.01 | 0.01 | 0.00 | 0.72 | 0.78 | 0.69 | 0.00 | 0.01 | 0.02 | 0.589 | 0.620 | 147.64 | 19.0 |
| 24.0 | 0.17 | 0.14 | 0.14 | 0.01 | 0.00 | 0.00 | 0.53 | 0.53 | 0.53 | -0.01 | -0.01 | 0.01 | 0.593 | 0.447 | 108.73 | 13.3 |
| 24.5 | 0.23 | 0.21 | 0.23 | 0.00 | 0.01 | 0.00 | 0.47 | 0.48 | 0.46 | 0.00 | 0.00 | 0.00 | 0.610 | 0.386 | 95.91 | 11.0 |
| 25.0 | 0.31 | 0.31 | 0.32 | -0.01 | 0.00 | 0.00 | 0.50 | 0.43 | 0.45 | 0.00 | 0.01 | 0.01 | 0.659 | 0.348 | 88.16 | 8.3 |

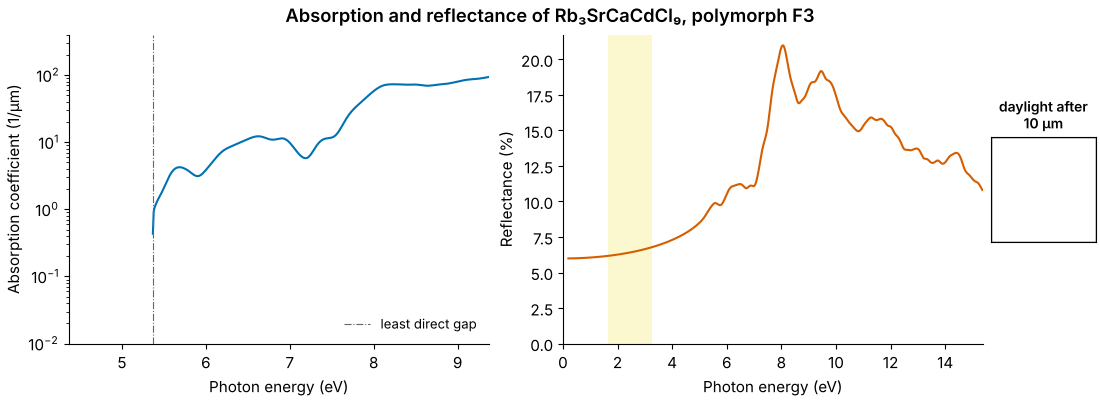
Ordering F3-820 (P1). The absorption coefficient of the mean permittivity (left), and the reflectance face on as a mean over polarisations, smoothed by 0.05 eV (middle), moved up by 0.78 eV to HSE06's gap. Yellow marks the visible range. The square is the colour of daylight after 10 µm of the crystal, with no loss to reflection.

Daylight that has passed 10 µm of the crystal has the CIELAB coordinates L* 100, a* 0, b* 0, which is colourless. With no shift it has L* 100, a* 0, b* 0, which is colourless. Daylight and the eye are the CIE's standards, D65 and the observer of 1931.

These are the most prominent peaks of the mean ε₂ between bands below 15 eV, after smoothing by 0.1 eV. The shares are those of the transitions within 0.25 eV of each, by the shells on which they start and end.

| Energy (eV) | ε₂ | Largest shares |
| --- | --- | --- |
| 6.62 | 0.69 | Cl p → Cd s 57% and Cl p → Cl p 16% |
| 8.18 | 3.78 | Cl p → Ca d 41%, Cl p → Sr d 17% and Cl p → Cd s 13% |
| 9.42 | 3.71 | Cl p → Ca d 30%, Cl p → Sr d 15% and Cl p → Rb d 13% |

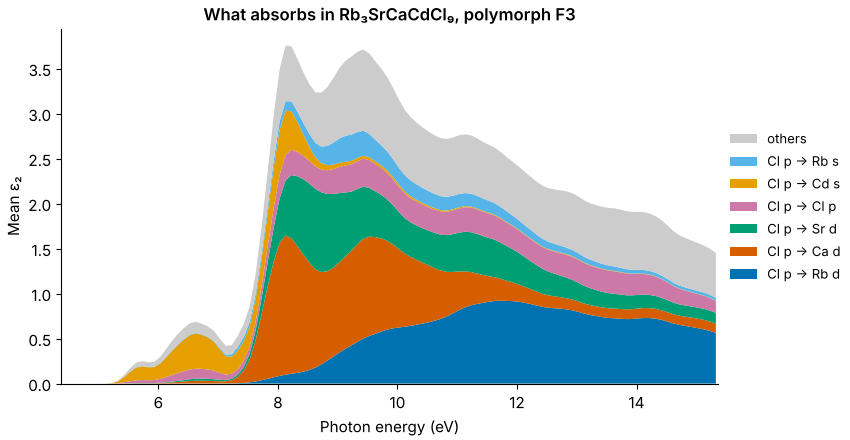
Ordering F3-820 (P1). The mean ε₂, moved up by 0.78 eV to HSE06's gap, smoothed by 0.1 eV and split by the shells on which its transitions start and end. The shares are those at the coarser mesh's points, by the states' weights in the atoms' spheres.

#### Energy loss and films

A fast electron loses energy in proportion to −Im(1/ε), which peaks at a plasmon, where ε₁ passes through zero. A peak at which ε₁ stays far from zero comes from transitions between bands, and the main plasmon can lie above the range shown. Local fields, which are left out, move such peaks, and transitions above 30 eV count here only by their static part. The curve is highest near the end of its range, and isn't reliable there, since local fields can damp such a rise strongly and the calculated bands are running out.

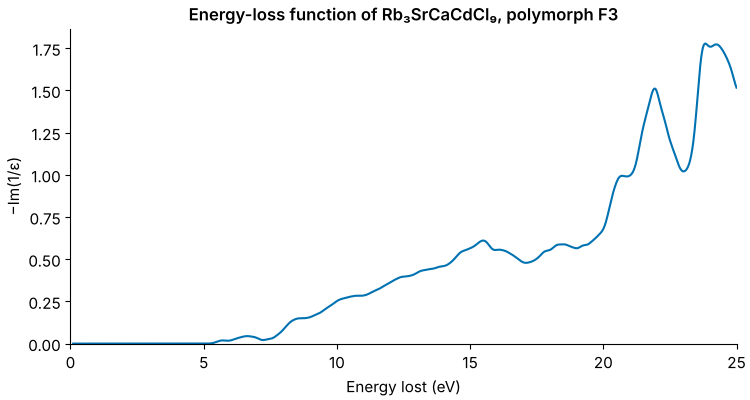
Ordering F3-820 (P1). The loss function of the mean permittivity, as fast electrons would see it at small angles, moved up by 0.78 eV to HSE06's gap, smoothed by 0.1 eV.

| Peak (eV) | −Im(1/ε) | ε₁ there | ε₂ there |
| --- | --- | --- | --- |
| 21.92 | 1.51 | 0.11 | 0.63 |
| 23.82 | 1.78 | 0.11 | 0.53 |

A free-standing film of thickness d passes the share |(1 − r²) e^(iδ) / (1 − r² e^(2iδ))|² of the light, with r = (√ε − 1)/(√ε + 1) and δ = 2π √ε d/λ. The table gives it in %, for the mean permittivity.

| Wavelength (nm) | 50 nm | 200 nm | 1000 nm |
| --- | --- | --- | --- |
| 193 | 54.4 | 10.7 | 0.0 |
| 248 | 81.8 | 98.6 | 79.0 |
| 355 | 75.8 | 98.6 | 80.1 |
| 405 | 77.7 | 81.8 | 79.1 |
| 486 | 81.3 | 79.6 | 98.0 |
| 589 | 85.2 | 95.4 | 82.5 |
| 656 | 87.3 | 99.9 | 98.4 |
| 1064 | 94.3 | 80.8 | 96.9 |
| 1550 | 97.1 | 79.4 | 95.8 |
| 2500 | 98.9 | 87.1 | 83.8 |

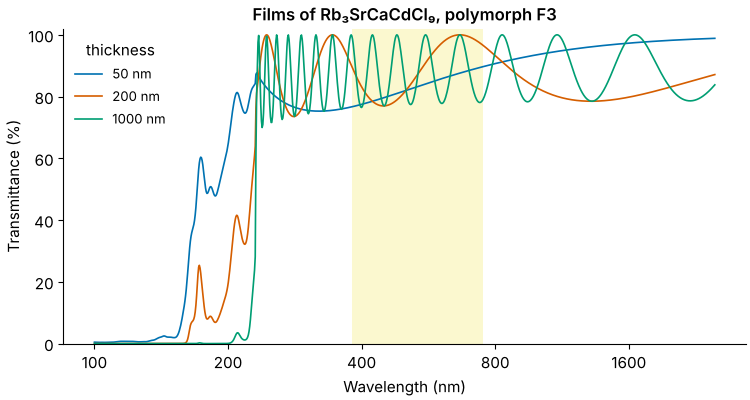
Ordering F3-820 (P1). The transmittance of free-standing films of fine grains, with their interference fringes, moved up by 0.78 eV to HSE06's gap. Yellow marks the visible range.

#### Refractive index

Under the gap the principal indices are the roots of the tensor's eigenvalues, and the birefringence is the greatest less the least. The lattice's part, which lowers the index in the infrared, is left out.

| Wavelength (nm) | Least | Middle | Greatest | Mean | Birefringence |
| --- | --- | --- | --- | --- | --- |
| 248 | 1.818 | 1.824 | 1.826 | 1.823 | 0.008 |
| 355 | 1.712 | 1.714 | 1.716 | 1.714 | 0.005 |
| 405 | 1.695 | 1.697 | 1.699 | 1.697 | 0.004 |
| 486 | 1.679 | 1.681 | 1.683 | 1.681 | 0.004 |
| 589 | 1.668 | 1.670 | 1.672 | 1.670 | 0.004 |
| 656 | 1.663 | 1.665 | 1.667 | 1.665 | 0.004 |
| 1064 | 1.652 | 1.654 | 1.656 | 1.654 | 0.004 |
| 1550 | 1.649 | 1.651 | 1.653 | 1.651 | 0.004 |
| 2500 | 1.647 | 1.649 | 1.651 | 1.649 | 0.004 |
| 5000 | 1.646 | 1.648 | 1.650 | 1.648 | 0.004 |

The Abbe number is (n₅₈₉ − 1)/(n₄₈₆ − n₆₅₆) = 0.6697/0.01534 = 44. Infrared phonons and excitons, which are missing, would both lower it.

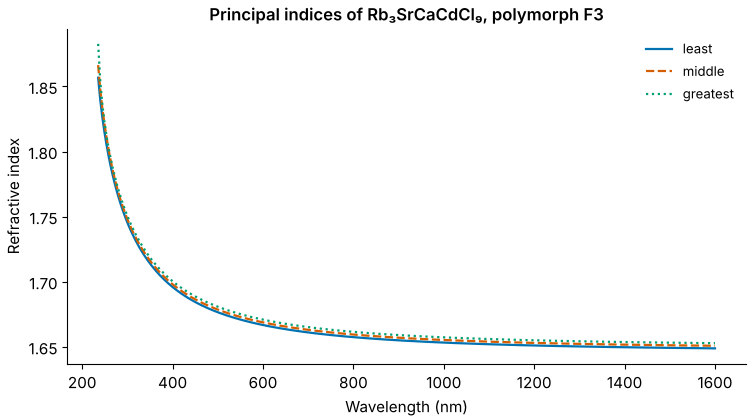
Ordering F3-820 (P1). The three principal refractive indices where the crystal doesn't absorb by direct transitions, moved up by 0.78 eV to HSE06's gap. The lattice's part is left out.

Up to 4.03 eV the mean permittivity fits Sellmeier's form n² = 1.6205 + 1.0957 λ²/(λ² − 0.02123), with λ in µm, and misses by 1.4e-04 as a root mean square. From it come the group index, n − λ dn/dλ, and the dispersion of the group velocity, λ³/(2πc²) d²n/dλ². The lattice's part, which turns the dispersion negative in the infrared, is left out.

| Wavelength (nm) | Index | Group index | Dispersion (fs²/mm) |
| --- | --- | --- | --- |
| 355 | 1.714 | 1.870 | 364 |
| 405 | 1.697 | 1.807 | 279 |
| 486 | 1.681 | 1.751 | 204 |
| 589 | 1.670 | 1.715 | 154 |
| 656 | 1.665 | 1.701 | 133 |
| 1064 | 1.654 | 1.667 | 75 |
| 1550 | 1.651 | 1.657 | 50 |
| 2500 | 1.649 | 1.651 | 30 |

#### Excitons

The gap is indirect, so this is the exciton between the two band edges, and not the one that light makes directly. The band structure's run gave the edges' curvatures along x, y and z, as inverse masses in units of the free electron's: 1.018, 0.021, 0.094 for holes and 1.995, 0.577, 0.420 for electrons. Their means are 0.378 and 0.997, so the reduced mass is μ = 1/(0.378 + 0.997) = 0.727. With the electronic permittivity ε = 2.72, the hydrogen model binds an exciton by 13.606 eV × μ/ε² = 1341 meV, at a radius of 0.529 Å × ε/μ = 2.0 Å. That radius is under 8 Å, the least at which the model is trusted here, so the number only says that the exciton is tightly bound.

#### Error bars

Each value was found again from the coarser mesh's spectrum, and with the gap raised by its own error bar. Its error bar is the root of the sum of the two changes' squares. That covers the sampling of the Brillouin zone alone. The last column has each value with r²SCAN+rVV10's own gap, and so shows how much it hangs on the functional. Neither covers excitons, local fields or the lattice's motion.

|  | Finer mesh | Coarser mesh | Gap raised by its error bar | ± | With no shift |
| --- | --- | --- | --- | --- | --- |
| Mean electronic permittivity after the shift | 2.716 | 2.723 | 2.713 | 0.007 | 2.845 |
| Least principal permittivity | 2.710 | 2.716 | 2.706 | 0.008 | 2.838 |
| Greatest principal permittivity | 2.723 | 2.728 | 2.719 | 0.006 | 2.853 |
| Mean index at 589 nm | 1.6697 | 1.6720 | 1.6685 | 0.0026 | 1.7149 |
| Birefringence at 589 nm without local fields | 0.0042 | 0.0038 | 0.0042 | 0.0003 | 0.0046 |
| Abbe number | 43.7 | 43.1 | 43.9 | 0.7 | 35.2 |
| Energy at which absorption first reaches 1 per µm (eV) | 5.383 | 5.371 | 5.404 | 0.024 | 4.625 |
| Absorption 0.5 eV above the least direct gap (1/µm) | 3.21 | 1.99 | 3.22 | 1.22 | 2.76 |
| Absorption 1 eV above the least direct gap (1/µm) | 9.41 | 12.85 | 9.45 | 3.44 | 8.21 |
| Reflectance at 589 nm (%) | 6.29 | 6.33 | 6.28 | 0.04 | 6.93 |

The error bar of HSE06's gaps is the 0.0217 eV between its two meshes, and covers the mesh alone.

### Means over the orderings

The weights are scaled to add to one: 0.438, 0.348 and 0.214. The spread is the weighted standard deviation, and the error bar is the weighted mean of the orderings' own.

|  | F3-23 (P1) | F3-145 (P1) | F3-820 (P1) | Weighted mean | Spread |
| --- | --- | --- | --- | --- | --- |
| Gap in r²SCAN+rVV10 (eV) | 4.31 | 4.67 | 4.59 | 4.49 | 0.17 |
| Least direct gap in r²SCAN+rVV10 (eV) | 4.31 | 4.67 | 4.59 | 4.50 | 0.17 |
| Gap in HSE06 (eV) | 5.07 | 5.45 | 5.37 | 5.27 ± 0.02 | 0.17 |
| Least direct gap after the shift (eV) | 5.07 | 5.45 | 5.37 | 5.27 ± 0.02 | 0.17 |
| Change of the gap by spin–orbit coupling (eV) | -0.01 | -0.01 | -0.01 | -0.01 | 0.00 |
| Gap in HSE06 with r²SCAN's spin–orbit change (eV) | 5.07 | 5.44 | 5.36 | 5.26 ± 0.02 | 0.17 |
| Mean electronic permittivity after the shift | 2.72 | 2.71 | 2.72 | 2.72 ± 0.01 | 0.00 |
| Most that the missing bands could add to it, by the sum rule | 0.11 | 0.11 | 0.11 | 0.11 | 0.00 |
| Least principal permittivity | 2.72 | 2.71 | 2.71 | 2.71 ± 0.01 | 0.00 |
| Greatest principal permittivity | 2.73 | 2.72 | 2.72 | 2.73 ± 0.01 | 0.00 |
| Mean permittivity with no shift | 2.85 | 2.84 | 2.85 | 2.85 | 0.00 |
| Mean index at 589 nm | 1.672 | 1.669 | 1.670 | 1.671 ± 0.002 | 0.001 |
| Birefringence at 589 nm without local fields | 0.004 | 0.003 | 0.004 | 0.004 ± 0.003 | 0.000 |
| Abbe number | 43 | 44 | 44 | 43 ± 1 | 0 |
| Energy at which absorption first reaches 1 per µm (eV) | 5.34 | 5.47 | 5.38 | 5.39 ± 0.06 | 0.06 |
| Absorption 0.5 eV above the least direct gap (1/µm) | 8.4 | 3.3 | 3.2 | 5.5 ± 1.7 | 2.6 |
| Absorption 1 eV above the least direct gap (1/µm) | 1.8 | 9.6 | 9.4 | 6.1 ± 1.7 | 3.8 |
| Exciton's radius in the hydrogen model (Å) | 2.0 | 1.7 | 2.0 | 1.9 | 0.1 |
| Reflectance at 589 nm (%) | 6.3 | 6.3 | 6.3 | 6.3 ± 0.1 | 0.0 |

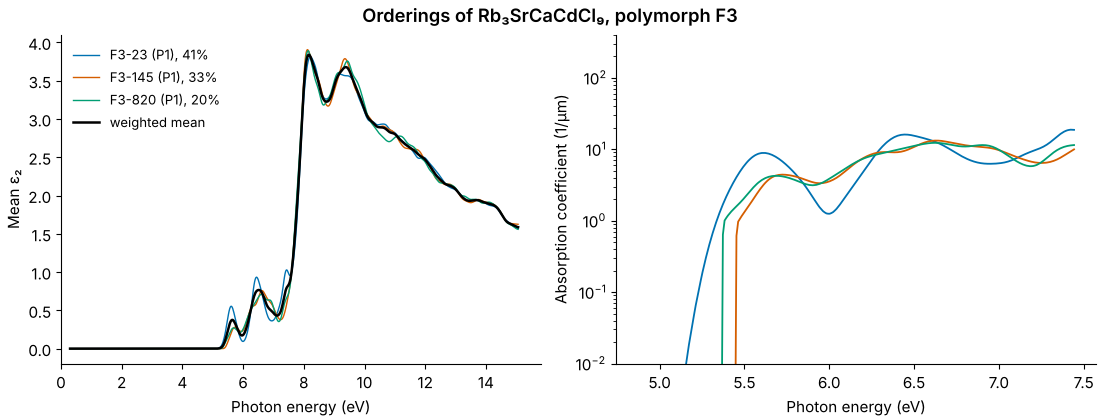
The mean ε₂ of each ordering, with the weight that it stands for at 300 K, and their weighted mean, smoothed by 0.05 eV (left), and each one's absorption near its edge (right). Any shift is each ordering's own.

### Limits

The shift rests on HSE06. Another hybrid can give another gap, which the error bars don't cover.

The exciton's radius is too small for the hydrogen model, so its binding is only a rough size.

Local fields differ between the axes, so they can change the birefringence by far more than its error bar here. A self-consistent response to a field includes them, and this spectrum doesn't.

Gaussians at a few k-points give the absorption just above the edge as separate bumps, and what they spill under the least direct gap is cut from ε₂ but kept in ε₁. So the onset and any thin film's efficiency are rough.



Further known sources of error: the limited number of empty bands; a numerical error that none of the above covers.

## Carrier masses

The bands are VASP's, in r²SCAN, with a Hubbard U where the polymorph has one.

### Carrier masses of Rb3SrCaCdCl9 (F3)

The values are means over the orderings F3-1 (6%), F3-23 (41%), F3-145 (33%) and F3-820 (20%), by the shares that they stand for at 300 K. Each is treated as a perfect crystal, so the scattering by disorder among them is left out.

### Ordering F3-1

#### The bands

The cell, in Å, is the one relaxed in r²SCAN+rVV10, with 60 atoms. Tensors below are in its Cartesian frame, directions in square brackets are the nearest short multiples of its vectors, within 8°, and k-points are fractions of its reciprocal vectors.

```
    0.0000     7.5609     0.0000
   -4.1070     0.0000    12.1725
   19.4653    -3.7804    -0.0175
```

The density was found in r²SCAN without spin–orbit coupling, in VASP, with plane waves to 500 eV on a 4×2×4 mesh. rVV10, which serves the forces, is left out.

VASP printed these iterations, with the energy, its change and the residuals:

```
       N       E                     dE             d eps       ncg     rms          rms(c)
DAV:   1    -0.757037241673E+03   -0.75704E+03   -0.12441E+01 10155   0.872E+00    0.662E+01
DAV:   2    -0.756965402849E+03    0.71839E-01   -0.13441E+00 13515   0.334E+00    0.123E+01
DAV:   3    -0.757002408371E+03   -0.37006E-01   -0.35559E-01 16095   0.983E-01    0.179E+01
DAV:   4    -0.757003557729E+03   -0.11494E-02   -0.30642E-02 13860   0.386E-01    0.151E+01
DAV:   5    -0.757019630463E+03   -0.16073E-01   -0.17089E-01 13470   0.573E-01    0.278E+01
DAV:   6    -0.757008199374E+03    0.11431E-01   -0.28619E-02 11940   0.293E-01    0.198E+01
DAV:   7    -0.757003996109E+03    0.42033E-02   -0.88473E-02 14880   0.266E-01    0.343E+00
DAV:   8    -0.757004613118E+03   -0.61701E-03   -0.78345E-03  8895   0.140E-01    0.853E-01
DAV:   9    -0.757005141678E+03   -0.52856E-03   -0.30786E-03  8910   0.804E-02    0.453E+00
DAV:  10    -0.757004869894E+03    0.27178E-03   -0.51812E-04  7110   0.547E-02    0.362E+00
DAV:  11    -0.757004555718E+03    0.31418E-03   -0.99535E-04  8475   0.489E-02    0.116E+00
DAV:  12    -0.757004545799E+03    0.99187E-05   -0.33807E-04  7305   0.379E-02    0.173E-01
DAV:  13    -0.757004551991E+03   -0.61921E-05   -0.94649E-05  6660   0.307E-02
   1 F= -.75700455E+03 E0= -.75700455E+03  d E =-.745678E-23
```

Transport needs the bands' slopes within a few kT of each edge, which a uniform mesh smooths over where a valley is narrow. So the levels were found on a 6×4×6 mesh. No band bends sharply enough near an edge to need a finer spacing there. The mesh has 47 distinct k-points. 78 valence and 4 conduction bands come within 1.2 eV of the edges, and BoltzTraP2 fitted each by a Fourier series that reaches 204 Å in real space. The density, the levels and the fit took 8336 s on 60 CPUs (AMD EPYC).

These are the levels in eV that VASP returned at those k-points, beginning with the nearest to either edge. V1 is the highest valence level and C1 the lowest conduction level.

| k | V3 | V2 | V1 | C1 | C2 | C3 |
| --- | --- | --- | --- | --- | --- | --- |
| (0, 0, 0) | −0.3982 | −0.3867 | −0.3772 | 4.8064 | 5.0905 | 5.2713 |
| (0, 0.5, 0.333) | −0.4102 | −0.3828 | −0.3729 | 5.0605 | 5.0688 | 5.2085 |
| (0, 0.5, 0.167) | −0.4109 | −0.3842 | −0.3739 | 5.0567 | 5.0646 | 5.2138 |
| (0.5, 0.5, 0) | −0.4061 | −0.4007 | −0.3748 | 5.0713 | 5.0740 | 5.3790 |
| (0, 0.25, 0.167) | −0.4022 | −0.3862 | −0.3767 | 4.9108 | 5.1041 | 5.2275 |
| (0, 0.25, 0.333) | −0.3999 | −0.3873 | −0.3767 | 4.9264 | 5.1048 | 5.2096 |
| (0, 0.5, 0.5) | −0.4111 | −0.3770 | −0.3770 | 5.0666 | 5.0666 | 5.2083 |
| (0, 0, 0.167) | −0.3982 | −0.3868 | −0.3777 | 4.8183 | 5.0900 | 5.2547 |
| (0, 0.25, −0.167) | −0.4018 | −0.3820 | −0.3781 | 4.8890 | 5.1034 | 5.2512 |
| (0, 0, 0.333) | −0.3980 | −0.3872 | −0.3789 | 4.8450 | 5.0890 | 5.2187 |
| (0, 0.25, 0.5) | −0.3983 | −0.3837 | −0.3791 | 4.9215 | 5.1047 | 5.2142 |
| (0, 0.25, 0) | −0.4035 | −0.3810 | −0.3792 | 4.8929 | 5.1035 | 5.2476 |
| (0, 0.5, 0) | −0.4118 | −0.3793 | −0.3793 | 5.0587 | 5.0587 | 5.2185 |
| (0.5, 0.5, 0.167) | −0.4149 | −0.3904 | −0.3793 | 5.0719 | 5.0733 | 5.3800 |
| (0, 0, 0.5) | −0.3978 | −0.3875 | −0.3795 | 4.8602 | 5.0885 | 5.1989 |
| (0, 0.25, −0.333) | −0.3989 | −0.3819 | −0.3796 | 4.9022 | 5.1041 | 5.2356 |
| (0.333, 0.5, 0) | −0.4275 | −0.3987 | −0.3835 | 5.0956 | 5.0977 | 5.3133 |
| (0.333, 0.5, 0.167) | −0.4214 | −0.4059 | −0.3863 | 5.0953 | 5.0974 | 5.3138 |
| (0.167, 0.5, 0.167) | −0.4282 | −0.4047 | −0.3875 | 5.1041 | 5.1093 | 5.2154 |
| (0.333, 0.5, −0.167) | −0.4369 | −0.3883 | −0.3882 | 5.0968 | 5.0968 | 5.3146 |
| (0.167, 0.25, −0.333) | −0.4213 | −0.4101 | −0.3890 | 4.9774 | 5.1416 | 5.2410 |
| (0.167, 0.25, −0.167) | −0.4197 | −0.4094 | −0.3902 | 4.9773 | 5.1406 | 5.2393 |
| (0.167, 0.5, 0.333) | −0.4315 | −0.3986 | −0.3907 | 5.1049 | 5.1075 | 5.2169 |
| (0.167, 0.25, 0.5) | −0.4191 | −0.4076 | −0.3911 | 4.9875 | 5.1428 | 5.2324 |
| (0.167, 0.5, 0) | −0.4284 | −0.3998 | −0.3911 | 5.1058 | 5.1085 | 5.2157 |
| (0.333, 0.25, 0.167) | −0.4303 | −0.4083 | −0.3916 | 5.0875 | 5.1359 | 5.2787 |
| (0.333, 0.25, 0) | −0.4307 | −0.4003 | −0.3923 | 5.0897 | 5.1357 | 5.2749 |
| (0.5, 0.25, 0) | −0.4281 | −0.4099 | −0.3927 | 5.0991 | 5.1006 | 5.3408 |
| (0.333, 0.25, −0.167) | −0.4328 | −0.3995 | −0.3942 | 5.0905 | 5.1348 | 5.2730 |
| (0.333, 0.25, −0.333) | −0.4313 | −0.4085 | −0.3943 | 5.0890 | 5.1341 | 5.2748 |
| (0.167, 0.25, 0.333) | −0.4179 | −0.4053 | −0.3947 | 4.9983 | 5.1429 | 5.2211 |
| (0.333, 0.25, 0.333) | −0.4310 | −0.4129 | −0.3947 | 5.0860 | 5.1352 | 5.2804 |
| (0.167, 0.25, 0) | −0.4146 | −0.4068 | −0.3951 | 4.9874 | 5.1407 | 5.2289 |
| (0.5, 0.25, 0.333) | −0.4299 | −0.4065 | −0.3953 | 5.0991 | 5.1007 | 5.3408 |
| (0.333, 0.5, 0.333) | −0.4321 | −0.3958 | −0.3958 | 5.0962 | 5.0962 | 5.3157 |
| (0.333, 0.25, 0.5) | −0.4291 | −0.4137 | −0.3962 | 5.0867 | 5.1343 | 5.2785 |
| (0.5, 0.25, 0.167) | −0.4260 | −0.4053 | −0.3967 | 5.0988 | 5.1009 | 5.3408 |
| (0.167, 0.25, 0.167) | −0.4156 | −0.4058 | −0.3971 | 4.9983 | 5.1419 | 5.2193 |
| (0.167, 0, 0.167) | −0.4182 | −0.4091 | −0.3974 | 4.9285 | 5.1338 | 5.2374 |
| (0.167, 0, 0.333) | −0.4162 | −0.4087 | −0.3975 | 4.9446 | 5.1338 | 5.2200 |
| (0.167, 0, 0) | −0.4204 | −0.4077 | −0.3988 | 4.9141 | 5.1337 | 5.2531 |
| (0.333, 0, −0.167) | −0.4341 | −0.4291 | −0.4024 | 5.0906 | 5.1713 | 5.2488 |
| (0.333, 0, 0) | −0.4347 | −0.4265 | −0.4052 | 5.0915 | 5.1713 | 5.2483 |
| (0.5, 0, 0.167) | −0.4443 | −0.4313 | −0.4063 | 5.1346 | 5.1376 | 5.2957 |
| (0.5, 0, 0) | −0.4480 | −0.4285 | −0.4067 | 5.1352 | 5.1369 | 5.2958 |
| (0.333, 0, 0.167) | −0.4358 | −0.4243 | −0.4100 | 5.0934 | 5.1714 | 5.2473 |
| (0.333, 0, 0.333) | −0.4382 | −0.4236 | −0.4116 | 5.0943 | 5.1715 | 5.2468 |

BoltzTraP2 returned −0.3721 eV for the valence band's top and 4.8064 eV for the conduction band's bottom. Their difference is a gap of 5.178 eV, against 5.139 eV in the run that relaxed the cell, which had rVV10 and other settings. A semilocal gap is too narrow, and a hybrid functional widens it by mixing in exact exchange. In separate runs in our DFT code, the dielectric-dependent hybrid of r²SCAN made this state's gap 2.795 eV wider than r²SCAN did, so for transport the two sides were moved that much further apart. That matters only for carriers that heat excites across it, and leaves the masses as they are.

A series can swing between its points, so 36 further k-points beside the edges were calculated and kept out of the fit:

| k | V1 calculated | V1 fitted | C1 calculated | C1 fitted |
| --- | --- | --- | --- | --- |
| (0.005, −0.018, 0) | −0.3773 | −0.3773 | 4.8070 | 4.8068 |
| (−0.026, −0.013, 0.054) | −0.3785 | −0.3782 | 4.8100 | 4.8098 |
| (−0.016, 0.048, −0.063) | −0.3782 | −0.3778 | 4.8117 | 4.8104 |
| (−0.068, 0.088, 0.047) | −0.3851 | −0.3830 | 4.8378 | 4.8348 |
| (0.005, −0.018, 0.166) | −0.3781 | −0.3778 | 4.8179 | 4.8177 |
| (−0.026, −0.013, 0.22) | −0.3792 | −0.3788 | 4.8261 | 4.8260 |
| (−0.016, 0.048, 0.104) | −0.3775 | −0.3780 | 4.8170 | 4.8158 |
| (−0.068, 0.088, 0.214) | −0.3839 | −0.3832 | 4.8551 | 4.8522 |
| (0.005, −0.018, 0.333) | −0.3792 | −0.3790 | 4.8444 | 4.8442 |
| (−0.026, −0.013, 0.387) | −0.3802 | −0.3798 | 4.8527 | 4.8523 |
| (−0.016, 0.048, 0.27) | −0.3780 | −0.3786 | 4.8412 | 4.8400 |
| (−0.068, 0.088, 0.381) | −0.3843 | −0.3834 | 4.8787 | 4.8746 |
| (0.005, −0.018, 0.5) | −0.3795 | −0.3795 | 4.8607 | 4.8604 |
| (−0.026, −0.013, −0.446) | −0.3803 | −0.3801 | 4.8621 | 4.8614 |
| (−0.016, 0.048, 0.437) | −0.3793 | −0.3795 | 4.8624 | 4.8607 |
| (−0.068, 0.088, −0.453) | −0.3855 | −0.3836 | 4.8828 | 4.8782 |
| (0.005, 0.232, 0.166) | −0.3767 | −0.3769 | 4.9008 | 4.8983 |
| (−0.026, 0.237, 0.22) | −0.3775 | −0.3775 | 4.9106 | 4.9092 |
| (−0.016, 0.298, 0.104) | −0.3782 | −0.3778 | 4.9335 | 4.9430 |
| (−0.068, 0.338, 0.214) | −0.3825 | −0.3814 | 4.9809 | 4.9986 |
| (0.005, 0.232, −0.167) | −0.3789 | −0.3783 | 4.8788 | 4.8763 |
| (−0.026, 0.237, −0.113) | −0.3793 | −0.3789 | 4.8831 | 4.8817 |
| (−0.016, 0.298, −0.23) | −0.3763 | −0.3776 | 4.9224 | 4.9320 |
| (−0.068, 0.338, −0.119) | −0.3780 | −0.3793 | 4.9608 | 4.9799 |
| (0.005, 0.482, 0.166) | −0.3742 | −0.3741 | 5.0555 | 5.0569 |
| (−0.026, 0.487, 0.22) | −0.3741 | −0.3736 | 5.0610 | 5.0590 |
| (−0.016, −0.452, 0.104) | −0.3755 | −0.3764 | 5.0278 | 5.0468 |
| (−0.068, −0.412, 0.214) | −0.3766 | −0.3778 | 5.0111 | 5.0360 |
| (0.005, 0.482, 0.333) | −0.3731 | −0.3729 | 5.0598 | 5.0604 |
| (−0.026, 0.487, 0.387) | −0.3742 | −0.3746 | 5.0637 | 5.0637 |
| (−0.016, −0.452, 0.27) | −0.3727 | −0.3730 | 5.0288 | 5.0471 |
| (−0.068, −0.412, 0.381) | −0.3773 | −0.3789 | 5.0160 | 5.0410 |
| (−0.495, 0.482, 0) | −0.3749 | −0.3750 | 5.0714 | 5.0715 |
| (0.474, 0.487, 0.054) | −0.3754 | −0.3758 | 5.0722 | 5.0722 |
| (0.484, −0.452, −0.063) | −0.3763 | −0.3769 | 5.0725 | 5.0729 |
| (0.432, −0.412, 0.047) | −0.3797 | −0.3817 | 5.0780 | 5.0803 |

Over all the bands, weighted by how near each level is to its edge, the root mean square miss is 2.2 meV. The series overshoots the calculated edges by 1 meV at most.

#### Valleys and band edges

A valley is a minimum of a band's distance from the gap. Minima with a barrier of under 15 meV between them count as one valley, which is placed at a point of symmetry if it holds one, and its depth is that of its lowest point. These lie within 0.3 eV of their edge. Copies are those that symmetry makes, less any that are joined in that way, and more copies or bands hold more carriers at the same energy.

| Carriers | k | Depth (eV) | Copies | Bands |
| --- | --- | --- | --- | --- |
| holes | (0, 0.5, 0.5) | 0.000 | 1 | 2 |
| holes | (0, 0, 0.5) | 0.024 | 1 | 1 |
| holes | (0.5, 0.5, 0) | 0.034 | 1 | 1 |
| holes | (0, 0.5, 0.5) | 0.039 | 1 | 1 |
| holes | (0, 0, 0) | 0.058 | 1 | 2 |
| holes | (0.354, 0.5, −0.167) | 0.076 | 1 | 1 |
| holes | (0, 0, 0) | 0.082 | 1 | 1 |
| holes | (0, 0, 0.5) | 0.107 | 1 | 6 |
| holes | (0, 0.5, 0) | 0.167 | 1 | 1 |
| holes | (0, 0, 0) | 0.177 | 1 | 4 |
| electrons | (0, 0, 0) | 0.000 | 1 | 1 |
| electrons | (0, 0.5, 0) | 0.252 | 1 | 1 |
| electrons | (0.5, 0.5, 0) | 0.265 | 1 | 2 |
| electrons | (0, 0, 0.5) | 0.282 | 1 | 1 |

The highest valence band is 0.04 eV wide among the calculated points, and the lowest conduction band 0.33 eV.

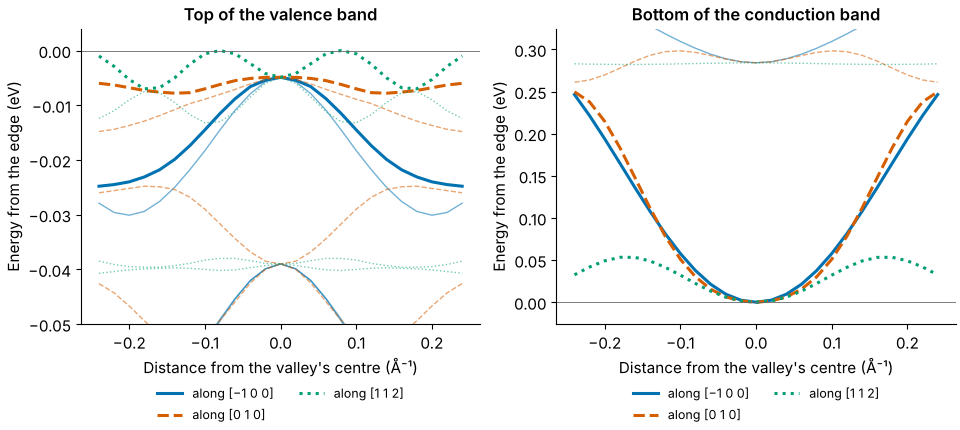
The interpolated bands of ordering F3-1 of Rb3SrCaCdCl9 (F3) near each edge, in r²SCAN, along the three principal axes of that side's conductivity. Thick lines are the band at the edge, and thin ones any of the next three that come into view. The two panels have their own scales.

The band at the holes' edge, in eV from that edge, through k = (0, 0.5, 0.5):

| Distance (Å⁻¹) | Along [−1 0 0] | Along [0 1 0] | Along [1 1 2] |
| --- | --- | --- | --- |
| −0.24 | −0.0248 | −0.0060 | −0.0010 |
| −0.22 | −0.0245 | −0.0063 | −0.0029 |
| −0.20 | −0.0240 | −0.0068 | −0.0053 |
| −0.18 | −0.0231 | −0.0073 | −0.0070 |
| −0.16 | −0.0218 | −0.0076 | −0.0068 |
| −0.14 | −0.0199 | −0.0078 | −0.0050 |
| −0.12 | −0.0174 | −0.0077 | −0.0025 |
| −0.10 | −0.0145 | −0.0070 | −0.0006 |
| −0.08 | −0.0115 | −0.0062 | 0.0000 |
| −0.06 | −0.0088 | −0.0055 | −0.0006 |
| −0.04 | −0.0066 | −0.0051 | −0.0024 |
| −0.02 | −0.0054 | −0.0049 | −0.0042 |
| 0.00 | −0.0049 | −0.0049 | −0.0049 |
| 0.02 | −0.0054 | −0.0049 | −0.0042 |
| 0.04 | −0.0066 | −0.0051 | −0.0024 |
| 0.06 | −0.0088 | −0.0055 | −0.0006 |
| 0.08 | −0.0115 | −0.0062 | 0.0000 |
| 0.10 | −0.0145 | −0.0070 | −0.0006 |
| 0.12 | −0.0174 | −0.0077 | −0.0025 |
| 0.14 | −0.0199 | −0.0078 | −0.0050 |
| 0.16 | −0.0218 | −0.0076 | −0.0068 |
| 0.18 | −0.0231 | −0.0073 | −0.0070 |
| 0.20 | −0.0240 | −0.0068 | −0.0053 |
| 0.22 | −0.0245 | −0.0063 | −0.0029 |
| 0.24 | −0.0248 | −0.0060 | −0.0010 |

Its rise is its mean move away from the gap at ±0.04 Å⁻¹, and a parabola has m/mₑ = 3.81 eV Å² × k² over that rise. These masses are the fitted series' at this one point, and the next section's average over all the warm carriers. A rise that is smaller than the fit's miss of 2.2 meV gives only a rough one.

| Along | Rise (meV) | Mass (mₑ) |
| --- | --- | --- |
| [−1 0 0] | 1.70 | 3.6 |
| [0 1 0] | 0.20 | flat |
| [1 1 2] | −2.50 | bends towards the gap |

The band at the electrons' edge, in eV from that edge, through k = (0, 0, 0):

| Distance (Å⁻¹) | Along [−1 0 0] | Along [0 1 0] | Along [1 1 2] |
| --- | --- | --- | --- |
| −0.24 | 0.2464 | 0.2497 | 0.0325 |
| −0.22 | 0.2213 | 0.2376 | 0.0418 |
| −0.20 | 0.1938 | 0.2146 | 0.0491 |
| −0.18 | 0.1650 | 0.1834 | 0.0533 |
| −0.16 | 0.1359 | 0.1477 | 0.0532 |
| −0.14 | 0.1077 | 0.1115 | 0.0489 |
| −0.12 | 0.0813 | 0.0783 | 0.0414 |
| −0.10 | 0.0577 | 0.0509 | 0.0321 |
| −0.08 | 0.0375 | 0.0301 | 0.0222 |
| −0.06 | 0.0213 | 0.0155 | 0.0132 |
| −0.04 | 0.0095 | 0.0063 | 0.0060 |
| −0.02 | 0.0024 | 0.0015 | 0.0015 |
| 0.00 | 0.0000 | 0.0000 | 0.0000 |
| 0.02 | 0.0024 | 0.0015 | 0.0015 |
| 0.04 | 0.0095 | 0.0063 | 0.0060 |
| 0.06 | 0.0213 | 0.0155 | 0.0132 |
| 0.08 | 0.0375 | 0.0301 | 0.0222 |
| 0.10 | 0.0577 | 0.0509 | 0.0321 |
| 0.12 | 0.0813 | 0.0783 | 0.0414 |
| 0.14 | 0.1077 | 0.1115 | 0.0489 |
| 0.16 | 0.1359 | 0.1477 | 0.0532 |
| 0.18 | 0.1650 | 0.1834 | 0.0533 |
| 0.20 | 0.1938 | 0.2146 | 0.0491 |
| 0.22 | 0.2213 | 0.2376 | 0.0418 |
| 0.24 | 0.2464 | 0.2497 | 0.0325 |

Its rises and masses are found in the same way.

| Along | Rise (meV) | Mass (mₑ) |
| --- | --- | --- |
| [−1 0 0] | 9.50 | 0.64 |
| [0 1 0] | 6.30 | 0.97 |
| [1 1 2] | 6.00 | 1.0 |

#### Effective masses

The mass that counts for conduction averages over every valley and band that the carriers occupy. With one time τ between collisions, σ = ne²τ/m, so the calculated σ/τ and n give the tensor 1/m without any knowledge of τ.

For holes at 300 K, BoltzTraP2 returned these densities and conductivities, with σ/τ in 10¹⁶ S/(m s):

| Fermi level into the band (eV) | Holes per cm³ | xx | xy | xz | yy | yz | zz |
| --- | --- | --- | --- | --- | --- | --- | --- |
| −0.300 | 1.20×10¹⁶ | 0.0006 | 0.0000 | −0.0002 | 0.0019 | 0.0000 | 0.0011 |
| −0.280 | 2.61×10¹⁶ | 0.0014 | 0.0000 | −0.0005 | 0.0042 | 0.0000 | 0.0023 |
| −0.260 | 5.66×10¹⁶ | 0.0030 | 0.0000 | −0.0010 | 0.0090 | 0.0000 | 0.0051 |
| −0.240 | 1.23×10¹⁷ | 0.0066 | 0.0000 | −0.0022 | 0.0196 | 0.0000 | 0.0110 |
| −0.220 | 2.66×10¹⁷ | 0.0142 | 0.0000 | −0.0047 | 0.0425 | 0.0000 | 0.0239 |
| −0.200 | 5.77×10¹⁷ | 0.0309 | 0.0000 | −0.0102 | 0.0920 | 0.0000 | 0.0517 |
| −0.180 | 1.25×10¹⁸ | 0.0669 | 0.0000 | −0.0220 | 0.1994 | 0.0000 | 0.1121 |
| −0.160 | 2.71×10¹⁸ | 0.1449 | 0.0000 | −0.0478 | 0.4320 | 0.0000 | 0.2427 |
| −0.140 | 5.86×10¹⁸ | 0.3135 | 0.0000 | −0.1034 | 0.9347 | 0.0000 | 0.5254 |
| −0.120 | 1.27×10¹⁹ | 0.6771 | 0.0000 | −0.2234 | 2.0184 | 0.0000 | 1.1353 |
| −0.100 | 2.74×10¹⁹ | 1.4563 | −0.0001 | −0.4814 | 4.3395 | 0.0000 | 2.4444 |
| −0.080 | 5.88×10¹⁹ | 3.1037 | −0.0002 | −1.0296 | 9.2429 | 0.0000 | 5.2228 |

Between those rows, the 1.0×10¹⁷ holes per cm³ of a net doping of 10¹⁷ have this σ/τ, in the same unit:

```
    0.005355     0.000000    -0.001765
    0.000000     0.015961     0.000000
   -0.001765     0.000000     0.008971
```

Dividing by ne²/mₑ = 0.2818, also in that unit, gives 1/m in 1/mₑ:

```
    0.01900     0.00000    -0.00626
    0.00000     0.05664     0.00000
   -0.00626     0.00000     0.03183
```

Its principal masses are 18 along [1 0 0], 29 along [0 1 0] and over 30 along [1 1 2]. The conductivity mass of grains side by side is their harmonic mean, 27.9 mₑ. The Fermi level lies 0.245 eV from the edge, inside the gap, where one parabolic band of free electrons would hold 1.90×10¹⁵ per cm³. The density-of-states mass is therefore (1.00×10¹⁷/1.90×10¹⁵)^(2/3) = 14.0 mₑ.

With four different tenths of the k-points left out of the fit, though never the two at the edges, the conductivity mass is 28.22, 28.21, 28.64 and 28.16. Its largest change, 0.73 mₑ, is taken as the error from the sampling.

For electrons at 300 K, BoltzTraP2 returned these densities and conductivities, with σ/τ in 10¹⁶ S/(m s):

| Fermi level into the band (eV) | Electrons per cm³ | xx | xy | xz | yy | yz | zz |
| --- | --- | --- | --- | --- | --- | --- | --- |
| −0.190 | 1.37×10¹⁶ | 0.0200 | 0.0000 | −0.0103 | 0.0536 | 0.0000 | 0.0483 |
| −0.170 | 2.97×10¹⁶ | 0.0432 | 0.0000 | −0.0224 | 0.1162 | 0.0000 | 0.1047 |
| −0.150 | 6.43×10¹⁶ | 0.0936 | 0.0000 | −0.0485 | 0.2516 | 0.0000 | 0.2269 |
| −0.130 | 1.39×10¹⁷ | 0.2026 | 0.0000 | −0.1050 | 0.5448 | 0.0000 | 0.4914 |
| −0.110 | 3.01×10¹⁷ | 0.4375 | 0.0000 | −0.2273 | 1.1776 | 0.0001 | 1.0625 |
| −0.090 | 6.49×10¹⁷ | 0.9407 | −0.0001 | −0.4912 | 2.5373 | 0.0002 | 2.2908 |
| −0.070 | 1.39×10¹⁸ | 2.0038 | −0.0002 | −1.0577 | 5.4304 | 0.0003 | 4.9096 |
| −0.050 | 2.94×10¹⁸ | 4.1885 | −0.0005 | −2.2606 | 11.4630 | 0.0008 | 10.3928 |
| −0.030 | 6.07×10¹⁸ | 8.4399 | −0.0011 | −4.7605 | 23.5595 | 0.0020 | 21.4788 |
| −0.010 | 1.20×10¹⁹ | 15.9476 | −0.0022 | −9.7492 | 46.2109 | 0.0047 | 42.5582 |
| +0.010 | 2.22×10¹⁹ | 27.3605 | −0.0039 | −19.0528 | 84.4930 | 0.0096 | 79.1021 |
| +0.030 | 3.80×10¹⁹ | 41.6789 | −0.0052 | −34.7834 | 141.4670 | 0.0151 | 135.5650 |
| +0.050 | 5.97×10¹⁹ | 56.4313 | −0.0048 | −58.3179 | 215.7250 | 0.0173 | 212.8960 |
| +0.070 | 8.66×10¹⁹ | 69.5381 | −0.0030 | −89.1538 | 301.2640 | 0.0167 | 307.5200 |

Between those rows, the 1.0×10¹⁷ electrons per cm³ of a net doping of 10¹⁷ have this σ/τ, in the same unit:

```
    0.1455     0.0000    -0.0754
    0.0000     0.3910     0.0000
   -0.0754     0.0000     0.3527
```

Dividing by ne²/mₑ = 0.2818, also in that unit, gives 1/m in 1/mₑ:

```
    0.516     0.000    -0.267
    0.000     1.388     0.000
   -0.267     0.000     1.252
```

Its principal masses are 0.72 along [1 0 0], 0.75 along [0 1 0] and 2.3 along [1 1 2]. The conductivity mass of grains side by side is their harmonic mean, 0.951 mₑ. The Fermi level lies 0.139 eV from the edge, inside the gap, where one parabolic band of free electrons would hold 1.18×10¹⁷ per cm³. The density-of-states mass is therefore (1.00×10¹⁷/1.18×10¹⁷)^(2/3) = 0.897 mₑ.

With four different tenths of the k-points left out of the fit, though never the two at the edges, the conductivity mass is 0.9447, 0.9490, 0.9514 and 0.9492. Its largest change, 0.0061 mₑ, is taken as the error from the sampling. BoltzTraP2's four fits and sums, for both carriers, took 52 s on 4 CPUs (AMD EPYC).

Hotter carriers reach further from the edge, where a band is no longer a parabola and other valleys begin:

| Carriers | T (K) | Lightest | Middle | Heaviest | Conductivity mass | Density-of-states mass |
| --- | --- | --- | --- | --- | --- | --- |
| holes | 300 | 17.7 | 29.1 | over 30 | 27.9 | 14.0 |
| holes | 600 | over 30 | over 30 | over 30 | over 30 | 12.6 |
| holes | 900 | over 30 | over 30 | over 30 | over 30 | 11.8 |
| electrons | 300 | 0.721 | 0.747 | 2.33 | 0.951 | 0.897 |
| electrons | 600 | 0.861 | 0.948 | 5.57 | 1.25 | 0.941 |
| electrons | 900 | 1.27 | 1.46 | 12.1 | 1.93 | 1.06 |

#### The undoped crystal

A band holds carriers as N = 2(m kT/2πħ²)^(3/2) levels at its edge would, with m the density-of-states mass above. Heat then excites nᵢ = √(N_c N_v) exp(−E_g/2kT) of each kind. The gap is 5.178 + 2.795 = 7.973 eV, with the correction from the dielectric-dependent hybrid of r²SCAN, and is kept at its value for atoms at rest. Hybrids differ in how much exact exchange they mix in, and so in the gap. In the calculation of this polymorph's optics, HSE06 widens it by 5.267 − 4.494 = 0.773 eV. That would multiply nᵢ at 300 K by exp((2.795 − 0.773) eV/2kT), which is about 9.6×10¹⁶, and shows how uncertain nᵢ is.

| T (K) | N_c (per cm³) | N_v (per cm³) | E_g/2kT | nᵢ (per cm³) | Fermi level above the valence top (eV) |
| --- | --- | --- | --- | --- | --- |
| 300 | 2.13×10¹⁹ | 1.32×10²¹ | 154.21 | 1.78×10⁻⁴⁷ | 4.040 |
| 600 | 6.48×10¹⁹ | 3.19×10²¹ | 77.11 | 1.48×10⁻¹³ | 4.087 |
| 900 | 1.42×10²⁰ | 5.27×10²¹ | 51.40 | 0.0410 | 4.127 |

#### The Hall effect

With one kind of carrier alone, a Hall measurement gives n/r in place of the carriers' density n. With one time between collisions, the factor r is 1 for a single parabolic band, and departs from it where bands are warped or where light and heavy carriers conduct together. The sums were taken on a mesh of 75×45×27. For each carrier, S is the sum of v²(−∂f/∂E) along an axis, in 1/mₑ, and A is that of the slopes times the band's curvature in the plane of two axes, in 1/mₑ². For a field along axis 3, r₃ = A₁₂/(S₁S₂), and likewise for the others. None is given where the carriers would have to move along an axis with a mass over 3, since they would hop. A time that changes with energy would raise r. The fit and these sums took 34 s on 16 CPUs (Intel Xeon @ 2.80GHz).

For electrons, axes 1, 2 and 3 lie along [1 0 0], [0 −1 0] and [1 1 2].

| T (K) | Per cm³ | S₁ | S₂ | S₃ | A₂₃ | A₁₃ | A₁₂ | r₁ | r₂ | r₃ |
| --- | --- | --- | --- | --- | --- | --- | --- | --- | --- | --- |
| 300 | 10¹⁷ | 1.387 | 1.338 | 0.4293 | 0.6029 | 0.6511 | 1.863 | 1.05 | 1.09 | 1.00 |
| 300 | 10¹⁹ | 1.369 | 1.350 | 0.3856 | 0.5553 | 0.5827 | 1.857 | 1.07 | 1.10 | 1.00 |
| 300 | 10²⁰ | 1.210 | 1.379 | 0.1412 | 0.2434 | 0.2060 | 1.689 | 1.25 | 1.21 | 1.01 |
| 600 | 10¹⁷ | 1.055 | 1.161 | 0.1794 | 0.2739 | 0.2667 | 1.391 | 1.31 | 1.41 | 1.14 |
| 600 | 10¹⁹ | 1.038 | 1.152 | 0.1673 | 0.2578 | 0.2481 | 1.367 | 1.34 | 1.43 | 1.14 |
| 600 | 10²⁰ | 0.8870 | 1.043 | 0.09099 | 0.1491 | 0.1314 | 1.132 | 1.57 | 1.63 | 1.22 |
| 900 | 10¹⁷ | 0.6848 | 0.7863 | 0.08297 | 0.1283 | 0.1199 | 0.8349 | 1.97 | 2.11 | 1.55 |
| 900 | 10¹⁹ | 0.6739 | 0.7761 | 0.07935 | 0.1230 | 0.1143 | 0.8184 | 2.00 | 2.14 | 1.56 |
| 900 | 10²⁰ | 0.5826 | 0.6857 | 0.05423 | 0.08504 | 0.07614 | 0.6793 | 2.29 | 2.41 | 1.70 |

### Ordering F3-23

#### The bands

The cell, in Å, is the one relaxed in r²SCAN+rVV10, with 60 atoms. Tensors below are in its Cartesian frame, directions in square brackets are the nearest short multiples of its vectors, within 8°, and k-points are fractions of its reciprocal vectors.

```
    7.5570    -0.0026     0.0030
   -0.0005    12.8496    -0.0295
    3.7803     6.3411    18.4390
```

The density was found in r²SCAN without spin–orbit coupling, in VASP, with plane waves to 500 eV on a 4×2×2 mesh. rVV10, which serves the forces, is left out. The last run stopped on the change in energy, with the density's residual still at 0.039.

VASP printed these iterations, with the energy, its change and the residuals:

```
       N       E                     dE             d eps       ncg     rms          rms(c)
DAV:   1    -0.757335900547E+03   -0.75734E+03   -0.19571E+01  8895   0.105E+01    0.326E+01
DAV:   2    -0.757092447608E+03    0.24345E+00   -0.27722E+00 10635   0.537E+00    0.120E+01
DAV:   3    -0.756950716323E+03    0.14173E+00   -0.64629E-01 11580   0.191E+00    0.944E+00
DAV:   4    -0.756970297050E+03   -0.19581E-01   -0.19301E-01 10740   0.102E+00    0.402E+00
DAV:   5    -0.756957936663E+03    0.12360E-01   -0.58087E-02 11700   0.776E-01    0.312E+00
DAV:   6    -0.756961965903E+03   -0.40292E-02   -0.53889E-02 12180   0.452E-01    0.789E-01
DAV:   7    -0.756961104402E+03    0.86150E-03   -0.87869E-03 12585   0.219E-01    0.255E+00
DAV:   8    -0.756960929625E+03    0.17478E-03   -0.17085E-03 10800   0.108E-01    0.914E-01
DAV:   9    -0.756960758824E+03    0.17080E-03   -0.60300E-04  7290   0.616E-02    0.484E-01
DAV:  10    -0.756960518037E+03    0.24079E-03   -0.46611E-04  7725   0.718E-02    0.832E-01
DAV:  11    -0.756960461436E+03    0.56601E-04   -0.14533E-04  5715   0.476E-02    0.474E-01
DAV:  12    -0.756960436348E+03    0.25089E-04   -0.25112E-04  6495   0.552E-02    0.392E-01
DAV:  13    -0.756960443272E+03   -0.69249E-05   -0.79917E-05  5220   0.431E-02
   1 F= -.75696044E+03 E0= -.75696044E+03  d E =-.148573E-15
```

Transport needs the bands' slopes within a few kT of each edge, which a uniform mesh smooths over where a valley is narrow. So the levels were found on a 6×4×4 mesh, and its spacing was then halved, up to three times, wherever a band bends sharply near an edge. That gave 78 distinct k-points, 52 of them on the uniform mesh. 72 valence and 3 conduction bands come within 1.2 eV of the edges, and BoltzTraP2 fitted each by a Fourier series that reaches 136 Å in real space. The density, the levels and the fit took 11767 s on 60 CPUs (Intel Xeon).

These are the levels in eV that VASP returned at those k-points, beginning with the nearest to either edge. V1 is the highest valence level and C1 the lowest conduction level.

| k | V3 | V2 | V1 | C1 | C2 | C3 |
| --- | --- | --- | --- | --- | --- | --- |
| (0, 0.5, 0) | −0.3918 | −0.3720 | −0.2899 | 4.1208 | 4.9320 | 5.1447 |
| (0, 0, 0) | −0.3957 | −0.3722 | −0.2906 | 4.0406 | 4.9832 | 5.1481 |
| (0, 0.25, 0) | −0.3917 | −0.3722 | −0.2902 | 4.0800 | 4.9631 | 5.1391 |
| (0, 0.125, 0) | −0.3941 | −0.3722 | −0.2905 | 4.0520 | 4.9784 | 5.1439 |
| (0, 0.125, 0.125) | −0.3928 | −0.3723 | −0.2908 | 4.0520 | 4.9698 | 5.1546 |
| (0, 0.125, −0.125) | −0.3964 | −0.3724 | −0.2908 | 4.0552 | 4.9637 | 5.1564 |
| (0, 0.5, 0.25) | −0.3939 | −0.3723 | −0.2909 | 4.1218 | 4.9205 | 5.1534 |
| (0, 0, 0.125) | −0.3959 | −0.3723 | −0.2909 | 4.0425 | 4.9700 | 5.1611 |
| (0, 0.25, 0.25) | −0.3911 | −0.3723 | −0.2913 | 4.0805 | 4.9425 | 5.1625 |
| (0, 0.25, −0.25) | −0.3969 | −0.3724 | −0.2913 | 4.0860 | 4.9342 | 5.1651 |
| (0, 0.125, 0.25) | −0.3933 | −0.3724 | −0.2917 | 4.0554 | 4.9470 | 5.1782 |
| (0, 0.125, −0.25) | −0.3986 | −0.3725 | −0.2917 | 4.0599 | 4.9394 | 5.1797 |
| (0, 0.5, 0.5) | −0.3972 | −0.3726 | −0.2918 | 4.1228 | 4.9099 | 5.1612 |
| (0, 0, 0.25) | −0.3969 | −0.3725 | −0.2919 | 4.0474 | 4.9435 | 5.1870 |
| (0, 0.25, 0.5) | −0.3964 | −0.3726 | −0.2924 | 4.0866 | 4.9179 | 5.1842 |
| (0, 0.125, −0.375) | −0.3990 | −0.3726 | −0.2925 | 4.0633 | 4.9208 | 5.1990 |
| (0, 0.125, 0.375) | −0.3953 | −0.3726 | −0.2926 | 4.0601 | 4.9258 | 5.1984 |
| (0, 0, 0.375) | −0.3987 | −0.3727 | −0.2928 | 4.0523 | 4.9215 | 5.2084 |
| (0, 0.125, 0.5) | −0.3976 | −0.3727 | −0.2929 | 4.0634 | 4.9158 | 5.2061 |
| (0, 0, 0.5) | −0.3997 | −0.3727 | −0.2931 | 4.0543 | 4.9132 | 5.2165 |
| (0.083, −0.125, 0) | −0.4034 | −0.3813 | −0.3034 | 4.0884 | 5.0027 | 5.1573 |
| (0.083, 0, 0.125) | −0.4017 | −0.3804 | −0.3037 | 4.0785 | 5.0014 | 5.1679 |
| (0.083, 0, 0) | −0.4025 | −0.3804 | −0.3040 | 4.0778 | 5.0060 | 5.1633 |
| (0.083, −0.125, 0.25) | −0.4040 | −0.3823 | −0.3041 | 4.0948 | 4.9726 | 5.1836 |
| (0.083, 0, 0.25) | −0.4023 | −0.3810 | −0.3045 | 4.0823 | 4.9782 | 5.1902 |
| (0.083, 0.125, 0.125) | −0.4009 | −0.3800 | −0.3047 | 4.0883 | 4.9995 | 5.1620 |
| (0.083, 0, −0.125) | −0.4043 | −0.3808 | −0.3052 | 4.0808 | 4.9870 | 5.1814 |
| (0.083, 0, 0.375) | −0.4040 | −0.3818 | −0.3058 | 4.0872 | 4.9545 | 5.2126 |
| (0.083, −0.125, −0.25) | −0.4031 | −0.3822 | −0.3061 | 4.0934 | 4.9657 | 5.1950 |
| (0.083, 0.125, 0.375) | −0.4019 | −0.3807 | −0.3062 | 4.0947 | 4.9586 | 5.2026 |
| (0.083, 0.125, −0.125) | −0.4021 | −0.3811 | −0.3065 | 4.0932 | 4.9804 | 5.1767 |
| (0.083, 0, −0.25) | −0.4059 | −0.3814 | −0.3066 | 4.0857 | 4.9617 | 5.2054 |
| (0.083, −0.125, 0.5) | −0.4049 | −0.3832 | −0.3067 | 4.0998 | 4.9428 | 5.2139 |
| (0.083, 0, 0.5) | −0.4058 | −0.3821 | −0.3071 | 4.0903 | 4.9416 | 5.2245 |
| (0.083, 0, −0.375) | −0.4065 | −0.3819 | −0.3074 | 4.0896 | 4.9443 | 5.2218 |
| (0.083, 0.125, −0.375) | −0.4038 | −0.3814 | −0.3080 | 4.0997 | 4.9443 | 5.2124 |
| (0.167, 0, 0) | −0.4189 | −0.3996 | −0.3298 | 4.1854 | 5.0692 | 5.2011 |
| (0.167, 0, 0.25) | −0.4179 | −0.4000 | −0.3300 | 4.1873 | 5.0561 | 5.2136 |
| (0.167, −0.25, 0) | −0.4171 | −0.4031 | −0.3316 | 4.2196 | 5.0508 | 5.1818 |
| (0.167, −0.25, 0.25) | −0.4148 | −0.4021 | −0.3320 | 4.2234 | 5.0342 | 5.1956 |
| (0.167, 0, −0.25) | −0.4233 | −0.3995 | −0.3337 | 4.1925 | 5.0285 | 5.2366 |
| (0.167, 0, 0.5) | −0.4235 | −0.4004 | −0.3338 | 4.1944 | 5.0195 | 5.2450 |
| (0.167, 0.25, 0.25) | −0.4142 | −0.4006 | −0.3351 | 4.2192 | 5.0457 | 5.1893 |
| (0.167, 0.5, 0.25) | −0.4099 | −0.4033 | −0.3351 | 4.2575 | 5.0111 | 5.1859 |
| (0.167, −0.25, −0.25) | −0.4166 | −0.4039 | −0.3351 | 4.2220 | 5.0284 | 5.2028 |
| (0.167, −0.25, 0.5) | −0.4171 | −0.4018 | −0.3356 | 4.2259 | 5.0149 | 5.2135 |
| (0.167, 0.5, 0) | −0.4116 | −0.4019 | −0.3367 | 4.2572 | 5.0131 | 5.1850 |
| (0.167, 0.25, 0) | −0.4106 | −0.4031 | −0.3372 | 4.2214 | 5.0433 | 5.1893 |
| (0.167, 0.25, 0.5) | −0.4135 | −0.4001 | −0.3375 | 4.2232 | 5.0205 | 5.2120 |
| (0.167, 0.5, 0.5) | −0.4113 | −0.4024 | −0.3377 | 4.2584 | 5.0024 | 5.1908 |
| (0.167, 0.5, −0.25) | −0.4122 | −0.4010 | −0.3395 | 4.2582 | 5.0044 | 5.1899 |
| (0.167, 0.25, −0.25) | −0.4117 | −0.4005 | −0.3400 | 4.2254 | 5.0183 | 5.2118 |
| (0.333, 0, 0.25) | −0.4399 | −0.4143 | −0.3676 | 4.5611 | 5.2474 | 5.2822 |
| (0.333, 0, 0) | −0.4417 | −0.4098 | −0.3682 | 4.5620 | 5.2432 | 5.2836 |
| (0.333, −0.25, 0) | −0.4274 | −0.4051 | −0.3688 | 4.5882 | 5.2020 | 5.2707 |
| (0.333, 0, 0.5) | −0.4359 | −0.4147 | −0.3689 | 4.5640 | 5.2293 | 5.2956 |
| (0.333, −0.25, 0.25) | −0.4297 | −0.4012 | −0.3690 | 4.5893 | 5.1902 | 5.2834 |
| (0.333, 0, −0.25) | −0.4382 | −0.4085 | −0.3697 | 4.5649 | 5.2263 | 5.2958 |
| (0.5, 0.5, 0.5) | −0.4154 | −0.3964 | −0.3698 | 5.0587 | 5.1184 | 5.2123 |
| (0.5, 0.5, 0.25) | −0.4134 | −0.3962 | −0.3705 | 5.0593 | 5.1179 | 5.2104 |
| (0.5, 0.5, 0) | −0.4126 | −0.3961 | −0.3712 | 5.0598 | 5.1175 | 5.2085 |
| (0.333, −0.25, −0.25) | −0.4172 | −0.4095 | −0.3715 | 4.5892 | 5.2017 | 5.2702 |
| (0.333, −0.25, 0.5) | −0.4190 | −0.4033 | −0.3720 | 4.5904 | 5.1898 | 5.2829 |
| (0.333, 0.5, 0) | −0.4216 | −0.3910 | −0.3736 | 4.6176 | 5.1498 | 5.2767 |
| (0.333, 0.5, 0.25) | −0.4223 | −0.3889 | −0.3736 | 4.6175 | 5.1497 | 5.2780 |
| (0.333, 0.5, −0.25) | −0.4134 | −0.3985 | −0.3766 | 4.6178 | 5.1571 | 5.2664 |
| (0.333, 0.25, 0.25) | −0.4256 | −0.3972 | −0.3770 | 4.5875 | 5.2034 | 5.2740 |
| (0.333, 0.25, 0) | −0.4245 | −0.3934 | −0.3771 | 4.5891 | 5.1910 | 5.2854 |
| (0.333, 0.5, 0.5) | −0.4183 | −0.3932 | −0.3772 | 4.6177 | 5.1569 | 5.2676 |
| (0.333, 0.25, −0.25) | −0.4162 | −0.4000 | −0.3790 | 4.5893 | 5.1930 | 5.2833 |
| (0.333, 0.25, 0.5) | −0.4202 | −0.4031 | −0.3792 | 4.5877 | 5.2061 | 5.2711 |
| (0.5, 0.25, 0) | −0.4242 | −0.3960 | −0.3861 | 5.0265 | 5.1156 | 5.2523 |
| (0.5, 0.25, −0.25) | −0.4191 | −0.3998 | −0.3864 | 5.0263 | 5.1148 | 5.2531 |
| (0.5, 0.25, 0.25) | −0.4215 | −0.3952 | −0.3873 | 5.0265 | 5.1155 | 5.2545 |
| (0.5, 0.25, 0.5) | −0.4172 | −0.3983 | −0.3880 | 5.0263 | 5.1147 | 5.2554 |
| (0.5, 0, 0.5) | −0.4268 | −0.4208 | −0.3900 | 5.0005 | 5.1144 | 5.2942 |
| (0.5, 0, 0.25) | −0.4300 | −0.4127 | −0.3907 | 5.0009 | 5.1147 | 5.2936 |
| (0.5, 0, 0) | −0.4308 | −0.4069 | −0.3920 | 5.0013 | 5.1149 | 5.2930 |

BoltzTraP2 returned −0.2899 eV for the valence band's top and 4.0406 eV for the conduction band's bottom. Their difference is a gap of 4.331 eV, against 4.309 eV in the run that relaxed the cell, which had rVV10 and other settings. A semilocal gap is too narrow, and a hybrid functional widens it by mixing in exact exchange. In separate runs in our DFT code, the dielectric-dependent hybrid of r²SCAN made this state's gap 2.822 eV wider than r²SCAN did, so for transport the two sides were moved that much further apart. That matters only for carriers that heat excites across it, and leaves the masses as they are.

A series can swing between its points, so 28 further k-points beside the edges were calculated and kept out of the fit:

| k | V1 calculated | V1 fitted | C1 calculated | C1 fitted |
| --- | --- | --- | --- | --- |
| (0.005, −0.018, −0.011) | −0.2906 | −0.2906 | 4.0409 | 4.0409 |
| (−0.026, −0.013, 0.028) | −0.2921 | −0.2922 | 4.0447 | 4.0444 |
| (−0.016, 0.048, −0.071) | −0.2911 | −0.2911 | 4.0446 | 4.0445 |
| (−0.068, 0.088, 0.057) | −0.2998 | −0.2999 | 4.0712 | 4.0707 |
| (0.005, −0.018, 0.239) | −0.2917 | −0.2918 | 4.0475 | 4.0475 |
| (−0.026, −0.013, 0.278) | −0.2939 | −0.2940 | 4.0532 | 4.0530 |
| (−0.016, 0.048, 0.179) | −0.2920 | −0.2920 | 4.0469 | 4.0467 |
| (−0.068, 0.088, 0.307) | −0.3024 | −0.3024 | 4.0790 | 4.0785 |
| (0.005, −0.018, 0.489) | −0.2932 | −0.2931 | 4.0547 | 4.0546 |
| (−0.026, −0.013, −0.472) | −0.2946 | −0.2946 | 4.0577 | 4.0575 |
| (−0.016, 0.048, 0.429) | −0.2936 | −0.2937 | 4.0562 | 4.0561 |
| (−0.068, 0.088, −0.443) | −0.3021 | −0.3022 | 4.0832 | 4.0826 |
| (0.005, 0.232, −0.011) | −0.2904 | −0.2904 | 4.0759 | 4.0758 |
| (−0.026, 0.237, 0.028) | −0.2915 | −0.2915 | 4.0797 | 4.0801 |
| (−0.016, 0.298, −0.071) | −0.2905 | −0.2906 | 4.0943 | 4.0951 |
| (−0.068, 0.338, 0.057) | −0.3001 | −0.3000 | 4.1243 | 4.1289 |
| (0.005, 0.232, 0.239) | −0.2913 | −0.2913 | 4.0762 | 4.0761 |
| (−0.026, 0.237, 0.278) | −0.2933 | −0.2932 | 4.0820 | 4.0824 |
| (−0.016, 0.298, 0.179) | −0.2914 | −0.2914 | 4.0925 | 4.0932 |
| (−0.068, 0.338, 0.307) | −0.3024 | −0.3020 | 4.1263 | 4.1308 |
| (0.005, 0.232, −0.261) | −0.2916 | −0.2916 | 4.0824 | 4.0823 |
| (−0.026, 0.237, −0.222) | −0.2921 | −0.2921 | 4.0856 | 4.0860 |
| (−0.016, 0.298, −0.321) | −0.2919 | −0.2920 | 4.0989 | 4.0996 |
| (−0.068, 0.338, −0.193) | −0.2995 | −0.2996 | 4.1276 | 4.1322 |
| (0.005, 0.482, −0.011) | −0.2900 | −0.2900 | 4.1207 | 4.1207 |
| (−0.026, 0.487, 0.028) | −0.2916 | −0.2916 | 4.1241 | 4.1251 |
| (−0.016, −0.452, −0.071) | −0.2905 | −0.2906 | 4.1201 | 4.1207 |
| (−0.068, −0.412, 0.057) | −0.3014 | −0.3013 | 4.1388 | 4.1439 |

Over all the bands, weighted by how near each level is to its edge, the root mean square miss is 1.3 meV. The series doesn't overshoot the calculated edges.

#### Valleys and band edges

A valley is a minimum of a band's distance from the gap. Minima with a barrier of under 15 meV between them count as one valley, which is placed at a point of symmetry if it holds one, and its depth is that of its lowest point. These lie within 0.3 eV of their edge. Copies are those that symmetry makes, less any that are joined in that way, and more copies or bands hold more carriers at the same energy.

| Carriers | k | Depth (eV) | Copies | Bands |
| --- | --- | --- | --- | --- |
| holes | (0, 0.5, 0) | 0.000 | 1 | 1 |
| holes | (0, 0.5, 0) | 0.082 | 1 | 1 |
| holes | (0.5, 0.5, 0) | 0.097 | 1 | 1 |
| holes | (0, 0.5, 0) | 0.101 | 1 | 1 |
| holes | (0, 0, 0) | 0.111 | 1 | 1 |
| holes | (0.5, 0.5, 0) | 0.131 | 1 | 1 |
| holes | (0, 0.5, 0.5) | 0.132 | 1 | 1 |
| holes | (0, 0, 0) | 0.161 | 1 | 6 |
| holes | (0, 0, 0.5) | 0.235 | 1 | 5 |
| holes | (0, 0, 0) | 0.278 | 1 | 2 |
| electrons | (0, 0, 0) | 0.000 | 1 | 1 |

The highest valence band is 0.10 eV wide among the calculated points, and the lowest conduction band 1.02 eV.

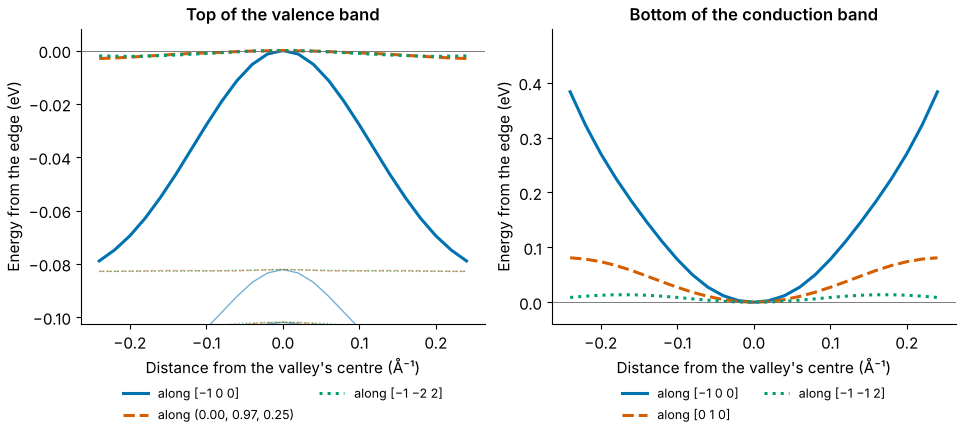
The interpolated bands of ordering F3-23 of Rb3SrCaCdCl9 (F3) near each edge, in r²SCAN, along the three principal axes of that side's conductivity. Thick lines are the band at the edge, and thin ones any of the next three that come into view. The two panels have their own scales.

The band at the holes' edge, in eV from that edge, through k = (0, 0.5, 0):

| Distance (Å⁻¹) | Along [−1 0 0] | Along (0.00, 0.97, 0.25) | Along [−1 −2 2] |
| --- | --- | --- | --- |
| −0.24 | −0.0789 | −0.0030 | −0.0020 |
| −0.22 | −0.0748 | −0.0028 | −0.0021 |
| −0.20 | −0.0695 | −0.0025 | −0.0022 |
| −0.18 | −0.0629 | −0.0021 | −0.0021 |
| −0.16 | −0.0551 | −0.0018 | −0.0019 |
| −0.14 | −0.0465 | −0.0014 | −0.0017 |
| −0.12 | −0.0372 | −0.0011 | −0.0014 |
| −0.10 | −0.0279 | −0.0009 | −0.0011 |
| −0.08 | −0.0191 | −0.0007 | −0.0008 |
| −0.06 | −0.0113 | −0.0004 | −0.0005 |
| −0.04 | −0.0052 | −0.0002 | −0.0002 |
| −0.02 | −0.0013 | −0.0001 | −0.0001 |
| 0.00 | 0.0000 | 0.0000 | 0.0000 |
| 0.02 | −0.0013 | −0.0001 | −0.0001 |
| 0.04 | −0.0052 | −0.0002 | −0.0002 |
| 0.06 | −0.0113 | −0.0004 | −0.0005 |
| 0.08 | −0.0191 | −0.0007 | −0.0008 |
| 0.10 | −0.0279 | −0.0009 | −0.0011 |
| 0.12 | −0.0372 | −0.0011 | −0.0014 |
| 0.14 | −0.0465 | −0.0014 | −0.0017 |
| 0.16 | −0.0551 | −0.0018 | −0.0019 |
| 0.18 | −0.0629 | −0.0021 | −0.0021 |
| 0.20 | −0.0695 | −0.0025 | −0.0022 |
| 0.22 | −0.0748 | −0.0028 | −0.0021 |
| 0.24 | −0.0789 | −0.0030 | −0.0020 |

Its rise is its mean move away from the gap at ±0.04 Å⁻¹, and a parabola has m/mₑ = 3.81 eV Å² × k² over that rise. These masses are the fitted series' at this one point, and the next section's average over all the warm carriers.

| Along | Rise (meV) | Mass (mₑ) |
| --- | --- | --- |
| [−1 0 0] | 5.20 | 1.2 |
| (0.00, 0.97, 0.25) | 0.20 | flat |
| [−1 −2 2] | 0.20 | flat |

The band at the electrons' edge, in eV from that edge, through k = (0, 0, 0):

| Distance (Å⁻¹) | Along [−1 0 0] | Along [0 1 0] | Along [−1 −1 2] |
| --- | --- | --- | --- |
| −0.24 | 0.3836 | 0.0810 | 0.0087 |
| −0.22 | 0.3231 | 0.0786 | 0.0110 |
| −0.20 | 0.2709 | 0.0739 | 0.0127 |
| −0.18 | 0.2254 | 0.0669 | 0.0136 |
| −0.16 | 0.1845 | 0.0580 | 0.0136 |
| −0.14 | 0.1465 | 0.0478 | 0.0127 |
| −0.12 | 0.1108 | 0.0373 | 0.0110 |
| −0.10 | 0.0781 | 0.0272 | 0.0087 |
| −0.08 | 0.0498 | 0.0181 | 0.0061 |
| −0.06 | 0.0274 | 0.0106 | 0.0037 |
| −0.04 | 0.0119 | 0.0048 | 0.0017 |
| −0.02 | 0.0029 | 0.0012 | 0.0004 |
| 0.00 | 0.0000 | 0.0000 | 0.0000 |
| 0.02 | 0.0029 | 0.0012 | 0.0004 |
| 0.04 | 0.0119 | 0.0048 | 0.0017 |
| 0.06 | 0.0274 | 0.0106 | 0.0037 |
| 0.08 | 0.0498 | 0.0181 | 0.0061 |
| 0.10 | 0.0781 | 0.0272 | 0.0087 |
| 0.12 | 0.1108 | 0.0373 | 0.0110 |
| 0.14 | 0.1465 | 0.0478 | 0.0127 |
| 0.16 | 0.1845 | 0.0580 | 0.0136 |
| 0.18 | 0.2254 | 0.0669 | 0.0136 |
| 0.20 | 0.2709 | 0.0739 | 0.0127 |
| 0.22 | 0.3231 | 0.0786 | 0.0110 |
| 0.24 | 0.3836 | 0.0810 | 0.0087 |

Its rises and masses are found in the same way.

| Along | Rise (meV) | Mass (mₑ) |
| --- | --- | --- |
| [−1 0 0] | 11.90 | 0.51 |
| [0 1 0] | 4.80 | 1.3 |
| [−1 −1 2] | 1.70 | 3.6 |

#### Effective masses

The mass that counts for conduction averages over every valley and band that the carriers occupy. With one time τ between collisions, σ = ne²τ/m, so the calculated σ/τ and n give the tensor 1/m without any knowledge of τ.

For holes at 300 K, BoltzTraP2 returned these densities and conductivities, with σ/τ in 10¹⁶ S/(m s):

| Fermi level into the band (eV) | Holes per cm³ | xx | xy | xz | yy | yz | zz |
| --- | --- | --- | --- | --- | --- | --- | --- |
| −0.260 | 1.24×10¹⁶ | 0.0134 | 0.0000 | 0.0000 | 0.0002 | 0.0000 | 0.0001 |
| −0.240 | 2.69×10¹⁶ | 0.0290 | 0.0000 | 0.0000 | 0.0004 | 0.0001 | 0.0002 |
| −0.220 | 5.84×10¹⁶ | 0.0629 | 0.0000 | 0.0000 | 0.0009 | 0.0001 | 0.0005 |
| −0.200 | 1.27×10¹⁷ | 0.1363 | 0.0000 | 0.0000 | 0.0020 | 0.0003 | 0.0010 |
| −0.180 | 2.74×10¹⁷ | 0.2954 | −0.0001 | 0.0000 | 0.0043 | 0.0006 | 0.0023 |
| −0.160 | 5.94×10¹⁷ | 0.6397 | −0.0001 | 0.0000 | 0.0092 | 0.0012 | 0.0049 |
| −0.140 | 1.29×10¹⁸ | 1.3838 | −0.0002 | −0.0001 | 0.0200 | 0.0026 | 0.0106 |
| −0.120 | 2.78×10¹⁸ | 2.9866 | −0.0005 | −0.0001 | 0.0433 | 0.0056 | 0.0229 |
| −0.100 | 5.99×10¹⁸ | 6.4139 | −0.0010 | −0.0002 | 0.0937 | 0.0121 | 0.0493 |
| −0.080 | 1.28×10¹⁹ | 13.6294 | −0.0016 | −0.0002 | 0.2023 | 0.0256 | 0.1053 |
| −0.060 | 2.72×10¹⁹ | 28.3344 | −0.0014 | 0.0006 | 0.4349 | 0.0533 | 0.2214 |
| −0.040 | 5.60×10¹⁹ | 56.4112 | 0.0053 | 0.0057 | 0.9275 | 0.1064 | 0.4521 |

Between those rows, the 1.0×10¹⁷ holes per cm³ of a net doping of 10¹⁷ have this σ/τ, in the same unit:

```
    0.107732    -0.000019    -0.000006
   -0.000019     0.001552     0.000202
   -0.000006     0.000202     0.000824
```

Dividing by ne²/mₑ = 0.2818, also in that unit, gives 1/m in 1/mₑ:

```
    0.38231    -0.00007    -0.00002
   -0.00007     0.00551     0.00072
   -0.00002     0.00072     0.00292
```

Its principal masses are 2.6 along [1 0 0], over 30 along (0.00, 0.97, 0.25) and over 30 along [−1 −2 2]. The conductivity mass of grains side by side is their harmonic mean, 7.68 mₑ. The Fermi level lies 0.206 eV from the edge, inside the gap, where one parabolic band of free electrons would hold 8.66×10¹⁵ per cm³. The density-of-states mass is therefore (1.00×10¹⁷/8.66×10¹⁵)^(2/3) = 5.11 mₑ.

With four different tenths of the k-points left out of the fit, though never the two at the edges, the conductivity mass is 7.700, 7.694, 7.765 and 7.691. Its largest change, 0.087 mₑ, is taken as the error from the sampling.

For electrons at 300 K, BoltzTraP2 returned these densities and conductivities, with σ/τ in 10¹⁶ S/(m s):

| Fermi level into the band (eV) | Electrons per cm³ | xx | xy | xz | yy | yz | zz |
| --- | --- | --- | --- | --- | --- | --- | --- |
| −0.210 | 1.22×10¹⁶ | 0.0695 | −0.0001 | 0.0000 | 0.0167 | 0.0000 | 0.0010 |
| −0.190 | 2.65×10¹⁶ | 0.1506 | −0.0001 | 0.0001 | 0.0362 | 0.0000 | 0.0022 |
| −0.170 | 5.74×10¹⁶ | 0.3264 | −0.0003 | 0.0001 | 0.0785 | −0.0001 | 0.0047 |
| −0.150 | 1.24×10¹⁷ | 0.7070 | −0.0007 | 0.0003 | 0.1700 | −0.0002 | 0.0102 |
| −0.130 | 2.69×10¹⁷ | 1.5305 | −0.0015 | 0.0006 | 0.3678 | −0.0003 | 0.0220 |
| −0.110 | 5.82×10¹⁷ | 3.3079 | −0.0032 | 0.0012 | 0.7942 | −0.0007 | 0.0474 |
| −0.090 | 1.25×10¹⁸ | 7.1256 | −0.0069 | 0.0026 | 1.7071 | −0.0016 | 0.1013 |
| −0.070 | 2.68×10¹⁸ | 15.2414 | −0.0147 | 0.0055 | 3.6353 | −0.0034 | 0.2130 |
| −0.050 | 5.65×10¹⁸ | 32.1312 | −0.0308 | 0.0117 | 7.5923 | −0.0071 | 0.4331 |
| −0.030 | 1.16×10¹⁹ | 65.8571 | −0.0627 | 0.0241 | 15.2672 | −0.0141 | 0.8263 |
| −0.010 | 2.26×10¹⁹ | 128.4650 | −0.1205 | 0.0475 | 28.7037 | −0.0262 | 1.4143 |
| +0.010 | 4.10×10¹⁹ | 232.5690 | −0.2113 | 0.0871 | 48.6590 | −0.0433 | 2.0731 |
| +0.030 | 6.79×10¹⁹ | 383.6920 | −0.3291 | 0.1455 | 72.1726 | −0.0618 | 2.5510 |

Between those rows, the 1.0×10¹⁷ electrons per cm³ of a net doping of 10¹⁷ have this σ/τ, in the same unit:

```
    0.5682    -0.0005     0.0002
   -0.0005     0.1366    -0.0001
    0.0002    -0.0001     0.0082
```

Dividing by ne²/mₑ = 0.2818, also in that unit, gives 1/m in 1/mₑ:

```
    2.016    -0.002     0.001
   -0.002     0.485     0.000
    0.001     0.000     0.029
```

Its principal masses are 0.50 along [1 0 0], 2.1 along [0 1 0] and over 30 along [−1 −1 2]. The conductivity mass of grains side by side is their harmonic mean, 1.19 mₑ. The Fermi level lies 0.156 eV from the edge, inside the gap, where one parabolic band of free electrons would hold 6.08×10¹⁶ per cm³. The density-of-states mass is therefore (1.00×10¹⁷/6.08×10¹⁶)^(2/3) = 1.39 mₑ.

With four different tenths of the k-points left out of the fit, though never the two at the edges, the conductivity mass is 1.186, 1.189, 1.191 and 1.184. Its largest change, 0.0048 mₑ, is taken as the error from the sampling. BoltzTraP2's four fits and sums, for both carriers, took 37 s on 4 CPUs (AMD EPYC).

Hotter carriers reach further from the edge, where a band is no longer a parabola and other valleys begin:

| Carriers | T (K) | Lightest | Middle | Heaviest | Conductivity mass | Density-of-states mass |
| --- | --- | --- | --- | --- | --- | --- |
| holes | 300 | 2.62 | over 30 | over 30 | 7.68 | 5.11 |
| holes | 600 | 8.13 | over 30 | over 30 | 22.5 | 5.69 |
| holes | 900 | 17.0 | over 30 | over 30 | over 30 | 6.45 |
| electrons | 300 | 0.496 | 2.06 | over 30 | 1.19 | 1.39 |
| electrons | 600 | 0.523 | 3.47 | over 30 | 1.36 | 1.22 |
| electrons | 900 | 0.549 | 5.09 | over 30 | 1.48 | 1.08 |

#### The undoped crystal

A band holds carriers as N = 2(m kT/2πħ²)^(3/2) levels at its edge would, with m the density-of-states mass above. Heat then excites nᵢ = √(N_c N_v) exp(−E_g/2kT) of each kind. The gap is 4.331 + 2.822 = 7.153 eV, with the correction from the dielectric-dependent hybrid of r²SCAN, and is kept at its value for atoms at rest. Hybrids differ in how much exact exchange they mix in, and so in the gap. In the calculation of this polymorph's optics, HSE06 widens it by 5.267 − 4.494 = 0.773 eV. That would multiply nᵢ at 300 K by exp((2.822 − 0.773) eV/2kT), which is about 1.6×10¹⁷, and shows how uncertain nᵢ is.

| T (K) | N_c (per cm³) | N_v (per cm³) | E_g/2kT | nᵢ (per cm³) | Fermi level above the valence top (eV) |
| --- | --- | --- | --- | --- | --- |
| 300 | 4.12×10¹⁹ | 2.90×10²⁰ | 138.34 | 9.13×10⁻⁴¹ | 3.601 |
| 600 | 9.60×10¹⁹ | 9.64×10²⁰ | 69.17 | 2.78×10⁻¹⁰ | 3.636 |
| 900 | 1.47×10²⁰ | 2.14×10²¹ | 46.11 | 5.28 | 3.680 |

#### The Hall effect

With one kind of carrier alone, a Hall measurement gives n/r in place of the carriers' density n. With one time between collisions, the factor r is 1 for a single parabolic band, and departs from it where bands are warped or where light and heavy carriers conduct together. The sums were taken on a mesh of 75×45×27. For each carrier, S is the sum of v²(−∂f/∂E) along an axis, in 1/mₑ, and A is that of the slopes times the band's curvature in the plane of two axes, in 1/mₑ². For a field along axis 3, r₃ = A₁₂/(S₁S₂), and likewise for the others. None is given where the carriers would have to move along an axis with a mass over 3, since they would hop. A time that changes with energy would raise r. The fit and these sums took 20 s on 16 CPUs (AMD EPYC).

For electrons, axes 1, 2 and 3 lie along [−1 0 0], [0 1 0] and [−1 −1 2].

| T (K) | Per cm³ | S₁ | S₂ | S₃ | A₂₃ | A₁₃ | A₁₂ | r₃ |
| --- | --- | --- | --- | --- | --- | --- | --- | --- |
| 300 | 10¹⁷ | 2.016 | 0.4848 | 0.02908 | 0.02163 | 0.06102 | 0.9652 | 0.99 |
| 300 | 10¹⁹ | 2.017 | 0.4699 | 0.02579 | 0.01913 | 0.05442 | 0.9351 | 0.99 |
| 300 | 10²⁰ | 1.991 | 0.3245 | 0.009552 | 0.006764 | 0.02056 | 0.6295 | 0.97 |
| 600 | 10¹⁷ | 1.911 | 0.2880 | 0.01159 | 0.008400 | 0.02456 | 0.5576 | 1.01 |
| 600 | 10¹⁹ | 1.906 | 0.2793 | 0.01084 | 0.007834 | 0.02299 | 0.5395 | 1.01 |
| 600 | 10²⁰ | 1.851 | 0.2041 | 0.006000 | 0.004190 | 0.01272 | 0.3840 | 1.02 |
| 900 | 10¹⁷ | 1.823 | 0.1965 | 0.006722 | 0.004777 | 0.01429 | 0.3748 | 1.05 |
| 900 | 10¹⁹ | 1.819 | 0.1912 | 0.006404 | 0.004539 | 0.01362 | 0.3640 | 1.05 |
| 900 | 10²⁰ | 1.774 | 0.1459 | 0.004119 | 0.002842 | 0.008791 | 0.2734 | 1.06 |

### Ordering F3-145

#### The bands

The cell, in Å, is the one relaxed in r²SCAN+rVV10, with 60 atoms. Tensors below are in its Cartesian frame, directions in square brackets are the nearest short multiples of its vectors, within 8°, and k-points are fractions of its reciprocal vectors.

```
    7.5639     0.0008     0.0013
    0.0201    12.8807     0.0093
    3.7844     6.3829    18.4136
```

The density was found in r²SCAN without spin–orbit coupling, in VASP, with plane waves to 500 eV on a 4×2×2 mesh. rVV10, which serves the forces, is left out.

VASP printed these iterations, with the energy, its change and the residuals:

```
       N       E                     dE             d eps       ncg     rms          rms(c)
DAV:   1    -0.756937142814E+03   -0.75694E+03   -0.12311E+01  8715   0.873E+00    0.651E+01
DAV:   2    -0.756869690277E+03    0.67453E-01   -0.13188E+00 11520   0.334E+00    0.125E+01
DAV:   3    -0.756904766984E+03   -0.35077E-01   -0.33257E-01 13815   0.985E-01    0.173E+01
DAV:   4    -0.756906098450E+03   -0.13315E-02   -0.29658E-02 11895   0.380E-01    0.146E+01
DAV:   5    -0.756921172290E+03   -0.15074E-01   -0.15651E-01 11490   0.562E-01    0.261E+01
DAV:   6    -0.756910077110E+03    0.11095E-01   -0.29047E-02 10515   0.292E-01    0.175E+01
DAV:   7    -0.756906701214E+03    0.33759E-02   -0.67909E-02 13035   0.235E-01    0.247E+00
DAV:   8    -0.756907231587E+03   -0.53037E-03   -0.48990E-03  7185   0.111E-01    0.425E-01
DAV:   9    -0.756907354947E+03   -0.12336E-03   -0.80771E-04  6795   0.648E-02    0.169E+00
DAV:  10    -0.756907343105E+03    0.11841E-04   -0.16016E-04  5940   0.396E-02    0.161E+00
DAV:  11    -0.756907267196E+03    0.75909E-04   -0.66851E-05  5625   0.329E-02    0.114E+00
DAV:  12    -0.756907228140E+03    0.39057E-04   -0.26278E-04  6555   0.329E-02    0.177E-01
DAV:  13    -0.756907235264E+03   -0.71240E-05   -0.33702E-05  4830   0.261E-02
   1 F= -.75690724E+03 E0= -.75690724E+03  d E =-.113847E-23
```

Transport needs the bands' slopes within a few kT of each edge, which a uniform mesh smooths over where a valley is narrow. So the levels were found on a 6×4×4 mesh. No band bends sharply enough near an edge to need a finer spacing there. The mesh has 52 distinct k-points. 76 valence and 4 conduction bands come within 1.2 eV of the edges, and BoltzTraP2 fitted each by a Fourier series that reaches 136 Å in real space. The density, the levels and the fit took 7239 s on 60 CPUs (Intel Xeon).

These are the levels in eV that VASP returned at those k-points, beginning with the nearest to either edge. V1 is the highest valence level and C1 the lowest conduction level.

| k | V3 | V2 | V1 | C1 | C2 | C3 |
| --- | --- | --- | --- | --- | --- | --- |
| (0, 0, 0) | −0.3847 | −0.3762 | −0.3625 | 4.3308 | 5.0337 | 5.1779 |
| (0, 0, 0.5) | −0.3902 | −0.3774 | −0.3612 | 4.3495 | 5.0015 | 5.1836 |
| (0, 0.25, 0.25) | −0.3908 | −0.3745 | −0.3612 | 4.3579 | 5.0471 | 5.1772 |
| (0, 0, 0.25) | −0.3874 | −0.3773 | −0.3617 | 4.3400 | 5.0174 | 5.1810 |
| (0, 0.25, 0.5) | −0.3914 | −0.3761 | −0.3620 | 4.3652 | 5.0380 | 5.1774 |
| (0, 0.25, 0) | −0.3890 | −0.3726 | −0.3627 | 4.3579 | 5.0515 | 5.1745 |
| (0, 0.25, −0.25) | −0.3899 | −0.3742 | −0.3633 | 4.3653 | 5.0420 | 5.1751 |
| (0, 0.5, 0) | −0.3921 | −0.3692 | −0.3633 | 4.3822 | 5.0846 | 5.1631 |
| (0, 0.5, 0.25) | −0.3932 | −0.3705 | −0.3635 | 4.3828 | 5.0831 | 5.1612 |
| (0, 0.5, 0.5) | −0.3935 | −0.3723 | −0.3636 | 4.3835 | 5.0816 | 5.1593 |
| (0.5, 0.5, 0) | −0.4183 | −0.3935 | −0.3642 | 5.0857 | 5.1375 | 5.2693 |
| (0.333, 0.5, 0) | −0.4231 | −0.3953 | −0.3703 | 4.7952 | 5.1732 | 5.2451 |
| (0.5, 0.5, 0.25) | −0.4149 | −0.3956 | −0.3716 | 5.0854 | 5.1395 | 5.2691 |
| (0.333, −0.25, 0.25) | −0.4377 | −0.3982 | −0.3726 | 4.7905 | 5.1713 | 5.2453 |
| (0.333, 0.5, 0.25) | −0.4235 | −0.3910 | −0.3734 | 4.7950 | 5.1736 | 5.2455 |
| (0.167, 0.5, 0.25) | −0.4268 | −0.3870 | −0.3761 | 4.5012 | 5.1199 | 5.1921 |
| (0.333, 0.5, −0.25) | −0.4233 | −0.3996 | −0.3763 | 4.7950 | 5.1737 | 5.2460 |
| (0.5, 0.25, −0.25) | −0.4239 | −0.4080 | −0.3763 | 5.1077 | 5.1441 | 5.2653 |
| (0.333, −0.25, 0) | −0.4417 | −0.3968 | −0.3765 | 4.7889 | 5.1736 | 5.2462 |
| (0.167, 0.5, 0) | −0.4269 | −0.3905 | −0.3766 | 4.5013 | 5.1198 | 5.1922 |
| (0.167, 0.25, 0.25) | −0.4254 | −0.3890 | −0.3770 | 4.4810 | 5.0992 | 5.1996 |
| (0.167, 0, 0.25) | −0.4200 | −0.3907 | −0.3773 | 4.4642 | 5.0824 | 5.2023 |
| (0.333, −0.25, 0.5) | −0.4373 | −0.3972 | −0.3775 | 4.7897 | 5.1746 | 5.2462 |
| (0.167, −0.25, 0) | −0.4201 | −0.3904 | −0.3780 | 4.4812 | 5.1004 | 5.1990 |
| (0.167, 0, 0) | −0.4187 | −0.3906 | −0.3782 | 4.4619 | 5.0864 | 5.2015 |
| (0.167, −0.25, 0.25) | −0.4184 | −0.3869 | −0.3785 | 4.4859 | 5.0945 | 5.1993 |
| (0.167, 0, 0.5) | −0.4228 | −0.3909 | −0.3789 | 4.4735 | 5.0681 | 5.2033 |
| (0.167, 0.5, −0.25) | −0.4264 | −0.3924 | −0.3789 | 4.5016 | 5.1190 | 5.1918 |
| (0.5, 0.25, 0) | −0.4236 | −0.4004 | −0.3793 | 5.1027 | 5.1506 | 5.2628 |
| (0.167, −0.25, 0.5) | −0.4236 | −0.3859 | −0.3796 | 4.4876 | 5.0924 | 5.1999 |
| (0.333, 0.25, −0.25) | −0.4294 | −0.4039 | −0.3796 | 4.7903 | 5.1732 | 5.2468 |
| (0.167, 0.5, 0.5) | −0.4243 | −0.3866 | −0.3803 | 4.5014 | 5.1192 | 5.1917 |
| (0.167, 0, −0.25) | −0.4215 | −0.3896 | −0.3804 | 4.4711 | 5.0721 | 5.2026 |
| (0.167, −0.25, −0.25) | −0.4269 | −0.3875 | −0.3805 | 4.4830 | 5.0982 | 5.1996 |
| (0.167, 0.25, 0) | −0.4203 | −0.3868 | −0.3809 | 4.4844 | 5.0952 | 5.1994 |
| (0.167, 0.25, 0.5) | −0.4261 | −0.3882 | −0.3809 | 4.4850 | 5.0942 | 5.2004 |
| (0.333, 0.25, 0) | −0.4260 | −0.3963 | −0.3817 | 4.7919 | 5.1682 | 5.2467 |
| (0.167, 0.25, −0.25) | −0.4220 | −0.3888 | −0.3824 | 4.4884 | 5.0900 | 5.2002 |
| (0.333, 0, 0.5) | −0.4465 | −0.4080 | −0.3826 | 4.7856 | 5.1703 | 5.2483 |
| (0.333, −0.25, −0.25) | −0.4428 | −0.3940 | −0.3834 | 4.7882 | 5.1768 | 5.2473 |
| (0.333, 0, 0.25) | −0.4474 | −0.4068 | −0.3836 | 4.7829 | 5.1739 | 5.2480 |
| (0.333, 0.25, 0.5) | −0.4301 | −0.4033 | −0.3840 | 4.7890 | 5.1744 | 5.2473 |
| (0.333, 0.25, 0.25) | −0.4261 | −0.3983 | −0.3850 | 4.7906 | 5.1694 | 5.2472 |
| (0.333, 0.5, 0.5) | −0.4234 | −0.3880 | −0.3852 | 4.7947 | 5.1741 | 5.2464 |
| (0.5, 0.5, 0.5) | −0.4018 | −0.3969 | −0.3854 | 5.0851 | 5.1415 | 5.2688 |
| (0.333, 0, −0.25) | −0.4388 | −0.4057 | −0.3860 | 4.7867 | 5.1683 | 5.2485 |
| (0.5, 0.25, 0.5) | −0.4196 | −0.4098 | −0.3862 | 5.1110 | 5.1421 | 5.2615 |
| (0.333, 0, 0) | −0.4437 | −0.4047 | −0.3867 | 4.7840 | 5.1720 | 5.2482 |
| (0.5, 0.25, 0.25) | −0.4127 | −0.4031 | −0.3922 | 5.1053 | 5.1496 | 5.2590 |
| (0.5, 0, 0.5) | −0.4287 | −0.4213 | −0.3925 | 5.1209 | 5.1935 | 5.2095 |
| (0.5, 0, 0.25) | −0.4254 | −0.4150 | −0.3969 | 5.1203 | 5.1950 | 5.2081 |
| (0.5, 0, 0) | −0.4236 | −0.4146 | −0.3993 | 5.1198 | 5.1969 | 5.2065 |

BoltzTraP2 returned −0.3611 eV for the valence band's top and 4.3308 eV for the conduction band's bottom. Their difference is a gap of 4.692 eV, against 4.668 eV in the run that relaxed the cell, which had rVV10 and other settings. A semilocal gap is too narrow, and a hybrid functional widens it by mixing in exact exchange. In separate runs in our DFT code, the dielectric-dependent hybrid of r²SCAN made this state's gap 2.843 eV wider than r²SCAN did, so for transport the two sides were moved that much further apart. That matters only for carriers that heat excites across it, and leaves the masses as they are.

A series can swing between its points, so 24 further k-points beside the edges were calculated and kept out of the fit:

| k | V1 calculated | V1 fitted | C1 calculated | C1 fitted |
| --- | --- | --- | --- | --- |
| (0.005, −0.018, −0.011) | −0.3625 | −0.3625 | 4.3311 | 4.3311 |
| (−0.026, −0.013, 0.028) | −0.3635 | −0.3631 | 4.3347 | 4.3355 |
| (−0.016, 0.048, −0.071) | −0.3630 | −0.3627 | 4.3346 | 4.3351 |
| (−0.068, 0.088, 0.057) | −0.3684 | −0.3665 | 4.3575 | 4.3614 |
| (0.005, −0.018, 0.239) | −0.3619 | −0.3618 | 4.3400 | 4.3401 |
| (−0.026, −0.013, 0.278) | −0.3627 | −0.3626 | 4.3461 | 4.3468 |
| (−0.016, 0.048, 0.179) | −0.3620 | −0.3622 | 4.3375 | 4.3380 |
| (−0.068, 0.088, 0.307) | −0.3679 | −0.3664 | 4.3675 | 4.3710 |
| (0.005, −0.018, 0.489) | −0.3613 | −0.3612 | 4.3497 | 4.3497 |
| (−0.026, −0.013, −0.472) | −0.3625 | −0.3620 | 4.3523 | 4.3529 |
| (−0.016, 0.048, 0.429) | −0.3616 | −0.3616 | 4.3500 | 4.3504 |
| (−0.068, 0.088, −0.443) | −0.3682 | −0.3663 | 4.3734 | 4.3765 |
| (0.005, 0.232, −0.011) | −0.3628 | −0.3627 | 4.3555 | 4.3556 |
| (−0.026, 0.237, 0.028) | −0.3635 | −0.3632 | 4.3582 | 4.3589 |
| (−0.016, 0.298, −0.071) | −0.3639 | −0.3636 | 4.3680 | 4.3683 |
| (−0.068, 0.338, 0.057) | −0.3679 | −0.3672 | 4.3912 | 4.3940 |
| (0.005, 0.232, 0.239) | −0.3612 | −0.3611 | 4.3551 | 4.3553 |
| (−0.026, 0.237, 0.278) | −0.3622 | −0.3622 | 4.3604 | 4.3611 |
| (−0.016, 0.298, 0.179) | −0.3619 | −0.3623 | 4.3652 | 4.3654 |
| (−0.068, 0.338, 0.307) | −0.3676 | −0.3673 | 4.3926 | 4.3954 |
| (0.005, 0.232, 0.489) | −0.3619 | −0.3619 | 4.3631 | 4.3631 |
| (−0.026, 0.237, −0.472) | −0.3629 | −0.3629 | 4.3678 | 4.3684 |
| (−0.016, 0.298, 0.429) | −0.3624 | −0.3624 | 4.3701 | 4.3704 |
| (−0.068, 0.338, −0.443) | −0.3680 | −0.3675 | 4.3964 | 4.3994 |

Over all the bands, weighted by how near each level is to its edge, the root mean square miss is 1.5 meV. The series doesn't overshoot the calculated edges.

#### Valleys and band edges

A valley is a minimum of a band's distance from the gap. Minima with a barrier of under 15 meV between them count as one valley, which is placed at a point of symmetry if it holds one, and its depth is that of its lowest point. These lie within 0.3 eV of their edge. Copies are those that symmetry makes, less any that are joined in that way, and more copies or bands hold more carriers at the same energy.

| Carriers | k | Depth (eV) | Copies | Bands |
| --- | --- | --- | --- | --- |
| holes | (0, 0, 0.5) | 0.000 | 1 | 1 |
| holes | (0, 0.5, 0) | 0.008 | 1 | 1 |
| holes | (0, 0, 0) | 0.024 | 1 | 1 |
| holes | (0.5, 0.5, 0.5) | 0.041 | 1 | 1 |
| holes | (0, 0, 0) | 0.052 | 1 | 1 |
| holes | (0.5, 0.5, 0.5) | 0.058 | 1 | 1 |
| holes | (0, 0, 0) | 0.085 | 1 | 1 |
| holes | (0, 0, 0.5) | 0.097 | 1 | 2 |
| holes | (0, 0, 0.5) | 0.120 | 1 | 1 |
| holes | (0, 0, 0) | 0.134 | 1 | 3 |
| electrons | (0, 0, 0) | 0.000 | 1 | 1 |

The highest valence band is 0.04 eV wide among the calculated points, and the lowest conduction band 0.79 eV.

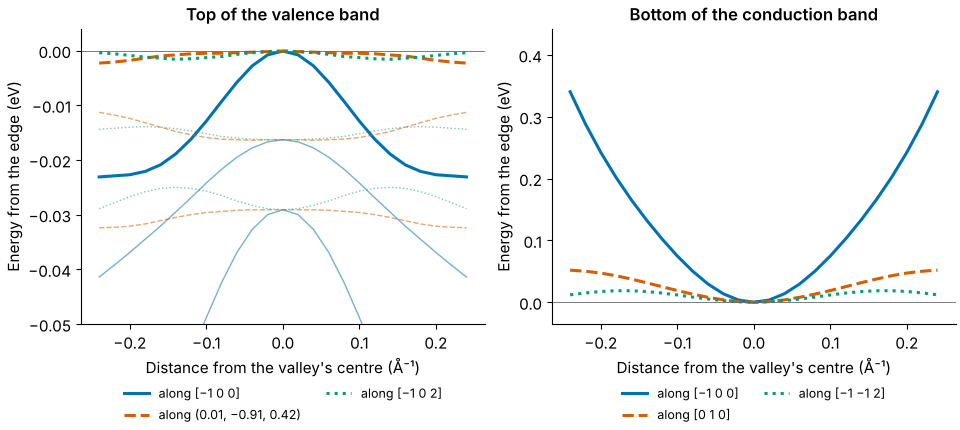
The interpolated bands of ordering F3-145 of Rb3SrCaCdCl9 (F3) near each edge, in r²SCAN, along the three principal axes of that side's conductivity. Thick lines are the band at the edge, and thin ones any of the next three that come into view. The two panels have their own scales.

The band at the holes' edge, in eV from that edge, through k = (0, 0, 0.5):

| Distance (Å⁻¹) | Along [−1 0 0] | Along (0.01, −0.91, 0.42) | Along [−1 0 2] |
| --- | --- | --- | --- |
| −0.24 | −0.0231 | −0.0023 | −0.0004 |
| −0.22 | −0.0229 | −0.0021 | −0.0006 |
| −0.20 | −0.0227 | −0.0018 | −0.0009 |
| −0.18 | −0.0221 | −0.0014 | −0.0012 |
| −0.16 | −0.0209 | −0.0010 | −0.0014 |
| −0.14 | −0.0189 | −0.0008 | −0.0016 |
| −0.12 | −0.0162 | −0.0006 | −0.0015 |
| −0.10 | −0.0129 | −0.0005 | −0.0013 |
| −0.08 | −0.0093 | −0.0005 | −0.0011 |
| −0.06 | −0.0058 | −0.0004 | −0.0007 |
| −0.04 | −0.0028 | −0.0003 | −0.0004 |
| −0.02 | −0.0008 | −0.0002 | −0.0002 |
| 0.00 | −0.0001 | −0.0001 | −0.0001 |
| 0.02 | −0.0008 | −0.0002 | −0.0002 |
| 0.04 | −0.0028 | −0.0003 | −0.0004 |
| 0.06 | −0.0058 | −0.0004 | −0.0007 |
| 0.08 | −0.0093 | −0.0005 | −0.0011 |
| 0.10 | −0.0129 | −0.0005 | −0.0013 |
| 0.12 | −0.0162 | −0.0006 | −0.0015 |
| 0.14 | −0.0189 | −0.0008 | −0.0016 |
| 0.16 | −0.0209 | −0.0010 | −0.0014 |
| 0.18 | −0.0221 | −0.0014 | −0.0012 |
| 0.20 | −0.0227 | −0.0018 | −0.0009 |
| 0.22 | −0.0229 | −0.0021 | −0.0006 |
| 0.24 | −0.0231 | −0.0023 | −0.0004 |

Its rise is its mean move away from the gap at ±0.04 Å⁻¹, and a parabola has m/mₑ = 3.81 eV Å² × k² over that rise. These masses are the fitted series' at this one point, and the next section's average over all the warm carriers. A rise that is smaller than the fit's miss of 1.5 meV gives only a rough one.

| Along | Rise (meV) | Mass (mₑ) |
| --- | --- | --- |
| [−1 0 0] | 2.70 | 2.3 |
| (0.01, −0.91, 0.42) | 0.20 | flat |
| [−1 0 2] | 0.30 | 20 |

The band at the electrons' edge, in eV from that edge, through k = (0, 0, 0):

| Distance (Å⁻¹) | Along [−1 0 0] | Along [0 1 0] | Along [−1 −1 2] |
| --- | --- | --- | --- |
| −0.24 | 0.3403 | 0.0518 | 0.0119 |
| −0.22 | 0.2883 | 0.0501 | 0.0150 |
| −0.20 | 0.2424 | 0.0471 | 0.0173 |
| −0.18 | 0.2018 | 0.0428 | 0.0186 |
| −0.16 | 0.1655 | 0.0374 | 0.0185 |
| −0.14 | 0.1326 | 0.0314 | 0.0172 |
| −0.12 | 0.1024 | 0.0251 | 0.0148 |
| −0.10 | 0.0748 | 0.0189 | 0.0117 |
| −0.08 | 0.0503 | 0.0131 | 0.0083 |
| −0.06 | 0.0296 | 0.0080 | 0.0052 |
| −0.04 | 0.0137 | 0.0038 | 0.0025 |
| −0.02 | 0.0035 | 0.0010 | 0.0007 |
| 0.00 | 0.0000 | 0.0000 | 0.0000 |
| 0.02 | 0.0035 | 0.0010 | 0.0007 |
| 0.04 | 0.0137 | 0.0038 | 0.0025 |
| 0.06 | 0.0296 | 0.0080 | 0.0052 |
| 0.08 | 0.0503 | 0.0131 | 0.0083 |
| 0.10 | 0.0748 | 0.0189 | 0.0117 |
| 0.12 | 0.1024 | 0.0251 | 0.0148 |
| 0.14 | 0.1326 | 0.0314 | 0.0172 |
| 0.16 | 0.1655 | 0.0374 | 0.0185 |
| 0.18 | 0.2018 | 0.0428 | 0.0186 |
| 0.20 | 0.2424 | 0.0471 | 0.0173 |
| 0.22 | 0.2883 | 0.0501 | 0.0150 |
| 0.24 | 0.3403 | 0.0518 | 0.0119 |

Its rises and masses are found in the same way.

| Along | Rise (meV) | Mass (mₑ) |
| --- | --- | --- |
| [−1 0 0] | 13.70 | 0.44 |
| [0 1 0] | 3.80 | 1.6 |
| [−1 −1 2] | 2.50 | 2.4 |

#### Effective masses

The mass that counts for conduction averages over every valley and band that the carriers occupy. With one time τ between collisions, σ = ne²τ/m, so the calculated σ/τ and n give the tensor 1/m without any knowledge of τ.

For holes at 300 K, BoltzTraP2 returned these densities and conductivities, with σ/τ in 10¹⁶ S/(m s):

| Fermi level into the band (eV) | Holes per cm³ | xx | xy | xz | yy | yz | zz |
| --- | --- | --- | --- | --- | --- | --- | --- |
| −0.300 | 1.13×10¹⁶ | 0.0020 | 0.0001 | 0.0001 | 0.0005 | −0.0001 | 0.0004 |
| −0.280 | 2.45×10¹⁶ | 0.0043 | 0.0001 | 0.0001 | 0.0010 | −0.0001 | 0.0008 |
| −0.260 | 5.30×10¹⁶ | 0.0093 | 0.0003 | 0.0003 | 0.0022 | −0.0002 | 0.0017 |
| −0.240 | 1.15×10¹⁷ | 0.0201 | 0.0006 | 0.0007 | 0.0047 | −0.0005 | 0.0038 |
| −0.220 | 2.49×10¹⁷ | 0.0436 | 0.0012 | 0.0014 | 0.0102 | −0.0012 | 0.0081 |
| −0.200 | 5.40×10¹⁷ | 0.0945 | 0.0026 | 0.0031 | 0.0221 | −0.0025 | 0.0177 |
| −0.180 | 1.17×10¹⁸ | 0.2047 | 0.0057 | 0.0068 | 0.0478 | −0.0054 | 0.0383 |
| −0.160 | 2.54×10¹⁸ | 0.4434 | 0.0123 | 0.0146 | 0.1036 | −0.0117 | 0.0829 |
| −0.140 | 5.49×10¹⁸ | 0.9595 | 0.0265 | 0.0316 | 0.2241 | −0.0254 | 0.1793 |
| −0.120 | 1.19×10¹⁹ | 2.0717 | 0.0572 | 0.0682 | 0.4843 | −0.0547 | 0.3869 |
| −0.100 | 2.56×10¹⁹ | 4.4531 | 0.1228 | 0.1461 | 1.0425 | −0.1176 | 0.8310 |
| −0.080 | 5.50×10¹⁹ | 9.4809 | 0.2604 | 0.3090 | 2.2264 | −0.2498 | 1.7659 |

Between those rows, the 1.0×10¹⁷ holes per cm³ of a net doping of 10¹⁷ have this σ/τ, in the same unit:

```
    0.017478     0.000484     0.000577
    0.000484     0.004082    -0.000463
    0.000577    -0.000463     0.003268
```

Dividing by ne²/mₑ = 0.2818, also in that unit, gives 1/m in 1/mₑ:

```
    0.06202     0.00172     0.00205
    0.00172     0.01449    -0.00164
    0.00205    -0.00164     0.01160
```

Its principal masses are 16 along [1 0 0], over 30 along (−0.01, 0.91, −0.42) and over 30 along [−1 0 2]. The conductivity mass of grains side by side is their harmonic mean, 34.0 mₑ, which says only that the band is flat and its carriers are localised. The Fermi level lies 0.244 eV from the edge, inside the gap, where one parabolic band of free electrons would hold 2.03×10¹⁵ per cm³. The density-of-states mass is therefore (1.00×10¹⁷/2.03×10¹⁵)^(2/3) = 13.4 mₑ.

With four different tenths of the k-points left out of the fit, though never the two at the edges, the conductivity mass is 34.50, 33.98, 34.81 and 34.28. Its largest change, 0.76 mₑ, is taken as the error from the sampling.

For electrons at 300 K, BoltzTraP2 returned these densities and conductivities, with σ/τ in 10¹⁶ S/(m s):

| Fermi level into the band (eV) | Electrons per cm³ | xx | xy | xz | yy | yz | zz |
| --- | --- | --- | --- | --- | --- | --- | --- |
| −0.220 | 1.02×10¹⁶ | 0.0535 | 0.0000 | 0.0000 | 0.0051 | 0.0000 | 0.0011 |
| −0.200 | 2.21×10¹⁶ | 0.1159 | 0.0000 | 0.0000 | 0.0110 | 0.0000 | 0.0025 |
| −0.180 | 4.78×10¹⁶ | 0.2513 | 0.0001 | 0.0001 | 0.0239 | 0.0000 | 0.0053 |
| −0.160 | 1.04×10¹⁷ | 0.5445 | 0.0001 | 0.0001 | 0.0518 | −0.0001 | 0.0115 |
| −0.140 | 2.24×10¹⁷ | 1.1792 | 0.0003 | 0.0003 | 0.1120 | −0.0001 | 0.0249 |
| −0.120 | 4.85×10¹⁷ | 2.5512 | 0.0006 | 0.0006 | 0.2421 | −0.0003 | 0.0537 |
| −0.100 | 1.05×10¹⁸ | 5.5072 | 0.0014 | 0.0013 | 0.5212 | −0.0006 | 0.1153 |
| −0.080 | 2.25×10¹⁸ | 11.8318 | 0.0029 | 0.0029 | 1.1134 | −0.0013 | 0.2449 |
| −0.060 | 4.80×10¹⁸ | 25.1682 | 0.0062 | 0.0060 | 2.3403 | −0.0025 | 0.5086 |
| −0.040 | 1.00×10¹⁹ | 52.4753 | 0.0132 | 0.0123 | 4.7604 | −0.0046 | 1.0098 |
| −0.020 | 2.03×10¹⁹ | 105.3740 | 0.0271 | 0.0237 | 9.1036 | −0.0068 | 1.8454 |
| 0.000 | 3.86×10¹⁹ | 198.7200 | 0.0528 | 0.0417 | 15.6958 | −0.0063 | 2.9516 |
| +0.020 | 6.78×10¹⁹ | 342.7760 | 0.0947 | 0.0657 | 23.3419 | 0.0002 | 3.9600 |

Between those rows, the 1.0×10¹⁷ electrons per cm³ of a net doping of 10¹⁷ have this σ/τ, in the same unit:

```
    0.5257     0.0001     0.0001
    0.0001     0.0500    -0.0001
    0.0001    -0.0001     0.0111
```

Dividing by ne²/mₑ = 0.2818, also in that unit, gives 1/m in 1/mₑ:

```
    1.866     0.000     0.000
    0.000     0.177     0.000
    0.000     0.000     0.039
```

Its principal masses are 0.54 along [1 0 0], 5.6 along [0 1 0] and 25 along [−1 −1 2]. The conductivity mass of grains side by side is their harmonic mean, 1.44 mₑ. The Fermi level lies 0.161 eV from the edge, inside the gap, where one parabolic band of free electrons would hold 4.97×10¹⁶ per cm³. The density-of-states mass is therefore (1.00×10¹⁷/4.97×10¹⁶)^(2/3) = 1.59 mₑ.

With four different tenths of the k-points left out of the fit, though never the two at the edges, the conductivity mass is 1.448, 1.463, 1.450 and 1.444. Its largest change, 0.022 mₑ, is taken as the error from the sampling. BoltzTraP2's four fits and sums, for both carriers, took 25 s on 4 CPUs (AMD EPYC).

Hotter carriers reach further from the edge, where a band is no longer a parabola and other valleys begin:

| Carriers | T (K) | Lightest | Middle | Heaviest | Conductivity mass | Density-of-states mass |
| --- | --- | --- | --- | --- | --- | --- |
| holes | 300 | 16.1 | over 30 | over 30 | over 30 | 13.4 |
| holes | 600 | 29.0 | over 30 | over 30 | over 30 | 11.6 |
| holes | 900 | over 30 | over 30 | over 30 | over 30 | 10.8 |
| electrons | 300 | 0.536 | 5.64 | 25.4 | 1.44 | 1.59 |
| electrons | 600 | 0.596 | 11.4 | over 30 | 1.68 | 1.40 |
| electrons | 900 | 0.633 | 17.9 | over 30 | 1.82 | 1.22 |

#### The undoped crystal

A band holds carriers as N = 2(m kT/2πħ²)^(3/2) levels at its edge would, with m the density-of-states mass above. Heat then excites nᵢ = √(N_c N_v) exp(−E_g/2kT) of each kind. The gap is 4.692 + 2.843 = 7.535 eV, with the correction from the dielectric-dependent hybrid of r²SCAN, and is kept at its value for atoms at rest. Hybrids differ in how much exact exchange they mix in, and so in the gap. In the calculation of this polymorph's optics, HSE06 widens it by 5.267 − 4.494 = 0.773 eV. That would multiply nᵢ at 300 K by exp((2.843 − 0.773) eV/2kT), which is about 2.4×10¹⁷, and shows how uncertain nᵢ is.

| T (K) | N_c (per cm³) | N_v (per cm³) | E_g/2kT | nᵢ (per cm³) | Fermi level above the valence top (eV) |
| --- | --- | --- | --- | --- | --- |
| 300 | 5.05×10¹⁹ | 1.24×10²¹ | 145.73 | 1.28×10⁻⁴³ | 3.809 |
| 600 | 1.18×10²⁰ | 2.79×10²¹ | 72.87 | 1.30×10⁻¹¹ | 3.849 |
| 900 | 1.76×10²⁰ | 4.62×10²¹ | 48.58 | 0.721 | 3.894 |

### Ordering F3-820

#### The bands

The cell, in Å, is the one relaxed in r²SCAN+rVV10, with 60 atoms. Tensors below are in its Cartesian frame, directions in square brackets are the nearest short multiples of its vectors, within 8°, and k-points are fractions of its reciprocal vectors.

```
    7.5433    -0.0173     0.0158
   -0.0256    12.9928     0.0357
    3.7921     6.4975    18.3302
```

The density was found in r²SCAN without spin–orbit coupling, in VASP, with plane waves to 500 eV on a 4×2×2 mesh. rVV10, which serves the forces, is left out. The last run stopped on the change in energy, with the density's residual still at 0.034.

VASP printed these iterations, with the energy, its change and the residuals:

```
       N       E                     dE             d eps       ncg     rms          rms(c)
DAV:   1    -0.756863240759E+03   -0.75686E+03   -0.12222E+01  8595   0.866E+00    0.652E+01
DAV:   2    -0.756794808498E+03    0.68432E-01   -0.12601E+00 11580   0.330E+00    0.120E+01
DAV:   3    -0.756834232471E+03   -0.39424E-01   -0.38030E-01 13935   0.964E-01    0.190E+01
DAV:   4    -0.756834193219E+03    0.39253E-04   -0.27189E-02 11730   0.372E-01    0.151E+01
DAV:   5    -0.756853498384E+03   -0.19305E-01   -0.19188E-01 11835   0.574E-01    0.298E+01
DAV:   6    -0.756838195609E+03    0.15303E-01   -0.40965E-02 10830   0.336E-01    0.187E+01
DAV:   7    -0.756834670068E+03    0.35255E-02   -0.60028E-02 12375   0.216E-01    0.119E+00
DAV:   8    -0.756835539521E+03   -0.86945E-03   -0.38539E-03  7155   0.974E-02    0.239E+00
DAV:   9    -0.756835579405E+03   -0.39884E-04   -0.38638E-04  6660   0.601E-02    0.272E+00
DAV:  10    -0.756835485884E+03    0.93521E-04   -0.19038E-04  6300   0.425E-02    0.193E+00
DAV:  11    -0.756835437326E+03    0.48557E-04   -0.79836E-05  5715   0.331E-02    0.143E+00
DAV:  12    -0.756835387865E+03    0.49461E-04   -0.29389E-04  6480   0.363E-02    0.337E-01
DAV:  13    -0.756835385689E+03    0.21759E-05   -0.71168E-05  5025   0.358E-02
   1 F= -.75683539E+03 E0= -.75683539E+03  d E =-.110874E-17
```

Transport needs the bands' slopes within a few kT of each edge, which a uniform mesh smooths over where a valley is narrow. So the levels were found on a 6×4×4 mesh, and its spacing was then halved, up to three times, wherever a band bends sharply near an edge. That gave 59 distinct k-points, 52 of them on the uniform mesh. 77 valence and 4 conduction bands come within 1.2 eV of the edges, and BoltzTraP2 fitted each by a Fourier series that reaches 135 Å in real space. The density, the levels and the fit took 6209 s on 60 CPUs (Intel Xeon).

These are the levels in eV that VASP returned at those k-points, beginning with the nearest to either edge. V1 is the highest valence level and C1 the lowest conduction level.

| k | V3 | V2 | V1 | C1 | C2 | C3 |
| --- | --- | --- | --- | --- | --- | --- |
| (0, 0.5, 0) | −0.3882 | −0.3521 | −0.3345 | 4.3286 | 5.0392 | 5.1633 |
| (0, 0, 0) | −0.3854 | −0.3569 | −0.3352 | 4.2786 | 4.9941 | 5.1784 |
| (0, 0.25, 0) | −0.3871 | −0.3550 | −0.3348 | 4.3050 | 5.0098 | 5.1742 |
| (0, 0.125, 0) | −0.3859 | −0.3565 | −0.3350 | 4.2866 | 4.9976 | 5.1775 |
| (0, 0.125, 0.125) | −0.3866 | −0.3570 | −0.3353 | 4.2863 | 4.9968 | 5.1787 |
| (0, 0, 0.125) | −0.3853 | −0.3575 | −0.3356 | 4.2813 | 4.9888 | 5.1797 |
| (0, 0.25, 0.25) | −0.3880 | −0.3572 | −0.3363 | 4.3045 | 5.0072 | 5.1765 |
| (0, 0, 0.25) | −0.3851 | −0.3592 | −0.3365 | 4.2878 | 4.9764 | 5.1827 |
| (0, 0.25, −0.25) | −0.3846 | −0.3575 | −0.3368 | 4.3124 | 4.9983 | 5.1764 |
| (0, 0.5, 0.25) | −0.3870 | −0.3545 | −0.3368 | 4.3289 | 5.0373 | 5.1630 |
| (0, 0, 0.5) | −0.3846 | −0.3616 | −0.3378 | 4.2973 | 4.9591 | 5.1864 |
| (0, 0.25, 0.5) | −0.3850 | −0.3604 | −0.3383 | 4.3120 | 4.9960 | 5.1784 |
| (0, 0.5, 0.5) | −0.3847 | −0.3583 | −0.3388 | 4.3292 | 5.0353 | 5.1628 |
| (0.083, 0.125, 0.125) | −0.3961 | −0.3635 | −0.3510 | 4.3216 | 5.0120 | 5.1806 |
| (0.083, 0, 0.125) | −0.3935 | −0.3638 | −0.3511 | 4.3156 | 5.0055 | 5.1828 |
| (0.083, 0, 0) | −0.3930 | −0.3641 | −0.3515 | 4.3149 | 5.0069 | 5.1824 |
| (0.083, −0.125, 0) | −0.3922 | −0.3637 | −0.3520 | 4.3214 | 5.0108 | 5.1826 |
| (0.5, 0.5, 0.5) | −0.4130 | −0.4032 | −0.3531 | 5.0100 | 5.1866 | 5.2000 |
| (0.5, 0.5, 0.25) | −0.4166 | −0.3962 | −0.3545 | 5.0103 | 5.1840 | 5.2006 |
| (0.333, 0.5, 0.25) | −0.4179 | −0.3998 | −0.3548 | 4.7668 | 5.1227 | 5.1960 |
| (0.333, 0.25, 0) | −0.4275 | −0.4105 | −0.3559 | 4.7655 | 5.1201 | 5.1934 |
| (0.5, 0.5, 0) | −0.4200 | −0.3919 | −0.3560 | 5.0106 | 5.1815 | 5.2011 |
| (0.333, 0.5, 0) | −0.4206 | −0.3988 | −0.3567 | 4.7669 | 5.1212 | 5.1982 |
| (0.5, 0.25, 0.25) | −0.4241 | −0.4121 | −0.3579 | 5.0432 | 5.1857 | 5.1973 |
| (0.5, 0.25, 0) | −0.4225 | −0.4069 | −0.3586 | 5.0425 | 5.1861 | 5.1966 |
| (0.333, 0.5, 0.5) | −0.4263 | −0.4056 | −0.3589 | 4.7669 | 5.1224 | 5.1968 |
| (0.167, 0.5, 0.25) | −0.4125 | −0.3963 | −0.3590 | 4.4562 | 5.0722 | 5.1783 |
| (0.167, 0.5, 0) | −0.4122 | −0.3974 | −0.3593 | 4.4563 | 5.0721 | 5.1785 |
| (0.333, 0.25, −0.25) | −0.4318 | −0.4151 | −0.3597 | 4.7635 | 5.1252 | 5.1943 |
| (0.167, 0.25, 0) | −0.4156 | −0.4000 | −0.3599 | 4.4404 | 5.0507 | 5.1835 |
| (0.333, 0.5, −0.25) | −0.4298 | −0.4045 | −0.3608 | 4.7669 | 5.1210 | 5.1989 |
| (0.333, 0.25, 0.25) | −0.4301 | −0.4162 | −0.3612 | 4.7647 | 5.1194 | 5.1938 |
| (0.167, 0.25, −0.25) | −0.4130 | −0.4002 | −0.3614 | 4.4441 | 5.0463 | 5.1846 |
| (0.5, 0, 0) | −0.4391 | −0.4159 | −0.3615 | 5.1034 | 5.1628 | 5.1885 |
| (0.167, 0.25, 0.25) | −0.4213 | −0.3985 | −0.3617 | 4.4366 | 5.0564 | 5.1832 |
| (0.167, 0.5, 0.5) | −0.4124 | −0.3992 | −0.3621 | 4.4560 | 5.0718 | 5.1788 |
| (0.333, −0.25, 0.5) | −0.4191 | −0.4059 | −0.3623 | 4.7642 | 5.1167 | 5.2006 |
| (0.167, 0.5, −0.25) | −0.4115 | −0.3994 | −0.3628 | 4.4562 | 5.0717 | 5.1790 |
| (0.5, 0.25, 0.5) | −0.4236 | −0.4155 | −0.3629 | 5.0447 | 5.1795 | 5.1983 |
| (0.5, 0.25, −0.25) | −0.4281 | −0.4091 | −0.3630 | 5.0440 | 5.1798 | 5.1978 |
| (0.167, 0.25, 0.5) | −0.4185 | −0.3987 | −0.3632 | 4.4402 | 5.0521 | 5.1842 |
| (0.167, −0.25, 0.25) | −0.4050 | −0.3952 | −0.3633 | 4.4413 | 5.0442 | 5.1905 |
| (0.333, 0, −0.25) | −0.4375 | −0.4175 | −0.3634 | 4.7628 | 5.1129 | 5.2000 |
| (0.167, 0, 0.5) | −0.4169 | −0.3969 | −0.3640 | 4.4294 | 5.0212 | 5.1931 |
| (0.167, −0.25, 0.5) | −0.4100 | −0.3978 | −0.3640 | 4.4430 | 5.0423 | 5.1912 |
| (0.167, 0, −0.25) | −0.4141 | −0.4003 | −0.3642 | 4.4274 | 5.0245 | 5.1927 |
| (0.167, 0, 0.25) | −0.4115 | −0.3974 | −0.3643 | 4.4201 | 5.0366 | 5.1914 |
| (0.333, −0.25, −0.25) | −0.4213 | −0.4133 | −0.3643 | 4.7627 | 5.1184 | 5.2025 |
| (0.167, 0, 0) | −0.4099 | −0.4013 | −0.3646 | 4.4181 | 5.0399 | 5.1909 |
| (0.167, −0.25, 0) | −0.4048 | −0.3994 | −0.3654 | 4.4365 | 5.0510 | 5.1899 |
| (0.333, −0.25, 0.25) | −0.4183 | −0.4030 | −0.3657 | 4.7650 | 5.1123 | 5.2006 |
| (0.333, 0.25, 0.5) | −0.4389 | −0.4220 | −0.3658 | 4.7628 | 5.1245 | 5.1948 |
| (0.167, −0.25, −0.25) | −0.4113 | −0.4014 | −0.3663 | 4.4382 | 5.0492 | 5.1906 |
| (0.5, 0, 0.25) | −0.4411 | −0.4195 | −0.3664 | 5.1056 | 5.1567 | 5.1902 |
| (0.333, 0, 0) | −0.4395 | −0.4174 | −0.3668 | 4.7604 | 5.1156 | 5.1995 |
| (0.333, −0.25, 0) | −0.4222 | −0.4085 | −0.3676 | 4.7635 | 5.1141 | 5.2024 |
| (0.333, 0, 0.5) | −0.4336 | −0.4208 | −0.3685 | 4.7616 | 5.1143 | 5.1995 |
| (0.333, 0, 0.25) | −0.4364 | −0.4200 | −0.3722 | 4.7592 | 5.1169 | 5.1991 |
| (0.5, 0, 0.5) | −0.4399 | −0.4242 | −0.3725 | 5.1081 | 5.1510 | 5.1915 |

BoltzTraP2 returned −0.3345 eV for the valence band's top and 4.2786 eV for the conduction band's bottom. Their difference is a gap of 4.613 eV, against 4.590 eV in the run that relaxed the cell, which had rVV10 and other settings. A semilocal gap is too narrow, and a hybrid functional widens it by mixing in exact exchange. In separate runs in our DFT code, the dielectric-dependent hybrid of r²SCAN made this state's gap 2.841 eV wider than r²SCAN did, so for transport the two sides were moved that much further apart. That matters only for carriers that heat excites across it, and leaves the masses as they are.

A series can swing between its points, so 24 further k-points beside the edges were calculated and kept out of the fit:

| k | V1 calculated | V1 fitted | C1 calculated | C1 fitted |
| --- | --- | --- | --- | --- |
| (0.005, −0.018, −0.028) | −0.3353 | −0.3353 | 4.2790 | 4.2789 |
| (−0.026, −0.013, 0.015) | −0.3371 | −0.3375 | 4.2825 | 4.2824 |
| (−0.016, 0.048, −0.023) | −0.3359 | −0.3362 | 4.2814 | 4.2812 |
| (−0.068, 0.088, 0.145) | −0.3486 | −0.3468 | 4.3089 | 4.3098 |
| (0.005, −0.018, 0.222) | −0.3363 | −0.3363 | 4.2868 | 4.2868 |
| (−0.026, −0.013, 0.265) | −0.3390 | −0.3381 | 4.2935 | 4.2940 |
| (−0.016, 0.048, 0.227) | −0.3372 | −0.3370 | 4.2877 | 4.2880 |
| (−0.068, 0.088, 0.395) | −0.3504 | −0.3456 | 4.3205 | 4.3227 |
| (0.005, −0.018, 0.472) | −0.3378 | −0.3378 | 4.2974 | 4.2974 |
| (−0.026, −0.013, −0.485) | −0.3396 | −0.3390 | 4.3005 | 4.3010 |
| (−0.016, 0.048, 0.477) | −0.3386 | −0.3383 | 4.2990 | 4.2992 |
| (−0.068, 0.088, −0.355) | −0.3486 | −0.3451 | 4.3201 | 4.3220 |
| (0.005, 0.232, −0.028) | −0.3349 | −0.3349 | 4.3032 | 4.3032 |
| (−0.026, 0.237, 0.015) | −0.3368 | −0.3368 | 4.3057 | 4.3058 |
| (−0.016, 0.298, −0.023) | −0.3355 | −0.3355 | 4.3138 | 4.3140 |
| (−0.068, 0.338, 0.145) | −0.3490 | −0.3444 | 4.3388 | 4.3399 |
| (0.005, 0.232, 0.222) | −0.3360 | −0.3360 | 4.3016 | 4.3015 |
| (−0.026, 0.237, 0.265) | −0.3389 | −0.3383 | 4.3069 | 4.3072 |
| (−0.016, 0.298, 0.227) | −0.3371 | −0.3370 | 4.3122 | 4.3123 |
| (−0.068, 0.338, 0.395) | −0.3516 | −0.3458 | 4.3418 | 4.3431 |
| (0.005, 0.482, −0.028) | −0.3346 | −0.3346 | 4.3286 | 4.3287 |
| (−0.026, 0.487, 0.015) | −0.3366 | −0.3357 | 4.3318 | 4.3320 |
| (−0.016, −0.452, −0.023) | −0.3353 | −0.3350 | 4.3288 | 4.3289 |
| (−0.068, −0.412, 0.145) | −0.3480 | −0.3426 | 4.3493 | 4.3507 |

Over all the bands, weighted by how near each level is to its edge, the root mean square miss is 1.8 meV. The series doesn't overshoot the calculated edges.

#### Valleys and band edges

A valley is a minimum of a band's distance from the gap. Minima with a barrier of under 15 meV between them count as one valley, which is placed at a point of symmetry if it holds one, and its depth is that of its lowest point. These lie within 0.3 eV of their edge. Copies are those that symmetry makes, less any that are joined in that way, and more copies or bands hold more carriers at the same energy.

| Carriers | k | Depth (eV) | Copies | Bands |
| --- | --- | --- | --- | --- |
| holes | (0, 0.5, 0) | 0.000 | 1 | 1 |
| holes | (0, 0.5, 0) | 0.018 | 1 | 1 |
| holes | (0, 0, 0.5) | 0.050 | 1 | 1 |
| holes | (0, 0, 0.5) | 0.084 | 1 | 1 |
| holes | (0, 0, 0) | 0.100 | 1 | 3 |
| holes | (0, 0.5, 0.5) | 0.138 | 1 | 1 |
| holes | (0, 0, 0.5) | 0.149 | 1 | 1 |
| holes | (0, 0, 0) | 0.164 | 1 | 3 |
| holes | (0, 0, 0) | 0.191 | 1 | 4 |
| holes | (0, 0, 0.5) | 0.218 | 1 | 2 |
| electrons | (0, 0, 0) | 0.000 | 1 | 1 |

The highest valence band is 0.04 eV wide among the calculated points, and the lowest conduction band 0.83 eV.

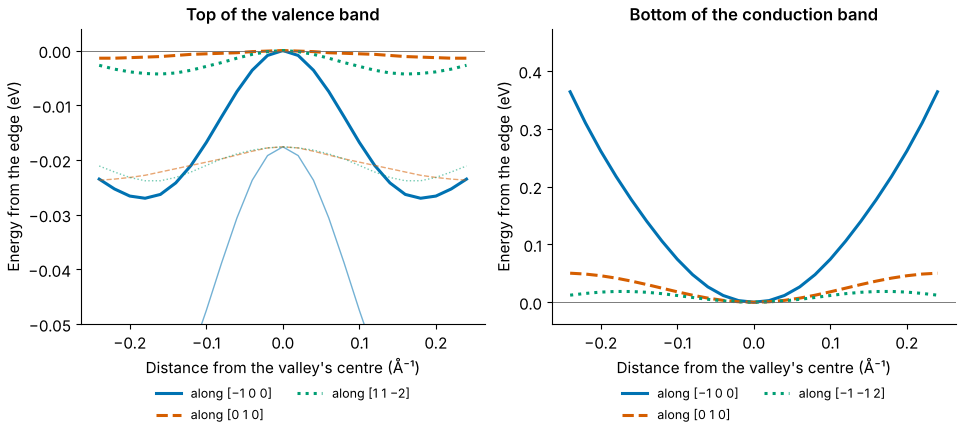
The interpolated bands of ordering F3-820 of Rb3SrCaCdCl9 (F3) near each edge, in r²SCAN, along the three principal axes of that side's conductivity. Thick lines are the band at the edge, and thin ones any of the next three that come into view. The two panels have their own scales.

The band at the holes' edge, in eV from that edge, through k = (0, 0.5, 0):

| Distance (Å⁻¹) | Along [−1 0 0] | Along [0 1 0] | Along [1 1 −2] |
| --- | --- | --- | --- |
| −0.24 | −0.0235 | −0.0014 | −0.0027 |
| −0.22 | −0.0253 | −0.0014 | −0.0034 |
| −0.20 | −0.0266 | −0.0013 | −0.0039 |
| −0.18 | −0.0270 | −0.0012 | −0.0042 |
| −0.16 | −0.0263 | −0.0011 | −0.0043 |
| −0.14 | −0.0242 | −0.0009 | −0.0041 |
| −0.12 | −0.0210 | −0.0007 | −0.0036 |
| −0.10 | −0.0168 | −0.0006 | −0.0029 |
| −0.08 | −0.0121 | −0.0005 | −0.0022 |
| −0.06 | −0.0075 | −0.0004 | −0.0014 |
| −0.04 | −0.0036 | −0.0002 | −0.0007 |
| −0.02 | −0.0009 | −0.0001 | −0.0002 |
| 0.00 | 0.0000 | 0.0000 | 0.0000 |
| 0.02 | −0.0009 | −0.0001 | −0.0002 |
| 0.04 | −0.0036 | −0.0002 | −0.0007 |
| 0.06 | −0.0075 | −0.0004 | −0.0014 |
| 0.08 | −0.0121 | −0.0005 | −0.0022 |
| 0.10 | −0.0168 | −0.0006 | −0.0029 |
| 0.12 | −0.0210 | −0.0007 | −0.0036 |
| 0.14 | −0.0242 | −0.0009 | −0.0041 |
| 0.16 | −0.0263 | −0.0011 | −0.0043 |
| 0.18 | −0.0270 | −0.0012 | −0.0042 |
| 0.20 | −0.0266 | −0.0013 | −0.0039 |
| 0.22 | −0.0253 | −0.0014 | −0.0034 |
| 0.24 | −0.0235 | −0.0014 | −0.0027 |

Its rise is its mean move away from the gap at ±0.04 Å⁻¹, and a parabola has m/mₑ = 3.81 eV Å² × k² over that rise. These masses are the fitted series' at this one point, and the next section's average over all the warm carriers. A rise that is smaller than the fit's miss of 1.8 meV gives only a rough one.

| Along | Rise (meV) | Mass (mₑ) |
| --- | --- | --- |
| [−1 0 0] | 3.60 | 1.7 |
| [0 1 0] | 0.20 | flat |
| [1 1 −2] | 0.70 | 8.7 |

The band at the electrons' edge, in eV from that edge, through k = (0, 0, 0):

| Distance (Å⁻¹) | Along [−1 0 0] | Along [0 1 0] | Along [−1 −1 2] |
| --- | --- | --- | --- |
| −0.24 | 0.3640 | 0.0502 | 0.0122 |
| −0.22 | 0.3101 | 0.0487 | 0.0152 |
| −0.20 | 0.2615 | 0.0458 | 0.0175 |
| −0.18 | 0.2176 | 0.0417 | 0.0186 |
| −0.16 | 0.1774 | 0.0365 | 0.0185 |
| −0.14 | 0.1402 | 0.0306 | 0.0172 |
| −0.12 | 0.1057 | 0.0243 | 0.0148 |
| −0.10 | 0.0744 | 0.0180 | 0.0116 |
| −0.08 | 0.0477 | 0.0121 | 0.0082 |
| −0.06 | 0.0265 | 0.0071 | 0.0050 |
| −0.04 | 0.0116 | 0.0032 | 0.0024 |
| −0.02 | 0.0028 | 0.0008 | 0.0006 |
| 0.00 | 0.0000 | 0.0000 | 0.0000 |
| 0.02 | 0.0028 | 0.0008 | 0.0006 |
| 0.04 | 0.0116 | 0.0032 | 0.0024 |
| 0.06 | 0.0265 | 0.0071 | 0.0050 |
| 0.08 | 0.0477 | 0.0121 | 0.0082 |
| 0.10 | 0.0744 | 0.0180 | 0.0116 |
| 0.12 | 0.1057 | 0.0243 | 0.0148 |
| 0.14 | 0.1402 | 0.0306 | 0.0172 |
| 0.16 | 0.1774 | 0.0365 | 0.0185 |
| 0.18 | 0.2176 | 0.0417 | 0.0186 |
| 0.20 | 0.2615 | 0.0458 | 0.0175 |
| 0.22 | 0.3101 | 0.0487 | 0.0152 |
| 0.24 | 0.3640 | 0.0502 | 0.0122 |

Its rises and masses are found in the same way.

| Along | Rise (meV) | Mass (mₑ) |
| --- | --- | --- |
| [−1 0 0] | 11.60 | 0.53 |
| [0 1 0] | 3.20 | 1.9 |
| [−1 −1 2] | 2.40 | 2.5 |

#### Effective masses

The mass that counts for conduction averages over every valley and band that the carriers occupy. With one time τ between collisions, σ = ne²τ/m, so the calculated σ/τ and n give the tensor 1/m without any knowledge of τ.

For holes at 300 K, BoltzTraP2 returned these densities and conductivities, with σ/τ in 10¹⁶ S/(m s):

| Fermi level into the band (eV) | Holes per cm³ | xx | xy | xz | yy | yz | zz |
| --- | --- | --- | --- | --- | --- | --- | --- |
| −0.280 | 1.44×10¹⁶ | 0.0055 | 0.0000 | 0.0000 | 0.0004 | 0.0000 | 0.0003 |
| −0.260 | 3.11×10¹⁶ | 0.0120 | 0.0000 | −0.0001 | 0.0008 | 0.0000 | 0.0006 |
| −0.240 | 6.74×10¹⁶ | 0.0260 | 0.0000 | −0.0001 | 0.0018 | 0.0000 | 0.0013 |
| −0.220 | 1.46×10¹⁷ | 0.0563 | 0.0000 | −0.0003 | 0.0039 | −0.0001 | 0.0029 |
| −0.200 | 3.17×10¹⁷ | 0.1220 | 0.0001 | −0.0006 | 0.0086 | −0.0002 | 0.0063 |
| −0.180 | 6.87×10¹⁷ | 0.2643 | 0.0002 | −0.0013 | 0.0185 | −0.0005 | 0.0137 |
| −0.160 | 1.49×10¹⁸ | 0.5725 | 0.0004 | −0.0029 | 0.0402 | −0.0010 | 0.0298 |
| −0.140 | 3.22×10¹⁸ | 1.2387 | 0.0008 | −0.0063 | 0.0870 | −0.0022 | 0.0644 |
| −0.120 | 6.97×10¹⁸ | 2.6747 | 0.0018 | −0.0136 | 0.1881 | −0.0049 | 0.1392 |
| −0.100 | 1.50×10¹⁹ | 5.7498 | 0.0043 | −0.0293 | 0.4058 | −0.0104 | 0.2998 |
| −0.080 | 3.23×10¹⁹ | 12.2440 | 0.0106 | −0.0626 | 0.8706 | −0.0222 | 0.6411 |
| −0.060 | 6.87×10¹⁹ | 25.5689 | 0.0286 | −0.1310 | 1.8462 | −0.0460 | 1.3506 |

Between those rows, the 1.0×10¹⁷ holes per cm³ of a net doping of 10¹⁷ have this σ/τ, in the same unit:

```
    0.038507     0.000025    -0.000196
    0.000025     0.002700    -0.000070
   -0.000196    -0.000070     0.002001
```

Dividing by ne²/mₑ = 0.2818, also in that unit, gives 1/m in 1/mₑ:

```
    0.13665     0.00009    -0.00070
    0.00009     0.00958    -0.00025
   -0.00070    -0.00025     0.00710
```

Its principal masses are 7.3 along [1 0 0], over 30 along [0 1 0] and over 30 along [−1 −1 2]. The conductivity mass of grains side by side is their harmonic mean, 19.6 mₑ. The Fermi level lies 0.230 eV from the edge, inside the gap, where one parabolic band of free electrons would hold 3.46×10¹⁵ per cm³. The density-of-states mass is therefore (1.00×10¹⁷/3.46×10¹⁵)^(2/3) = 9.42 mₑ.

With four different tenths of the k-points left out of the fit, though never the two at the edges, the conductivity mass is 19.72, 19.76, 19.72 and 19.80. Its largest change, 0.23 mₑ, is taken as the error from the sampling.

For electrons at 300 K, BoltzTraP2 returned these densities and conductivities, with σ/τ in 10¹⁶ S/(m s):

| Fermi level into the band (eV) | Electrons per cm³ | xx | xy | xz | yy | yz | zz |
| --- | --- | --- | --- | --- | --- | --- | --- |
| −0.220 | 1.05×10¹⁶ | 0.0565 | −0.0001 | 0.0001 | 0.0051 | 0.0000 | 0.0014 |
| −0.200 | 2.27×10¹⁶ | 0.1224 | −0.0002 | 0.0001 | 0.0111 | −0.0001 | 0.0030 |
| −0.180 | 4.93×10¹⁶ | 0.2652 | −0.0004 | 0.0003 | 0.0241 | −0.0001 | 0.0065 |
| −0.160 | 1.07×10¹⁷ | 0.5746 | −0.0008 | 0.0007 | 0.0521 | −0.0003 | 0.0142 |
| −0.140 | 2.31×10¹⁷ | 1.2444 | −0.0017 | 0.0015 | 0.1128 | −0.0006 | 0.0307 |
| −0.120 | 5.00×10¹⁷ | 2.6922 | −0.0036 | 0.0033 | 0.2438 | −0.0014 | 0.0662 |
| −0.100 | 1.08×10¹⁸ | 5.8118 | −0.0078 | 0.0071 | 0.5247 | −0.0030 | 0.1421 |
| −0.080 | 2.32×10¹⁸ | 12.4876 | −0.0167 | 0.0154 | 1.1203 | −0.0062 | 0.3019 |
| −0.060 | 4.94×10¹⁸ | 26.5695 | −0.0360 | 0.0335 | 2.3523 | −0.0129 | 0.6271 |
| −0.040 | 1.03×10¹⁹ | 55.4241 | −0.0766 | 0.0729 | 4.7744 | −0.0251 | 1.2462 |
| −0.020 | 2.08×10¹⁹ | 111.4000 | −0.1598 | 0.1571 | 9.0916 | −0.0446 | 2.2812 |
| 0.000 | 3.95×10¹⁹ | 210.4270 | −0.3206 | 0.3264 | 15.5572 | −0.0680 | 3.6597 |
| +0.020 | 6.90×10¹⁹ | 363.8720 | −0.6013 | 0.6245 | 22.8642 | −0.0864 | 4.9327 |

Between those rows, the 1.0×10¹⁷ electrons per cm³ of a net doping of 10¹⁷ have this σ/τ, in the same unit:

```
    0.5380    -0.0007     0.0007
   -0.0007     0.0488    -0.0003
    0.0007    -0.0003     0.0133
```

Dividing by ne²/mₑ = 0.2818, also in that unit, gives 1/m in 1/mₑ:

```
    1.909    -0.003     0.002
   -0.003     0.173    -0.001
    0.002    -0.001     0.047
```

Its principal masses are 0.52 along [1 0 0], 5.8 along [0 1 0] and 21 along [−1 −1 2]. The conductivity mass of grains side by side is their harmonic mean, 1.41 mₑ. The Fermi level lies 0.162 eV from the edge, inside the gap, where one parabolic band of free electrons would hold 4.82×10¹⁶ per cm³. The density-of-states mass is therefore (1.00×10¹⁷/4.82×10¹⁶)^(2/3) = 1.63 mₑ.

With four different tenths of the k-points left out of the fit, though never the two at the edges, the conductivity mass is 1.408, 1.409, 1.412 and 1.411. Its largest change, 0.0036 mₑ, is taken as the error from the sampling. BoltzTraP2's four fits and sums, for both carriers, took 39 s on 4 CPUs (AMD EPYC).

Hotter carriers reach further from the edge, where a band is no longer a parabola and other valleys begin:

| Carriers | T (K) | Lightest | Middle | Heaviest | Conductivity mass | Density-of-states mass |
| --- | --- | --- | --- | --- | --- | --- |
| holes | 300 | 7.32 | over 30 | over 30 | 19.6 | 9.42 |
| holes | 600 | 16.8 | over 30 | over 30 | over 30 | 9.15 |
| holes | 900 | 26.6 | over 30 | over 30 | over 30 | 9.12 |
| electrons | 300 | 0.524 | 5.77 | 21.2 | 1.41 | 1.63 |
| electrons | 600 | 0.559 | 11.7 | over 30 | 1.58 | 1.40 |
| electrons | 900 | 0.586 | 18.2 | over 30 | 1.69 | 1.21 |

#### The undoped crystal

A band holds carriers as N = 2(m kT/2πħ²)^(3/2) levels at its edge would, with m the density-of-states mass above. Heat then excites nᵢ = √(N_c N_v) exp(−E_g/2kT) of each kind. The gap is 4.613 + 2.841 = 7.454 eV, with the correction from the dielectric-dependent hybrid of r²SCAN, and is kept at its value for atoms at rest. Hybrids differ in how much exact exchange they mix in, and so in the gap. In the calculation of this polymorph's optics, HSE06 widens it by 5.267 − 4.494 = 0.773 eV. That would multiply nᵢ at 300 K by exp((2.841 − 0.773) eV/2kT), which is about 2.3×10¹⁷, and shows how uncertain nᵢ is.

| T (K) | N_c (per cm³) | N_v (per cm³) | E_g/2kT | nᵢ (per cm³) | Fermi level above the valence top (eV) |
| --- | --- | --- | --- | --- | --- |
| 300 | 5.21×10¹⁹ | 7.26×10²⁰ | 144.17 | 4.75×10⁻⁴³ | 3.761 |
| 600 | 1.18×10²⁰ | 1.96×10²¹ | 72.08 | 2.38×10⁻¹¹ | 3.800 |
| 900 | 1.73×10²⁰ | 3.59×10²¹ | 48.06 | 1.06 | 3.845 |

### The polymorph's means

Each ordering counts by the share that it stands for at 300 K, among those that have the value.

| Ordering | Share | Holes' mass | Electrons' mass |
| --- | --- | --- | --- |
| F3-1 | 0.058 | 27.9 | 0.951 |
| F3-23 | 0.413 | 7.68 | 1.19 |
| F3-145 | 0.328 | 34.0 | 1.44 |
| F3-820 | 0.202 | 19.6 | 1.41 |
| Mean | 1.000 | none | 1.30 |

#### Limits

A mass's error bar is its largest change when a tenth of the k-points is left out of the fit. That covers the sampling alone, and not the functional or the model. Two of the holes' bands meet within 0.1 eV of the edge. The series rounds such a crossing, which can move the mass by more than its error bar. Spin–orbit coupling is left out of F3-23, F3-145 and F3-820, though heavy elements make up much of a band edge in the run that relaxed the cell, so that side's mass is uncertain. No Boltzmann mobility of F3-1 is given for holes. The holes' conductivity mass is over 3 electron masses, so they would go only about an atomic spacing between collisions, and band transport doesn't describe them. No Boltzmann mobility of F3-1 is given for electrons. It would need the static permittivity and the elastic constants of this cell from DFT. Whether the crystal can be doped is a question for its defects.

## Thermoelectric transport

The bands are VASP's, in r²SCAN, with a Hubbard U where the polymorph has one.

### Thermoelectric transport in Rb3SrCaCdCl9 (F3)

The values are means over the orderings F3-1 (6%), F3-23 (41%), F3-145 (33%) and F3-820 (20%), by the shares that they stand for at 300 K. Each is treated as a perfect crystal, so the scattering by disorder among them is left out. The bands, and any rates of scattering, are those of the calculation of the carriers.

### Ordering F3-1

#### From the bands alone

The Seebeck coefficient S is the mean entropy that a carrier takes with it, over its charge. It depends on how the time between collisions changes with energy, and not on its size, so with few carriers, all of one kind, the bands nearly settle it. Rigid bands are filled to each doping. Two simple models show how much it hangs on the scattering: one time for all carriers, and a rate in proportion to the density of states, as sound waves give. σ/τ is the conductivity for each second of that one time. A mean S is tr(σS)/tr σ, in which each direction counts by its conductivity, so off-diagonal terms can put it outside the three entries shown. The second model's rate can turn the sign of S, which is that model's doing and no prediction. Where heat excites about as many carriers as the doping gives, electrons and holes cancel in S, which then hangs on the gap and on the ratio of their times.

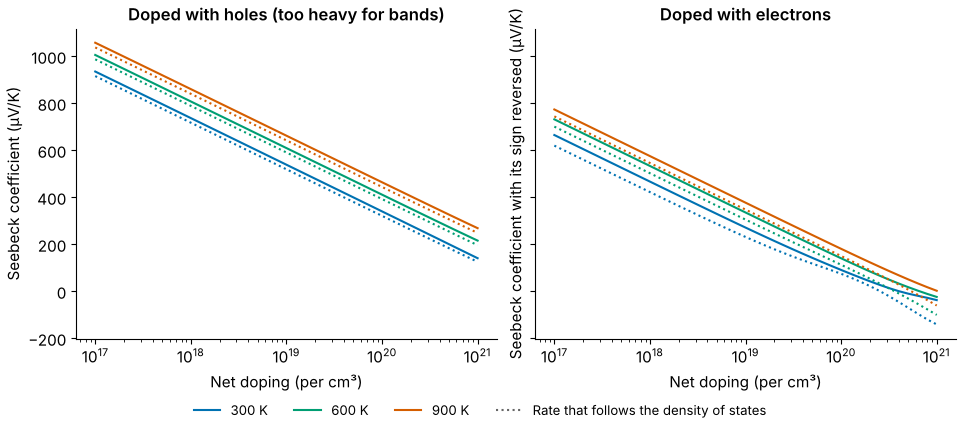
The Seebeck coefficient of ordering F3-1 of Rb3SrCaCdCl9 (F3) from its bands alone, for grains side by side. Solid lines give every carrier the same time between collisions, and dotted ones a rate of scattering in proportion to the density of states. Where the carriers are too heavy for bands, the values are only formal.

With holes, which are too heavy for band transport, so that these are formal values, BoltzTraP2's sums give the following, with S in μV/K:

| T (K) | Net doping per cm³ | Fermi level into the band (eV) | S xx | S yy | S zz | Mean S | Mean S in the second model | σ/τ (S/(m s)) |
| --- | --- | --- | --- | --- | --- | --- | --- | --- |
| 300 | 10¹⁷ | −0.245 | +935 | +929 | +945 | +935 | +916 | 1.01×10¹⁴ |
| 300 | 3×10¹⁷ | −0.217 | +841 | +835 | +851 | +841 | +821 | 3.03×10¹⁴ |
| 300 | 10¹⁸ | −0.186 | +737 | +731 | +747 | +737 | +717 | 1.01×10¹⁵ |
| 300 | 3×10¹⁸ | −0.157 | +642 | +636 | +652 | +642 | +623 | 3.03×10¹⁵ |
| 300 | 10¹⁹ | −0.126 | +539 | +533 | +549 | +539 | +519 | 1.01×10¹⁶ |
| 300 | 3×10¹⁹ | −0.098 | +444 | +438 | +454 | +444 | +424 | 3.01×10¹⁶ |
| 300 | 10²⁰ | −0.066 | +340 | +334 | +350 | +340 | +321 | 9.86×10¹⁶ |
| 300 | 3×10²⁰ | −0.036 | +246 | +239 | +254 | +245 | +227 | 2.82×10¹⁷ |
| 300 | 10²¹ | 0.000 | +145 | +136 | +147 | +141 | +125 | 7.97×10¹⁷ |
| 600 | 10¹⁷ | −0.536 | +1010 | +1013 | +993 | +1006 | +987 | 5.16×10¹³ |
| 600 | 3×10¹⁷ | −0.479 | +915 | +919 | +899 | +911 | +893 | 1.55×10¹⁴ |
| 600 | 10¹⁸ | −0.417 | +812 | +815 | +795 | +808 | +789 | 5.17×10¹⁴ |
| 600 | 3×10¹⁸ | −0.360 | +717 | +720 | +700 | +713 | +694 | 1.55×10¹⁵ |
| 600 | 10¹⁹ | −0.298 | +613 | +617 | +597 | +609 | +591 | 5.16×10¹⁵ |
| 600 | 3×10¹⁹ | −0.241 | +519 | +522 | +502 | +515 | +496 | 1.54×10¹⁶ |
| 600 | 10²⁰ | −0.178 | +415 | +419 | +398 | +411 | +392 | 5.10×10¹⁶ |
| 600 | 3×10²⁰ | −0.120 | +321 | +325 | +303 | +317 | +298 | 1.49×10¹⁷ |
| 600 | 10²¹ | −0.053 | +220 | +226 | +198 | +216 | +196 | 4.58×10¹⁷ |
| 900 | 10¹⁷ | −0.843 | +1054 | +1074 | +1029 | +1058 | +1038 | 3.61×10¹³ |
| 900 | 3×10¹⁷ | −0.758 | +960 | +980 | +935 | +964 | +944 | 1.08×10¹⁴ |
| 900 | 10¹⁸ | −0.665 | +857 | +877 | +832 | +860 | +840 | 3.61×10¹⁴ |
| 900 | 3×10¹⁸ | −0.579 | +762 | +782 | +737 | +766 | +746 | 1.08×10¹⁵ |
| 900 | 10¹⁹ | −0.486 | +658 | +678 | +634 | +662 | +642 | 3.61×10¹⁵ |
| 900 | 3×10¹⁹ | −0.401 | +564 | +584 | +539 | +567 | +548 | 1.08×10¹⁶ |
| 900 | 10²⁰ | −0.307 | +460 | +480 | +435 | +464 | +444 | 3.59×10¹⁶ |
| 900 | 3×10²⁰ | −0.220 | +366 | +387 | +340 | +370 | +350 | 1.06×10¹⁷ |
| 900 | 10²¹ | −0.123 | +264 | +286 | +237 | +269 | +248 | 3.37×10¹⁷ |

With four different tenths of the k-points left out of the fit, the mean S at 300 K and 10¹⁹ holes per cm³ is +538.7, +539.0, +538.5 and +538.5.

With electrons, BoltzTraP2's sums give the following, with S in μV/K:

| T (K) | Net doping per cm³ | Fermi level into the band (eV) | S xx | S yy | S zz | Mean S | Mean S in the second model | σ/τ (S/(m s)) |
| --- | --- | --- | --- | --- | --- | --- | --- | --- |
| 300 | 10¹⁷ | −0.139 | −607 | −666 | −676 | −665 | −620 | 2.96×10¹⁵ |
| 300 | 3×10¹⁷ | −0.110 | −513 | −572 | −581 | −570 | −525 | 8.89×10¹⁵ |
| 300 | 10¹⁸ | −0.079 | −409 | −468 | −477 | −467 | −422 | 2.96×10¹⁶ |
| 300 | 3×10¹⁸ | −0.049 | −314 | −374 | −383 | −373 | −329 | 8.85×10¹⁶ |
| 300 | 10¹⁹ | −0.015 | −210 | −272 | −280 | −271 | −231 | 2.92×10¹⁷ |
| 300 | 3×10¹⁹ | +0.021 | −114 | −182 | −189 | −182 | −151 | 8.48×10¹⁷ |
| 300 | 10²⁰ | +0.079 | −10 | −89 | −91 | −91 | −74 | 2.56×10¹⁸ |
| 300 | 3×10²⁰ | +0.178 | +55 | −17 | −8 | −17 | +15 | 5.24×10¹⁸ |
| 300 | 10²¹ | +0.279 | +17 | +32 | +39 | +38 | +141 | 4.48×10¹⁸ |
| 600 | 10¹⁷ | −0.335 | −665 | −731 | −734 | −732 | −701 | 2.25×10¹⁵ |
| 600 | 3×10¹⁷ | −0.278 | −570 | −637 | −639 | −637 | −606 | 6.75×10¹⁵ |
| 600 | 10¹⁸ | −0.215 | −466 | −533 | −536 | −533 | −502 | 2.25×10¹⁶ |
| 600 | 3×10¹⁸ | −0.158 | −372 | −438 | −441 | −439 | −408 | 6.72×10¹⁶ |
| 600 | 10¹⁹ | −0.094 | −267 | −335 | −337 | −335 | −305 | 2.21×10¹⁷ |
| 600 | 3×10¹⁹ | −0.032 | −172 | −241 | −242 | −241 | −213 | 6.43×10¹⁷ |
| 600 | 10²⁰ | +0.047 | −66 | −140 | −138 | −140 | −113 | 1.90×10¹⁸ |
| 600 | 3×10²⁰ | +0.141 | +18 | −55 | −46 | −54 | −17 | 3.87×10¹⁸ |
| 600 | 10²¹ | +0.261 | −25 | +16 | +26 | +24 | +101 | 4.24×10¹⁸ |
| 900 | 10¹⁷ | −0.563 | −716 | −775 | −772 | −774 | −744 | 1.46×10¹⁵ |
| 900 | 3×10¹⁷ | −0.478 | −621 | −680 | −677 | −679 | −650 | 4.38×10¹⁵ |
| 900 | 10¹⁸ | −0.384 | −518 | −576 | −573 | −575 | −546 | 1.46×10¹⁶ |
| 900 | 3×10¹⁸ | −0.299 | −423 | −482 | −479 | −481 | −451 | 4.36×10¹⁶ |
| 900 | 10¹⁹ | −0.204 | −319 | −378 | −375 | −377 | −348 | 1.44×10¹⁷ |
| 900 | 3×10¹⁹ | −0.116 | −225 | −284 | −280 | −283 | −253 | 4.17×10¹⁷ |
| 900 | 10²⁰ | −0.013 | −122 | −182 | −177 | −181 | −150 | 1.24×10¹⁸ |
| 900 | 3×10²⁰ | +0.095 | −39 | −94 | −85 | −91 | −54 | 2.73×10¹⁸ |
| 900 | 10²¹ | +0.239 | −21 | −12 | +4 | −2 | +61 | 3.81×10¹⁸ |

With four different tenths of the k-points left out of the fit, the mean S at 300 K and 10¹⁹ electrons per cm³ is −269.5, −270.7, −271.3 and −270.0.

### Ordering F3-23

#### From the bands alone

The Seebeck coefficient S is the mean entropy that a carrier takes with it, over its charge. It depends on how the time between collisions changes with energy, and not on its size, so with few carriers, all of one kind, the bands nearly settle it. Rigid bands are filled to each doping. Two simple models show how much it hangs on the scattering: one time for all carriers, and a rate in proportion to the density of states, as sound waves give. σ/τ is the conductivity for each second of that one time. A mean S is tr(σS)/tr σ, in which each direction counts by its conductivity, so off-diagonal terms can put it outside the three entries shown. The second model's rate can turn the sign of S, which is that model's doing and no prediction. Where heat excites about as many carriers as the doping gives, electrons and holes cancel in S, which then hangs on the gap and on the ratio of their times.

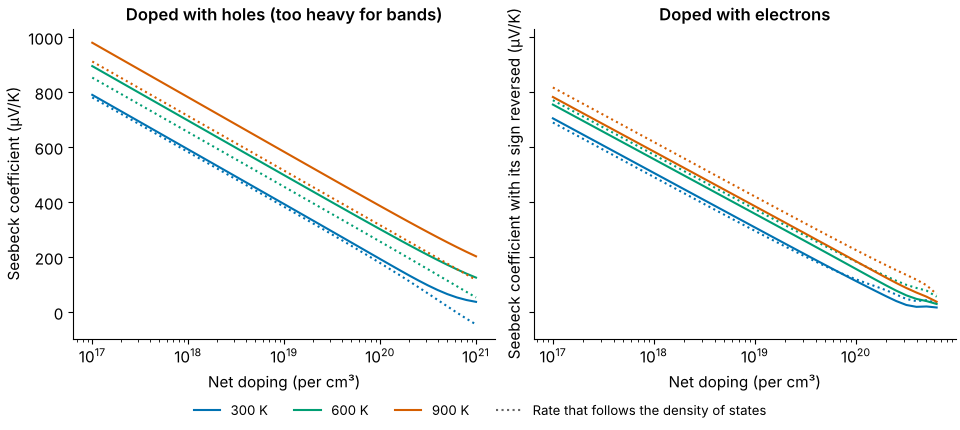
The Seebeck coefficient of ordering F3-23 of Rb3SrCaCdCl9 (F3) from its bands alone, for grains side by side. Solid lines give every carrier the same time between collisions, and dotted ones a rate of scattering in proportion to the density of states. Where the carriers are too heavy for bands, the values are only formal.

With holes, which are too heavy for band transport, so that these are formal values, BoltzTraP2's sums give the following, with S in μV/K:

| T (K) | Net doping per cm³ | Fermi level into the band (eV) | S xx | S yy | S zz | Mean S | Mean S in the second model | σ/τ (S/(m s)) |
| --- | --- | --- | --- | --- | --- | --- | --- | --- |
| 300 | 10¹⁷ | −0.206 | +786 | +1005 | +891 | +790 | +781 | 3.67×10¹⁴ |
| 300 | 3×10¹⁷ | −0.178 | +692 | +910 | +796 | +696 | +686 | 1.10×10¹⁵ |
| 300 | 10¹⁸ | −0.147 | +588 | +806 | +692 | +592 | +582 | 3.67×10¹⁵ |
| 300 | 3×10¹⁸ | −0.118 | +493 | +711 | +598 | +497 | +487 | 1.10×10¹⁶ |
| 300 | 10¹⁹ | −0.087 | +389 | +607 | +495 | +393 | +383 | 3.63×10¹⁶ |
| 300 | 3×10¹⁹ | −0.057 | +294 | +511 | +404 | +298 | +287 | 1.06×10¹⁷ |
| 300 | 10²⁰ | −0.023 | +189 | +401 | +312 | +193 | +179 | 3.26×10¹⁷ |
| 300 | 3×10²⁰ | +0.014 | +94 | +293 | +248 | +101 | +73 | 7.51×10¹⁷ |
| 300 | 10²¹ | +0.064 | +21 | +167 | +191 | +38 | −45 | 1.18×10¹⁸ |
| 600 | 10¹⁷ | −0.474 | +884 | +1018 | +1043 | +895 | +853 | 1.25×10¹⁴ |
| 600 | 3×10¹⁷ | −0.418 | +789 | +923 | +949 | +800 | +758 | 3.75×10¹⁴ |
| 600 | 10¹⁸ | −0.355 | +686 | +819 | +845 | +696 | +655 | 1.25×10¹⁵ |
| 600 | 3×10¹⁸ | −0.298 | +591 | +724 | +750 | +602 | +560 | 3.75×10¹⁵ |
| 600 | 10¹⁹ | −0.236 | +487 | +621 | +647 | +498 | +456 | 1.24×10¹⁶ |
| 600 | 3×10¹⁹ | −0.179 | +393 | +526 | +552 | +404 | +361 | 3.69×10¹⁶ |
| 600 | 10²⁰ | −0.116 | +290 | +421 | +450 | +302 | +257 | 1.18×10¹⁷ |
| 600 | 3×10²⁰ | −0.056 | +199 | +325 | +358 | +212 | +161 | 3.16×10¹⁷ |
| 600 | 10²¹ | +0.016 | +110 | +217 | +260 | +126 | +53 | 7.56×10¹⁷ |
| 900 | 10¹⁷ | −0.773 | +967 | +1052 | +1093 | +980 | +912 | 6.35×10¹³ |
| 900 | 3×10¹⁷ | −0.688 | +873 | +957 | +999 | +885 | +817 | 1.91×10¹⁴ |
| 900 | 10¹⁸ | −0.595 | +769 | +853 | +895 | +781 | +713 | 6.35×10¹⁴ |
| 900 | 3×10¹⁸ | −0.509 | +674 | +758 | +800 | +687 | +619 | 1.90×10¹⁵ |
| 900 | 10¹⁹ | −0.416 | +571 | +655 | +696 | +583 | +515 | 6.33×10¹⁵ |
| 900 | 3×10¹⁹ | −0.331 | +476 | +560 | +602 | +489 | +420 | 1.89×10¹⁶ |
| 900 | 10²⁰ | −0.237 | +374 | +456 | +498 | +386 | +316 | 6.18×10¹⁶ |
| 900 | 3×10²⁰ | −0.150 | +282 | +361 | +404 | +295 | +221 | 1.76×10¹⁷ |
| 900 | 10²¹ | −0.050 | +190 | +258 | +302 | +203 | +117 | 5.01×10¹⁷ |

With four different tenths of the k-points left out of the fit, the mean S at 300 K and 10¹⁹ holes per cm³ is +393.0, +393.2, +393.3 and +393.0.

With electrons, BoltzTraP2's sums give the following, with S in μV/K:

| T (K) | Net doping per cm³ | Fermi level into the band (eV) | S xx | S yy | S zz | Mean S | Mean S in the second model | σ/τ (S/(m s)) |
| --- | --- | --- | --- | --- | --- | --- | --- | --- |
| 300 | 10¹⁷ | −0.156 | −715 | −667 | −607 | −705 | −690 | 2.38×10¹⁵ |
| 300 | 3×10¹⁷ | −0.127 | −621 | −572 | −512 | −610 | −595 | 7.13×10¹⁵ |
| 300 | 10¹⁸ | −0.096 | −517 | −469 | −408 | −506 | −492 | 2.37×10¹⁶ |
| 300 | 3×10¹⁸ | −0.067 | −422 | −374 | −313 | −412 | −397 | 7.11×10¹⁶ |
| 300 | 10¹⁹ | −0.034 | −319 | −269 | −209 | −308 | −296 | 2.36×10¹⁷ |
| 300 | 3×10¹⁹ | −0.001 | −225 | −171 | −112 | −214 | −206 | 6.97×10¹⁷ |
| 300 | 10²⁰ | +0.049 | −123 | −57 | −6 | −113 | −120 | 2.18×10¹⁸ |
| 300 | 3×10²⁰ | +0.146 | −33 | +41 | +58 | −29 | −51 | 5.15×10¹⁸ |
| 600 | 10¹⁷ | −0.355 | −764 | −698 | −658 | −755 | −771 | 2.08×10¹⁵ |
| 600 | 3×10¹⁷ | −0.298 | −669 | −603 | −563 | −660 | −676 | 6.23×10¹⁵ |
| 600 | 10¹⁸ | −0.236 | −566 | −499 | −460 | −556 | −572 | 2.07×10¹⁶ |
| 600 | 3×10¹⁸ | −0.178 | −471 | −404 | −365 | −462 | −478 | 6.22×10¹⁶ |
| 600 | 10¹⁹ | −0.115 | −367 | −299 | −260 | −358 | −375 | 2.06×10¹⁷ |
| 600 | 3×10¹⁹ | −0.053 | −272 | −202 | −163 | −263 | −282 | 6.10×10¹⁷ |
| 600 | 10²⁰ | +0.027 | −166 | −88 | −51 | −157 | −184 | 1.94×10¹⁸ |
| 600 | 3×10²⁰ | +0.151 | −70 | +31 | +62 | −65 | −103 | 4.97×10¹⁸ |
| 900 | 10¹⁷ | −0.566 | −790 | −714 | −684 | −782 | −817 | 1.90×10¹⁵ |
| 900 | 3×10¹⁷ | −0.480 | −696 | −619 | −589 | −688 | −722 | 5.71×10¹⁵ |
| 900 | 10¹⁸ | −0.387 | −592 | −515 | −486 | −584 | −619 | 1.90×10¹⁶ |
| 900 | 3×10¹⁸ | −0.301 | −497 | −421 | −391 | −489 | −524 | 5.70×10¹⁶ |
| 900 | 10¹⁹ | −0.206 | −393 | −316 | −286 | −385 | −421 | 1.89×10¹⁷ |
| 900 | 3×10¹⁹ | −0.116 | −298 | −219 | −189 | −290 | −327 | 5.62×10¹⁷ |
| 900 | 10²⁰ | −0.003 | −192 | −105 | −76 | −185 | −226 | 1.81×10¹⁸ |
| 900 | 3×10²⁰ | +0.151 | −97 | +15 | +42 | −92 | −139 | 4.92×10¹⁸ |

With four different tenths of the k-points left out of the fit, the mean S at 300 K and 10¹⁹ electrons per cm³ is −307.9, −308.3, −307.8 and −307.8.

### Ordering F3-145

#### From the bands alone

The Seebeck coefficient S is the mean entropy that a carrier takes with it, over its charge. It depends on how the time between collisions changes with energy, and not on its size, so with few carriers, all of one kind, the bands nearly settle it. Rigid bands are filled to each doping. Two simple models show how much it hangs on the scattering: one time for all carriers, and a rate in proportion to the density of states, as sound waves give. σ/τ is the conductivity for each second of that one time. A mean S is tr(σS)/tr σ, in which each direction counts by its conductivity, so off-diagonal terms can put it outside the three entries shown. The second model's rate can turn the sign of S, which is that model's doing and no prediction. Where heat excites about as many carriers as the doping gives, electrons and holes cancel in S, which then hangs on the gap and on the ratio of their times.

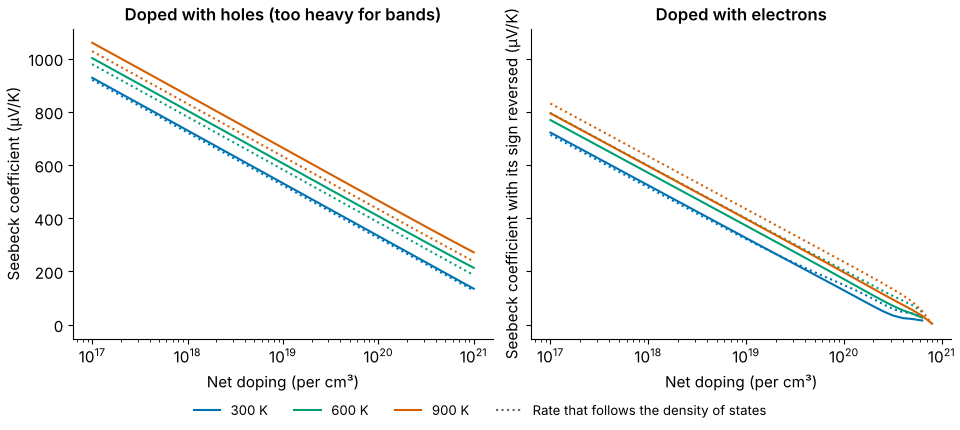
The Seebeck coefficient of ordering F3-145 of Rb3SrCaCdCl9 (F3) from its bands alone, for grains side by side. Solid lines give every carrier the same time between collisions, and dotted ones a rate of scattering in proportion to the density of states. Where the carriers are too heavy for bands, the values are only formal.

With holes, which are too heavy for band transport, so that these are formal values, BoltzTraP2's sums give the following, with S in μV/K:

| T (K) | Net doping per cm³ | Fermi level into the band (eV) | S xx | S yy | S zz | Mean S | Mean S in the second model | σ/τ (S/(m s)) |
| --- | --- | --- | --- | --- | --- | --- | --- | --- |
| 300 | 10¹⁷ | −0.244 | +926 | +949 | +914 | +928 | +920 | 8.28×10¹³ |
| 300 | 3×10¹⁷ | −0.215 | +832 | +854 | +819 | +833 | +825 | 2.48×10¹⁴ |
| 300 | 10¹⁸ | −0.184 | +728 | +750 | +716 | +730 | +722 | 8.28×10¹⁴ |
| 300 | 3×10¹⁸ | −0.156 | +634 | +656 | +621 | +635 | +627 | 2.48×10¹⁵ |
| 300 | 10¹⁹ | −0.124 | +530 | +552 | +517 | +531 | +523 | 8.26×10¹⁵ |
| 300 | 3×10¹⁹ | −0.096 | +435 | +457 | +422 | +437 | +429 | 2.47×10¹⁶ |
| 300 | 10²⁰ | −0.064 | +332 | +354 | +318 | +333 | +325 | 8.08×10¹⁶ |
| 300 | 3×10²⁰ | −0.034 | +237 | +259 | +223 | +238 | +231 | 2.31×10¹⁷ |
| 300 | 10²¹ | +0.004 | +133 | +155 | +122 | +135 | +128 | 6.56×10¹⁷ |
| 600 | 10¹⁷ | −0.529 | +1004 | +1000 | +992 | +1002 | +979 | 4.64×10¹³ |
| 600 | 3×10¹⁷ | −0.472 | +910 | +906 | +898 | +907 | +884 | 1.39×10¹⁴ |
| 600 | 10¹⁸ | −0.410 | +806 | +802 | +795 | +804 | +781 | 4.64×10¹⁴ |
| 600 | 3×10¹⁸ | −0.353 | +712 | +708 | +700 | +709 | +686 | 1.39×10¹⁵ |
| 600 | 10¹⁹ | −0.291 | +608 | +604 | +596 | +606 | +582 | 4.64×10¹⁵ |
| 600 | 3×10¹⁹ | −0.234 | +514 | +509 | +502 | +511 | +488 | 1.39×10¹⁶ |
| 600 | 10²⁰ | −0.171 | +410 | +405 | +398 | +408 | +384 | 4.58×10¹⁶ |
| 600 | 3×10²⁰ | −0.113 | +317 | +311 | +305 | +314 | +289 | 1.34×10¹⁷ |
| 600 | 10²¹ | −0.045 | +217 | +207 | +205 | +214 | +186 | 4.11×10¹⁷ |
| 900 | 10¹⁷ | −0.833 | +1067 | +1038 | +1044 | +1059 | +1027 | 3.40×10¹³ |
| 900 | 3×10¹⁷ | −0.748 | +973 | +944 | +950 | +965 | +933 | 1.02×10¹⁴ |
| 900 | 10¹⁸ | −0.654 | +870 | +842 | +846 | +862 | +830 | 3.41×10¹⁴ |
| 900 | 3×10¹⁸ | −0.569 | +775 | +747 | +752 | +768 | +736 | 1.02×10¹⁵ |
| 900 | 10¹⁹ | −0.476 | +671 | +643 | +648 | +664 | +632 | 3.40×10¹⁵ |
| 900 | 3×10¹⁹ | −0.390 | +577 | +549 | +554 | +569 | +537 | 1.02×10¹⁶ |
| 900 | 10²⁰ | −0.297 | +474 | +445 | +450 | +466 | +434 | 3.38×10¹⁶ |
| 900 | 3×10²⁰ | −0.210 | +380 | +351 | +356 | +372 | +339 | 1.00×10¹⁷ |
| 900 | 10²¹ | −0.112 | +280 | +248 | +255 | +272 | +238 | 3.19×10¹⁷ |

With four different tenths of the k-points left out of the fit, the mean S at 300 K and 10¹⁹ holes per cm³ is +531.2, +531.3, +531.3 and +532.1.

With electrons, BoltzTraP2's sums give the following, with S in μV/K:

| T (K) | Net doping per cm³ | Fermi level into the band (eV) | S xx | S yy | S zz | Mean S | Mean S in the second model | σ/τ (S/(m s)) |
| --- | --- | --- | --- | --- | --- | --- | --- | --- |
| 300 | 10¹⁷ | −0.161 | −730 | −660 | −626 | −722 | −713 | 1.96×10¹⁵ |
| 300 | 3×10¹⁷ | −0.132 | −635 | −565 | −531 | −627 | −619 | 5.87×10¹⁵ |
| 300 | 10¹⁸ | −0.101 | −531 | −461 | −428 | −524 | −515 | 1.95×10¹⁶ |
| 300 | 3×10¹⁸ | −0.072 | −437 | −367 | −333 | −429 | −422 | 5.85×10¹⁶ |
| 300 | 10¹⁹ | −0.040 | −333 | −262 | −228 | −325 | −321 | 1.93×10¹⁷ |
| 300 | 3×10¹⁹ | −0.008 | −239 | −164 | −132 | −231 | −235 | 5.67×10¹⁷ |
| 300 | 10²⁰ | +0.037 | −134 | −50 | −22 | −129 | −149 | 1.76×10¹⁸ |
| 300 | 3×10²⁰ | +0.122 | −39 | +49 | +65 | −38 | −63 | 4.34×10¹⁸ |
| 600 | 10¹⁷ | −0.366 | −774 | −694 | −673 | −769 | −795 | 1.67×10¹⁵ |
| 600 | 3×10¹⁷ | −0.309 | −679 | −600 | −579 | −674 | −701 | 5.02×10¹⁵ |
| 600 | 10¹⁸ | −0.246 | −575 | −496 | −475 | −570 | −597 | 1.67×10¹⁶ |
| 600 | 3×10¹⁸ | −0.189 | −480 | −401 | −380 | −476 | −502 | 5.01×10¹⁶ |
| 600 | 10¹⁹ | −0.126 | −376 | −296 | −275 | −372 | −399 | 1.66×10¹⁷ |
| 600 | 3×10¹⁹ | −0.065 | −281 | −199 | −178 | −277 | −306 | 4.93×10¹⁷ |
| 600 | 10²⁰ | +0.012 | −175 | −85 | −64 | −171 | −204 | 1.57×10¹⁸ |
| 600 | 3×10²⁰ | +0.126 | −77 | +35 | +58 | −75 | −112 | 4.20×10¹⁸ |
| 900 | 10¹⁷ | −0.579 | −797 | −712 | −696 | −794 | −831 | 1.55×10¹⁵ |
| 900 | 3×10¹⁷ | −0.494 | −703 | −618 | −602 | −699 | −736 | 4.64×10¹⁵ |
| 900 | 10¹⁸ | −0.401 | −599 | −514 | −498 | −596 | −633 | 1.54×10¹⁶ |
| 900 | 3×10¹⁸ | −0.315 | −504 | −419 | −403 | −501 | −538 | 4.63×10¹⁶ |
| 900 | 10¹⁹ | −0.220 | −400 | −314 | −298 | −397 | −434 | 1.54×10¹⁷ |
| 900 | 3×10¹⁹ | −0.131 | −305 | −217 | −201 | −302 | −340 | 4.58×10¹⁷ |
| 900 | 10²⁰ | −0.021 | −199 | −104 | −87 | −196 | −236 | 1.48×10¹⁸ |
| 900 | 3×10²⁰ | +0.125 | −100 | +16 | +37 | −99 | −138 | 4.13×10¹⁸ |

With four different tenths of the k-points left out of the fit, the mean S at 300 K and 10¹⁹ electrons per cm³ is −325.8, −326.9, −325.6 and −325.7.

### Ordering F3-820

#### From the bands alone

The Seebeck coefficient S is the mean entropy that a carrier takes with it, over its charge. It depends on how the time between collisions changes with energy, and not on its size, so with few carriers, all of one kind, the bands nearly settle it. Rigid bands are filled to each doping. Two simple models show how much it hangs on the scattering: one time for all carriers, and a rate in proportion to the density of states, as sound waves give. σ/τ is the conductivity for each second of that one time. A mean S is tr(σS)/tr σ, in which each direction counts by its conductivity, so off-diagonal terms can put it outside the three entries shown. The second model's rate can turn the sign of S, which is that model's doing and no prediction. Where heat excites about as many carriers as the doping gives, electrons and holes cancel in S, which then hangs on the gap and on the ratio of their times.

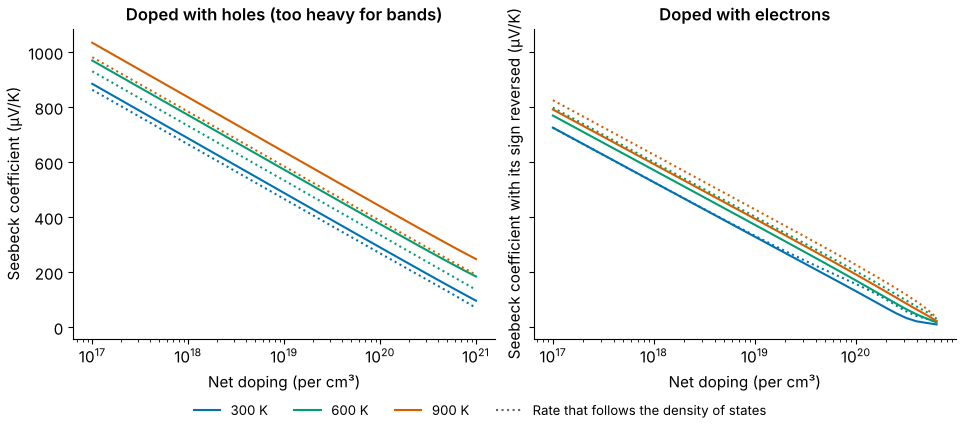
The Seebeck coefficient of ordering F3-820 of Rb3SrCaCdCl9 (F3) from its bands alone, for grains side by side. Solid lines give every carrier the same time between collisions, and dotted ones a rate of scattering in proportion to the density of states. Where the carriers are too heavy for bands, the values are only formal.

With holes, which are too heavy for band transport, so that these are formal values, BoltzTraP2's sums give the following, with S in μV/K:

| T (K) | Net doping per cm³ | Fermi level into the band (eV) | S xx | S yy | S zz | Mean S | Mean S in the second model | σ/τ (S/(m s)) |
| --- | --- | --- | --- | --- | --- | --- | --- | --- |
| 300 | 10¹⁷ | −0.230 | +879 | +952 | +921 | +885 | +863 | 1.44×10¹⁴ |
| 300 | 3×10¹⁷ | −0.201 | +784 | +857 | +826 | +790 | +769 | 4.32×10¹⁴ |
| 300 | 10¹⁸ | −0.170 | +680 | +753 | +723 | +687 | +665 | 1.44×10¹⁵ |
| 300 | 3×10¹⁸ | −0.142 | +585 | +659 | +628 | +592 | +570 | 4.31×10¹⁵ |
| 300 | 10¹⁹ | −0.111 | +482 | +555 | +524 | +488 | +467 | 1.43×10¹⁶ |
| 300 | 3×10¹⁹ | −0.082 | +387 | +460 | +430 | +394 | +372 | 4.26×10¹⁶ |
| 300 | 10²⁰ | −0.050 | +284 | +357 | +327 | +290 | +269 | 1.38×10¹⁷ |
| 300 | 3×10²⁰ | −0.019 | +189 | +264 | +235 | +197 | +175 | 3.78×10¹⁷ |
| 300 | 10²¹ | +0.023 | +86 | +168 | +148 | +97 | +70 | 9.56×10¹⁷ |
| 600 | 10¹⁷ | −0.511 | +960 | +1014 | +1017 | +970 | +931 | 6.74×10¹³ |
| 600 | 3×10¹⁷ | −0.454 | +866 | +920 | +922 | +875 | +836 | 2.02×10¹⁴ |
| 600 | 10¹⁸ | −0.392 | +762 | +816 | +818 | +771 | +732 | 6.74×10¹⁴ |
| 600 | 3×10¹⁸ | −0.335 | +667 | +721 | +724 | +677 | +637 | 2.02×10¹⁵ |
| 600 | 10¹⁹ | −0.273 | +564 | +617 | +620 | +573 | +534 | 6.72×10¹⁵ |
| 600 | 3×10¹⁹ | −0.216 | +469 | +523 | +525 | +478 | +439 | 2.01×10¹⁶ |
| 600 | 10²⁰ | −0.153 | +366 | +419 | +422 | +375 | +335 | 6.60×10¹⁶ |
| 600 | 3×10²⁰ | −0.094 | +273 | +325 | +329 | +282 | +240 | 1.90×10¹⁷ |
| 600 | 10²¹ | −0.025 | +175 | +222 | +231 | +185 | +136 | 5.51×10¹⁷ |
| 900 | 10¹⁷ | −0.814 | +1029 | +1051 | +1062 | +1034 | +982 | 4.40×10¹³ |
| 900 | 3×10¹⁷ | −0.728 | +935 | +957 | +968 | +940 | +887 | 1.32×10¹⁴ |
| 900 | 10¹⁸ | −0.635 | +831 | +853 | +864 | +836 | +783 | 4.40×10¹⁴ |
| 900 | 3×10¹⁸ | −0.550 | +736 | +758 | +769 | +741 | +689 | 1.32×10¹⁵ |
| 900 | 10¹⁹ | −0.456 | +632 | +654 | +666 | +638 | +585 | 4.40×10¹⁵ |
| 900 | 3×10¹⁹ | −0.371 | +538 | +560 | +571 | +543 | +490 | 1.32×10¹⁶ |
| 900 | 10²⁰ | −0.277 | +435 | +456 | +467 | +440 | +387 | 4.35×10¹⁶ |
| 900 | 3×10²⁰ | −0.190 | +342 | +362 | +373 | +347 | +293 | 1.28×10¹⁷ |
| 900 | 10²¹ | −0.092 | +244 | +258 | +271 | +248 | +191 | 3.96×10¹⁷ |

With four different tenths of the k-points left out of the fit, the mean S at 300 K and 10¹⁹ holes per cm³ is +487.8, +488.8, +488.1 and +488.2.

With electrons, BoltzTraP2's sums give the following, with S in μV/K:

| T (K) | Net doping per cm³ | Fermi level into the band (eV) | S xx | S yy | S zz | Mean S | Mean S in the second model | σ/τ (S/(m s)) |
| --- | --- | --- | --- | --- | --- | --- | --- | --- |
| 300 | 10¹⁷ | −0.162 | −734 | −659 | −630 | −726 | −725 | 2.00×10¹⁵ |
| 300 | 3×10¹⁷ | −0.133 | −639 | −564 | −535 | −631 | −631 | 6.00×10¹⁵ |
| 300 | 10¹⁸ | −0.102 | −536 | −460 | −431 | −527 | −527 | 2.00×10¹⁶ |
| 300 | 3×10¹⁸ | −0.073 | −441 | −365 | −336 | −433 | −434 | 5.99×10¹⁶ |
| 300 | 10¹⁹ | −0.041 | −337 | −260 | −232 | −329 | −333 | 1.98×10¹⁷ |
| 300 | 3×10¹⁹ | −0.009 | −242 | −162 | −135 | −235 | −246 | 5.85×10¹⁷ |
| 300 | 10²⁰ | +0.036 | −137 | −46 | −24 | −131 | −157 | 1.85×10¹⁸ |
| 300 | 3×10²⁰ | +0.125 | −38 | +51 | +80 | −37 | −62 | 4.79×10¹⁸ |
| 600 | 10¹⁷ | −0.366 | −774 | −692 | −673 | −770 | −799 | 1.78×10¹⁵ |
| 600 | 3×10¹⁷ | −0.309 | −680 | −597 | −578 | −675 | −704 | 5.34×10¹⁵ |
| 600 | 10¹⁸ | −0.246 | −576 | −493 | −474 | −571 | −600 | 1.78×10¹⁶ |
| 600 | 3×10¹⁸ | −0.189 | −481 | −398 | −379 | −476 | −506 | 5.33×10¹⁶ |
| 600 | 10¹⁹ | −0.126 | −377 | −293 | −275 | −372 | −402 | 1.77×10¹⁷ |
| 600 | 3×10¹⁹ | −0.065 | −281 | −196 | −177 | −277 | −308 | 5.26×10¹⁷ |
| 600 | 10²⁰ | +0.013 | −174 | −81 | −61 | −170 | −204 | 1.70×10¹⁸ |
| 600 | 3×10²⁰ | +0.131 | −72 | +35 | +73 | −70 | −102 | 4.62×10¹⁸ |
| 900 | 10¹⁷ | −0.578 | −795 | −710 | −694 | −792 | −826 | 1.67×10¹⁵ |
| 900 | 3×10¹⁷ | −0.493 | −700 | −616 | −599 | −697 | −731 | 5.00×10¹⁵ |
| 900 | 10¹⁸ | −0.400 | −596 | −512 | −495 | −593 | −627 | 1.66×10¹⁶ |
| 900 | 3×10¹⁸ | −0.314 | −502 | −417 | −400 | −498 | −532 | 4.99×10¹⁶ |
| 900 | 10¹⁹ | −0.219 | −398 | −312 | −295 | −394 | −429 | 1.66×10¹⁷ |
| 900 | 3×10¹⁹ | −0.129 | −302 | −215 | −197 | −299 | −333 | 4.94×10¹⁷ |
| 900 | 10²⁰ | −0.018 | −195 | −102 | −82 | −192 | −227 | 1.61×10¹⁸ |
| 900 | 3×10²⁰ | +0.132 | −92 | +13 | +50 | −91 | −123 | 4.48×10¹⁸ |

With four different tenths of the k-points left out of the fit, the mean S at 300 K and 10¹⁹ electrons per cm³ is −328.7, −329.1, −329.3 and −329.2.

#### Limits

The error bar on a Seebeck coefficient from the bands alone is its largest change when a tenth of the k-points is left out of the fit. That covers the sampling alone, and not the functional or the model. Two of the holes' bands meet within 0.1 eV of the edge. The series rounds such a crossing, which can move the mass by more than its error bar. Spin–orbit coupling is left out of F3-23, F3-145 and F3-820, though heavy elements make up much of a band edge in the run that relaxed the cell, so that side's mass is uncertain. No power factor of F3-1 is given for holes. The holes' conductivity mass is over 3 electron masses, so they would go only about an atomic spacing between collisions, and band transport doesn't describe them. No power factor of F3-1 is given for electrons. It would need the static permittivity and the elastic constants of this cell from DFT. The holes are so heavy that they may hop, and the Seebeck coefficient of a band then doesn't apply. The bands are taken as rigid, and as they are at 0 K. Whether the crystal can be doped so far, or survives these temperatures, isn't decided here.
